# Simulated properties of Zn3Ag2As2O9, polymorph S1 (part 1 of 2)

The nominal charges in Zn3Ag2As2O9 are Zn +2, Ag +1, As +5 and O -2. A structure search gave the polymorphs and their orderings their names. “The learned potential” is the interatomic potential of that search. PET-MAD and PET-OMat are open learned potentials, and are named wherever they're used. Our DFT code, like VASP, is a plane-wave DFT code. These logs supplement a report on the compound, whose other calculations supply the inputs that aren't derived here.

S1, an ordered state, as relaxed in r²SCAN+rVV10 with no U, in fractional coordinates:
P1; a 5.644, b 5.759, c 6.718, α 104.7, β 103.5, γ 97.7
Zn 0.499 0.529 0.671
Zn 0.844 0.229 0.822
Zn 0.200 0.977 0.556
Ag 0.582 0.856 0.275
Ag 0.411 0.347 0.068
As 0.019 0.810 0.989
As 0.924 0.418 0.408
O 0.500 0.213 0.707
O 0.832 0.314 0.141
O 0.194 0.959 0.242
O 0.079 0.000 0.840
O 0.107 0.543 0.898
O 0.924 0.178 0.513
O 0.719 0.588 0.484
O 0.706 0.761 0.954
O 0.210 0.614 0.499
Zn has 4 or 5 O at 1.90–2.18 Å; Ag has 4 or 5 O at 2.32–2.80 Å; As has 4 O at 1.67–1.72 Å.
By those neighbours, the Zn polyhedra share corners and edges with one another and form sheets; the Ag polyhedra share corners with one another and form isolated groups; no two As share an anion. All the bonds between cations and anions together form a three-dimensional network.

A calculation below may use another cell or other axes, or relax the structure again.

## Elastic constants of Zn3Ag2As2O9, polymorph S1

The elastic tensor says how hard the crystal is to deform in each way, and so whether it is mechanically stable, how stiff a polycrystal or a film of it would be, and how fast sound travels in it. It is found here by straining the cell a little, relaxing the atoms and reading the stress.

### The set-up

The calculations are in VASP, with the projector augmented-wave method, plane waves up to 600 eV and r²SCAN+rVV10. The cell has 16 atoms, and its k-mesh is 5×5×4, centred on Γ. There is no spin polarisation or spin–orbit coupling. Every distorted cell keeps that mesh and the same Fourier grids, of which the finer is 120×120×144, so that the errors of the grids cancel between cells. VASP calculates one fixed geometry at a time, which is called a point, and a quasi-Newton optimiser outside it moves the atoms between points, with a first guess at the curvatures that it corrects as it goes. The first point of a run starts from rough orbitals in PBE.

These settings move the minimum a little, so the cell was relaxed again, from where an earlier relaxation had ended, and then the atoms alone. The points' volumes were 201.03, 205.06, 200.77, 200.85, 200.85, 200.85, 200.85, 200.85, 200.85, 200.85, 200.85, 200.85, 200.85, 200.85 and 200.85 Å³. The second is a deliberate change, which tests the stress against the energy. A soft crystal's stress depends strongly on where its atoms sit, so the limit on forces is 3 meV/Å, or 6 after eight points. VASP's input for the last of these points was:

```
ENCUT = 600
PREC = Normal
LASPH = True
GGA_COMPAT = False
LMAXMIX = 6
LREAL = False
ISIF = 2
ALGO = Normal
EDIFF = 8e-07
NELM = 100
NELMIN = 14
NBANDS = 94
ISMEAR = 0
SIGMA = 0.03
NGXF = 120
NGYF = 120
NGZF = 144
NGX = 36
NGY = 36
NGZ = 48
AMIX = 0.4
AMIX_MAG = 0.6
BMIX_MAG = 0.3
AMIN = 0.1
METAGGA = R2SCAN
LUSE_VDW = True
IVDW_NL = 2
BPARAM = 11.95
CPARAM = 0.0093
```

At the first point the electrons settled in these cycles, whose columns are the step, the energy in eV, its change, the change of the band energy, the number of evaluations, and the residuals of the orbitals and of the density:

```
DAV:   1    -0.163976048972E+03   -0.16398E+03   -0.36655E+00 15704   0.229E+01    0.205E+00
DAV:   2    -0.163931140086E+03    0.44909E-01   -0.54163E-01 15432   0.198E+01    0.923E-01
DAV:   3    -0.163932671850E+03   -0.15318E-02   -0.61604E-02 17608   0.403E+00    0.471E-01
DAV:   4    -0.163932365289E+03    0.30656E-03   -0.82164E-03 17416   0.130E+00    0.159E-01
DAV:   5    -0.163932157006E+03    0.20828E-03   -0.10546E-03 17304   0.599E-01    0.394E-02
DAV:   6    -0.163932132717E+03    0.24289E-04   -0.24508E-04 16936   0.332E-01    0.169E-02
DAV:   7    -0.163932142730E+03   -0.10012E-04   -0.46396E-05 16400   0.120E-01    0.823E-03
DAV:   8    -0.163932143326E+03   -0.59617E-06   -0.83697E-06 13600   0.475E-02    0.471E-03
DAV:   9    -0.163932144297E+03   -0.97147E-06   -0.22324E-06  8072   0.271E-02    0.122E-03
DAV:  10    -0.163932143637E+03    0.66080E-06   -0.70906E-07  6936   0.187E-02
```

For each point the next listing has VASP's last cycle, its energy in eV and its stress, and then the largest force. The stress is in kbar, in the order xx, yy, zz, xy, yz, zx, and is positive in compression. Below, stresses are multiplied by −0.1, to be in GPa and positive in tension, and are put in the order xx, yy, zz, yz, xz, xy.

```
point 1
DAV:  10    -0.163932143637E+03    0.66080E-06   -0.70906E-07  6936   0.187E-02
   1 F= -.16393214E+03 E0= -.16393214E+03  d E =-.303351E-75
  in kB      -3.77858    -3.67334    -3.90700    -0.00617    -0.01700     0.14228
  largest force 15.8 meV/Å
point 2
DAV:  14    -0.163905975514E+03   -0.37258E-06   -0.26171E-07  6936   0.122E-02
   1 F= -.16390598E+03 E0= -.16390598E+03  d E =-.146663E-15
  in kB     -18.83963   -17.97078   -19.97258     0.63545     0.25718    -0.84525
  largest force 110.1 meV/Å
point 3
DAV:  13    -0.163932178422E+03    0.67914E-06   -0.20273E-06  8496   0.252E-02
   1 F= -.16393218E+03 E0= -.16393218E+03  d E =-.153308E-21
  in kB      -2.65746    -2.40403    -2.59553     0.13700     0.04972     0.09690
  largest force 15.5 meV/Å
point 4
DAV:  11    -0.163932386507E+03   -0.64759E-06   -0.87029E-07  6904   0.223E-02
   1 F= -.16393239E+03 E0= -.16393239E+03  d E =-.267091E-17
  in kB      -3.18008    -3.20495    -3.23400    -0.04928     0.01196    -0.04937
  largest force 8.1 meV/Å
point 5
DAV:   5    -0.163932386902E+03    0.18845E-08   -0.22466E-07  5712   0.651E-03
   1 F= -.16393239E+03 E0= -.16393239E+03  d E =-.130382E-16
  in kB      -3.09498    -3.12013    -3.15220    -0.05681     0.01441    -0.04608
  largest force 9.7 meV/Å
point 6
DAV:  12    -0.163932243290E+03   -0.43225E-06   -0.46091E-07  6032   0.156E-02
   1 F= -.16393224E+03 E0= -.16393224E+03  d E =-.161114E-14
  in kB      -3.06778    -3.53244    -3.25601     0.22711     0.16320    -0.00012
  largest force 17.1 meV/Å
point 7
DAV:  11    -0.163932419761E+03   -0.36991E-06   -0.70479E-07  6232   0.174E-02
   1 F= -.16393242E+03 E0= -.16393242E+03  d E =-.479992E-15
  in kB      -3.15553    -3.23683    -3.24489     0.00411     0.02763    -0.08413
  largest force 5.8 meV/Å
point 8
DAV:   9    -0.163932413245E+03   -0.48540E-06   -0.12510E-06  7384   0.147E-02
   1 F= -.16393241E+03 E0= -.16393241E+03  d E =-.125547E-14
  in kB      -3.15757    -3.32063    -3.22804     0.11648     0.04228    -0.02001
  largest force 12.0 meV/Å
point 9
DAV:  14    -0.163932427045E+03    0.24032E-07   -0.76092E-08  5712   0.613E-03
   1 F= -.16393243E+03 E0= -.16393243E+03  d E =-.525634E-15
  in kB      -3.06899    -3.38611    -3.18973     0.15867     0.10926    -0.06876
  largest force 5.0 meV/Å
point 10
DAV:  14    -0.163932413520E+03   -0.62137E-08   -0.18097E-07  5712   0.886E-03
   1 F= -.16393241E+03 E0= -.16393241E+03  d E =-.305838E-15
  in kB      -3.27965    -3.35242    -3.26914     0.10672     0.03595     0.02745
  largest force 7.2 meV/Å
point 11
DAV:  14    -0.163932440017E+03   -0.11813E-07   -0.95952E-08  5712   0.304E-03
   1 F= -.16393244E+03 E0= -.16393244E+03  d E =-.357188E-15
  in kB      -3.25048    -3.42348    -3.29496     0.10158     0.04474    -0.00681
  largest force 6.0 meV/Å
point 12
DAV:  14    -0.163932431837E+03   -0.33095E-07   -0.32236E-07  5712   0.380E-03
   1 F= -.16393243E+03 E0= -.16393243E+03  d E =-.102686E-14
  in kB      -3.05367    -3.20865    -3.11509     0.04919     0.01160    -0.13607
  largest force 5.7 meV/Å
point 13
DAV:  14    -0.163931804131E+03   -0.16576E-06   -0.33648E-07  5712   0.131E-02
   1 F= -.16393180E+03 E0= -.16393180E+03  d E =-.214910E-12
  in kB      -2.63302    -2.71437    -2.83073    -0.25924    -0.12472    -0.26413
  largest force 38.1 meV/Å
point 14
DAV:  14    -0.163932411247E+03   -0.17716E-06   -0.34315E-07  5712   0.118E-02
   1 F= -.16393241E+03 E0= -.16393241E+03  d E =-.298422E-14
  in kB      -3.07151    -3.20696    -3.13500     0.01822    -0.00850    -0.08904
  largest force 4.3 meV/Å
point 15
DAV:  14    -0.163932412246E+03   -0.44929E-08   -0.49569E-09  5556   0.754E-04
   1 F= -.16393241E+03 E0= -.16393241E+03  d E =-.297594E-14
  in kB      -3.16061    -3.29601    -3.22091     0.01697    -0.00686    -0.09106
  largest force 9.5 meV/Å
```

The last point's cell, and its atoms' positions in Å and forces in eV/Å, follow. The atoms are in the order 9 O, 3 Zn, 2 As and 2 Ag.

```
  volume of cell :      200.85
      direct lattice vectors                 reciprocal lattice vectors
     5.640624306 -0.000946222  0.002754571     0.177264043  0.023834881  0.051798878
    -0.767505812  5.708078057 -0.000003398     0.000002914  0.175190740  0.054212736
    -1.563123480 -1.930134840  6.237396090    -0.000078284 -0.000010431  0.160300466

 POSITION                                       TOTAL-FORCE (eV/Angst)
 -----------------------------------------------------------------------------------
      1.55161     -0.14999      4.41258         0.000476      0.000457     -0.000523
      4.23520      1.51815      0.88136        -0.000215      0.000928      0.000048
     -0.02255      4.99889      1.51153         0.000456      0.001201     -0.001332
     -0.86618     -1.61613      5.24313        -0.000551      0.000375     -0.000780
     -1.21642      1.36805      5.59208        -0.000765      0.000561      0.000192
      4.27353      0.02261      3.19922         0.000335      0.000188     -0.000474
      2.84507      2.41967      3.01550         0.000322     -0.000422      0.000370
      1.90261      2.49949      5.95540        -0.000565     -0.000175      0.000944
     -0.06370      2.54248      3.11368         0.000148      0.000239      0.000100
      1.35669      1.72481      4.18799        -0.000388      0.000580      0.000628
      3.30145     -0.28309      5.13164         0.000383      0.000025     -0.000245
     -0.49387      4.50418      3.47112         0.000720      0.000099     -0.001242
     -2.06133      2.71279      6.16809         0.000230      0.000655      0.001149
      4.25480      1.59479      2.54818         0.000552      0.000759     -0.000610
      2.19348      4.36223      1.72109         0.001316      0.002376     -0.002943
      1.94549      1.85439      0.42957        -0.002456     -0.007846      0.004719
 -----------------------------------------------------------------------------------
    total drift:                                0.008371     -0.000582      0.012989
```

This is the unstrained structure of polymorph S1. Reduced by its symmetry, with the conventional cell in Å and degrees and one atom of each site, it is:

```
P1; a 5.641, b 5.759, c 6.714, α 104.7, β 103.4, γ 97.7
Zn 0.499 0.529 0.671
Zn 0.844 0.229 0.822
Zn 0.200 0.977 0.556
Ag 0.582 0.858 0.276
Ag 0.411 0.348 0.069
As 0.019 0.810 0.989
As 0.924 0.418 0.408
O 0.500 0.213 0.707
O 0.833 0.314 0.141
O 0.193 0.958 0.242
O 0.080 0.001 0.841
O 0.107 0.543 0.896
O 0.924 0.177 0.513
O 0.718 0.587 0.483
O 0.705 0.761 0.954
O 0.211 0.614 0.499
Zn has 4 or 5 O at 1.90–2.18 Å; Ag has 4 or 5 O at 2.32–2.80 Å; As has 4 O at 1.67–1.72 Å.
```

Tensors and directions refer to the frame that has x along a and y in the plane of a and b. In it the conventional cell's vectors, in Å, are:

```
a = 5.6406 -0.0009 0.0028
b = -0.7675 5.7081 0.0000
c = -1.5631 -1.9301 6.2374
```

### The strained cells

Hooke's law in Voigt's notation is σ = C ε, where the indices 1 to 6 stand for xx, yy, zz, yz, xz and xy, and a shear is the engineering strain, twice the tensor's entry. The symmetry of this cell leaves 21 independent constants. Each strain gives six stresses, and 6 strains fix them all. Each is taken with both signs, and half the difference of the two stresses is used, which cancels the stress at rest and the term of second order. In each run the first point has the atoms carried along by the strain, and the later ones relax them at a fixed cell. The last geometry is calculated again, from its own orbitals, since the stress settles later than the energy. The forces' change between such repeats is their noise, and can take them a little over the limit.

Strain 1 is ε₁ = 1%.

```
point 1
DAV:  10    -0.163914467207E+03    0.70747E-06   -0.75940E-07  6936   0.170E-02
   1 F= -.16391447E+03 E0= -.16391447E+03  d E =-.521295E-26
  in kB     -31.09724   -10.74141   -12.07452     0.88372    -1.19440    -2.02828
  largest force 414.8 meV/Å
point 2
DAV:  13    -0.163922733650E+03    0.82309E-07   -0.72293E-07  6890   0.175E-02
   1 F= -.16392273E+03 E0= -.16392273E+03  d E =-.280963E-18
  in kB     -16.87785   -11.45005   -10.37464     0.80981     0.28572    -4.03608
  largest force 50.2 meV/Å
point 3
DAV:  13    -0.163922457919E+03   -0.10339E-06   -0.27913E-06  8536   0.242E-02
   1 F= -.16392246E+03 E0= -.16392246E+03  d E =-.621508E-15
  in kB     -16.54049   -10.89581   -10.94628     0.61872     0.03358    -3.28209
  largest force 52.5 meV/Å
point 4
DAV:  13    -0.163923170450E+03   -0.42724E-07   -0.84135E-07  6632   0.239E-02
   1 F= -.16392317E+03 E0= -.16392317E+03  d E =-.166718E-12
  in kB     -17.40940   -11.58488   -11.21758     0.64012     0.29773    -3.55750
  largest force 9.7 meV/Å
point 5
DAV:  14    -0.163923224455E+03    0.44263E-07   -0.44545E-07  5728   0.133E-02
   1 F= -.16392322E+03 E0= -.16392322E+03  d E =-.440221E-12
  in kB     -17.51453   -11.18801   -10.98454     0.76274     0.25220    -3.42997
  largest force 11.8 meV/Å
point 6
DAV:  14    -0.163923025865E+03   -0.15619E-06   -0.25591E-07  5712   0.113E-02
   1 F= -.16392303E+03 E0= -.16392303E+03  d E =-.788849E-12
  in kB     -18.13095   -11.17631   -11.13945     0.73074     0.06772    -3.10442
  largest force 7.2 meV/Å
point 7
DAV:  14    -0.163923242779E+03    0.57600E-07   -0.18314E-07  5712   0.980E-03
   1 F= -.16392324E+03 E0= -.16392324E+03  d E =-.729753E-12
  in kB     -17.81729   -11.21239   -11.02460     0.71744     0.18222    -3.33255
  largest force 3.8 meV/Å
point 8
DAV:  14    -0.163923250546E+03   -0.29540E-08   -0.73444E-08  5712   0.473E-03
   1 F= -.16392325E+03 E0= -.16392325E+03  d E =-.144353E-11
  in kB     -17.78547   -11.25140   -11.07589     0.70573     0.18646    -3.30681
  largest force 2.4 meV/Å
point 9
DAV:  14    -0.163923256654E+03   -0.16713E-07   -0.10685E-07  5694   0.372E-03
   1 F= -.16392326E+03 E0= -.16392326E+03  d E =-.202823E-11
  in kB     -17.72556   -11.31925   -11.12731     0.69310     0.21576    -3.34623
  largest force 2.2 meV/Å
point 10
DAV:  14    -0.163923256811E+03   -0.13097E-08   -0.34363E-09  5328   0.717E-04
   1 F= -.16392326E+03 E0= -.16392326E+03  d E =-.201315E-11
  in kB     -17.68117   -11.27294   -11.08183     0.69299     0.21627    -3.34512
  largest force 1.9 meV/Å
```

The last point's cell, positions and forces are:

```
  volume of cell :      202.86
      direct lattice vectors                 reciprocal lattice vectors
     5.697030500 -0.000946200  0.002754600     0.175508955  0.023834882  0.051798878
    -0.775180900  5.708078100 -0.000003400     0.000002884  0.175190739  0.054212734
    -1.578754700 -1.930134800  6.237396100    -0.000077509 -0.000010431  0.160300466

 POSITION                                       TOTAL-FORCE (eV/Angst)
 -----------------------------------------------------------------------------------
      1.57438     -0.15227      4.40548         0.000189      0.000206      0.000325
      4.27011      1.51790      0.88535         0.000211      0.001792      0.000243
     -0.02529      4.98970      1.51688        -0.000853     -0.000851      0.000319
     -0.88025     -1.61272      5.25247         0.000022      0.000030      0.001159
     -1.24189      1.36096      5.60000        -0.000986     -0.000102     -0.001089
      4.31592      0.01831      3.19965         0.000063      0.000008      0.000082
      2.88355      2.42143      3.01501        -0.000788      0.000388     -0.000980
      1.93510      2.49675      5.95149        -0.000892      0.000198     -0.000586
     -0.07303      2.53578      3.12668         0.000065      0.000167      0.001233
      1.38398      1.72683      4.17268         0.000639     -0.000121     -0.001806
      3.32943     -0.28683      5.13264         0.000010     -0.000001     -0.000380
     -0.50395      4.50810      3.47832        -0.000284      0.000507      0.000330
     -2.08430      2.70973      6.17203         0.001023      0.000967     -0.000026
      4.29696      1.59499      2.55361         0.000909     -0.000354     -0.000481
      2.20792      4.38140      1.70476         0.000283     -0.001469      0.000634
      1.97858      1.86327      0.41510         0.000391     -0.001364      0.001024
 -----------------------------------------------------------------------------------
    total drift:                               -0.003596     -0.000280      0.008402
```

Strain 1 reversed is ε₁ = −1%.

```
point 1
DAV:  10    -0.163913721481E+03    0.78452E-06   -0.77508E-07  6936   0.166E-02
   1 F= -.16391372E+03 E0= -.16391372E+03  d E =-.733550E-76
  in kB      27.43555     5.31284     6.83800    -0.96510     1.27520     2.11158
  largest force 458.6 meV/Å
point 2
DAV:  13    -0.163921814731E+03   -0.55165E-06   -0.19983E-06  8176   0.189E-02
   1 F= -.16392181E+03 E0= -.16392181E+03  d E =-.332588E-16
  in kB       9.63128     5.83387     3.26335    -1.30368    -0.86500     5.10290
  largest force 76.5 meV/Å
point 3
DAV:  14    -0.163917975561E+03   -0.11386E-06   -0.17274E-06  8336   0.169E-02
   1 F= -.16391798E+03 E0= -.16391798E+03  d E =-.671357E-23
  in kB       6.71867     5.34594     5.66147     1.35391     0.25289     2.58873
  largest force 153.8 meV/Å
point 4
DAV:  13    -0.163923499570E+03   -0.90971E-07   -0.17779E-06  8352   0.194E-02
   1 F= -.16392350E+03 E0= -.16392350E+03  d E =-.699729E-16
  in kB       9.54353     5.52688     4.27111    -0.81047    -0.76349     4.40401
  largest force 10.6 meV/Å
point 5
DAV:  14    -0.163923352874E+03    0.28467E-07   -0.40518E-07  5736   0.106E-02
   1 F= -.16392335E+03 E0= -.16392335E+03  d E =-.492827E-16
  in kB       9.68684     5.27591     4.42596    -0.35733    -0.56459     4.43007
  largest force 11.8 meV/Å
point 6
DAV:  14    -0.163923632898E+03    0.18957E-06   -0.28638E-07  5736   0.795E-03
   1 F= -.16392363E+03 E0= -.16392363E+03  d E =-.580100E-16
  in kB       9.72077     5.62813     4.41068    -0.70431    -0.68121     4.25739
  largest force 15.8 meV/Å
point 7
DAV:  14    -0.163923695597E+03    0.89312E-08   -0.20885E-07  5712   0.665E-03
   1 F= -.16392370E+03 E0= -.16392370E+03  d E =-.106569E-16
  in kB      10.08105     5.45652     4.54418    -0.42425    -0.42008     4.00805
  largest force 16.0 meV/Å
point 8
DAV:  14    -0.163923703878E+03    0.59350E-07   -0.24009E-07  5712   0.808E-03
   1 F= -.16392370E+03 E0= -.16392370E+03  d E =-.931514E-17
  in kB      10.34483     5.32627     4.58069    -0.43616    -0.32933     3.95876
  largest force 11.5 meV/Å
point 9
DAV:  14    -0.163923741893E+03   -0.13657E-07   -0.11480E-07  5712   0.515E-03
   1 F= -.16392374E+03 E0= -.16392374E+03  d E =-.377348E-17
  in kB      10.54746     5.66397     4.87665    -0.58185    -0.43595     3.78342
  largest force 11.1 meV/Å
point 10
DAV:  14    -0.163923760014E+03   -0.58939E-07   -0.82663E-08  5712   0.665E-03
   1 F= -.16392376E+03 E0= -.16392376E+03  d E =-.502214E-17
  in kB      10.28316     5.55094     4.76397    -0.55041    -0.49346     3.91989
  largest force 4.7 meV/Å
point 11
DAV:  14    -0.163923760522E+03    0.49855E-07   -0.11626E-09  5418   0.142E-03
   1 F= -.16392376E+03 E0= -.16392376E+03  d E =-.501468E-17
  in kB      10.23471     5.50310     4.71479    -0.55032    -0.49405     3.92088
  largest force 5.0 meV/Å
```

The last point's cell, positions and forces are:

```
  volume of cell :      198.84
      direct lattice vectors                 reciprocal lattice vectors
     5.584218100 -0.000946200  0.002754600     0.179054587  0.023834879  0.051798879
    -0.759830700  5.708078100 -0.000003400     0.000002942  0.175190739  0.054212734
    -1.547492300 -1.930134800  6.237396100    -0.000079075 -0.000010431  0.160300466

 POSITION                                       TOTAL-FORCE (eV/Angst)
 -----------------------------------------------------------------------------------
      1.52641     -0.14614      4.42548         0.001086     -0.000285      0.000477
      4.20310      1.52733      0.87663        -0.001941     -0.000279     -0.000960
     -0.00847      5.01833      1.49925         0.000098      0.000385      0.002048
     -1.61548      4.08805      5.22399         0.002893      0.001268      0.000416
     -1.18359      1.37735      5.58372        -0.000746      0.000248     -0.002543
      4.23323      0.02756      3.19413         0.000385     -0.000266      0.000902
      2.79783      2.40838      3.01973         0.001177      0.000359     -0.001245
      1.87395      2.50163      5.96588        -0.000224      0.001741      0.001410
     -0.05928      2.55323      3.10216        -0.000025     -0.001214     -0.002504
      1.31334      1.72412      4.21745        -0.000627     -0.000011      0.000135
      3.27619     -0.27372      5.12695        -0.000398     -0.000728      0.000156
     -0.47854      4.50742      3.45376         0.000212      0.000016     -0.001236
     -2.03389      2.71800      6.16018        -0.002864     -0.004086     -0.000701
      4.20890      1.59691      2.54209        -0.001459      0.002661      0.002284
      2.18486      4.33097      1.73644         0.001588      0.000066      0.001353
      1.90611      1.82199      0.45432         0.000846      0.000125      0.000009
 -----------------------------------------------------------------------------------
    total drift:                                0.010654     -0.003499      0.010801
```

Strain 2 is ε₂ = 1%.

```
point 1
DAV:   9    -0.163915598309E+03   -0.61019E-06   -0.10537E-06  7240   0.242E-02
   1 F= -.16391560E+03 E0= -.16391560E+03  d E =-.659214E-34
  in kB     -10.71008   -29.07433   -11.82235     0.88619     1.56039    -0.28647
  largest force 338.5 meV/Å
point 2
DAV:  12    -0.163922229011E+03   -0.40449E-06   -0.86668E-07  7368   0.258E-02
   1 F= -.16392223E+03 E0= -.16392223E+03  d E =-.174082E-20
  in kB     -12.17115   -15.72321   -11.00654    -0.57132    -0.01467    -2.15371
  largest force 43.4 meV/Å
point 3
DAV:  13    -0.163922110902E+03   -0.34876E-06   -0.18138E-06  8456   0.181E-02
   1 F= -.16392211E+03 E0= -.16392211E+03  d E =-.107879E-15
  in kB     -10.98068   -15.04508   -11.32843    -0.24338     0.53796    -2.32669
  largest force 64.5 meV/Å
point 4
DAV:  13    -0.163923126412E+03   -0.52635E-06   -0.60689E-07  6864   0.243E-02
   1 F= -.16392313E+03 E0= -.16392313E+03  d E =-.873826E-15
  in kB     -12.02141   -16.33280   -11.41488    -0.43361     0.12977    -2.11507
  largest force 13.4 meV/Å
point 5
DAV:  14    -0.163923260759E+03    0.17436E-06   -0.44345E-07  5928   0.105E-02
   1 F= -.16392326E+03 E0= -.16392326E+03  d E =-.234920E-13
  in kB     -10.78972   -17.07754   -11.28635    -0.26325     0.59483    -2.35894
  largest force 15.2 meV/Å
point 6
DAV:  14    -0.163923457682E+03   -0.12991E-07   -0.22758E-07  5712   0.120E-02
   1 F= -.16392346E+03 E0= -.16392346E+03  d E =-.526955E-13
  in kB     -11.23826   -16.96261   -11.35617    -0.26892     0.42775    -2.14660
  largest force 5.2 meV/Å
point 7
DAV:  14    -0.163923476155E+03   -0.15461E-08   -0.16707E-07  5712   0.845E-03
   1 F= -.16392348E+03 E0= -.16392348E+03  d E =-.178320E-13
  in kB     -11.38031   -16.96939   -11.39064    -0.28939     0.38573    -2.15828
  largest force 6.9 meV/Å
point 8
DAV:  14    -0.163923245984E+03   -0.12739E-06   -0.15245E-07  5712   0.738E-03
   1 F= -.16392325E+03 E0= -.16392325E+03  d E =-.167209E-14
  in kB     -11.66164   -17.08924   -11.40304    -0.16078     0.37220    -2.05469
  largest force 15.0 meV/Å
point 9
DAV:  14    -0.163923459790E+03    0.68103E-08   -0.15521E-07  5712   0.604E-03
   1 F= -.16392346E+03 E0= -.16392346E+03  d E =-.156426E-13
  in kB     -11.52177   -17.13412   -11.48303    -0.22562     0.40030    -2.07178
  largest force 11.3 meV/Å
point 10
DAV:  14    -0.163923479316E+03   -0.59117E-08   -0.11570E-07  5712   0.460E-03
   1 F= -.16392348E+03 E0= -.16392348E+03  d E =-.249832E-13
  in kB     -11.37844   -16.99356   -11.36324    -0.21278     0.42090    -2.13592
  largest force 3.4 meV/Å
point 11
DAV:  14    -0.163923479329E+03    0.12224E-08   -0.39848E-09  5328   0.662E-04
   1 F= -.16392348E+03 E0= -.16392348E+03  d E =-.253606E-13
  in kB     -11.37939   -16.99499   -11.36247    -0.21165     0.42116    -2.13568
  largest force 2.5 meV/Å
```

The last point's cell, positions and forces are:

```
  volume of cell :      202.86
      direct lattice vectors                 reciprocal lattice vectors
     5.640624300 -0.000955700  0.002754600     0.177264043  0.023598891  0.051798878
    -0.767505800  5.765158900 -0.000003400     0.000002914  0.173456177  0.054212733
    -1.563123500 -1.949436100  6.237396100    -0.000078285 -0.000010327  0.160300466

 POSITION                                       TOTAL-FORCE (eV/Angst)
 -----------------------------------------------------------------------------------
      1.54874     -0.14292      4.41676        -0.000018      0.000081     -0.000083
      4.24414      1.52906      0.88231        -0.000736     -0.000387      0.000475
     -0.01390      5.03982      1.50727         0.000684      0.000797     -0.000565
     -0.87418     -1.63486      5.23849        -0.000061     -0.000327     -0.000568
     -1.22116      1.39305      5.58744         0.000278      0.000054      0.000383
      4.28104      0.03522      3.20132         0.000212     -0.000328     -0.000040
      2.83182      2.42321      3.00350         0.000860     -0.000905      0.000411
      1.90267      2.52224      5.95585         0.000025     -0.001797      0.000968
     -0.07433      2.57165      3.12342        -0.000090     -0.000686     -0.000469
      1.34835      1.73535      4.19199        -0.000458      0.000378     -0.000377
      3.30710     -0.27430      5.13429        -0.000070      0.001093      0.000659
     -0.48704      4.55277      3.46925         0.000005     -0.000556      0.000132
     -2.06058      2.74387      6.16239        -0.000350      0.000206      0.000364
      4.25465      1.61008      2.54993         0.000036      0.000554     -0.000642
      2.20728      4.39332      1.73165         0.000537     -0.000545     -0.000410
      1.94125      1.87651      0.42631        -0.000853      0.002365     -0.000240
 -----------------------------------------------------------------------------------
    total drift:                                0.011365      0.002181      0.014190
```

Strain 2 reversed is ε₂ = −1%.

```
point 1
DAV:   8    -0.163915418223E+03   -0.40315E-06   -0.78483E-06 13384   0.538E-02
   1 F= -.16391542E+03 E0= -.16391542E+03  d E =-.329890E-16
  in kB       5.70398    25.21061     6.74462    -0.97912    -1.76940     0.13431
  largest force 371.0 meV/Å
point 2
DAV:  13    -0.163921230524E+03   -0.12012E-06   -0.58447E-07  6968   0.151E-02
   1 F= -.16392123E+03 E0= -.16392123E+03  d E =-.150251E-17
  in kB       5.48333     9.56667     4.55505     1.07158     0.07006     2.89553
  largest force 87.7 meV/Å
point 3
DAV:  13    -0.163919630039E+03   -0.16903E-06   -0.57861E-06 12248   0.247E-02
   1 F= -.16391963E+03 E0= -.16391963E+03  d E =-.255874E-24
  in kB       4.73556     7.27014     4.75595    -0.03429    -0.64713     2.48368
  largest force 115.1 meV/Å
point 4
DAV:  12    -0.163923400020E+03   -0.52321E-06   -0.33116E-06  9856   0.336E-02
   1 F= -.16392340E+03 E0= -.16392340E+03  d E =-.851714E-16
  in kB       5.79797    10.09923     5.47913     0.72957     0.06233     2.59779
  largest force 17.6 meV/Å
point 5
DAV:  14    -0.163923854409E+03    0.12141E-06   -0.20633E-07  5832   0.791E-03
   1 F= -.16392385E+03 E0= -.16392385E+03  d E =-.272729E-14
  in kB       5.15610    10.89279     5.04223     0.17327    -0.47781     2.51613
  largest force 11.4 meV/Å
point 6
DAV:  14    -0.163923814954E+03    0.21068E-07   -0.28189E-07  5832   0.823E-03
   1 F= -.16392381E+03 E0= -.16392381E+03  d E =-.457897E-16
  in kB       5.20510    10.98297     5.48536     0.66270    -0.35710     2.15708
  largest force 20.5 meV/Å
point 7
DAV:  14    -0.163924015392E+03    0.14840E-06   -0.12989E-07  5712   0.496E-03
   1 F= -.16392402E+03 E0= -.16392402E+03  d E =-.771054E-16
  in kB       5.36521    10.60475     5.41825     0.57922    -0.26114     2.29379
  largest force 4.5 meV/Å
point 8
DAV:  14    -0.163924028397E+03   -0.66302E-07   -0.13707E-07  5712   0.559E-03
   1 F= -.16392403E+03 E0= -.16392403E+03  d E =-.320148E-15
  in kB       5.19463    10.62217     5.19144     0.48618    -0.31660     2.44948
  largest force 9.5 meV/Å
point 9
DAV:  14    -0.163923897262E+03    0.20933E-07   -0.29161E-07  5712   0.641E-03
   1 F= -.16392390E+03 E0= -.16392390E+03  d E =-.207088E-14
  in kB       5.20992    11.06801     5.17846     0.26693    -0.42448     2.54905
  largest force 14.7 meV/Å
point 10
DAV:  14    -0.163924044443E+03   -0.75193E-07   -0.24243E-07  5712   0.102E-02
   1 F= -.16392404E+03 E0= -.16392404E+03  d E =-.293852E-15
  in kB       5.22166    10.77988     5.23936     0.43165    -0.35479     2.38630
  largest force 12.9 meV/Å
point 11
DAV:  14    -0.163924050083E+03   -0.12060E-07   -0.10064E-07  5700   0.445E-03
   1 F= -.16392405E+03 E0= -.16392405E+03  d E =-.184417E-15
  in kB       5.24500    10.77707     5.29217     0.46675    -0.34941     2.36589
  largest force 2.5 meV/Å
point 12
DAV:  14    -0.163924050116E+03   -0.18445E-08   -0.12895E-08  5178   0.801E-04
   1 F= -.16392405E+03 E0= -.16392405E+03  d E =-.183652E-15
  in kB       5.21305    10.74693     5.26036     0.46620    -0.34960     2.36632
  largest force 1.2 meV/Å
```

The last point's cell, positions and forces are:

```
  volume of cell :      198.84
      direct lattice vectors                 reciprocal lattice vectors
     5.640624300 -0.000936700  0.002754600     0.177264043  0.024075637  0.051798879
    -0.767505800  5.650997300 -0.000003400     0.000002912  0.176960343  0.054212735
    -1.563123500 -1.910833500  6.237396100    -0.000078285 -0.000010536  0.160300466

 POSITION                                       TOTAL-FORCE (eV/Angst)
 -----------------------------------------------------------------------------------
      1.55241     -0.15473      4.41236         0.000421     -0.000485     -0.000030
      4.23107      1.51423      0.88004        -0.000717      0.000012      0.000676
     -0.02817      4.96037      1.51372        -0.000123     -0.000064      0.000049
     -0.85892     -1.59833      5.24472        -0.000098     -0.000098     -0.000155
     -1.20922      1.34294      5.59592        -0.000199     -0.000537     -0.000084
      4.26537      0.01070      3.19431         0.000196      0.000292     -0.000018
      2.85445      2.41322      3.02615        -0.000063      0.000447      0.000630
      1.90365      2.47899      5.95665        -0.000017      0.000170      0.000363
     -0.05505      2.51556      3.10595         0.000561      0.000041     -0.000628
      1.36025      1.71695      4.18956        -0.000074      0.000026      0.000244
      3.29667     -0.29198      5.12520        -0.000407     -0.000890      0.000198
     -0.49953      4.46021      3.47096        -0.000027      0.000308      0.000059
     -2.06027      2.68100      6.17240         0.000446     -0.000020      0.000220
      4.25426      1.58147      2.54603        -0.000101      0.000199     -0.000045
      2.18218      4.32696      1.70619        -0.000246     -0.000358     -0.000930
      1.94668      1.81504      0.44198         0.000447      0.000956     -0.000548
 -----------------------------------------------------------------------------------
    total drift:                                0.002629      0.000470      0.005974
```

Strain 3 is ε₃ = 1%.

```
point 1
DAV:  10    -0.163915823674E+03    0.67485E-06   -0.74873E-07  6936   0.178E-02
   1 F= -.16391582E+03 E0= -.16391582E+03  d E =-.574493E-42
  in kB     -12.02923   -11.82070   -28.95551    -0.61363    -0.94496    -1.55566
  largest force 467.9 meV/Å
point 2
DAV:  13    -0.163923216926E+03   -0.18572E-06   -0.81135E-07  6920   0.140E-02
   1 F= -.16392322E+03 E0= -.16392322E+03  d E =-.328030E-27
  in kB     -10.58437   -11.00921   -17.38894     0.34923     0.30382    -2.48915
  largest force 47.9 meV/Å
point 3
DAV:  11    -0.163923187275E+03   -0.54780E-06   -0.40124E-06  9856   0.327E-02
   1 F= -.16392319E+03 E0= -.16392319E+03  d E =-.364531E-20
  in kB     -10.71092   -11.57577   -16.14304    -0.05510     0.33098    -1.48652
  largest force 47.1 meV/Å
point 4
DAV:  11    -0.163923584549E+03   -0.14902E-06   -0.14873E-06  7816   0.265E-02
   1 F= -.16392358E+03 E0= -.16392358E+03  d E =-.507608E-15
  in kB     -11.03386   -11.31681   -16.97280     0.09346     0.20196    -1.70364
  largest force 5.1 meV/Å
point 5
DAV:  14    -0.163923590525E+03   -0.22301E-08   -0.14477E-07  5712   0.613E-03
   1 F= -.16392359E+03 E0= -.16392359E+03  d E =-.184268E-13
  in kB     -10.95317   -11.38988   -17.28043     0.12941     0.29363    -2.01359
  largest force 10.7 meV/Å
point 6
DAV:  14    -0.163923607578E+03   -0.19234E-07   -0.22460E-07  5712   0.606E-03
   1 F= -.16392361E+03 E0= -.16392361E+03  d E =-.253847E-12
  in kB     -10.91707   -11.44328   -17.11774     0.15569     0.30764    -1.86826
  largest force 8.1 meV/Å
point 7
DAV:  14    -0.163923574330E+03    0.24011E-08   -0.95799E-08  5712   0.491E-03
   1 F= -.16392357E+03 E0= -.16392357E+03  d E =-.632840E-12
  in kB     -10.82820   -11.53633   -16.98261     0.16087     0.31058    -1.89327
  largest force 10.3 meV/Å
point 8
DAV:  14    -0.163923606089E+03   -0.12176E-07   -0.64180E-08  5676   0.345E-03
   1 F= -.16392361E+03 E0= -.16392361E+03  d E =-.911621E-12
  in kB     -10.89177   -11.47385   -17.03095     0.12699     0.27770    -1.91589
  largest force 4.5 meV/Å
point 9
DAV:  14    -0.163923610850E+03   -0.81891E-08   -0.82701E-08  5652   0.354E-03
   1 F= -.16392361E+03 E0= -.16392361E+03  d E =-.672354E-12
  in kB     -11.04817   -11.36502   -17.12975     0.10044     0.24661    -1.85248
  largest force 2.1 meV/Å
point 10
DAV:  14    -0.163923610901E+03   -0.19500E-08   -0.48519E-09  5322   0.735E-04
   1 F= -.16392361E+03 E0= -.16392361E+03  d E =-.694841E-12
  in kB     -11.05121   -11.36980   -17.13458     0.10037     0.24645    -1.85261
  largest force 1.8 meV/Å
```

The last point's cell, positions and forces are:

```
  volume of cell :      202.86
      direct lattice vectors                 reciprocal lattice vectors
     5.640624300 -0.000946200  0.002782100     0.177264043  0.023834880  0.051286018
    -0.767505800  5.708078100 -0.000003400     0.000002913  0.175190739  0.053675974
    -1.563123500 -1.930134800  6.299770100    -0.000078283 -0.000010431  0.158713331

 POSITION                                       TOTAL-FORCE (eV/Angst)
 -----------------------------------------------------------------------------------
      1.55213     -0.14745      4.45795        -0.000115     -0.000210     -0.000397
      4.24179      1.52494      0.90652        -0.000857      0.000816      0.001395
     -0.02514      4.98276      1.51718        -0.000068     -0.000255     -0.001319
     -0.86885     -1.61519      5.30479         0.000215     -0.000210      0.000377
     -1.22051      1.36488      5.64855        -0.000411     -0.000592     -0.000410
      4.27525      0.02324      3.23089        -0.000046     -0.000336     -0.000927
      2.83748      2.41671      3.04052         0.000769      0.000196      0.001417
      1.90097      2.49785      6.00964        -0.000152      0.000500      0.000613
     -0.07293      2.54615      3.15964         0.000149     -0.000388     -0.000671
      1.35787      1.73212      4.23144         0.000236     -0.000263      0.000544
      3.30057     -0.28239      5.18528        -0.000327     -0.000652      0.000005
     -0.49175      4.51245      3.50033        -0.000191     -0.000108      0.000049
     -2.06209      2.71093      6.23083         0.000172     -0.000105      0.000679
      4.25206      1.59675      2.57609        -0.000279     -0.000801     -0.001264
      2.20147      4.35902      1.72771         0.000089      0.001135      0.000923
      1.95753      1.85058      0.42061         0.000819      0.001272     -0.001015
 -----------------------------------------------------------------------------------
    total drift:                                0.001446      0.006063      0.000490
```

Strain 3 reversed is ε₃ = −1%.

```
point 1
DAV:  11    -0.163915045943E+03    0.53165E-06   -0.44913E-07  6928   0.198E-02
   1 F= -.16391505E+03 E0= -.16391505E+03  d E =-.290465E-68
  in kB       6.53401     6.02032    24.97553     0.75849     1.05381     1.42216
  largest force 510.5 meV/Å
point 2
DAV:  13    -0.163919361424E+03   -0.47589E-06   -0.20345E-06  8128   0.240E-02
   1 F= -.16391936E+03 E0= -.16391936E+03  d E =-.510321E-24
  in kB       3.08009     4.37188    11.09549    -0.67221    -0.79965     3.51379
  largest force 87.4 meV/Å
point 3
DAV:  13    -0.163914917917E+03    0.26963E-06   -0.19036E-06  7800   0.277E-02
   1 F= -.16391492E+03 E0= -.16391492E+03  d E =-.197680E-24
  in kB       4.32015     4.64180     5.82898     1.26457    -0.33661     1.10920
  largest force 305.4 meV/Å
point 4
DAV:  13    -0.163922572765E+03   -0.22220E-06   -0.11350E-06  7488   0.177E-02
   1 F= -.16392257E+03 E0= -.16392257E+03  d E =-.391194E-18
  in kB       4.30035     5.33982    11.28485    -0.24855    -0.69995     2.41630
  largest force 18.9 meV/Å
point 5
DAV:  14    -0.163922362767E+03    0.14457E-06   -0.17014E-07  5944   0.806E-03
   1 F= -.16392236E+03 E0= -.16392236E+03  d E =-.210467E-17
  in kB       5.21055     5.00404    12.00034     0.45871    -0.19978     2.06555
  largest force 28.1 meV/Å
point 6
DAV:  14    -0.163922974685E+03    0.90931E-07   -0.41237E-07  5928   0.107E-02
   1 F= -.16392297E+03 E0= -.16392297E+03  d E =-.286751E-17
  in kB       4.54612     5.45614    11.67018    -0.07294    -0.60106     2.07474
  largest force 13.4 meV/Å
point 7
DAV:  14    -0.163923018776E+03    0.18968E-07   -0.35721E-07  5736   0.108E-02
   1 F= -.16392302E+03 E0= -.16392302E+03  d E =-.248552E-18
  in kB       4.71482     4.90461    11.79705     0.37524    -0.29951     1.84718
  largest force 15.3 meV/Å
point 8
DAV:  14    -0.163923010505E+03    0.74029E-07   -0.22266E-07  5712   0.965E-03
   1 F= -.16392301E+03 E0= -.16392301E+03  d E =-.963460E-19
  in kB       5.07950     4.94416    11.89459     0.30251    -0.22937     1.72636
  largest force 12.7 meV/Å
point 9
DAV:  14    -0.163923047341E+03    0.25491E-07   -0.22391E-07  5712   0.126E-02
   1 F= -.16392305E+03 E0= -.16392305E+03  d E =-.144810E-18
  in kB       5.00537     5.27523    11.88391     0.08740    -0.36412     1.84548
  largest force 17.4 meV/Å
point 10
DAV:  14    -0.163922890050E+03    0.22672E-07   -0.18079E-07  5712   0.108E-02
   1 F= -.16392289E+03 E0= -.16392289E+03  d E =-.422738E-18
  in kB       4.56388     5.68958    11.70835    -0.14431    -0.58738     2.22208
  largest force 15.1 meV/Å
point 11
DAV:  14    -0.163923096178E+03    0.76143E-08   -0.20729E-07  5712   0.596E-03
   1 F= -.16392310E+03 E0= -.16392310E+03  d E =-.196783E-18
  in kB       4.80986     5.30513    11.82772     0.08949    -0.40008     1.91001
  largest force 10.4 meV/Å
point 12
DAV:  14    -0.163923107018E+03    0.12733E-07   -0.82399E-08  5712   0.418E-03
   1 F= -.16392311E+03 E0= -.16392311E+03  d E =-.301772E-18
  in kB       4.90874     5.15950    11.87047     0.15841    -0.35949     1.87429
  largest force 3.3 meV/Å
point 13
DAV:  14    -0.163923106801E+03    0.16746E-07   -0.98642E-09  5370   0.118E-03
   1 F= -.16392311E+03 E0= -.16392311E+03  d E =-.301675E-18
  in kB       5.14826     5.40070    12.11359     0.15581    -0.35739     1.87329
  largest force 7.0 meV/Å
point 14
DAV:  14    -0.163923107041E+03    0.60827E-08   -0.43988E-10  5100   0.575E-04
   1 F= -.16392311E+03 E0= -.16392311E+03  d E =-.301398E-18
  in kB       4.92143     5.17191    11.88327     0.15789    -0.35904     1.87439
  largest force 4.0 meV/Å
point 15
DAV:  14    -0.163923107101E+03    0.83674E-10   -0.48201E-10  4848   0.270E-04
   1 F= -.16392311E+03 E0= -.16392311E+03  d E =-.301523E-18
  in kB       4.94231     5.19376    11.90459     0.15820    -0.35932     1.87454
  largest force 3.9 meV/Å
```

The last point's cell, positions and forces are:

```
  volume of cell :      198.84
      direct lattice vectors                 reciprocal lattice vectors
     5.640624300 -0.000946200  0.002727100     0.177264042  0.023834880  0.052322100
    -0.767505800  5.708078100 -0.000003400     0.000002913  0.175190739  0.054760338
    -1.563123500 -1.930134800  6.175022100    -0.000078286 -0.000010430  0.161919663

 POSITION                                       TOTAL-FORCE (eV/Angst)
 -----------------------------------------------------------------------------------
      1.54916     -0.15105      4.37018         0.000166      0.000074      0.000619
      4.22961      1.51688      0.85686        -0.000475     -0.001212     -0.000630
     -0.01534      5.02030      1.50251        -0.000022     -0.000578      0.000424
     -0.86605     -1.61747      5.17805         0.000670      0.000698      0.000222
     -1.20879      1.37143      5.53639        -0.000400     -0.000323     -0.000520
      4.27301      0.02317      3.16495         0.000115      0.000465      0.000261
      2.84951      2.42057      2.99257        -0.000620     -0.000044     -0.001457
      1.90580      2.49990      5.90393         0.000219      0.000659     -0.000418
     -0.05594      2.54194      3.06855        -0.000125      0.000282      0.000818
      1.35004      1.71864      4.14968        -0.000164      0.000516      0.000176
      3.30309     -0.28171      5.07362         0.000328     -0.000254     -0.000303
     -0.49348      4.50014      3.43690        -0.000051     -0.000078     -0.000169
     -2.05884      2.71453      6.10374        -0.000267      0.000846     -0.000331
      4.25644      1.59529      2.52061         0.000565      0.003186      0.000448
      2.18845      4.36084      1.70978        -0.000015     -0.003286      0.002007
      1.92918      1.83993      0.44800         0.000075     -0.000952     -0.001145
 -----------------------------------------------------------------------------------
    total drift:                                0.010462     -0.004285      0.013015
```

Strain 4 is ε₄ = 1.5%.

```
point 1
DAV:  11    -0.163921662901E+03    0.51223E-06   -0.45277E-07  6936   0.212E-02
   1 F= -.16392166E+03 E0= -.16392166E+03  d E =-.502520E-39
  in kB      -4.75498    -0.37582    -4.40095    -0.74005   -11.60627    -1.29387
  largest force 376.7 meV/Å
point 2
DAV:  12    -0.163926534255E+03   -0.75453E-06   -0.72733E-07  6936   0.167E-02
   1 F= -.16392653E+03 E0= -.16392653E+03  d E =-.100858E-24
  in kB      -2.76899    -2.89559    -2.63627    -0.18052    -5.97035    -0.89010
  largest force 60.2 meV/Å
point 3
DAV:  13    -0.163925729739E+03    0.24553E-07   -0.62252E-07  7032   0.167E-02
   1 F= -.16392573E+03 E0= -.16392573E+03  d E =-.441545E-19
  in kB      -3.23538    -2.37697    -2.67155    -1.16965    -5.12195    -0.20556
  largest force 74.3 meV/Å
point 4
DAV:  13    -0.163926995450E+03   -0.64097E-06   -0.71657E-07  6560   0.159E-02
   1 F= -.16392700E+03 E0= -.16392700E+03  d E =-.203117E-15
  in kB      -2.52538    -2.91984    -2.57040    -0.61888    -5.73179    -0.64088
  largest force 9.2 meV/Å
point 5
DAV:  14    -0.163926973623E+03    0.32218E-07   -0.33245E-07  5736   0.103E-02
   1 F= -.16392697E+03 E0= -.16392697E+03  d E =-.354286E-15
  in kB      -2.81753    -2.76967    -2.73076    -0.96260    -5.77565    -0.45637
  largest force 29.2 meV/Å
point 6
DAV:  14    -0.163927038271E+03   -0.18714E-07   -0.19831E-07  5712   0.569E-03
   1 F= -.16392704E+03 E0= -.16392704E+03  d E =-.121646E-14
  in kB      -2.99460    -2.76408    -2.79374    -0.79482    -5.91072    -0.41724
  largest force 7.0 meV/Å
point 7
DAV:  14    -0.163927038553E+03    0.26390E-07   -0.18361E-07  5712   0.843E-03
   1 F= -.16392704E+03 E0= -.16392704E+03  d E =-.516326E-15
  in kB      -2.89061    -2.72999    -2.65673    -0.63575    -5.96400    -0.66443
  largest force 13.8 meV/Å
point 8
DAV:  14    -0.163927056040E+03   -0.10768E-08   -0.58592E-08  5616   0.333E-03
   1 F= -.16392706E+03 E0= -.16392706E+03  d E =-.103191E-14
  in kB      -2.78265    -2.73991    -2.65467    -0.65463    -5.92652    -0.69557
  largest force 12.2 meV/Å
point 9
DAV:  14    -0.163927017918E+03   -0.26368E-07   -0.17601E-07  5712   0.611E-03
   1 F= -.16392702E+03 E0= -.16392702E+03  d E =-.427255E-14
  in kB      -2.76094    -2.79389    -2.77999    -0.86691    -5.80008    -0.46530
  largest force 19.0 meV/Å
point 10
DAV:  14    -0.163927082366E+03   -0.19205E-07   -0.19371E-07  5712   0.553E-03
   1 F= -.16392708E+03 E0= -.16392708E+03  d E =-.221579E-14
  in kB      -2.74270    -2.63513    -2.66105    -0.82491    -5.90015    -0.57106
  largest force 7.6 meV/Å
point 11
DAV:  14    -0.163927070671E+03   -0.13020E-07   -0.11136E-07  5712   0.483E-03
   1 F= -.16392707E+03 E0= -.16392707E+03  d E =-.902135E-15
  in kB      -2.93138    -2.65020    -2.70199    -0.68628    -5.92892    -0.54208
  largest force 5.0 meV/Å
point 12
DAV:  14    -0.163927070777E+03    0.23902E-08   -0.43219E-09  5346   0.131E-03
   1 F= -.16392707E+03 E0= -.16392707E+03  d E =-.900339E-15
  in kB      -2.92085    -2.64149    -2.69285    -0.68762    -5.92948    -0.54312
  largest force 4.7 meV/Å
```

The last point's cell, positions and forces are:

```
  volume of cell :      200.84
      direct lattice vectors                 reciprocal lattice vectors
     5.640624300 -0.000925500  0.002747500     0.177264043  0.023447707  0.051623020
    -0.767505800  5.708078100  0.042807200     0.000002912  0.174793974  0.052901778
    -1.563123500 -1.883354300  6.222920100    -0.000078284 -0.001212753  0.160309561

 POSITION                                       TOTAL-FORCE (eV/Angst)
 -----------------------------------------------------------------------------------
      1.55091     -0.12026      4.41293        -0.000196     -0.000286      0.000375
      4.23364      1.54281      0.89438        -0.001113     -0.001260     -0.000016
     -0.02908      4.99151      1.54506         0.000000      0.000487     -0.001481
     -0.86087     -1.57816      5.23026         0.000820      0.001631     -0.002136
     -1.21728      1.40492      5.60256        -0.000668      0.001440      0.002026
      4.27314      0.04857      3.20246        -0.000239     -0.001929      0.002503
      2.84721      2.44918      3.03209         0.001389      0.000344      0.000173
      1.90181      2.54557      5.96697         0.000212     -0.001288      0.000470
     -0.06398      2.56801      3.13178        -0.001139     -0.000557     -0.000725
      1.35695      1.75545      4.20523         0.000400     -0.000423     -0.000611
      3.30249     -0.24911      5.12886        -0.000272     -0.000072      0.000138
     -0.49097      4.53084      3.51027        -0.000020     -0.000765     -0.000700
     -2.06095      2.74653      6.18654        -0.000739     -0.003016      0.003536
      4.25517      1.62351      2.56148         0.001025      0.004361     -0.001146
      2.19791      4.39100      1.74325        -0.001132     -0.001413     -0.000612
      1.93977      1.84734      0.45360         0.001674      0.002747     -0.001794
 -----------------------------------------------------------------------------------
    total drift:                                0.004765      0.006158      0.003490
```

Strain 4 reversed is ε₄ = −1.5%.

```
point 1
DAV:  10    -0.163921630609E+03    0.79795E-06   -0.77048E-07  6936   0.164E-02
   1 F= -.16392163E+03 E0= -.16392163E+03  d E =-.255594E-67
  in kB      -0.88215    -5.18147    -1.23352     0.82337    11.44341     1.08690
  largest force 367.1 meV/Å
point 2
DAV:  13    -0.163925390071E+03   -0.41391E-06   -0.23859E-06  8728   0.173E-02
   1 F= -.16392539E+03 E0= -.16392539E+03  d E =-.317668E-34
  in kB      -4.39170    -3.13178    -3.97357     0.04015     5.41508     0.91469
  largest force 56.4 meV/Å
point 3
DAV:  11    -0.163925078537E+03   -0.54841E-06   -0.36397E-06  9928   0.375E-02
   1 F= -.16392508E+03 E0= -.16392508E+03  d E =-.275651E-20
  in kB      -3.97460    -3.52736    -3.74805     1.79634     4.37054     0.59028
  largest force 119.2 meV/Å
point 4
DAV:  13    -0.163926480884E+03   -0.42977E-06   -0.92622E-07  6936   0.234E-02
   1 F= -.16392648E+03 E0= -.16392648E+03  d E =-.366850E-17
  in kB      -4.45363    -3.39063    -3.90823     0.71636     5.26276     0.77381
  largest force 12.3 meV/Å
point 5
DAV:  14    -0.163926739819E+03    0.14909E-06   -0.39084E-07  5776   0.107E-02
   1 F= -.16392674E+03 E0= -.16392674E+03  d E =-.103187E-16
  in kB      -3.63964    -4.43174    -3.80450     1.24053     5.90503     0.66109
  largest force 21.5 meV/Å
point 6
DAV:  14    -0.163926715726E+03   -0.13821E-07   -0.35831E-07  5712   0.101E-02
   1 F= -.16392672E+03 E0= -.16392672E+03  d E =-.238938E-16
  in kB      -3.16789    -3.92462    -3.44136     1.14230     6.09678     0.17441
  largest force 11.8 meV/Å
point 7
DAV:  14    -0.163926488821E+03   -0.38224E-07   -0.25933E-07  5712   0.945E-03
   1 F= -.16392649E+03 E0= -.16392649E+03  d E =-.132068E-13
  in kB      -3.31079    -3.38090    -3.50816     0.77132     6.02413     0.41630
  largest force 26.3 meV/Å
point 8
DAV:  14    -0.163926804083E+03   -0.27692E-07   -0.22098E-07  5712   0.950E-03
   1 F= -.16392680E+03 E0= -.16392680E+03  d E =-.185158E-15
  in kB      -3.26456    -3.80386    -3.47569     1.06497     5.99403     0.26899
  largest force 12.7 meV/Å
point 9
DAV:  14    -0.163926894525E+03    0.15305E-07   -0.13907E-07  5712   0.652E-03
   1 F= -.16392689E+03 E0= -.16392689E+03  d E =-.431358E-15
  in kB      -3.50735    -3.79236    -3.63773     0.98489     5.84232     0.45077
  largest force 9.4 meV/Å
point 10
DAV:  14    -0.163926923939E+03   -0.79071E-07   -0.21252E-07  5712   0.623E-03
   1 F= -.16392692E+03 E0= -.16392692E+03  d E =-.693436E-15
  in kB      -3.77365    -3.67622    -3.68449     0.91071     5.73648     0.59092
  largest force 8.4 meV/Å
point 11
DAV:  14    -0.163926671551E+03   -0.85784E-08   -0.22610E-07  5712   0.110E-02
   1 F= -.16392667E+03 E0= -.16392667E+03  d E =-.383917E-14
  in kB      -4.24722    -3.49135    -3.70439     0.89475     5.50566     0.83373
  largest force 21.8 meV/Å
point 12
DAV:  14    -0.163926896230E+03   -0.31141E-07   -0.16550E-07  5712   0.781E-03
   1 F= -.16392690E+03 E0= -.16392690E+03  d E =-.124789E-14
  in kB      -3.94684    -3.68014    -3.66812     0.95019     5.66088     0.67857
  largest force 18.3 meV/Å
point 13
DAV:  14    -0.163926923748E+03   -0.80618E-08   -0.97703E-08  5700   0.432E-03
   1 F= -.16392692E+03 E0= -.16392692E+03  d E =-.996852E-15
  in kB      -3.85929    -3.68744    -3.62787     1.00314     5.70730     0.63930
  largest force 8.1 meV/Å
point 14
DAV:  14    -0.163926922870E+03   -0.11445E-06   -0.13394E-07  5712   0.861E-03
   1 F= -.16392692E+03 E0= -.16392692E+03  d E =-.390535E-15
  in kB      -3.72452    -3.84431    -3.68776     0.99523     5.77986     0.52750
  largest force 7.1 meV/Å
point 15
DAV:  14    -0.163926944766E+03   -0.64600E-07   -0.12737E-07  5706   0.517E-03
   1 F= -.16392694E+03 E0= -.16392694E+03  d E =-.374640E-15
  in kB      -3.67986    -3.79544    -3.62140     1.00956     5.79732     0.53566
  largest force 3.5 meV/Å
point 16
DAV:  14    -0.163926944908E+03   -0.21610E-08   -0.36894E-09  5172   0.819E-04
   1 F= -.16392694E+03 E0= -.16392694E+03  d E =-.375633E-15
  in kB      -3.69303    -3.80921    -3.63394     1.00966     5.79594     0.53487
  largest force 2.1 meV/Å
```

The last point's cell, positions and forces are:

```
  volume of cell :      200.84
      direct lattice vectors                 reciprocal lattice vectors
     5.640624300 -0.000966900  0.002761700     0.177264043  0.024224735  0.051980564
    -0.767505800  5.708078100 -0.042814000     0.000002914  0.175607213  0.055529790
    -1.563123500 -1.976915300  6.251872100    -0.000078285  0.001191890  0.160309405

 POSITION                                       TOTAL-FORCE (eV/Angst)
 -----------------------------------------------------------------------------------
      1.55058     -0.17864      4.41589        -0.000138      0.000110      0.000127
      4.24028      1.50024      0.86848        -0.000251      0.000012     -0.000136
     -0.01191      5.01116      1.47480         0.000448      0.000146     -0.000096
     -0.87356     -1.65444      5.25206         0.000027      0.000134     -0.000434
     -1.21158      1.33172      5.58142        -0.000504     -0.000098     -0.000075
      4.27412     -0.00245      3.19331         0.000110      0.000199     -0.000172
      2.83834      2.38703      2.99809        -0.000414     -0.000349      0.000264
      1.90530      2.45274      5.94593         0.000001      0.000631     -0.000189
     -0.06589      2.51963      3.09844         0.000073     -0.000078     -0.000084
      1.35136      1.69501      4.17590         0.000201      0.000009      0.000439
      3.30087     -0.31463      5.13284         0.000175      0.000233     -0.000135
     -0.49489      4.48230      3.42710         0.000095      0.000173     -0.000184
     -2.05961      2.67912      6.14742         0.000158     -0.000023     -0.000056
      4.25333      1.56813      2.53508         0.000152      0.000449     -0.000021
      2.19196      4.33116      1.69403        -0.000224     -0.001516      0.001504
      1.94714      1.84087      0.41582         0.000089     -0.000031     -0.000751
 -----------------------------------------------------------------------------------
    total drift:                                0.008862     -0.002802      0.006481
```

Strain 5 is ε₅ = 1.5%.

```
point 1
DAV:  11    -0.163922003866E+03    0.45234E-06   -0.47258E-07  6928   0.208E-02
   1 F= -.16392200E+03 E0= -.16392200E+03  d E =-.717042E-45
  in kB      -5.83864    -3.33289    -5.12838    -2.20765    -1.17056   -10.91460
  largest force 245.5 meV/Å
point 2
DAV:  14    -0.163923960186E+03    0.27648E-06   -0.32254E-06  9464   0.255E-02
   1 F= -.16392396E+03 E0= -.16392396E+03  d E =-.106117E-17
  in kB     -10.41250    -7.26602    -7.79962    -0.43792    -0.88411    -3.10974
  largest force 63.9 meV/Å
point 3
DAV:  12    -0.163925898183E+03   -0.45527E-06   -0.42862E-06  9880   0.336E-02
   1 F= -.16392590E+03 E0= -.16392590E+03  d E =-.143314E-15
  in kB      -9.68821    -6.09885    -5.50686     0.37288    -0.60442    -3.94182
  largest force 54.1 meV/Å
point 4
DAV:  13    -0.163926477972E+03   -0.10375E-06   -0.66042E-07  6832   0.164E-02
   1 F= -.16392648E+03 E0= -.16392648E+03  d E =-.301960E-14
  in kB      -7.90591    -6.85255    -5.34146     0.55212    -0.16836    -5.55255
  largest force 39.2 meV/Å
point 5
DAV:  14    -0.163927191765E+03    0.25642E-06   -0.24391E-07  6048   0.915E-03
   1 F= -.16392719E+03 E0= -.16392719E+03  d E =-.273122E-11
  in kB      -8.78248    -6.25987    -6.24194    -0.41015    -0.78536    -5.27377
  largest force 22.3 meV/Å
point 6
DAV:  14    -0.163927127484E+03    0.50892E-07   -0.38789E-07  5736   0.112E-02
   1 F= -.16392713E+03 E0= -.16392713E+03  d E =-.133412E-11
  in kB      -9.22560    -6.51094    -5.96186     0.20944    -0.62585    -4.63733
  largest force 14.7 meV/Å
point 7
DAV:  14    -0.163927305821E+03    0.50080E-07   -0.28911E-07  5712   0.880E-03
   1 F= -.16392731E+03 E0= -.16392731E+03  d E =-.162110E-11
  in kB      -9.00160    -6.51702    -6.02603     0.02122    -0.66044    -4.73202
  largest force 12.1 meV/Å
point 8
DAV:  14    -0.163927335906E+03    0.75859E-07   -0.18102E-07  5712   0.122E-02
   1 F= -.16392734E+03 E0= -.16392734E+03  d E =-.718013E-12
  in kB      -8.75345    -6.61375    -5.84977     0.17305    -0.52945    -4.80233
  largest force 11.2 meV/Å
point 9
DAV:  14    -0.163927353259E+03   -0.55970E-07   -0.11218E-07  5712   0.444E-03
   1 F= -.16392735E+03 E0= -.16392735E+03  d E =-.986209E-12
  in kB      -8.64728    -6.52620    -5.96590     0.01138    -0.56560    -5.08942
  largest force 4.6 meV/Å
point 10
DAV:  14    -0.163927353329E+03   -0.13933E-08   -0.60468E-09  5400   0.107E-03
   1 F= -.16392735E+03 E0= -.16392735E+03  d E =-.986648E-12
  in kB      -8.61660    -6.49584    -5.93462     0.01242    -0.56489    -5.08912
  largest force 4.7 meV/Å
```

The last point's cell, positions and forces are:

```
  volume of cell :      200.84
      direct lattice vectors                 reciprocal lattice vectors
     5.640645000 -0.000946200  0.045059300     0.176885500  0.023834879  0.050472236
    -0.767505800  5.708078100 -0.005759700    -0.000403705  0.175190739  0.054215761
    -1.516343000 -1.930134800  6.225672700    -0.001280611 -0.000010430  0.160310069

 POSITION                                       TOTAL-FORCE (eV/Angst)
 -----------------------------------------------------------------------------------
      1.58316     -0.15072      4.42405         0.000394     -0.000330     -0.000145
      4.23666      1.52783      0.91112         0.000379     -0.002597      0.000941
     -0.00786      5.00488      1.49572        -0.001814      0.000449     -0.002655
     -0.82879     -1.61210      5.22697         0.000892      0.001755      0.000093
     -1.16095      1.36923      5.57140         0.000715     -0.000261      0.000208
      4.29949      0.02406      3.22324        -0.000168      0.001314      0.000631
      2.87340      2.42599      3.06039        -0.001041      0.002467     -0.000589
      1.95133      2.49016      5.98156         0.001101      0.000232     -0.000616
     -0.03022      2.53916      3.09460        -0.000796     -0.000717     -0.000862
      1.36659      1.72674      4.21648        -0.000346      0.000317     -0.000306
      3.33655     -0.27679      5.14928        -0.001292      0.001325     -0.000136
     -0.46045      4.51012      3.45878         0.001079      0.000870      0.000947
     -2.01209      2.71214      6.14386        -0.000813      0.000678      0.001129
      4.27649      1.59918      2.57856         0.002378      0.003109     -0.000281
      2.20124      4.34928      1.75686         0.000704     -0.004561      0.000946
      1.93567      1.83417      0.46279        -0.001372     -0.004050      0.000698
 -----------------------------------------------------------------------------------
    total drift:                               -0.004987     -0.004790      0.004689
```

Strain 5 reversed is ε₅ = −1.5%.

```
point 1
DAV:  10    -0.163922458157E+03    0.62322E-06   -0.73780E-07  6936   0.157E-02
   1 F= -.16392246E+03 E0= -.16392246E+03  d E =-.185571E-52
  in kB       0.52311    -2.53196    -0.50493     2.25287     1.21285    10.81962
  largest force 246.6 meV/Å
point 2
DAV:  13    -0.163925441455E+03   -0.50932E-06   -0.50154E-07  6904   0.150E-02
   1 F= -.16392544E+03 E0= -.16392544E+03  d E =-.191671E-28
  in kB       3.04179     0.52886     1.07545     1.07307     1.00448     3.15534
  largest force 51.5 meV/Å
point 3
DAV:  13    -0.163927523725E+03    0.65567E-07   -0.89832E-07  7040   0.139E-02
   1 F= -.16392752E+03 E0= -.16392752E+03  d E =-.160162E-19
  in kB       2.51188     0.42494    -0.46850    -0.40560     0.31243     4.58561
  largest force 28.2 meV/Å
point 4
DAV:  13    -0.163927186555E+03   -0.58644E-07   -0.55640E-07  6432   0.180E-02
   1 F= -.16392719E+03 E0= -.16392719E+03  d E =-.102310E-17
  in kB       1.40277     0.21598    -0.65313     0.26141     0.41858     5.91789
  largest force 22.2 meV/Å
point 5
DAV:  14    -0.163927838062E+03    0.87857E-07   -0.34298E-07  5784   0.790E-03
   1 F= -.16392784E+03 E0= -.16392784E+03  d E =-.278519E-16
  in kB       1.91938     0.20579    -0.39792     0.17632     0.55046     5.37999
  largest force 8.9 meV/Å
point 6
DAV:  14    -0.163927856169E+03   -0.42466E-07   -0.38776E-07  5712   0.829E-03
   1 F= -.16392786E+03 E0= -.16392786E+03  d E =-.145196E-15
  in kB       1.85887     0.22092    -0.35498     0.29609     0.56589     5.22411
  largest force 8.1 meV/Å
point 7
DAV:  14    -0.163927869126E+03   -0.26972E-07   -0.21842E-07  5712   0.613E-03
   1 F= -.16392787E+03 E0= -.16392787E+03  d E =-.105143E-14
  in kB       2.02349     0.17914    -0.38709     0.19726     0.57492     5.16348
  largest force 6.1 meV/Å
point 8
DAV:  14    -0.163927818809E+03    0.10103E-06   -0.21995E-07  5712   0.107E-02
   1 F= -.16392782E+03 E0= -.16392782E+03  d E =-.422330E-14
  in kB       2.02345     0.53170    -0.34787    -0.03835     0.44019     5.15536
  largest force 6.1 meV/Å
point 9
DAV:  14    -0.163927858109E+03   -0.11365E-07   -0.94975E-08  5700   0.472E-03
   1 F= -.16392786E+03 E0= -.16392786E+03  d E =-.316103E-14
  in kB       2.01355     0.35746    -0.33418     0.10566     0.50484     5.19384
  largest force 12.4 meV/Å
point 10
DAV:  14    -0.163927850348E+03   -0.34110E-07   -0.19730E-07  5712   0.895E-03
   1 F= -.16392785E+03 E0= -.16392785E+03  d E =-.126883E-14
  in kB       1.83573     0.42429    -0.40054     0.02727     0.43907     5.29641
  largest force 12.5 meV/Å
point 11
DAV:  14    -0.163927865423E+03   -0.16087E-07   -0.18606E-07  5712   0.584E-03
   1 F= -.16392787E+03 E0= -.16392787E+03  d E =-.285492E-15
  in kB       1.75325     0.30527    -0.45164     0.11896     0.48043     5.30474
  largest force 6.3 meV/Å
point 12
DAV:  14    -0.163927734681E+03   -0.29460E-07   -0.18941E-07  5712   0.555E-03
   1 F= -.16392773E+03 E0= -.16392773E+03  d E =-.197207E-16
  in kB       1.70836    -0.02959    -0.49822     0.40174     0.67634     5.23054
  largest force 10.6 meV/Å
point 13
DAV:  14    -0.163927859256E+03    0.64461E-07   -0.19799E-07  5712   0.112E-02
   1 F= -.16392786E+03 E0= -.16392786E+03  d E =-.176745E-15
  in kB       1.74939     0.17445    -0.48183     0.20072     0.53440     5.25448
  largest force 9.6 meV/Å
point 14
DAV:  14    -0.163927876157E+03   -0.53551E-08   -0.90887E-08  5682   0.480E-03
   1 F= -.16392788E+03 E0= -.16392788E+03  d E =-.372341E-15
  in kB       1.83883     0.18042    -0.43991     0.21568     0.55223     5.22855
  largest force 2.1 meV/Å
point 15
DAV:  14    -0.163927876176E+03    0.46239E-08   -0.40429E-09  5052   0.894E-04
   1 F= -.16392788E+03 E0= -.16392788E+03  d E =-.371869E-15
  in kB       1.85034     0.19179    -0.42678     0.21670     0.55296     5.22870
  largest force 2.5 meV/Å
```

The last point's cell, positions and forces are:

```
  volume of cell :      200.84
      direct lattice vectors                 reciprocal lattice vectors
     5.640603600 -0.000946200 -0.039550100     0.177662529  0.023834881  0.053131349
    -0.767505800  5.708078100  0.005752900     0.000409532  0.175190739  0.054215806
    -1.609904000 -1.930134800  6.249119500     0.001124033 -0.000010431  0.160308897

 POSITION                                       TOTAL-FORCE (eV/Angst)
 -----------------------------------------------------------------------------------
      1.51793     -0.14753      4.40541         0.000071     -0.000534      0.000396
      4.23647      1.51618      0.85213         0.000334     -0.000734     -0.000062
     -0.02992      4.99645      1.52395        -0.000237     -0.000263     -0.000497
     -0.90521     -1.62032      5.25518         0.000087     -0.000302     -0.000138
     -1.26784      1.36776      5.61091         0.000121     -0.000057     -0.000180
      4.24842      0.02155      3.17227        -0.000027     -0.000355      0.000312
      2.81055      2.40847      2.97216        -0.000225      0.000249     -0.000125
      1.85646      2.50925      5.93202         0.000348     -0.000482     -0.000228
     -0.10105      2.54840      3.13508        -0.000079     -0.000317      0.000353
      1.33701      1.72391      4.16682        -0.000554      0.000308     -0.000296
      3.26708     -0.28785      5.11121        -0.000366      0.000037     -0.000138
     -0.52443      4.50259      3.47842         0.000381      0.000149     -0.000150
     -2.10746      2.71368      6.19034        -0.000159     -0.000169      0.000351
      4.23012      1.59233      2.51822         0.001110      0.000728     -0.000139
      2.19222      4.37093      1.67959        -0.001251     -0.000455      0.001612
      1.95112      1.85754      0.40492         0.000446      0.002199     -0.001073
 -----------------------------------------------------------------------------------
    total drift:                                0.003429      0.003835      0.012459
```

Strain 6 is ε₆ = 1.5%.

```
point 1
DAV:   9    -0.163921707153E+03   -0.73067E-06   -0.13477E-06  7472   0.214E-02
   1 F= -.16392171E+03 E0= -.16392171E+03  d E =-.167000E-59
  in kB      -1.28029    -1.44505    -3.94358   -11.56574    -0.76101    -2.30124
  largest force 335.5 meV/Å
point 2
DAV:  12    -0.163926965934E+03   -0.29413E-06   -0.79676E-07  6968   0.217E-02
   1 F= -.16392697E+03 E0= -.16392697E+03  d E =-.421506E-33
  in kB      -1.63182    -4.07997    -2.56228    -2.76160     0.02606    -0.71551
  largest force 76.5 meV/Å
point 3
DAV:  13    -0.163925782215E+03    0.27763E-06   -0.11003E-06  7240   0.189E-02
   1 F= -.16392578E+03 E0= -.16392578E+03  d E =-.126620E-14
  in kB      -2.59689    -4.08621    -3.31133    -1.15052    -1.25410     0.69853
  largest force 122.2 meV/Å
point 4
DAV:  13    -0.163929017065E+03   -0.27214E-06   -0.20466E-06  8480   0.218E-02
   1 F= -.16392902E+03 E0= -.16392902E+03  d E =-.431197E-14
  in kB      -2.29574    -4.27762    -3.06647    -3.06578    -0.59335    -0.13799
  largest force 16.9 meV/Å
point 5
DAV:  14    -0.163929233698E+03    0.25018E-07   -0.42607E-07  5752   0.952E-03
   1 F= -.16392923E+03 E0= -.16392923E+03  d E =-.240693E-12
  in kB      -2.39516    -3.66023    -3.28803    -3.66782    -1.11587     0.03099
  largest force 10.7 meV/Å
point 6
DAV:  14    -0.163929360494E+03   -0.32163E-07   -0.22986E-07  5712   0.739E-03
   1 F= -.16392936E+03 E0= -.16392936E+03  d E =-.448663E-13
  in kB      -2.15672    -3.43553    -3.01840    -3.58018    -0.97320    -0.31065
  largest force 17.2 meV/Å
point 7
DAV:  14    -0.163928524921E+03   -0.21159E-06   -0.63258E-07  6272   0.113E-02
   1 F= -.16392852E+03 E0= -.16392852E+03  d E =-.596679E-15
  in kB      -1.43470    -3.90317    -2.62297    -3.00589    -0.30682    -0.95340
  largest force 43.2 meV/Å
point 8
DAV:  14    -0.163929393987E+03    0.63952E-07   -0.28286E-07  5824   0.967E-03
   1 F= -.16392939E+03 E0= -.16392939E+03  d E =-.281630E-13
  in kB      -2.10527    -3.90342    -3.13908    -3.35289    -0.79286    -0.18267
  largest force 6.7 meV/Å
point 9
DAV:  14    -0.163929404863E+03   -0.30137E-07   -0.21243E-07  5712   0.528E-03
   1 F= -.16392940E+03 E0= -.16392940E+03  d E =-.112832E-13
  in kB      -2.19202    -4.00239    -3.22020    -3.37700    -0.78607    -0.26061
  largest force 11.3 meV/Å
point 10
DAV:  14    -0.163929408679E+03   -0.30406E-07   -0.11827E-07  5712   0.492E-03
   1 F= -.16392941E+03 E0= -.16392941E+03  d E =-.528502E-14
  in kB      -2.37369    -3.85903    -3.22865    -3.40835    -0.88528    -0.18456
  largest force 3.2 meV/Å
point 11
DAV:  14    -0.163929408855E+03    0.20118E-08   -0.30885E-09  5430   0.882E-04
   1 F= -.16392941E+03 E0= -.16392941E+03  d E =-.524939E-14
  in kB      -2.34031    -3.82510    -3.19592    -3.40863    -0.88645    -0.18613
  largest force 3.7 meV/Å
```

The last point's cell, positions and forces are:

```
  volume of cell :      200.84
      direct lattice vectors                 reciprocal lattice vectors
     5.640617200  0.041358500  0.002754600     0.177095243  0.022506665  0.051798878
    -0.724695200  5.702321800 -0.000003400    -0.001311092  0.175200572  0.054212733
    -1.577599500 -1.941858200  6.237396100    -0.000078211 -0.000009844  0.160300466

 POSITION                                       TOTAL-FORCE (eV/Angst)
 -----------------------------------------------------------------------------------
      1.54949     -0.14077      4.41290        -0.000745      0.000411     -0.001099
      4.24811      1.56627      0.88355        -0.001812      0.000959      0.000341
      0.01543      4.99026      1.50918        -0.000368      0.001167     -0.000748
     -1.59427      4.07260      5.24521        -0.000838     -0.000812     -0.000535
     -1.20461      1.34436      5.58939        -0.001440      0.000208     -0.001535
      4.27232      0.05633      3.19479         0.000214      0.000516     -0.001784
      2.84775      2.44723      3.02134         0.001576     -0.001665      0.002891
      1.92440      2.53270      5.94876         0.000225     -0.001026      0.003010
     -0.05765      2.53742      3.11681         0.000978     -0.001030     -0.001355
      1.36691      1.73580      4.19434         0.000719      0.000072      0.001422
      3.30081     -0.25678      5.12991         0.000073     -0.002522     -0.000232
     -0.45106      4.50342      3.47148         0.000533      0.000336      0.000284
     -2.03852      2.69552      6.16544         0.002024     -0.001225     -0.000103
      4.26182      1.63195      2.55132        -0.001390     -0.000263      0.000222
      2.23862      4.38459      1.70939         0.000095      0.002263      0.000630
      1.95717      1.84825      0.43834         0.000155      0.002611     -0.001408
 -----------------------------------------------------------------------------------
    total drift:                                0.002948     -0.001282      0.007410
```

Strain 6 reversed is ε₆ = −1.5%.

```
point 1
DAV:   8    -0.163921516157E+03    0.51175E-07   -0.68957E-06 12760   0.490E-02
   1 F= -.16392152E+03 E0= -.16392152E+03  d E =-.122520E-76
  in kB      -3.61380    -3.80351    -1.45115    11.45289     0.80172     2.15482
  largest force 333.6 meV/Å
point 2
DAV:  11    -0.163926238924E+03   -0.18936E-06   -0.61511E-06 12872   0.528E-02
   1 F= -.16392624E+03 E0= -.16392624E+03  d E =-.720579E-37
  in kB      -4.76170    -2.13188    -3.91482     2.65958     0.09105     0.83860
  largest force 90.1 meV/Å
point 3
DAV:  12    -0.163926924395E+03   -0.72291E-06   -0.18666E-06  7800   0.250E-02
   1 F= -.16392692E+03 E0= -.16392692E+03  d E =-.154751E-19
  in kB      -3.40413    -2.76557    -3.03130     1.42303     1.42117    -1.23628
  largest force 114.1 meV/Å
point 4
DAV:  13    -0.163928999904E+03    0.17793E-07   -0.43818E-07  6304   0.145E-02
   1 F= -.16392900E+03 E0= -.16392900E+03  d E =-.270847E-16
  in kB      -4.06678    -2.83805    -3.05340     3.74340     0.94928     0.14999
  largest force 12.4 meV/Å
point 5
DAV:  14    -0.163929042104E+03   -0.54497E-07   -0.29167E-07  5712   0.698E-03
   1 F= -.16392904E+03 E0= -.16392904E+03  d E =-.826375E-17
  in kB      -4.14247    -2.65909    -3.03083     3.47421     0.85814     0.02986
  largest force 6.2 meV/Å
point 6
DAV:  14    -0.163929033243E+03   -0.20958E-07   -0.18707E-07  5712   0.450E-03
   1 F= -.16392903E+03 E0= -.16392903E+03  d E =-.198292E-16
  in kB      -4.02512    -2.79968    -3.17888     3.28570     0.92905     0.01189
  largest force 6.4 meV/Å
point 7
DAV:  14    -0.163929039043E+03   -0.85347E-08   -0.17416E-07  5712   0.632E-03
   1 F= -.16392904E+03 E0= -.16392904E+03  d E =-.438033E-16
  in kB      -4.26107    -2.83603    -3.26708     3.45529     0.89708     0.10658
  largest force 4.6 meV/Å
point 8
DAV:  14    -0.163929062142E+03   -0.39432E-07   -0.11781E-07  5712   0.737E-03
   1 F= -.16392906E+03 E0= -.16392906E+03  d E =-.205656E-16
  in kB      -4.08652    -2.79609    -3.14887     3.43168     0.90675     0.00523
  largest force 6.2 meV/Å
point 9
DAV:  14    -0.163929010935E+03   -0.54762E-07   -0.18565E-07  5712   0.557E-03
   1 F= -.16392901E+03 E0= -.16392901E+03  d E =-.145479E-16
  in kB      -3.91049    -3.03431    -3.15846     3.48206     0.98401    -0.07272
  largest force 2.7 meV/Å
point 10
DAV:  14    -0.163929011218E+03   -0.64756E-09   -0.57411E-09  5472   0.760E-04
   1 F= -.16392901E+03 E0= -.16392901E+03  d E =-.145090E-16
  in kB      -3.86573    -2.99104    -3.11479     3.48194     0.98494    -0.07270
  largest force 10.7 meV/Å
```

The last point's cell, positions and forces are:

```
  volume of cell :      200.84
      direct lattice vectors                 reciprocal lattice vectors
     5.640631400 -0.043250900  0.002754600     0.177452786  0.025165776  0.051798879
    -0.810316400  5.713834400 -0.000003400     0.001316918  0.175200616  0.054212735
    -1.548647500 -1.918411400  6.237396100    -0.000078367 -0.000011018  0.160300466

 POSITION                                       TOTAL-FORCE (eV/Angst)
 -----------------------------------------------------------------------------------
      1.55215     -0.15855      4.41558         0.000606      0.000478     -0.000167
      4.22754      1.46994      0.87973         0.000719     -0.000470     -0.000742
     -0.06132      5.00893      1.51417         0.001065      0.001063     -0.000693
     -0.86418     -1.60270      5.24058         0.000815      0.000637     -0.000324
     -1.22506      1.39218      5.59711        -0.001064      0.001480      0.000091
      4.27307     -0.00971      3.20415         0.000088      0.000158     -0.000347
      2.83985      2.39277      3.00510         0.001243     -0.000048     -0.000993
      1.88223      2.46418      5.96076         0.000418      0.001342     -0.000158
     -0.07132      2.54969      3.11287         0.000405      0.000462     -0.000845
      1.34535      1.71377      4.18093        -0.001231      0.000485      0.000339
      3.30239     -0.30640      5.13337         0.000291     -0.000547     -0.000573
     -0.53773      4.50728      3.47096        -0.000441      0.000328     -0.001021
     -2.08323      2.72972      6.17058        -0.001319     -0.001750     -0.000411
      4.24767      1.55916      2.54536        -0.000043      0.001553     -0.000957
      2.14990      4.34593      1.72015         0.001923     -0.007031      0.007821
      1.93299      1.84362      0.43074        -0.003475      0.001860     -0.001021
 -----------------------------------------------------------------------------------
    total drift:                                0.002842      0.000776      0.016151
```

### From the stresses to their changes

With a finite basis, VASP's normal stresses carry an offset, which its energies don't, and which falls as one over the volume. It can be read from any strain that changes the volume, provided that both its cells settled and stayed in the same state. Between the two signs, Simpson's rule gives the work per volume as (σ₊ + 4σ₀ + σ₋)·ε/3, and the excess of that over the rise in energy per volume, divided by the change in relative volume, is the offset.

| strain | work (MPa) | rise in energy (MPa) | change in relative volume | offset (GPa) |
| --- | --- | --- | --- | --- |
| 1 | 6.70 | 0.40 | 0.020 | 0.315 |
| 2 | 6.48 | 0.46 | 0.020 | 0.301 |
| 3 | 6.04 | -0.40 | 0.020 | 0.322 |

Their median, 0.315 GPa, times the unstrained volume over the cell's own, is taken off every normal stress from here on. The values span 0.021 GPa. That leaves the unstrained cell with a stress of 0.001 0.015 0.007 0.001 0.009 -0.002 GPa.

Strain 1. Less the offset, the relaxed stress is 1.457 0.816 0.797 -0.022 0.335 -0.069 GPa, and the opposite strain's -1.341 -0.868 -0.789 0.049 -0.392 0.055. Half their difference is 1.399 0.842 0.793 -0.036 0.363 -0.062 GPa. From the first points, with the atoms clamped, it is 2.930 0.806 0.949 0.123 0.207 -0.092 GPa. The atoms relaxed away from where the strain put them. Taking half the difference between the two signs, the root mean square and the largest shift of each element are, in mÅ: O 15.1 and 20.5; Zn 20.7 and 31.2; As 7.4 and 8.6; Ag 32.3 and 33.0.

Strain 2. Less the offset, the relaxed stress is 0.826 1.388 0.825 -0.042 0.214 0.021 GPa, and the opposite strain's -0.839 -1.393 -0.844 0.035 -0.237 -0.047. Half their difference is 0.833 1.390 0.834 -0.039 0.225 0.034 GPa. From the first points, with the atoms clamped, it is 0.824 2.717 0.931 -0.166 0.021 -0.093 GPa. The atoms relaxed away from where the strain put them. Taking half the difference between the two signs, the root mean square and the largest shift of each element are, in mÅ: O 13.4 and 25.0; Zn 10.4 and 13.6; As 5.0 and 6.6; Ag 18.0 and 20.7.

Strain 3. Less the offset, the relaxed stress is 0.794 0.825 1.402 -0.025 0.185 -0.010 GPa, and the opposite strain's -0.812 -0.837 -1.508 0.036 -0.187 -0.016. Half their difference is 0.803 0.831 1.455 -0.030 0.186 0.003 GPa. From the first points, with the atoms clamped, it is 0.931 0.895 2.700 0.100 0.149 0.069 GPa. The atoms relaxed away from where the strain put them. Taking half the difference between the two signs, the root mean square and the largest shift of each element are, in mÅ: O 12.2 and 20.9; Zn 6.6 and 7.9; As 3.1 and 3.2; Ag 18.2 and 23.5.

Strain 4. Less the offset, the relaxed stress is -0.023 -0.051 -0.045 0.593 0.054 0.069 GPa, and the opposite strain's 0.055 0.066 0.049 -0.580 -0.053 -0.101. Half their difference is -0.039 -0.058 -0.047 0.586 0.054 0.085 GPa. From the first points, with the atoms clamped, it is 0.194 -0.240 0.158 1.152 0.119 0.078 GPa. The atoms relaxed away from where the strain put them. Taking half the difference between the two signs, the root mean square and the largest shift of each element are, in mÅ: O 10.8 and 23.0; Zn 6.2 and 8.2; As 10.8 and 12.6; Ag 14.2 and 19.1.

Strain 5. Less the offset, the relaxed stress is 0.547 0.335 0.279 0.056 0.509 -0.001 GPa, and the opposite strain's -0.500 -0.334 -0.272 -0.055 -0.523 -0.022. Half their difference is 0.523 0.334 0.275 0.056 0.516 0.010 GPa. From the first points, with the atoms clamped, it is 0.318 0.040 0.231 0.119 1.087 0.223 GPa. The atoms relaxed away from where the strain put them. Taking half the difference between the two signs, the root mean square and the largest shift of each element are, in mÅ: O 15.3 and 25.9; Zn 14.8 and 22.2; As 6.9 and 7.9; Ag 23.9 and 26.1.

Strain 6. Less the offset, the relaxed stress is -0.081 0.068 0.005 0.089 0.019 0.341 GPa, and the opposite strain's 0.072 -0.016 -0.003 -0.098 0.007 -0.348. Half their difference is -0.076 0.042 0.004 0.094 0.006 0.345 GPa. From the first points, with the atoms clamped, it is -0.117 -0.118 0.125 0.078 0.223 1.151 GPa. The atoms relaxed away from where the strain put them. Taking half the difference between the two signs, the root mean square and the largest shift of each element are, in mÅ: O 13.8 and 21.0; Zn 7.1 and 9.7; As 5.8 and 7.3; Ag 13.1 and 13.1.

### Checks

The energies give a second estimate of each strain's stiffness, ε·Cε/|ε|², which owes nothing to the stresses. It can be much noisier, since the number of plane waves changes in steps with the cell, and so is only a check against gross errors. The sag is the work done on a cell, by the trapezoid rule, less its rise in energy, as a mean over the two signs. It is near zero if the response is linear, and large if the atoms or electrons fell into another state.

| strain | stiffness from the stresses (GPa) | from the energies (GPa) | mean sag (meV/atom) | largest shift of an atom (mÅ) | largest stress that the fit misses (GPa) |
| --- | --- | --- | --- | --- | --- |
| 1 | 139.9 | 142.0 | -0.008 | 45.4 | 0.010 |
| 2 | 139.0 | 138.0 | 0.004 | 27.3 | 0.005 |
| 3 | 145.5 | 144.4 | 0.004 | 31.5 | 0.005 |
| 4 | 39.1 | 38.3 | 0.007 | 25.9 | 0.005 |
| 5 | 34.4 | 34.0 | 0.003 | 30.4 | 0.007 |
| 6 | 23.0 | 22.7 | 0.002 | 22.6 | 0.005 |

To test the k-mesh, strain 1's relaxed cells were calculated again on a 7×7×6 mesh, without relaxing further. Less the offset, the stress came out, in GPa, as:

```
strain 1          1.4573 0.8163 0.7973 -0.0215 0.3346 -0.0690
strain 1 reversed -1.3564 -0.8839 -0.8048 0.0493 -0.3924 0.0556
```

Divided by the strain's smallest component, 1%, the change in half their difference moves a constant by at most 0.82 GPa.

To test the strain's size, strain 6 was repeated at half of it.

For ε₆ = 0.75%, the points were:

```
point 1
DAV:  10    -0.163929799034E+03    0.73439E-06   -0.76588E-07  6936   0.175E-02
   1 F= -.16392980E+03 E0= -.16392980E+03  d E =-.108784E-45
  in kB      -2.11761    -2.25764    -3.42593    -5.75359    -0.39125    -1.20253
  largest force 167.8 meV/Å
point 2
DAV:  11    -0.163931187366E+03   -0.79780E-06   -0.69837E-06 11758   0.359E-02
   1 F= -.16393119E+03 E0= -.16393119E+03  d E =-.106012E-20
  in kB      -2.49464    -3.60588    -2.81941    -1.32572    -0.06702    -0.33396
  largest force 39.8 meV/Å
point 3
DAV:  11    -0.163931085980E+03   -0.58330E-06   -0.99808E-07  7064   0.281E-02
   1 F= -.16393109E+03 E0= -.16393109E+03  d E =-.522445E-15
  in kB      -2.81222    -3.79261    -3.38124    -0.80555    -0.55267     0.34905
  largest force 50.9 meV/Å
point 4
DAV:  11    -0.163931667585E+03   -0.42105E-06   -0.26117E-06  9688   0.269E-02
   1 F= -.16393167E+03 E0= -.16393167E+03  d E =-.113127E-14
  in kB      -2.66665    -3.49682    -2.96915    -1.49341    -0.35613    -0.05939
  largest force 8.1 meV/Å
point 5
DAV:  14    -0.163931748202E+03    0.56061E-08   -0.25621E-07  5712   0.700E-03
   1 F= -.16393175E+03 E0= -.16393175E+03  d E =-.727220E-15
  in kB      -2.75536    -3.51560    -3.12025    -1.63127    -0.43877    -0.14248
  largest force 4.1 meV/Å
point 6
DAV:  14    -0.163931738100E+03   -0.21497E-07   -0.13701E-07  5712   0.587E-03
   1 F= -.16393174E+03 E0= -.16393174E+03  d E =-.534346E-14
  in kB      -2.81197    -3.72555    -3.31234    -1.61531    -0.41593     0.03547
  largest force 5.9 meV/Å
point 7
DAV:  14    -0.163931762781E+03   -0.16367E-07   -0.14796E-07  5712   0.492E-03
   1 F= -.16393176E+03 E0= -.16393176E+03  d E =-.297363E-14
  in kB      -2.77429    -3.45167    -3.17115    -1.65163    -0.45560    -0.06658
  largest force 6.2 meV/Å
point 8
DAV:  14    -0.163931764382E+03   -0.78464E-07   -0.14158E-07  5712   0.652E-03
   1 F= -.16393176E+03 E0= -.16393176E+03  d E =-.283432E-14
  in kB      -2.72771    -3.57736    -3.22241    -1.66025    -0.39067    -0.18749
  largest force 5.3 meV/Å
point 9
DAV:  14    -0.163931638957E+03   -0.13345E-06   -0.11518E-07  5712   0.802E-03
   1 F= -.16393164E+03 E0= -.16393164E+03  d E =-.706198E-14
  in kB      -2.34400    -3.55122    -3.06373    -1.65368    -0.30689    -0.32413
  largest force 6.3 meV/Å
point 10
DAV:  14    -0.163931736572E+03   -0.11636E-06   -0.22034E-07  5712   0.705E-03
   1 F= -.16393174E+03 E0= -.16393174E+03  d E =-.811216E-14
  in kB      -2.63703    -3.66744    -3.26176    -1.66162    -0.39029    -0.11195
  largest force 13.2 meV/Å
point 11
DAV:  14    -0.163931753122E+03   -0.22737E-08   -0.82040E-08  5712   0.391E-03
   1 F= -.16393175E+03 E0= -.16393175E+03  d E =-.684397E-14
  in kB      -2.67051    -3.64124    -3.25200    -1.65939    -0.41613    -0.05450
  largest force 3.5 meV/Å
point 12
DAV:  14    -0.163931753098E+03    0.24582E-07   -0.31048E-09  5244   0.322E-03
   1 F= -.16393175E+03 E0= -.16393175E+03  d E =-.681730E-14
  in kB      -2.62285    -3.59401    -3.20502    -1.65958    -0.41599    -0.05447
  largest force 4.0 meV/Å
```

For ε₆ = −0.75%, the points were:

```
point 1
DAV:   9    -0.163929665403E+03   -0.70457E-06   -0.11737E-06  7176   0.253E-02
   1 F= -.16392967E+03 E0= -.16392967E+03  d E =-.962230E-61
  in kB      -3.64441    -3.80520    -2.55286     5.75827     0.38824     1.02765
  largest force 166.6 meV/Å
point 2
DAV:  11    -0.163930812846E+03   -0.50280E-06   -0.18329E-06  7930   0.272E-02
   1 F= -.16393081E+03 E0= -.16393081E+03  d E =-.481615E-17
  in kB      -4.00691    -2.66469    -3.49989     1.41551     0.03638     0.41910
  largest force 42.3 meV/Å
point 3
DAV:  13    -0.163931178375E+03    0.31055E-06   -0.62743E-07  6384   0.186E-02
   1 F= -.16393118E+03 E0= -.16393118E+03  d E =-.135255E-17
  in kB      -3.62747    -3.15068    -3.31727     0.91926     0.61877    -0.30686
  largest force 46.8 meV/Å
point 4
DAV:  11    -0.163931509925E+03   -0.62810E-06   -0.17502E-06  7690   0.186E-02
   1 F= -.16393151E+03 E0= -.16393151E+03  d E =-.296718E-16
  in kB      -3.81679    -3.18082    -3.35635     1.82225     0.44466     0.07206
  largest force 12.5 meV/Å
point 5
DAV:  14    -0.163931437261E+03    0.12733E-08   -0.13239E-07  5712   0.685E-03
   1 F= -.16393144E+03 E0= -.16393144E+03  d E =-.356926E-15
  in kB      -3.99199    -2.88540    -3.28410     1.84409     0.26055     0.33512
  largest force 11.8 meV/Å
point 6
DAV:  14    -0.163931545313E+03    0.40556E-07   -0.15136E-07  5712   0.679E-03
   1 F= -.16393155E+03 E0= -.16393155E+03  d E =-.110588E-15
  in kB      -3.72596    -3.04159    -3.23549     1.73287     0.41982     0.05407
  largest force 9.6 meV/Å
point 7
DAV:  14    -0.163931540578E+03    0.14079E-08   -0.88773E-08  5712   0.536E-03
   1 F= -.16393154E+03 E0= -.16393154E+03  d E =-.111167E-15
  in kB      -3.55968    -2.96439    -3.09629     1.77742     0.46441    -0.02631
  largest force 5.5 meV/Å
point 8
DAV:  14    -0.163931531470E+03   -0.13995E-07   -0.14357E-07  5712   0.462E-03
   1 F= -.16393153E+03 E0= -.16393153E+03  d E =-.247532E-15
  in kB      -3.56046    -3.10901    -3.21583     1.78202     0.49677     0.00803
  largest force 7.8 meV/Å
point 9
DAV:  14    -0.163931533695E+03   -0.22272E-07   -0.15278E-07  5712   0.441E-03
   1 F= -.16393153E+03 E0= -.16393153E+03  d E =-.113781E-15
  in kB      -3.74773    -3.13927    -3.29670     1.77462     0.45937     0.04081
  largest force 4.6 meV/Å
point 10
DAV:  14    -0.163931533999E+03    0.23647E-09   -0.25207E-09  5406   0.649E-04
   1 F= -.16393153E+03 E0= -.16393153E+03  d E =-.112743E-15
  in kB      -3.72223    -3.11294    -3.27196     1.77414     0.45872     0.03971
  largest force 4.0 meV/Å
```

Less the offset, the relaxed stress is -0.052 0.045 0.006 0.042 0.005 0.166 GPa, and the opposite strain's 0.057 -0.003 0.012 -0.046 -0.004 -0.177. Half their difference is -0.055 0.024 -0.003 0.044 0.005 0.172 GPa. Doubled, that is -0.110 0.048 -0.007 0.087 0.009 0.343 GPa, against the whole strain's -0.076 0.042 0.004 0.094 0.006 0.345. The difference has a part of 0.0127 GPa that is common to the three normal stresses, and at most 0.0210 GPa besides. The first is read as noise in the pressure, which any strain would have, and over a normal strain of 1% it is 1.27 GPa in a constant. The second holds noise as well as any curvature, and over the whole strain's smallest component, 1.5%, it is 1.40 GPa.

### The tensor

A least-squares fit of a tensor with the crystal's symmetry to all these stresses has 15 to spare. It leaves at most 1.00 GPa unexplained in a constant, and a standard deviation of 0.51 GPa. With the atoms relaxed it is, in GPa:

```
   139.9     83.7     79.8     -2.9     35.3     -5.4
    83.7    139.0     83.3     -3.9     22.4      3.0
    79.8     83.3    145.5     -3.1     18.4      0.3
    -2.9     -3.9     -3.1     39.1      3.7      5.9
    35.3     22.4     18.4      3.7     34.4      0.5
    -5.4      3.0      0.3      5.9      0.5     23.0
```

With the atoms clamped it is:

```
   293.0     81.5     94.0     12.7     21.0     -8.2
    81.5    271.7     91.3    -16.2      2.5     -8.3
    94.0     91.3    270.0     10.4     15.3      7.9
    12.7    -16.2     10.4     76.8      7.9      5.2
    21.0      2.5     15.3      7.9     72.4     14.9
    -8.2     -8.3      7.9      5.2     14.9     76.7
```

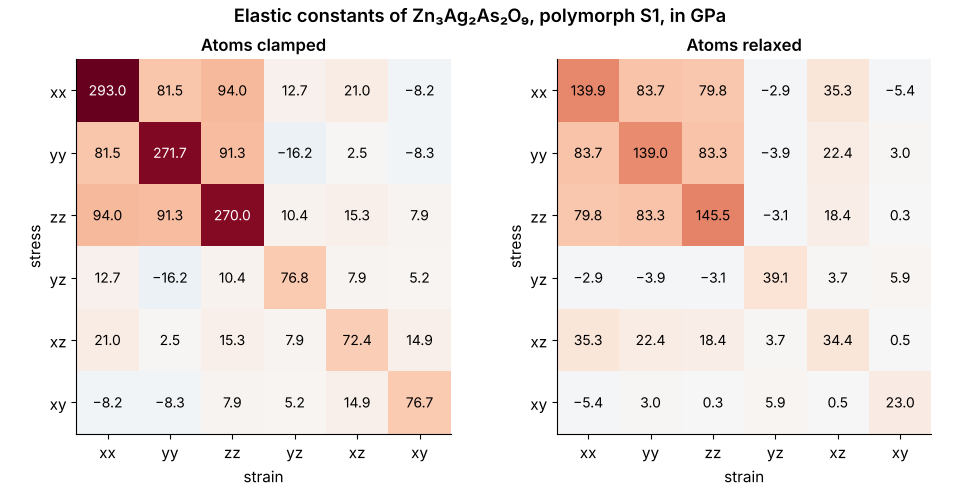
The elastic constants of polymorph S1 in GPa, with the atoms carried along by the strain (left) and after they relax (right). The atoms' own relaxation lowers the six diagonal constants by 46 to 70%.

The error bar of a constant is taken as the root of the summed squares of the fit's scatter, the change with the mesh and the change with the size of the strain, which is √(0.51² + 0.82² + 1.40²) = 1.70 GPa. A constant with an index of 1, 2 or 3 also has the noise in the pressure, which makes √(1.70² + 1.27²) = 2.12 GPa. It covers those alone, as far as the runs here test them. It leaves out the cutoff, the Fourier grids, the limit on forces, the stress left in the unstrained cell, the functional's error and the effect of temperature.

A crystal is mechanically stable if every strain costs energy, which needs all six eigenvalues to be positive in Kelvin's form, where each shear's row and column is multiplied by √2. They are 34.8, 42.2, 58.4, 75.0, 85.4 and 321.5 GPa. It is mechanically stable, since the tensor's least eigenvalue is 34.8 GPa, for a strain in the proportions ε₁ = 0.67, ε₂ = −0.27, ε₃ = −0.14, ε₄ = −0.1, ε₅ = −0.9, ε₆ = 1. This tests uniform strains only. The atoms relax within each strained cell's own size and symmetry, so an unstable vibration need not show.

### A polycrystal's moduli

The compliance is the tensor's inverse. In 1/TPa it is:

```
   15.46    -5.23    -4.17     0.58   -10.38     4.47
   -5.23    13.36    -4.64     1.14    -0.91    -3.18
   -4.17    -4.64    11.69     0.16     1.02    -0.59
    0.58     1.14     0.16    27.21    -4.21    -6.96
  -10.38    -0.91     1.02    -4.21    40.26    -2.19
    4.47    -3.18    -0.59    -6.96    -2.19    46.87
```

Voigt's bound gives every grain the same strain. With A = C₁₁ + C₂₂ + C₃₃ = 424.4, B = C₁₂ + C₁₃ + C₂₃ = 246.8 and D = C₄₄ + C₅₅ + C₆₆ = 96.4 GPa, the bulk modulus is (A + 2B)/9 = 102.0 GPa and the shear modulus (A − B + 3D)/15 = 31.1 GPa. Reuss's bound gives every grain the same stress. The same sums of the compliance are A′ = 40.51, B′ = -14.03 and D′ = 114.34 per TPa, so the bulk modulus is 1/(A′ + 2B′) = 80.3 GPa and the shear modulus 15/(4A′ − 4B′ + 3D′) = 26.7 GPa.

Hill's means of the two bounds are K = 91.2 GPa and G = 28.9 GPa. Young's modulus is then 9KG/(3K + G) = 78.5 GPa, and Poisson's ratio (3K − 2G)/(6K + 2G) = 0.357. The universal index of anisotropy comes from the ratios of the bounds, as 5 × 31.131/26.729 + 102.005/80.322 − 6 = 1.09, where an isotropic solid has 0.

Pugh's ratio K/G is 3.15. The larger it is, the more easily the crystal shears for its resistance to compression.

### How it depends on direction

Written with four indices, C_ijkl is the entry of Voigt's matrix, and S_ijkl is that of the compliance above, halved for each of its two pairs of indices that is a shear. Along a unit vector n, Young's modulus is 1/(S_ijkl n_i n_j n_k n_l), and the linear compressibility, by which a pressure shortens that direction, is S_ijkk n_i n_j. The shear modulus and Poisson's ratio also depend on a second direction at right angles, so the table has their ranges. The squares of the three sound speeds are the eigenvalues of C_ijkl n_j n_l over the density. The directions are those of the conventional cell.

| direction | Young's modulus (GPa) | linear compressibility (1/TPa) | shear modulus (GPa) | Poisson's ratio | sound speeds (km/s) |
| --- | --- | --- | --- | --- | --- |
| [1 0 0] | 64.7 | 6.06 | 21.0 to 25.2 | 0.26 to 0.34 | 1.90, 2.08, 5.09 |
| [0 1 0] | 69.7 | 3.45 | 22.2 to 38.5 | 0.32 to 0.44 | 1.98, 2.61, 4.86 |
| [0 0 1] | 88.6 | 4.87 | 19.6 to 31.6 | 0.13 to 0.44 | 1.95, 2.39, 4.87 |
| [1 1 0] | 62.0 | 4.93 | 22.1 to 39.8 | 0.24 to 0.45 | 2.00, 2.60, 4.86 |
| [1 −1 0] | 65.3 | 4.58 | 21.6 to 29.9 | 0.27 to 0.43 | 2.00, 2.23, 4.99 |
| [1 0 1] | 84.1 | -1.07 | 33.5 to 39.1 | 0.39 to 0.70 | 2.43, 2.64, 5.71 |
| [1 0 −1] | 48.6 | 9.40 | 23.6 to 30.3 | 0.17 to 0.37 | 2.07, 2.36, 4.02 |
| [0 1 1] | 70.9 | 6.52 | 23.5 to 28.3 | 0.20 to 0.34 | 1.99, 2.34, 4.58 |
| [0 1 −1] | 96.9 | 2.92 | 20.2 to 29.8 | 0.23 to 0.49 | 2.00, 2.28, 5.15 |
| [1 1 1] | 104.2 | 1.08 | 29.1 to 29.8 | 0.29 to 0.60 | 2.31, 2.38, 5.57 |
| [1 1 −1] | 60.3 | 6.67 | 21.3 to 33.0 | 0.26 to 0.34 | 1.90, 2.45, 4.53 |
| [1 −1 1] | 86.8 | 0.27 | 25.0 to 34.2 | 0.18 to 0.80 | 2.11, 2.48, 5.53 |
| [1 −1 −1] | 50.3 | 9.26 | 20.0 to 35.4 | 0.17 to 0.36 | 1.94, 2.51, 3.97 |

Over all directions, given as Cartesian unit vectors, Young's modulus runs from 43.7 GPa along (0.88, 0.28, -0.40) to 115.4 GPa along (0.87, -0.16, 0.46), and the linear compressibility runs from -1.10 per TPa along (0.58, -0.21, 0.79) to 9.86 per TPa along (0.80, -0.04, -0.60). The shear modulus runs from 18.3 to 42.9 GPa, and Poisson's ratio from 0.09 to 0.82. It lengthens along one direction under pressure.

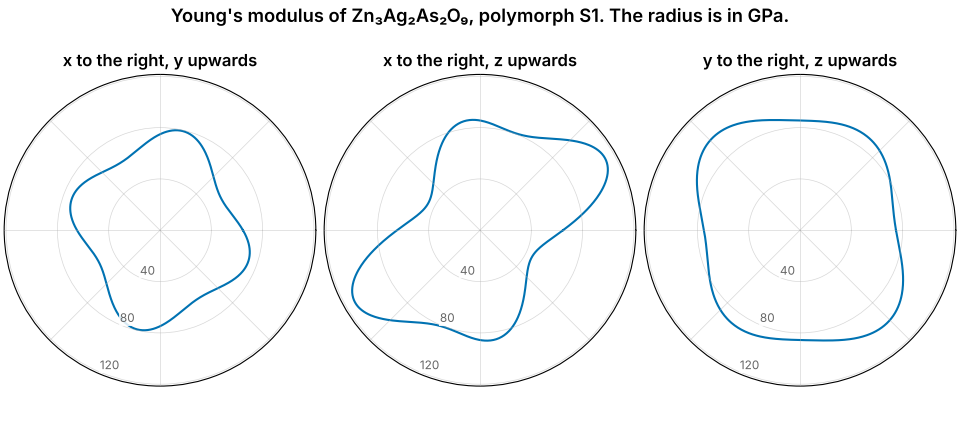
Young's modulus of polymorph S1 along each direction in the three Cartesian planes. An isotropic solid would give three equal circles. Over all directions, in these planes or not, it runs from 43.7 to 115.4 GPa.

### Sound and the Debye temperature

With the standard atomic masses, the cell's 705.71 u in 200.85 Å³ make a density ρ of 5.834 g/cm³. In a polycrystal the longitudinal speed is √((K + 4G/3)/ρ) = 4.716 km/s and the transverse √(G/ρ) = 2.227 km/s. With these as v_l and v_t, Debye's mean speed is v = [(2/v_t³ + 1/v_l³)/3]^(−1/3) = 2.506 km/s. Averaging the single crystal's own 1/v³ over directions gives 2.459 km/s instead. With 16 atoms in the cell, Debye's wave number is k_D = (6π² N/V)^(1/3) = 1.6771 per Å, and the Debye temperature is ħ k_D v/k_B = 321 K. It governs the lattice's heat capacity at low temperatures, and ignores the optical branches.

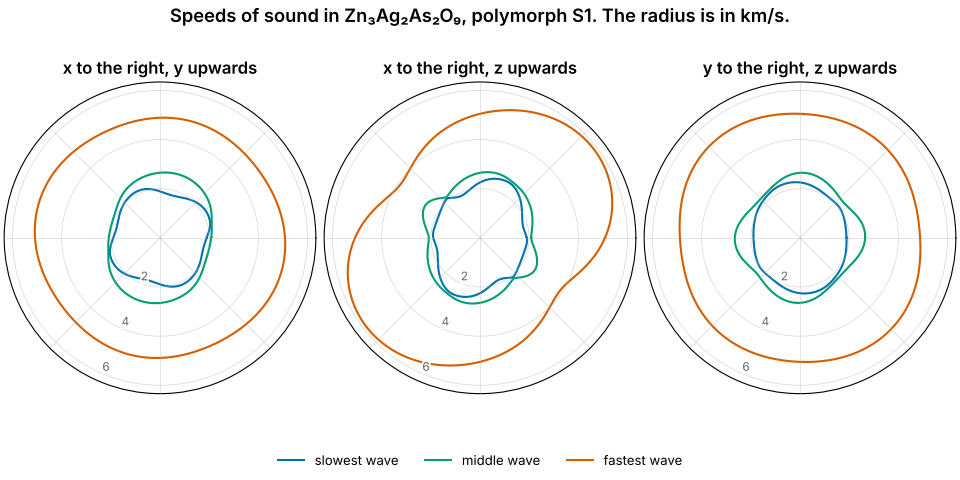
The phase speeds of the three sound waves of polymorph S1 along each direction in the three Cartesian planes. In these planes the slowest falls to 1.79 km/s, and the fastest reaches 5.87 km/s.

For error bars, the working above was repeated on 1,000 tensors. In each, every independent constant was shifted by a Gaussian draw with a standard deviation of 1.70 GPa. The noise in the pressure, 1.27 GPa, was drawn once for all the constants whose indices are both at most 3, and separately for each that has one such index. Half the range that holds the middle 68% of the results gives K = 91.2 ± 2.0 GPa, G = 28.9 ± 0.8 GPa, a Young's modulus of 78.5 ± 2.1 GPa, a Poisson's ratio of 0.357 ± 0.004, a longitudinal speed of 4.72 ± 0.04 km/s, a transverse speed of 2.23 ± 0.03 km/s and a Debye temperature of 321 ± 4 K. These leave out the uncertainty of Hill's mean itself, which the bounds put within ±10.8 GPa for K and ±2.2 GPa for G.

### Films

A film that is held to a substrate has an equal strain e in its plane and no stress on its faces. Its energy per volume is M e², where M is the plane's biaxial modulus, and its strain along the normal is proportional to e. The tensor gives these for the low-index planes:

| plane | biaxial modulus (GPa) | normal strain over e | energy at a misfit of 2% (meV/atom) |
| --- | --- | --- | --- |
| (1 0 0) | 120.7 | -0.92 | 3.8 |
| (0 1 0) | 129.2 | -1.20 | 4.0 |
| (0 0 1) | 109.7 | -0.97 | 3.4 |
| (1 1 0) | 124.3 | -1.01 | 3.9 |
| (1 0 1) | 87.5 | -0.96 | 2.7 |
| (1 0 −1) | 132.5 | -1.64 | 4.2 |
| (1 −1 0) | 116.5 | -1.22 | 3.7 |
| (0 1 1) | 151.6 | -0.98 | 4.7 |
| (0 1 −1) | 130.5 | -1.00 | 4.1 |
| (1 1 1) | 118.1 | -0.88 | 3.7 |
| (1 1 −1) | 113.6 | -1.41 | 3.6 |
| (1 −1 1) | 97.7 | -0.93 | 3.1 |
| (1 −1 −1) | 139.0 | -1.52 | 4.4 |

### How far to trust it

These are the constants of a perfect crystal at 0 K without vibrations. Warming usually softens a crystal, and pores soften a polycrystal much more. No error bar here covers the functional's own error. The cell has no centre of inversion, so a strain may polarise it. These constants are at zero electric field, and the sound speeds leave out the stiffening that such a polarisation would bring.

## Compression and biaxial strain of Zn3Ag2As2O9, polymorph S1

The elastic constants hold for small strains. These calculations go further, to see how the crystal stiffens under pressure, which of its bonds give way, and what it would cost to hold it to a substrate. They also follow its gap.

### The set-up

The settings and the unstrained structure are those of the elastic constants: VASP with plane waves up to 600 eV and r²SCAN+rVV10, in a cell of 16 atoms with a 5×5×4 k-mesh. There is no spin polarisation or spin–orbit coupling. Normal stresses first have the finite basis's offset taken off, which the strained cells put at 0.315 GPa, with tension positive, times the unstrained volume over the cell's own. The unstrained cell keeps a stress of 0.001 0.015 0.007 0.001 0.009 -0.002 GPa, with tension positive and in the order xx, yy, zz, yz, xz, xy. All pressures, stresses and energies here are counted from the unstrained cell's. A gap is the least over the k-mesh and the two k-points at which an earlier k-mesh had its band edges, so an edge that moved elsewhere, or to another k-point that was equivalent before the strain, would be missed. The k-points are in the calculated cell's reciprocal vectors. A relaxation starts from a guess in the open learned potential PET-OMat, as far as that stays near the start, and DFT takes it to forces under 10 meV/Å, or 20 after eight points. One that doesn't get there may end by repeating its best geometry. For each point the listings have VASP's last cycle, its energy in eV and its stress, and then the largest force. The stress is in kbar, in the order xx, yy, zz, xy, yz, zx, and is positive in compression, so a tenth of the mean of the first three is a pressure in GPa. The unstrained cell's last point was:

```
DAV:  14    -0.163932412246E+03   -0.44929E-08   -0.49569E-09  5556   0.754E-04
   1 F= -.16393241E+03 E0= -.16393241E+03  d E =-.297594E-14
  in kB      -3.16061    -3.29601    -3.22091     0.01697    -0.00686    -0.09106
```

The levels, in eV, are:

```
on the mesh  k = 0.0000 0.4000 0.0000  highest filled 3.0509  lowest empty 5.9897
on the mesh  k = 0.0000 0.0000 0.0000  highest filled 2.9577  lowest empty 4.3275
at an edge   k = 0.0000 -0.5000 0.0000  highest filled 3.0605  lowest empty 6.3777
at an edge   k = 0.0000 0.0000 0.0000  highest filled 2.9577  lowest empty 4.3275
```

The gap is 4.3275 − 3.0605 = 1.2670 eV.

### Under pressure

At each pressure the cell and the atoms relax to the least enthalpy, E + PV. The cell keeps its atoms and whatever symmetry it has, so a transition that needs a larger or less symmetric one would not show. Space groups are those found within 0.01 Å.

At a target of -2.00 GPa the points were:

```
point 1
DAV:  10    -0.163932413586E+03    0.74480E-06   -0.87494E-07  6936   0.166E-02
   1 F= -.16393241E+03 E0= -.16393241E+03  d E =-.101627E-57
  in kB      -2.99507    -3.13151    -3.05388     0.01803    -0.00880    -0.09239
  largest force 9.8 meV/Å
point 2
DAV:  14    -0.163890696283E+03   -0.66534E-06   -0.34260E-07  6936   0.161E-02
   1 F= -.16389070E+03 E0= -.16389070E+03  d E =-.120556E-16
  in kB     -22.51118   -21.30797   -23.68325     0.87072     0.38309    -1.22331
  largest force 171.4 meV/Å
point 3
DAV:  14    -0.163877342041E+03   -0.37604E-06   -0.57483E-07  6936   0.191E-02
   1 F= -.16387734E+03 E0= -.16387734E+03  d E =-.136874E-16
  in kB     -28.13899   -30.56570   -27.52278    -0.34076    -0.23772    -1.27658
  largest force 134.1 meV/Å
point 4
DAV:  12    -0.163900873152E+03    0.46409E-06   -0.56006E-06 11768   0.251E-02
   1 F= -.16390087E+03 E0= -.16390087E+03  d E =-.963075E-18
  in kB     -22.86507   -23.43322   -22.66126     0.02581     0.01028     0.19373
  largest force 45.9 meV/Å
point 5
DAV:  13    -0.163901834154E+03    0.28289E-07   -0.19651E-06  8240   0.167E-02
   1 F= -.16390183E+03 E0= -.16390183E+03  d E =-.175278E-16
  in kB     -21.43674   -21.50261   -21.92454     0.07351     0.09347    -0.36803
  largest force 31.0 meV/Å
point 6
DAV:  12    -0.163900912310E+03   -0.42274E-06   -0.24980E-06  9072   0.342E-02
   1 F= -.16390091E+03 E0= -.16390091E+03  d E =-.206526E-16
  in kB     -22.83251   -23.17204   -22.87000     0.10255    -0.02333    -0.20618
  largest force 7.8 meV/Å
```

The last point's cell, positions and forces are:

```
  volume of cell :      205.92
      direct lattice vectors                 reciprocal lattice vectors
     5.701642996  0.007047854 -0.049907990     0.175823453  0.023334014  0.053037867
    -0.767719573  5.749103522  0.015714113     0.000254155  0.173827643  0.053582814
    -1.641030664 -1.937248946  6.292399948     0.001393904 -0.000249030  0.159208730

 POSITION                                       TOTAL-FORCE (eV/Angst)
 -----------------------------------------------------------------------------------
      1.53494     -0.13710      4.42365         0.000830      0.001243     -0.000524
      4.27836      1.54143      0.87130         0.000991     -0.004867     -0.006005
     -0.02784      4.99359      1.54113        -0.004030     -0.000045      0.002301
     -0.93613     -1.62536      5.31130         0.000416      0.001167      0.001066
     -1.31765      1.37707      5.65756        -0.000199      0.001595      0.002605
      4.29626      0.03520      3.18941         0.000760      0.001233      0.003352
      2.83864      2.42341      2.98146        -0.002170      0.005093     -0.002225
      1.88052      2.53938      5.95999         0.000570     -0.000428     -0.003709
     -0.12789      2.56558      3.19424         0.000446      0.002371      0.000286
      1.36585      1.74566      4.17685         0.001368      0.000559     -0.004739
      3.28930     -0.28054      5.14966         0.000114      0.000765      0.001401
     -0.52879      4.54702      3.51760        -0.000138     -0.000447     -0.001248
     -2.14197      2.73394      6.24323         0.002243      0.000419      0.000515
      4.27110      1.61473      2.54180        -0.000097      0.001697      0.003011
      2.22727      4.42762      1.67850         0.001433     -0.006835      0.003247
      1.99845      1.91113      0.36620        -0.002538     -0.003520      0.000667
 -----------------------------------------------------------------------------------
    total drift:                               -0.007709     -0.003468      0.005386
```

The levels, in eV, are:

```
on the mesh  k = 0.0000 0.4000 0.0000  highest filled 2.8224  lowest empty 5.6788
on the mesh  k = 0.0000 0.0000 0.0000  highest filled 2.7370  lowest empty 4.0374
at an edge   k = 0.0000 -0.5000 0.0000  highest filled 2.8315  lowest empty 6.0662
at an edge   k = 0.0000 0.0000 0.0000  highest filled 2.7370  lowest empty 4.0375
```

The gap is 4.0374 − 2.8315 = 1.2059 eV.

At a target of 2.00 GPa the points were:

```
point 1
DAV:   9    -0.163865229778E+03   -0.46644E-06   -0.12246E-06  7192   0.316E-02
   1 F= -.16386523E+03 E0= -.16386523E+03  d E =-.162437E-70
  in kB      13.05764    14.00340    13.41612     0.10018     0.38257     0.75916
  largest force 130.8 meV/Å
point 2
DAV:  15    -0.163883263389E+03    0.78224E-07   -0.11990E-06  7136   0.223E-02
   1 F= -.16388326E+03 E0= -.16388326E+03  d E =-.109482E-23
  in kB      16.32695    14.20981    12.62659    -0.42183    -0.62776    -1.55398
  largest force 190.8 meV/Å
point 3
DAV:  13    -0.163888804155E+03    0.39601E-06   -0.11664E-06  8088   0.175E-02
   1 F= -.16388880E+03 E0= -.16388880E+03  d E =-.405908E-23
  in kB      17.28015    15.92421    18.14646     0.54402     0.94732    -1.63063
  largest force 107.6 meV/Å
point 4
DAV:  13    -0.163893341233E+03   -0.25969E-06   -0.23101E-06  8728   0.219E-02
   1 F= -.16389334E+03 E0= -.16389334E+03  d E =-.302610E-23
  in kB      18.29946    18.27558    18.20499    -0.06043    -0.02965     0.08714
  largest force 68.2 meV/Å
point 5
DAV:  13    -0.163895593280E+03   -0.36552E-06   -0.28206E-06  8760   0.237E-02
   1 F= -.16389559E+03 E0= -.16389559E+03  d E =-.119530E-18
  in kB      16.55271    15.97708    16.72594    -0.26364    -0.18366    -0.32325
  largest force 32.8 meV/Å
point 6
DAV:  11    -0.163899254984E+03    0.70319E-06   -0.28431E-06  9472   0.257E-02
   1 F= -.16389925E+03 E0= -.16389925E+03  d E =-.765809E-18
  in kB      16.80965    16.73782    16.18721     0.09079     0.06890    -0.33981
  largest force 30.9 meV/Å
point 7
DAV:  12    -0.163898247093E+03    0.46763E-06   -0.76267E-07  6128   0.184E-02
   1 F= -.16389825E+03 E0= -.16389825E+03  d E =-.366978E-19
  in kB      16.76263    16.64376    16.80059     0.03443     0.01807    -0.08658
  largest force 7.6 meV/Å
```

The last point's cell, positions and forces are:

```
  volume of cell :      195.56
      direct lattice vectors                 reciprocal lattice vectors
     5.548025283 -0.002228189  0.078237883     0.179552976  0.024121981  0.049711180
    -0.756203506  5.681455687 -0.025535071    -0.000704517  0.176164545  0.054976037
    -1.453240509 -1.937232555  6.189021211    -0.002272707  0.000421896  0.161174843

 POSITION                                       TOTAL-FORCE (eV/Angst)
 -----------------------------------------------------------------------------------
      1.56881     -0.15915      4.42691         0.002158     -0.000204      0.000534
      4.17284      1.53533      0.90830         0.002465     -0.001970     -0.006857
      0.03128      5.02869      1.44672        -0.002718      0.003423      0.005140
     -1.53595      4.06315      5.13245         0.000335      0.001284     -0.000724
     -1.05479      1.36475      5.50523        -0.000158      0.001318     -0.001350
      4.25291      0.01569      3.21125         0.000036     -0.003143      0.002330
      2.82744      2.39695      3.09611        -0.004343      0.004702      0.002734
      1.94509      2.45809      5.98876        -0.001217     -0.000074     -0.000199
      0.01324      2.52790      3.02438         0.000250      0.001268     -0.000381
      1.29514      1.70777      4.26214         0.001335     -0.000085     -0.004340
      3.31947     -0.27219      5.12385         0.000996      0.000195      0.001069
     -0.41231      4.48475      3.39155        -0.003160     -0.000959      0.000298
     -1.92818      2.69515      6.07310         0.003301     -0.004153     -0.004893
      4.21780      1.58709      2.57215        -0.001980      0.000886      0.002045
      2.18144      4.25907      1.80048         0.003298     -0.002621      0.003409
      1.85855      1.76552      0.52664        -0.000597      0.000131      0.001186
 -----------------------------------------------------------------------------------
    total drift:                               -0.014062     -0.004468      0.010716
```

The levels, in eV, are:

```
on the mesh  k = -0.4000 0.4000 0.0000  highest filled 3.3227  lowest empty 7.1033
on the mesh  k = 0.0000 0.0000 0.0000  highest filled 3.1533  lowest empty 4.6267
at an edge   k = 0.0000 -0.5000 0.0000  highest filled 3.2623  lowest empty 6.7048
at an edge   k = 0.0000 0.0000 0.0000  highest filled 3.1532  lowest empty 4.6267
```

The gap is 4.6267 − 3.3227 = 1.3040 eV.

At a target of 4.00 GPa the points were:

```
point 1
DAV:   9    -0.163779629135E+03   -0.55130E-06   -0.13257E-06  7184   0.300E-02
   1 F= -.16377963E+03 E0= -.16377963E+03  d E =-.308260E-76
  in kB      30.79692    31.06199    31.47411     0.46316     0.60559     0.65036
  largest force 183.8 meV/Å
point 2
DAV:  13    -0.163800274628E+03   -0.46616E-06   -0.63852E-06 12576   0.285E-02
   1 F= -.16380027E+03 E0= -.16380027E+03  d E =-.216145E-38
  in kB      36.04763    35.75170    33.40035    -0.84000    -1.22735    -0.41624
  largest force 203.3 meV/Å
point 3
DAV:  12    -0.163802830000E+03   -0.22690E-06   -0.32869E-06 10040   0.261E-02
   1 F= -.16380283E+03 E0= -.16380283E+03  d E =-.315569E-39
  in kB      38.13493    36.72482    38.42034     0.36072     0.46813    -1.09170
  largest force 58.1 meV/Å
point 4
DAV:  11    -0.163812134937E+03    0.17048E-06   -0.10919E-06  7104   0.326E-02
   1 F= -.16381213E+03 E0= -.16381213E+03  d E =-.546713E-40
  in kB      36.44131    36.21702    36.37315     0.04600     0.21247    -0.30522
  largest force 28.9 meV/Å
point 5
DAV:  10    -0.163812130814E+03    0.24411E-07   -0.11417E-06  6408   0.206E-02
   1 F= -.16381213E+03 E0= -.16381213E+03  d E =-.277567E-39
  in kB      36.68229    36.46891    36.35304     0.01764    -0.04381    -0.10086
  largest force 12.4 meV/Å
point 6
DAV:   9    -0.163811966533E+03    0.39528E-06   -0.75048E-07  5754   0.210E-02
   1 F= -.16381197E+03 E0= -.16381197E+03  d E =-.556597E-39
  in kB      36.74988    36.51082    36.59119     0.01928     0.00087    -0.12079
  largest force 11.0 meV/Å
point 7
DAV:   9    -0.163811947197E+03   -0.84783E-07   -0.75020E-07  5760   0.125E-02
   1 F= -.16381195E+03 E0= -.16381195E+03  d E =-.479215E-39
  in kB      36.56404    36.39028    36.59125     0.03643     0.02162    -0.12753
  largest force 9.6 meV/Å
```

The last point's cell, positions and forces are:

```
  volume of cell :      190.98
      direct lattice vectors                 reciprocal lattice vectors
     5.465487086  0.006883161  0.140318798     0.181704955  0.024041364  0.047951074
    -0.735776799  5.656973281 -0.048112866    -0.001652590  0.177031636  0.055685157
    -1.365538361 -1.947535721  6.150988463    -0.004158052  0.000836296  0.161917185

 POSITION                                       TOTAL-FORCE (eV/Angst)
 -----------------------------------------------------------------------------------
      1.58438     -0.16642      4.43502         0.000391     -0.000156     -0.000435
      4.11356      1.55324      0.93312         0.001646     -0.004016     -0.007349
      0.08688      5.04010      1.39120         0.000476     -0.000324     -0.000000
     -1.44381      4.03354      5.04491        -0.000444     -0.000330      0.002212
     -0.91329      1.35788      5.43035        -0.000425     -0.001459      0.001165
      4.23188      0.01443      3.22276        -0.000229     -0.000770     -0.001489
      2.80729      2.38023      3.17219         0.001136     -0.000808      0.002175
      1.98370      2.42368      6.01341         0.000876      0.001126      0.001357
      0.07400      2.50773      2.95108         0.000701     -0.001966     -0.000014
      1.22930      1.69099      4.32573         0.000545     -0.001914      0.000500
      3.32929     -0.25946      5.12502         0.001295     -0.002500     -0.001816
     -0.32986      4.46427      3.32518         0.000402     -0.001088      0.000810
     -1.81269      2.67607      5.99449        -0.001259     -0.003261     -0.003075
      4.17779      1.58594      2.59524        -0.001547      0.002601      0.007414
      2.18575      4.18851      1.86082        -0.001059      0.008579     -0.004218
      1.79499      1.71644      0.59490        -0.002506      0.006287      0.002763
 -----------------------------------------------------------------------------------
    total drift:                               -0.007587      0.018148      0.009260
```

The levels, in eV, are:

```
on the mesh  k = -0.4000 0.4000 0.0000  highest filled 3.6007  lowest empty 7.4099
on the mesh  k = 0.0000 0.0000 0.0000  highest filled 3.3966  lowest empty 4.9030
at an edge   k = 0.0000 -0.5000 0.0000  highest filled 3.4766  lowest empty 7.0004
at an edge   k = 0.0000 0.0000 0.0000  highest filled 3.3966  lowest empty 4.9030
```

The gap is 4.9030 − 3.6007 = 1.3023 eV.

At a target of 7.00 GPa the points were:

```
point 1
DAV:  11    -0.163563119968E+03    0.47983E-06   -0.49793E-07  6914   0.173E-02
   1 F= -.16356312E+03 E0= -.16356312E+03  d E =-.183546E-11
  in kB      57.25009    57.86875    59.88206     1.46902     0.83524     0.91440
  largest force 242.7 meV/Å
point 2
DAV:  12    -0.163610770182E+03   -0.13905E-06   -0.71998E-06 13776   0.362E-02
   1 F= -.16361077E+03 E0= -.16361077E+03  d E =-.359925E-17
  in kB      64.21800    65.42454    63.52326    -1.20556    -0.68059    -0.82483
  largest force 213.1 meV/Å
point 3
DAV:  14    -0.163632157220E+03   -0.12324E-06   -0.55435E-07  6552   0.161E-02
   1 F= -.16363216E+03 E0= -.16363216E+03  d E =-.103484E-50
  in kB      65.52047    64.85523    63.29062    -0.85631     0.29783    -0.34521
  largest force 107.3 meV/Å
point 4
DAV:  11    -0.163640077159E+03    0.57754E-06   -0.97963E-07  7440   0.198E-02
   1 F= -.16364008E+03 E0= -.16364008E+03  d E =-.355968E-61
  in kB      66.36818    66.78522    65.98152    -0.36333     0.35382    -0.08156
  largest force 46.7 meV/Å
point 5
DAV:  12    -0.163637975446E+03    0.53392E-06   -0.16900E-06  7176   0.218E-02
   1 F= -.16363798E+03 E0= -.16363798E+03  d E =-.308012E-61
  in kB      66.93598    66.88987    66.71701     0.08500     0.02828    -0.08682
  largest force 15.8 meV/Å
point 6
DAV:  10    -0.163639552481E+03   -0.18202E-06   -0.87916E-07  6304   0.193E-02
   1 F= -.16363955E+03 E0= -.16363955E+03  d E =-.132932E-60
  in kB      66.53022    66.47151    66.56839     0.00344     0.02022    -0.06906
  largest force 12.0 meV/Å
point 7
DAV:  10    -0.163641315248E+03   -0.38791E-06   -0.68836E-07  6200   0.204E-02
   1 F= -.16364132E+03 E0= -.16364132E+03  d E =-.566842E-60
  in kB      66.18797    66.14690    66.35920    -0.09206     0.00007    -0.06625
  largest force 12.8 meV/Å
point 8
DAV:  10    -0.163640304625E+03    0.50978E-06   -0.51640E-07  5760   0.139E-02
   1 F= -.16364030E+03 E0= -.16364030E+03  d E =-.268350E-60
  in kB      66.70030    66.55068    66.61413     0.01089    -0.03725    -0.08473
  largest force 19.8 meV/Å
point 9
DAV:   9    -0.163640592705E+03   -0.46891E-06   -0.11481E-06  6552   0.233E-02
   1 F= -.16364059E+03 E0= -.16364059E+03  d E =-.143206E-60
  in kB      66.50460    66.40031    66.40970     0.01435    -0.01967    -0.10279
  largest force 4.1 meV/Å
```

The last point's cell, positions and forces are:

```
  volume of cell :      185.96
      direct lattice vectors                 reciprocal lattice vectors
     5.410228134  0.031953047  0.184651138     0.183098550  0.023545976  0.046805596
    -0.702898334  5.594852185 -0.064876623    -0.002982711  0.179015179  0.056414863
    -1.311129812 -1.946840363  6.108377001    -0.005566596  0.001189532  0.162893891

 POSITION                                       TOTAL-FORCE (eV/Angst)
 -----------------------------------------------------------------------------------
      1.60221     -0.17588      4.41458         0.000206     -0.001375     -0.000006
      4.06292      1.57758      0.94887         0.000296      0.001730      0.001884
      0.12319      4.99861      1.35896        -0.000512      0.000224      0.000464
     -1.34519      3.97747      4.98881         0.001319     -0.000243     -0.000682
     -0.82484      1.31683      5.36890        -0.000650     -0.000370     -0.001660
      4.21114      0.01642      3.22237        -0.000325     -0.000632      0.001373
      2.82443      2.39070      3.23833        -0.000783      0.001758     -0.000373
      2.01066      2.41227      6.00171        -0.000331     -0.000575     -0.001915
      0.13848      2.45592      2.88088         0.000856      0.000064     -0.000185
      1.21518      1.67210      4.34144        -0.000497     -0.000030      0.001142
      3.33079     -0.25903      5.11089        -0.000086      0.000584      0.000879
     -0.26235      4.40134      3.27714         0.000512     -0.001408     -0.000259
     -1.73286      2.62843      5.92931         0.000457     -0.001771      0.002586
      4.15930      1.58716      2.60816        -0.000656     -0.000879     -0.002516
      2.19925      4.14054      1.87964        -0.003330      0.001861     -0.001521
      1.75902      1.68729      0.64605         0.003522      0.001064      0.000789
 -----------------------------------------------------------------------------------
    total drift:                               -0.003224      0.009216     -0.006658
```

The levels, in eV, are:

```
on the mesh  k = -0.4000 0.4000 0.0000  highest filled 3.9169  lowest empty 7.7825
on the mesh  k = 0.0000 0.0000 0.0000  highest filled 3.7244  lowest empty 5.2378
at an edge   k = 0.0000 -0.5000 0.0000  highest filled 3.7631  lowest empty 7.3478
at an edge   k = 0.0000 0.0000 0.0000  highest filled 3.7244  lowest empty 5.2378
```

The gap is 5.2378 − 3.9169 = 1.3209 eV.

At a target of 10.00 GPa the points were:

```
point 1
DAV:  10    -0.163283670422E+03    0.45332E-06   -0.99289E-07  7096   0.260E-02
   1 F= -.16328367E+03 E0= -.16328367E+03  d E =-.149642E-29
  in kB      84.11439    85.41249    87.41783     1.63871     0.25347     1.01916
  largest force 287.9 meV/Å
point 2
DAV:  12    -0.163354563804E+03   -0.41129E-06   -0.40660E-06 10112   0.367E-02
   1 F= -.16335456E+03 E0= -.16335456E+03  d E =-.163785E-21
  in kB      91.80554    95.12658    94.34248    -1.23836    -1.05560    -0.72774
  largest force 230.6 meV/Å
point 3
DAV:  13    -0.163406298490E+03   -0.74946E-06   -0.31626E-06  8640   0.292E-02
   1 F= -.16340630E+03 E0= -.16340630E+03  d E =-.107487E-16
  in kB      92.83022    92.72845    90.55141    -1.58596     0.13130    -0.58402
  largest force 193.3 meV/Å
point 4
DAV:  13    -0.163414037885E+03    0.46926E-06   -0.21948E-06  7840   0.292E-02
   1 F= -.16341404E+03 E0= -.16341404E+03  d E =-.620180E-80
  in kB      95.83812    96.48467    96.82792    -0.26209     1.12446     0.26868
  largest force 83.3 meV/Å
point 5
DAV:  11    -0.163406864839E+03    0.76303E-06   -0.25727E-06  8696   0.198E-02
   1 F= -.16340686E+03 E0= -.16340686E+03  d E =-.207151E-76
  in kB      98.19261    97.76678    96.69209     0.36567    -0.08067    -0.02192
  largest force 45.7 meV/Å
point 6
DAV:  10    -0.163414815034E+03   -0.75289E-06   -0.38111E-06  9600   0.227E-02
   1 F= -.16341482E+03 E0= -.16341482E+03  d E =-.155367E-74
  in kB      96.23857    96.26279    96.23671    -0.09180    -0.01423    -0.18737
  largest force 15.0 meV/Å
point 7
DAV:  11    -0.163413956858E+03    0.39075E-06   -0.54908E-07  5736   0.190E-02
   1 F= -.16341396E+03 E0= -.16341396E+03  d E =-.193352E-74
  in kB      96.20652    95.92619    96.10315     0.04283     0.04615    -0.07992
  largest force 8.5 meV/Å
```

The last point's cell, positions and forces are:

```
  volume of cell :      181.68
      direct lattice vectors                 reciprocal lattice vectors
     5.374651118  0.061343012  0.212592995     0.183974892  0.022860988  0.046082319
    -0.668020541  5.522610695 -0.072768194    -0.004318828  0.181300745  0.056872347
    -1.281645461 -1.937039369  6.077672028    -0.006487031  0.001371058  0.163605689

 POSITION                                       TOTAL-FORCE (eV/Angst)
 -----------------------------------------------------------------------------------
      1.61671     -0.18009      4.39414        -0.001060      0.002407      0.000030
      4.03475      1.62426      0.96237        -0.001661     -0.004474      0.001754
      0.14284      4.93438      1.34378         0.002341     -0.003254     -0.003061
     -1.25531      3.91519      4.96412        -0.000823      0.000138      0.000841
     -0.77464      1.26522      5.32736         0.000509      0.002449      0.000672
      4.18968      0.02134      3.21653        -0.003337      0.004514     -0.002694
      2.84812      2.40914      3.28831         0.001485     -0.001157     -0.000184
      2.02381      2.42757      5.98239         0.000319     -0.001434      0.002308
      0.19139      2.40014      2.83674         0.000597     -0.002729      0.000914
      1.22244      1.66143      4.34763        -0.000470     -0.002901      0.000781
      3.32819     -0.26606      5.09904         0.001945      0.001740     -0.008092
     -0.20975      4.33318      3.25153        -0.000196      0.001856     -0.000180
     -1.68127      2.57205      5.88772        -0.002014     -0.000344      0.001019
      4.15168      1.59321      2.61870         0.002322     -0.001414      0.005448
      2.21100      4.10276      1.87811         0.001091      0.004720     -0.002707
      1.74898      1.65621      0.68196        -0.001047     -0.000119      0.003150
 -----------------------------------------------------------------------------------
    total drift:                               -0.008078      0.018097     -0.001545
```

The levels, in eV, are:

```
on the mesh  k = -0.4000 0.4000 0.0000  highest filled 4.1967  lowest empty 8.1192
on the mesh  k = 0.0000 0.0000 0.0000  highest filled 4.0154  lowest empty 5.5423
at an edge   k = 0.0000 -0.5000 0.0000  highest filled 4.0257  lowest empty 7.6655
at an edge   k = 0.0000 0.0000 0.0000  highest filled 4.0154  lowest empty 5.5423
```

The gap is 5.5423 − 4.1967 = 1.3456 eV.

Together, the points are:

| pressure (GPa) | volume (Å³/atom) | energy (meV/atom) | a, b, c (Å) | space group | gap (eV) | Ag–O (Å) | As–O (Å) | Zn–O (Å) |
| --- | --- | --- | --- | --- | --- | --- | --- | --- |
| -1.981 | 12.870 | 1.97 | 5.7019, 5.8002, 6.7853 | P1 | 1.206 | 2.4622 | 1.7023 | 2.0367 |
| 0.000 | 12.553 | 0.00 | 5.6406, 5.7594, 6.7137 | P1 | 1.267 | 2.4511 | 1.6986 | 2.0232 |
| 2.005 | 12.222 | 2.14 | 5.5486, 5.7316, 6.6460 | P1 | 1.304 | 2.4470 | 1.6951 | 2.0154 |
| 3.990 | 11.936 | 7.53 | 5.4673, 5.7048, 6.5949 | P1 | 1.302 | 2.4456 | 1.6921 | 2.0115 |
| 6.992 | 11.623 | 18.24 | 5.4135, 5.6392, 6.5438 | P1 | 1.321 | 2.4402 | 1.6879 | 2.0028 |
| 9.964 | 11.355 | 32.40 | 5.3792, 5.5633, 6.5064 | P1 | 1.346 | 2.4340 | 1.6842 | 1.9937 |

By 9.96 GPa the crystal's lengths have changed by -3.29% on average, and its mean bond lengths by -0.70% for Ag–O, -0.84% for As–O and -1.46% for Zn–O. The columns of bonds follow the same pairs of atoms at every pressure, those that at rest are within 1.2 times an atom's nearest distance and under 1 Å longer than the sum of the covalent radii, or else under 1.1 times that sum, counting only a cation's distances to anions. No kind of bond shortens nearly as much as the cell, so the volume is lost largely by bending or from the spaces between the polyhedra.

The Birch–Murnaghan equation of third order is P = (3K/2)(x⁷ − x⁵)[1 + (3/4)(K′ − 4)(x² − 1)], with x = (V₀/V)^(1/3). With V₀ held at 12.553 Å³/atom, a fit to 5 points gives K = 74.8 ± 6.3 GPa and K′ = 4.55 ± 2.50, where the error bars are the standard errors of the fit. It returns the pressures -1.763 0.000 2.122 4.226 6.866 GPa, and misses none by more than 0.236. The same equation fitted to the energies, with V₀ free, gives V₀ = 12.543 Å³/atom, K = 75.2 GPa and K′ = 4.38. A single crystal under pressure has the same stress everywhere, so K should equal Reuss's bound from the elastic tensor, which is 80.3 GPa.

The parabola through the three points nearest to zero pressure gives the gap a slope of +24.7 ± 6.7 meV/GPa. Against the logarithm of the volume the slope, which is the gap's deformation potential, is -1.94 ± 0.42 eV. The error bar is the largest change as further points join the fit.

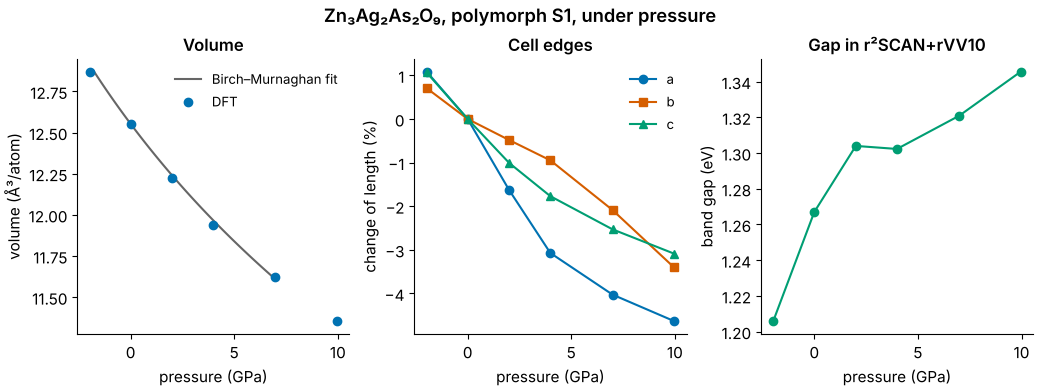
The volume of polymorph S1 against pressure (left), and the change in its cell's edges (middle) and its gap in DFT (right). That is the conventional P1 cell of these runs, whose a, b and c at rest are 5.64, 5.76 and 6.71 Å. At 9.96 GPa the volume is 9.5% smaller than at rest.

### As a strained film

The (0 0 1) planes are the lattice's most widely spaced, with the normal (0.00, 0.00, 1.00), and are the one orientation tried for a film. That plane is stretched or squeezed equally in all directions, as a substrate would hold it, with a positive misfit for a stretch, while the atoms, the thickness and the tilt of the cell's third axis relax. The cell is bulk crystal, with no surface or interface.

At a misfit of -3.0% the points were:

```
point 1
DAV:  10    -0.163794565636E+03    0.71177E-06   -0.10190E-06  6952   0.145E-02
   1 F= -.16379457E+03 E0= -.16379457E+03  d E =-.531933E-45
  in kB      18.54353    28.06002    -7.92826     1.21507     0.36921     0.77117
  largest force 159.5 meV/Å
point 2
DAV:  13    -0.163802338929E+03   -0.23646E-06   -0.16581E-06  8360   0.201E-02
   1 F= -.16380234E+03 E0= -.16380234E+03  d E =-.385773E-46
  in kB      24.51022    32.74604    -6.97771    -1.33794    -0.54711    -0.84747
  largest force 177.3 meV/Å
point 3
DAV:  13    -0.163807216686E+03    0.74158E-06   -0.65217E-07  6904   0.155E-02
   1 F= -.16380722E+03 E0= -.16380722E+03  d E =-.264917E-29
  in kB      27.17071    32.27351    -2.39944     0.73033    -0.04008    -0.66105
  largest force 53.6 meV/Å
point 4
DAV:  13    -0.163807952105E+03   -0.23669E-07   -0.13614E-06  8080   0.137E-02
   1 F= -.16380795E+03 E0= -.16380795E+03  d E =-.368934E-31
  in kB      25.51717    33.14869    -2.49225    -0.14308     0.26562     0.31686
  largest force 39.5 meV/Å
point 5
DAV:  13    -0.163808579479E+03   -0.27751E-07   -0.70747E-07  6576   0.162E-02
   1 F= -.16380858E+03 E0= -.16380858E+03  d E =-.265840E-27
  in kB      25.99292    32.10172    -3.49304    -0.03783    -0.05009    -0.17168
  largest force 16.0 meV/Å
point 6
DAV:  11    -0.163808917950E+03   -0.69096E-06   -0.79249E-07  6928   0.142E-02
   1 F= -.16380892E+03 E0= -.16380892E+03  d E =-.408856E-27
  in kB      26.18558    32.60522    -3.57542     0.03107    -0.05839    -0.16630
  largest force 14.8 meV/Å
point 7
DAV:  10    -0.163808951749E+03    0.31344E-06   -0.16911E-06  7456   0.246E-02
   1 F= -.16380895E+03 E0= -.16380895E+03  d E =-.278756E-27
  in kB      26.03190    32.56474    -3.28730    -0.02273     0.02549    -0.12473
  largest force 4.8 meV/Å
```

The last point's cell, positions and forces are:

```
  volume of cell :      194.58
      direct lattice vectors                 reciprocal lattice vectors
     5.470996240 -0.000848774  0.116304282     0.181793376  0.024677638  0.046688448
    -0.744374913  5.536817676 -0.028125835    -0.001099672  0.180730793  0.053047939
    -1.387125823 -1.886441343  6.398225133    -0.003309399  0.000345891  0.155677853

 POSITION                                       TOTAL-FORCE (eV/Angst)
 -----------------------------------------------------------------------------------
      1.58267     -0.16444      4.59163        -0.000263     -0.000663      0.001118
      4.13555      1.53909      1.02180         0.000717     -0.000798     -0.002432
      0.00347      4.86658      1.46204        -0.000903      0.001039      0.000983
     -0.70503     -1.57148      5.36539        -0.000023     -0.000635     -0.000322
     -0.97761      1.29964      5.68060        -0.000031     -0.000095     -0.000117
      4.20286     -0.00681      3.34454        -0.000542     -0.000109      0.001781
      2.81467      2.39048      3.25812        -0.000567      0.001105      0.000457
      1.93479      2.39831      6.20210        -0.000678      0.001076      0.000393
      0.05740      2.46475      3.13059        -0.000993      0.000891      0.001241
      1.29377      1.70572      4.44856        -0.000256      0.001162     -0.001605
      3.30195     -0.28716      5.31855        -0.000365     -0.000044     -0.000013
     -0.37525      4.38811      3.49610        -0.000226      0.000675      0.000576
     -1.85952      2.60972      6.28319         0.000960     -0.000746      0.000493
      4.17233      1.56071      2.69221        -0.000980      0.000568      0.001310
      2.15907      4.15650      1.84867         0.000494     -0.000393     -0.003103
      1.86909      1.69295      0.54191         0.003655     -0.003033     -0.000759
 -----------------------------------------------------------------------------------
    total drift:                               -0.005332      0.002692     -0.001550
```

The levels, in eV, are:

```
on the mesh  k = -0.4000 0.4000 0.2500  highest filled 3.3588  lowest empty 7.3328
on the mesh  k = 0.0000 0.0000 0.0000  highest filled 3.1965  lowest empty 4.7061
at an edge   k = 0.0000 -0.5000 0.0000  highest filled 3.2986  lowest empty 6.8213
at an edge   k = 0.0000 0.0000 0.0000  highest filled 3.1966  lowest empty 4.7061
```

The gap is 4.7061 − 3.3588 = 1.3473 eV.

At a misfit of -1.5% the points were:

```
point 1
DAV:   9    -0.163895195317E+03   -0.45828E-06   -0.14344E-06  7296   0.247E-02
   1 F= -.16389520E+03 E0= -.16389520E+03  d E =-.134279E-60
  in kB       7.31117    11.52347    -5.49514     0.58168     0.24440     0.25592
  largest force 77.3 meV/Å
point 2
DAV:  14    -0.163895102119E+03    0.59907E-07   -0.65662E-06 11776   0.330E-02
   1 F= -.16389510E+03 E0= -.16389510E+03  d E =-.208080E-27
  in kB      12.47764    14.18390    -6.44701    -0.73610    -0.54641    -0.01408
  largest force 177.9 meV/Å
point 3
DAV:  14    -0.163900493212E+03    0.40334E-07   -0.16028E-06  8160   0.220E-02
   1 F= -.16390049E+03 E0= -.16390049E+03  d E =-.139443E-22
  in kB       9.93914    13.99592    -2.67325     0.15108     0.01955    -0.49817
  largest force 35.3 meV/Å
point 4
DAV:  13    -0.163901650282E+03   -0.55562E-06   -0.11683E-06  7512   0.194E-02
   1 F= -.16390165E+03 E0= -.16390165E+03  d E =-.535060E-18
  in kB      11.71016    13.90378    -3.54726    -0.16015     0.01083    -0.21823
  largest force 15.1 meV/Å
point 5
DAV:  11    -0.163901770223E+03   -0.23385E-07   -0.14631E-06  7480   0.252E-02
   1 F= -.16390177E+03 E0= -.16390177E+03  d E =-.342949E-17
  in kB      11.77099    14.49325    -3.52673    -0.10002     0.02190     0.08558
  largest force 16.5 meV/Å
point 6
DAV:  10    -0.163901845226E+03    0.78461E-06   -0.33972E-06  9000   0.224E-02
   1 F= -.16390185E+03 E0= -.16390185E+03  d E =-.126720E-16
  in kB      11.74451    14.14919    -3.32772    -0.15603    -0.01379    -0.13922
  largest force 3.4 meV/Å
```

The last point's cell, positions and forces are:

```
  volume of cell :      197.68
      direct lattice vectors                 reciprocal lattice vectors
     5.555772116 -0.000904586  0.058884679     0.179474316  0.024263505  0.049309060
    -0.755926848  5.622449408 -0.015227923    -0.000539921  0.177931208  0.053674906
    -1.476926688 -1.909572473  6.315336947    -0.001674734  0.000202804  0.158014342

 POSITION                                       TOTAL-FORCE (eV/Angst)
 -----------------------------------------------------------------------------------
      1.56495     -0.15920      4.50075        -0.000680     -0.000176      0.000663
      4.18271      1.52625      0.94765         0.001831      0.002818      0.000651
     -0.01078      4.93821      1.48688         0.000489      0.000650     -0.000845
     -0.78638     -1.59471      5.30197        -0.000028     -0.000006     -0.001489
     -1.09953      1.33146      5.63728         0.000416      0.000187     -0.001485
      4.23626      0.00844      3.27043         0.000576     -0.000029      0.000119
      2.83069      2.40686      3.13220        -0.000740     -0.000592     -0.000666
      1.91752      2.44959      6.07412         0.000660      0.000614      0.000651
     -0.00246      2.50441      3.11714        -0.001574      0.001236      0.001329
      1.33081      1.71340      4.31269        -0.002164      0.000215      0.001391
      3.29876     -0.28837      5.22523         0.000786      0.000291     -0.000006
     -0.43817      4.44454      3.48007         0.000331      0.001257      0.000269
     -1.96131      2.66070      6.22321         0.001245      0.000279      0.000691
      4.21421      1.57680      2.61630        -0.001587     -0.001004     -0.001553
      2.17519      4.25890      1.78155         0.000386     -0.002886      0.000506
      1.90404      1.76902      0.48947         0.000052     -0.002854     -0.000225
 -----------------------------------------------------------------------------------
    total drift:                               -0.006377     -0.026977      0.001708
```

The levels, in eV, are:

```
on the mesh  k = 0.4000 0.4000 0.2500  highest filled 3.1938  lowest empty 7.6687
on the mesh  k = 0.0000 0.0000 0.0000  highest filled 3.0766  lowest empty 4.5191
at an edge   k = 0.0000 -0.5000 0.0000  highest filled 3.1806  lowest empty 6.6030
at an edge   k = 0.0000 0.0000 0.0000  highest filled 3.0768  lowest empty 4.5191
```

The gap is 4.5191 − 3.1938 = 1.3253 eV.

At a misfit of +1.5% the points were:

```
point 1
DAV:   9    -0.163834307755E+03   -0.61735E-06   -0.12137E-06  7528   0.251E-02
   1 F= -.16383431E+03 E0= -.16383431E+03  d E =-.384003E-19
  in kB     -54.46992   -51.33714   -28.76254     2.41941     0.57428    -3.07552
  largest force 603.8 meV/Å
point 2
DAV:  15    -0.163899203684E+03   -0.29573E-07   -0.20731E-06  8632   0.186E-02
   1 F= -.16389920E+03 E0= -.16389920E+03  d E =-.410435E-15
  in kB     -19.62628   -20.21943    -4.03102     0.84265     0.09138    -0.12962
  largest force 51.4 meV/Å
point 3
DAV:  14    -0.163897183011E+03    0.73639E-06   -0.82267E-07  7016   0.168E-02
   1 F= -.16389718E+03 E0= -.16389718E+03  d E =-.981864E-14
  in kB     -18.51960   -18.35899    -0.29684    -0.19739     0.01979    -0.21790
  largest force 67.0 meV/Å
point 4
DAV:  12    -0.163900766311E+03   -0.87493E-08   -0.25936E-06  8816   0.268E-02
   1 F= -.16390077E+03 E0= -.16390077E+03  d E =-.833181E-12
  in kB     -19.01179   -19.87237    -3.10864     0.51761     0.01982     0.18232
  largest force 14.0 meV/Å
point 5
DAV:  13    -0.163900753611E+03    0.20723E-06   -0.15753E-06  6824   0.146E-02
   1 F= -.16390075E+03 E0= -.16390075E+03  d E =-.100405-100
  in kB     -19.60134   -19.75105    -3.00030     0.29614    -0.07315    -0.13485
  largest force 11.3 meV/Å
point 6
DAV:  10    -0.163900494825E+03   -0.26349E-06   -0.10020E-06  7136   0.212E-02
   1 F= -.16390049E+03 E0= -.16390049E+03  d E =-.210609E-98
  in kB     -20.13582   -19.72594    -3.17569     0.38026    -0.00753    -0.13595
  largest force 19.6 meV/Å
point 7
DAV:  10    -0.163900786957E+03   -0.38111E-06   -0.15326E-06  8232   0.246E-02
   1 F= -.16390079E+03 E0= -.16390079E+03  d E =-.110434E-24
  in kB     -19.68899   -19.89510    -3.16639     0.40914    -0.00947    -0.04597
  largest force 6.0 meV/Å
```

The last point's cell, positions and forces are:

```
  volume of cell :      203.93
      direct lattice vectors                 reciprocal lattice vectors
     5.725256154 -0.000957408 -0.043181899     0.175075449  0.023404140  0.053943504
    -0.779025569  5.793698345  0.014676925     0.000441809  0.172522028  0.054751974
    -1.636582201 -1.950004516  6.157618936     0.001226709 -0.000247085  0.162648225

 POSITION                                       TOTAL-FORCE (eV/Angst)
 -----------------------------------------------------------------------------------
      1.54625     -0.13856      4.32854        -0.000439      0.000235      0.000581
      4.28850      1.51940      0.82447         0.000088     -0.000281      0.001703
     -0.02583      5.05953      1.52812         0.000411     -0.000506     -0.000991
     -0.93581     -1.63823      5.17725         0.000224     -0.000237      0.000674
     -1.31565      1.40492      5.53914        -0.000318      0.000606     -0.000040
      4.31975      0.03709      3.13255        -0.000555      0.000564     -0.000571
      2.86619      2.43153      2.91988        -0.000220     -0.001340     -0.000529
      1.90084      2.54757      5.84766        -0.000416      0.000194     -0.000018
     -0.11513      2.57845      3.10563        -0.000360     -0.000678      0.001705
      1.37093      1.73837      4.07983        -0.001515      0.000730      0.000882
      3.31512     -0.27719      5.03575        -0.000024      0.000608      0.000347
     -0.53593      4.56838      3.45800         0.000187     -0.000204      0.000294
     -2.14705      2.76364      6.10519        -0.000246     -0.000077      0.001009
      4.29858      1.61587      2.48962         0.000398      0.001493      0.000025
      2.21691      4.46238      1.67145         0.000294      0.002091     -0.005562
      1.98182      1.93366      0.38209         0.002490     -0.003201      0.000491
 -----------------------------------------------------------------------------------
    total drift:                               -0.004439      0.001225     -0.000899
```

The levels, in eV, are:

```
on the mesh  k = 0.0000 0.4000 0.0000  highest filled 2.9161  lowest empty 5.7703
on the mesh  k = 0.0000 0.0000 0.0000  highest filled 2.8229  lowest empty 4.1349
at an edge   k = 0.0000 -0.5000 0.0000  highest filled 2.9255  lowest empty 6.1500
at an edge   k = 0.0000 0.0000 0.0000  highest filled 2.8229  lowest empty 4.1349
```

The gap is 4.1349 − 2.9255 = 1.2094 eV.

At a misfit of +3.0% the points were:

```
point 1
DAV:   9    -0.163558403925E+03   -0.73350E-06   -0.10656E-06  7488   0.257E-02
   1 F= -.16355840E+03 E0= -.16355840E+03  d E =-.548268E-71
  in kB     -97.86140   -91.80346   -50.70448     4.16914     1.12015    -5.27576
  largest force 1108.4 meV/Å
point 2
DAV:  13    -0.163769465953E+03    0.30341E-07   -0.42982E-07  6936   0.187E-02
   1 F= -.16376947E+03 E0= -.16376947E+03  d E =-.160953E-16
  in kB     -56.48506   -53.07629   -23.68668     1.24432     1.63556    -5.12696
  largest force 103.4 meV/Å
point 3
DAV:  14    -0.163805494418E+03    0.28500E-07   -0.54976E-06 10808   0.224E-02
   1 F= -.16380549E+03 E0= -.16380549E+03  d E =-.540945E-78
  in kB     -33.65755   -33.13043    -2.39874     1.72036    -0.40097     1.17221
  largest force 118.0 meV/Å
point 4
DAV:  13    -0.163806544136E+03   -0.30887E-06   -0.69799E-06 12216   0.281E-02
   1 F= -.16380654E+03 E0= -.16380654E+03  d E =-.240009E-73
  in kB     -33.71306   -32.97258     0.46314     0.41023     0.29169    -0.30246
  largest force 76.9 meV/Å
point 5
DAV:  11    -0.163808551653E+03    0.18434E-06   -0.61207E-06 11680   0.332E-02
   1 F= -.16380855E+03 E0= -.16380855E+03  d E =-.870628E-69
  in kB     -35.29093   -35.57510    -3.38759     0.85520    -0.07033     0.10571
  largest force 27.7 meV/Å
point 6
DAV:  12    -0.163808739570E+03    0.48435E-06   -0.14743E-06  7072   0.179E-02
   1 F= -.16380874E+03 E0= -.16380874E+03  d E =-.250651E-67
  in kB     -35.53744   -35.21949    -3.64251     1.04257    -0.14606     0.19426
  largest force 12.6 meV/Å
point 7
DAV:  10    -0.163808750868E+03    0.36928E-06   -0.64501E-07  6352   0.210E-02
   1 F= -.16380875E+03 E0= -.16380875E+03  d E =-.796224E-68
  in kB     -35.43104   -34.89951    -3.09966     1.00127    -0.01981     0.17460
  largest force 14.4 meV/Å
point 8
DAV:  10    -0.163808769244E+03    0.79854E-06   -0.50670E-07  6344   0.237E-02
   1 F= -.16380877E+03 E0= -.16380877E+03  d E =-.439796E-68
  in kB     -35.26880   -34.86691    -2.68257     0.89115    -0.03282     0.12589
  largest force 10.0 meV/Å
point 9
DAV:  10    -0.163808802785E+03   -0.16132E-06   -0.34504E-07  6144   0.154E-02
   1 F= -.16380880E+03 E0= -.16380880E+03  d E =-.387058E-67
  in kB     -35.18720   -34.83447    -2.89902     0.96596    -0.03456     0.15188
  largest force 10.3 meV/Å
```

The last point's cell, positions and forces are:

```
  volume of cell :      207.02
      direct lattice vectors                 reciprocal lattice vectors
     5.809888102 -0.000968591 -0.089515284     0.172987528  0.022924753  0.056034845
    -0.790548198  5.879318109  0.035211310     0.000877663  0.169875617  0.055125575
    -1.709007588 -1.963984423  6.079446754     0.002542028 -0.000646346  0.164994443

 POSITION                                       TOTAL-FORCE (eV/Angst)
 -----------------------------------------------------------------------------------
      1.53934     -0.12296      4.24961         0.000687      0.000712     -0.000916
      4.34727      1.51836      0.77447         0.001265     -0.000300     -0.001850
     -0.03571      5.10469      1.55242        -0.000657      0.001680      0.000119
     -1.79177      4.21879      5.15260        -0.000252      0.000369     -0.000370
     -1.41725      1.44124      5.48734         0.001047      0.000270      0.000296
      4.36373      0.05089      3.07106         0.000069      0.000904      0.000017
      2.89034      2.44712      2.82615        -0.000326      0.000896      0.001104
      1.89910      2.60095      5.74006        -0.000815      0.000961      0.001023
     -0.16424      2.61095      3.10587        -0.000779      0.001546     -0.000158
      1.38715      1.75581      3.97147         0.000946      0.001314      0.000655
      3.32743     -0.27629      4.94196         0.000140      0.001404      0.000056
     -0.57719      4.63185      3.46235         0.000046      0.001107     -0.000128
     -2.23236      2.81314      6.04871        -0.000420      0.000018     -0.000462
      4.34330      1.63790      2.43782        -0.000588      0.000985      0.001272
      2.23871      4.60018      1.60514        -0.003449     -0.002224      0.001024
      2.02408      2.04037      0.33662         0.003084     -0.009641     -0.001682
 -----------------------------------------------------------------------------------
    total drift:                               -0.016738     -0.016766      0.002698
```

The levels, in eV, are:

```
on the mesh  k = 0.0000 0.4000 0.0000  highest filled 2.7872  lowest empty 5.5524
on the mesh  k = 0.0000 0.0000 0.0000  highest filled 2.6952  lowest empty 3.9533
at an edge   k = 0.0000 -0.5000 0.0000  highest filled 2.7964  lowest empty 5.9265
at an edge   k = 0.0000 0.0000 0.0000  highest filled 2.6952  lowest empty 3.9533
```

The gap is 3.9533 − 2.7964 = 1.1569 eV.

The stress that the unstrained cell keeps does work on any strain, which would favour one sign. So the strain energy is the energy less V₀ σ₀:ε, where ε is the whole strain of the relaxed cell. Together, the points are:

| misfit (%) | energy (meV/atom) | strain energy (meV/atom) | from the elastic tensor (meV/atom) | mean tension in the plane (GPa) | strain along the normal (%) | space group | gap (eV) |
| --- | --- | --- | --- | --- | --- | --- | --- |
| -3.0 | 7.72 | 7.71 | 7.73 | -3.263 | 2.96 | P1 | 1.347 |
| -1.5 | 1.91 | 1.91 | 1.93 | -1.623 | 1.44 | P1 | 1.325 |
| 0.0 | 0.00 | 0.00 | 0.00 | 0.000 | 0.00 | P1 | 1.267 |
| 1.5 | 1.98 | 1.98 | 1.93 | 1.661 | -1.44 | P1 | 1.209 |
| 3.0 | 7.73 | 7.73 | 7.73 | 3.188 | -2.84 | P1 | 1.157 |

The elastic tensor gives this plane a biaxial modulus M of 109.7 GPa, an energy of M e² per volume, and a strain along the normal of -0.97 e. The strain energies depart from that as the response stops being linear.

A strain can split a band edge or change which band it is, so the gap's slope is given for each side, from the unstrained point and the nearest other. For each 1% by which the misfit rises it is -39 ± 12 meV when squeezed and -38 ± 2 meV when stretched. The error bar is the change when the further point is used instead.

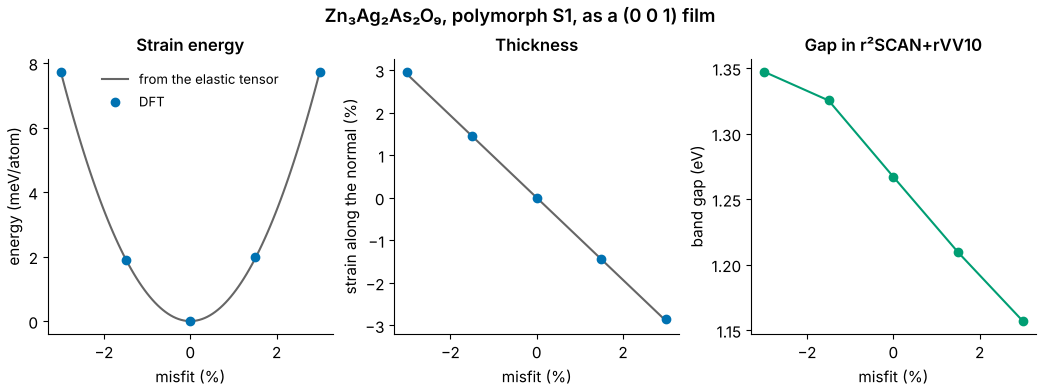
The strain energy of polymorph S1 when its (0 0 1) plane is stretched or squeezed equally in all directions (left), and its strain along the normal (middle) and its gap in DFT (right). The grey lines are what the elastic tensor predicts.

The point at 9.96 GPa doesn't lie on one smooth curve with the others, with its atoms up to 0.32 Å from their places at rest, so it is left out of the fit.

The crystal follows the Birch–Murnaghan form poorly (K′ is 4.5, and the worst point is 0.24 GPa off), so the fitted values only summarise the points.

### How far to trust it

The error bars are those of the fits, and leave out the functional's error and the effect of temperature. These runs follow this polymorph alone, in its own cell and symmetry, so they would miss most transitions. These gaps are those of r²SCAN+rVV10, which are usually too small, so their changes mean more than their sizes.

## Ideal strength of Zn3Ag2As2O9, polymorph S1

The ideal strength is the highest stress that a perfect crystal bears before it gives way. A real one fails at its flaws far sooner, but the ideal strength sets the limit, and shows which bonds go first and whether shear or tension is the easier way to fail.

The settings and the unstrained structure are those of the elastic constants: VASP with plane waves up to 600 eV and r²SCAN+rVV10, in a cell of 16 atoms with a 5×5×4 k-mesh. There is no spin polarisation or spin–orbit coupling. A load is applied in steps, each to the last one's relaxed cell. One strain is imposed, and the other five and the atoms relax until those stresses match the unstrained cell's, to forces under 10 meV/Å, or 20 after eight points. A relaxation starts from a guess in the open learned potential PET-OMat, where that stays near the start. That guess could break a bond too soon, so where the stress falls by over 3% straight after its highest, the step is done again without it. A load ends once its stress has fallen by about 2% from its highest, or after twelve steps, or at a step that doesn't settle. So only the first peak is found, which may be a slip or a change of structure rather than a fracture. The first pull is across the most widely spaced planes. The shear slides the most widely spaced planes along their shortest repeat, in one sense only. The cell keeps whatever symmetry the load leaves it, so a weaker way of failing that breaks that symmetry, or needs a larger cell, would be missed. The numbers of k-points and of points in the Fourier grids stay as they were, so along a stretch the k-mesh gets finer and the grids coarser.

For each point the listings have VASP's last cycle, its energy in eV and its stress, and then the largest force. The stress is in kbar, in the order xx, yy, zz, xy, yz, zx, and is positive in compression. In the tables it is multiplied by −0.1 and resolved on the load. It is the true stress, and the strain is the engineering one. Normal stresses first have the finite basis's offset taken off, which is 0.315 GPa, with tension positive, times the unstrained volume over the cell's own. The unstrained cell keeps a stress of 0.001 0.015 0.007 0.001 0.009 -0.002 GPa, with tension positive and in the order xx, yy, zz, yz, xz, xy. Indices are the conventional cell's, and Cartesian directions refer to the frame that has x along a and y in the plane of a and b. The unstrained cell's last point was:

```
DAV:  14    -0.163932412246E+03   -0.44929E-08   -0.49569E-09  5556   0.754E-04
   1 F= -.16393241E+03 E0= -.16393241E+03  d E =-.297594E-14
  in kB      -3.16061    -3.29601    -3.22091     0.01697    -0.00686    -0.09106
```

Gaps are followed on the k-mesh alone, whose points are in the calculated cell's reciprocal vectors, so the true one may be smaller.

The levels, in eV, are:

```
on the mesh  k = 0.0000 0.4000 0.0000  highest filled 3.0509  lowest empty 5.9897
on the mesh  k = 0.0000 0.0000 0.0000  highest filled 2.9577  lowest empty 4.3275
```

The gap is 4.3275 − 3.0509 = 1.2766 eV.

### The pull across (0 0 1)

In Cartesian axes the pull is along (0.00, 0.00, 1.00). Each step adds a strain of 3% to the last cell. Step 3, where the stress falls, started without a guess.

Step 1:

```
point 1
DAV:  10    -0.163791215249E+03    0.58676E-06   -0.81821E-07  6984   0.168E-02
   1 F= -.16379122E+03 E0= -.16379122E+03  d E =-.546430E-17
  in kB     -28.85672   -28.07045   -74.87946    -1.57596    -2.47980    -4.30881
  largest force 1280.1 meV/Å
point 2
DAV:  14    -0.163888230744E+03   -0.17713E-06   -0.27980E-07  6936   0.122E-02
   1 F= -.16388823E+03 E0= -.16388823E+03  d E =-.325876E-18
  in kB      -3.07016    -3.52309   -24.60910     0.27279    -0.30839    -0.24439
  largest force 63.7 meV/Å
point 3
DAV:  11    -0.163888549598E+03    0.65790E-06   -0.28247E-06  9920   0.223E-02
   1 F= -.16388855E+03 E0= -.16388855E+03  d E =-.656847E-13
  in kB      -2.61363    -2.77075   -25.54851    -0.16390     0.22799     0.34114
  largest force 36.8 meV/Å
point 4
DAV:  13    -0.163889162146E+03   -0.25679E-06   -0.10284E-06  7312   0.187E-02
   1 F= -.16388916E+03 E0= -.16388916E+03  d E =-.690914E-11
  in kB      -2.97727    -3.26202   -25.87499     0.05178     0.01648    -0.13935
  largest force 9.7 meV/Å
```

The last point's cell, positions and forces are:

```
  volume of cell :      202.49
      direct lattice vectors                 reciprocal lattice vectors
     5.586842965 -0.000206006  0.006201977     0.178937150  0.024085202  0.050178153
    -0.759450547  5.640638815  0.000757127    -0.000051850  0.177270843  0.052595867
    -1.544632319 -1.906194295  6.423177394    -0.000172769 -0.000044151  0.155631538

 POSITION                                       TOTAL-FORCE (eV/Angst)
 -----------------------------------------------------------------------------------
      1.53800     -0.14793      4.54951         0.001087      0.001431      0.001255
      4.20666      1.53087      0.95812         0.000353     -0.001410      0.004155
     -0.03762      4.90678      1.52753         0.000027     -0.000124     -0.003734
     -0.84454     -1.59568      5.42499         0.002446      0.003263     -0.000307
     -1.19772      1.33326      5.75727         0.000947     -0.001138     -0.001817
      4.23121      0.01425      3.29197         0.002453     -0.003414      0.000455
      2.80492      2.40995      3.11724        -0.000817      0.000804     -0.001507
      1.86946      2.47709      6.12329        -0.001777     -0.003419     -0.003215
     -0.06519      2.52294      3.22597        -0.001006      0.000535      0.003898
      1.34350      1.73270      4.33435         0.000874      0.001959      0.009446
      3.27117     -0.29250      5.27961         0.001106      0.004548     -0.000647
     -0.47911      4.46755      3.55529        -0.003838     -0.000422     -0.003429
     -2.03888      2.67192      6.35759        -0.001773     -0.001461      0.001476
      4.20630      1.58546      2.63029         0.001690      0.001797     -0.007311
      2.18967      4.30363      1.74564        -0.000924     -0.002847      0.002962
      1.95612      1.81370      0.42119        -0.000848     -0.000101     -0.001678
 -----------------------------------------------------------------------------------
    total drift:                               -0.001142     -0.003534     -0.005768
```

The levels, in eV, are:

```
on the mesh  k = 0.0000 0.4000 0.0000  highest filled 2.9643  lowest empty 5.9194
on the mesh  k = 0.0000 0.0000 0.0000  highest filled 2.8812  lowest empty 4.2502
```

The gap is 4.2502 − 2.9643 = 1.2859 eV.

Step 2:

```
point 1
DAV:  11    -0.163745496867E+03    0.54444E-06   -0.39008E-07  6936   0.206E-02
   1 F= -.16374550E+03 E0= -.16374550E+03  d E =-.175041E-23
  in kB      -2.80239    -1.18640   -17.89204     0.87644     1.50858    -0.46825
  largest force 217.3 meV/Å
point 2
DAV:  14    -0.163770825135E+03    0.16475E-06   -0.11667E-06  7744   0.145E-02
   1 F= -.16377083E+03 E0= -.16377083E+03  d E =-.972205E-50
  in kB      -4.12796    -2.90846   -22.05670    -1.04836    -0.12899     0.09441
  largest force 153.9 meV/Å
point 3
DAV:  13    -0.163776344412E+03    0.28695E-06   -0.12316E-06  7480   0.258E-02
   1 F= -.16377634E+03 E0= -.16377634E+03  d E =-.178667E-64
  in kB      -5.37497    -3.06595   -29.17181    -0.79540    -0.09163    -0.66041
  largest force 145.5 meV/Å
point 4
DAV:  12    -0.163780768676E+03    0.56388E-06   -0.55712E-06 10696   0.246E-02
   1 F= -.16378077E+03 E0= -.16378077E+03  d E =-.548222E-71
  in kB      -4.31129    -3.71010   -29.37857    -0.12929    -0.01439    -0.17763
  largest force 47.1 meV/Å
point 5
DAV:  13    -0.163781174410E+03    0.24048E-06   -0.18538E-06  8000   0.188E-02
   1 F= -.16378117E+03 E0= -.16378117E+03  d E =-.273630E-72
  in kB      -3.23094    -3.02569   -30.79908     0.05879    -0.09908     0.28525
  largest force 24.7 meV/Å
point 6
DAV:  11    -0.163781565281E+03    0.46875E-07   -0.51594E-07  6912   0.207E-02
   1 F= -.16378157E+03 E0= -.16378157E+03  d E =-.157845E-76
  in kB      -3.05482    -3.36013   -31.59320     0.08220    -0.35791     0.02217
  largest force 35.1 meV/Å
point 7
DAV:  10    -0.163781633311E+03    0.36660E-06   -0.22432E-06  8960   0.225E-02
   1 F= -.16378163E+03 E0= -.16378163E+03  d E =-.279948E-77
  in kB      -3.23474    -3.36632   -31.63196     0.03212    -0.04718    -0.09290
  largest force 13.8 meV/Å
point 8
DAV:   8    -0.163781645342E+03    0.17194E-06   -0.74379E-06 10008   0.323E-02
   1 F= -.16378165E+03 E0= -.16378165E+03  d E =-.321158E-79
  in kB      -3.00065    -3.05649   -31.73053     0.01859    -0.07058    -0.10576
  largest force 10.3 meV/Å
point 9
DAV:  13    -0.163780756688E+03    0.81520E-07   -0.32429E-06  8744   0.221E-02
   1 F= -.16378076E+03 E0= -.16378076E+03  d E =-.282657E-14
  in kB      -3.02599    -2.81380   -34.78086     0.09401    -0.35972    -0.18667
  largest force 35.6 meV/Å
point 10
DAV:  11    -0.163781534603E+03   -0.17295E-06   -0.10242E-06  7232   0.229E-02
   1 F= -.16378153E+03 E0= -.16378153E+03  d E =-.101401E-10
  in kB      -3.08262    -3.14050   -32.70482     0.00967    -0.11677    -0.13138
  largest force 5.2 meV/Å
```

The last point's cell, positions and forces are:

```
  volume of cell :      205.14
      direct lattice vectors                 reciprocal lattice vectors
     5.565076893  0.032691039 -0.020719938     0.179739225  0.023432963  0.049645677
    -0.722940934  5.566292476 -0.009948127    -0.000863462  0.179632697  0.051503439
    -1.581865240 -1.907823466  6.627549587     0.000560629  0.000342893  0.151117846

 POSITION                                       TOTAL-FORCE (eV/Angst)
 -----------------------------------------------------------------------------------
      1.50979     -0.14492      4.66198         0.000093      0.000856     -0.001993
      4.17995      1.58321      1.05146        -0.000745      0.001857     -0.001711
     -0.01640      4.79863      1.53551         0.001775     -0.000416      0.001343
     -0.87101     -1.60649      5.64776        -0.001987      0.000218     -0.000845
     -1.22930      1.25418      5.94466         0.000786     -0.000169     -0.000362
      4.19852      0.02236      3.36493        -0.000733     -0.002463      0.001195
      2.75253      2.41620      3.24444        -0.001727      0.001394      0.001043
      1.82676      2.46048      6.29221        -0.000484      0.000088     -0.000679
     -0.10152      2.49470      3.37408         0.000918     -0.001959     -0.001811
      1.31309      1.74753      4.49376         0.000993      0.000408     -0.001570
      3.26138     -0.30074      5.31305         0.001871     -0.000675      0.003687
     -0.42020      4.44404      3.56281         0.003054      0.001765     -0.001446
     -2.05557      2.59537      6.56269         0.001542      0.000178     -0.000803
      4.14888      1.60980      2.72054         0.001983     -0.001182     -0.002558
      2.23040      4.22525      1.73102        -0.002974      0.000451      0.003631
      2.02468      1.75475      0.35438        -0.004365     -0.000351      0.002878
 -----------------------------------------------------------------------------------
    total drift:                               -0.017665      0.015150     -0.002587
```

The levels, in eV, are:

```
on the mesh  k = 0.0000 0.4000 0.2500  highest filled 2.8821  lowest empty 6.2501
on the mesh  k = 0.0000 0.0000 0.0000  highest filled 2.7907  lowest empty 4.1489
```

The gap is 4.1489 − 2.8821 = 1.2668 eV.

Step 3:

```
point 1
DAV:  11    -0.163534643914E+03    0.29132E-06   -0.32002E-07  6936   0.155E-02
   1 F= -.16353464E+03 E0= -.16353464E+03  d E =-.114125E-66
  in kB     -27.58357   -25.70866   -99.03218    -1.59198    -2.41040    -5.50018
  largest force 1428.5 meV/Å
point 2
DAV:  13    -0.163679766197E+03    0.39572E-06   -0.13828E-06  7776   0.214E-02
   1 F= -.16367977E+03 E0= -.16367977E+03  d E =-.170654E-78
  in kB      -5.44176    -7.89303   -34.06231     2.21616    -1.81287    -2.98838
  largest force 140.2 meV/Å
point 3
DAV:  12    -0.163685492579E+03    0.32120E-07   -0.38011E-06 10440   0.469E-02
   1 F= -.16368549E+03 E0= -.16368549E+03  d E =-.161512E-45
  in kB      -2.70491    -8.08986   -12.76218     3.04839    -2.67312    -2.97629
  largest force 589.9 meV/Å
point 4
DAV:  13    -0.163690550017E+03   -0.13521E-06   -0.29862E-06  9640   0.195E-02
   1 F= -.16369055E+03 E0= -.16369055E+03  d E =-.121634E-58
  in kB       0.92550    -1.14102   -27.43723     1.71040    -0.73935     1.10023
  largest force 170.1 meV/Å
point 5
DAV:  12    -0.163703975139E+03    0.71555E-06   -0.56153E-06 11616   0.305E-02
   1 F= -.16370398E+03 E0= -.16370398E+03  d E =-.201643E-41
  in kB      -1.41360    -2.38769   -24.77208     1.58396    -0.61081    -0.18952
  largest force 118.7 meV/Å
point 6
DAV:  13    -0.163714554072E+03   -0.41594E-06   -0.25328E-06  9192   0.228E-02
   1 F= -.16371455E+03 E0= -.16371455E+03  d E =-.840937E-26
  in kB      -5.15867    -5.25209   -21.98893     0.47534    -0.30601    -1.54155
  largest force 125.0 meV/Å
point 7
DAV:  13    -0.163720986897E+03   -0.50618E-06   -0.63210E-06 11536   0.205E-02
   1 F= -.16372099E+03 E0= -.16372099E+03  d E =-.417163E-18
  in kB      -3.93800    -3.67103   -13.62526     0.14872    -0.06456    -0.93765
  largest force 80.4 meV/Å
point 8
DAV:  12    -0.163722925473E+03    0.96039E-07   -0.77199E-06 13392   0.268E-02
   1 F= -.16372293E+03 E0= -.16372293E+03  d E =-.134623E-14
  in kB      -4.03824    -1.48803   -11.67775    -0.44553    -0.26481     0.55780
  largest force 127.7 meV/Å
point 9
DAV:  12    -0.163722671695E+03    0.62066E-06   -0.35445E-06  9960   0.276E-02
   1 F= -.16372267E+03 E0= -.16372267E+03  d E =-.330651E-11
  in kB      -1.27947    -1.55747   -11.29766     0.00504     0.58201     1.65934
  largest force 126.0 meV/Å
point 10
DAV:  11    -0.163725130909E+03    0.68510E-06   -0.13373E-06  7528   0.168E-02
   1 F= -.16372513E+03 E0= -.16372513E+03  d E =-.423014E-12
  in kB      -3.34431    -3.42330   -12.32502     0.08018     0.25443    -0.39176
  largest force 31.4 meV/Å
point 11
DAV:  11    -0.163725706836E+03   -0.31118E-06   -0.46295E-06 10296   0.327E-02
   1 F= -.16372571E+03 E0= -.16372571E+03  d E =-.110255E-11
  in kB      -3.44890    -3.30414   -11.16808    -0.17702     0.00165     0.05611
  largest force 29.7 meV/Å
point 12
DAV:  11    -0.163726137720E+03   -0.10940E-06   -0.10855E-06  7056   0.323E-02
   1 F= -.16372614E+03 E0= -.16372614E+03  d E =-.303657E-99
  in kB      -3.27488    -2.81986   -10.78442    -0.08960     0.10926     0.08870
  largest force 16.4 meV/Å
```

The last point's cell, positions and forces are:

```
  volume of cell :      210.23
      direct lattice vectors                 reciprocal lattice vectors
     5.659250439  0.217263207 -0.160198672     0.177476398  0.018870964  0.052955190
    -0.549858067  5.435065800 -0.094005978    -0.005570303  0.184347641  0.053235260
    -1.841127426 -2.048294053  6.900361456     0.004044403  0.002949539  0.146874593

 POSITION                                       TOTAL-FORCE (eV/Angst)
 -----------------------------------------------------------------------------------
      1.44717     -0.18523      4.70239         0.001349     -0.002416     -0.001104
      4.16759      1.93303      1.16106        -0.011184      0.001755     -0.011881
      0.16623      4.59593      1.47117        -0.005160     -0.000655      0.010831
     -1.09567     -1.76481      6.01381         0.005389     -0.005400      0.000272
     -1.41287      0.96048      6.11754        -0.001924      0.004191     -0.001734
      4.19390      0.11025      3.29504        -0.000815      0.001699      0.000952
      2.65654      2.47629      3.40392         0.013078     -0.002199     -0.004897
      1.78408      2.44966      6.40158         0.004079     -0.003334      0.004389
     -0.25595      2.41911      3.63126        -0.000206     -0.003968     -0.005313
      1.24352      1.71642      4.63827         0.002546     -0.005671     -0.001070
      3.26466     -0.35798      5.12283        -0.009318      0.007643     -0.005694
     -0.23102      4.36947      3.37828         0.003411      0.008128     -0.004786
     -2.18115      2.29958      6.77815        -0.010565      0.001986      0.001891
      4.07529      1.76479      2.81808        -0.010097     -0.006702      0.008557
      2.43824      4.14180      1.48101         0.005186      0.001803      0.003140
      2.31301      1.48809      0.13324         0.014232      0.003139      0.006448
 -----------------------------------------------------------------------------------
    total drift:                               -0.006333     -0.007632     -0.009839
```

The levels, in eV, are:

```
on the mesh  k = 0.0000 0.0000 0.5000  highest filled 2.8324  lowest empty 5.4329
on the mesh  k = 0.0000 0.0000 0.0000  highest filled 2.7260  lowest empty 4.0628
```

The gap is 4.0628 − 2.8324 = 1.2304 eV.

The table follows the longest of each kind of bond that the unstrained crystal has, which are the contacts within 1.2 times an atom's nearest distance and under 1 Å longer than the sum of the covalent radii, or else under 1.1 times that sum, counting only a cation's distances to anions. Together, the steps are:

| strain (%) | stress (GPa) | energy (meV/atom) | volume (Å³/atom) | space group | gap on the mesh (eV) | longest Ag–O (Å) | longest As–O (Å) | longest Zn–O (Å) |
| --- | --- | --- | --- | --- | --- | --- | --- | --- |
| 0.00 | 0.007 | 0.00 | 12.553 | P1 | 1.277 | 2.796 | 1.723 | 2.185 |
| 3.00 | 2.275 | 2.70 | 12.655 | P1 | 1.286 | 2.889 | 1.724 | 2.229 |
| 6.08 | 2.962 | 9.43 | 12.821 | P1 | 1.267 | 3.053 | 1.724 | 2.457 |
| 9.28 | 0.778 | 12.89 | 13.140 | P1 | 1.230 | 3.434 | 1.726 | 3.094 |

In the relaxed steps the other five stresses stay within 0.034 GPa of the unstrained cell's. The first step's rise in stress over its strain is 75.6 GPa, where the elastic tensor, calculated separately, gives 85.6 for a very small one. The work of a step is the mean of stress times volume at its two ends, times its logarithmic strain, summed over the components. Up to step 2 that comes to 8.8 meV per atom, against a rise in energy of 9.4.

The highest stress is 2.96 GPa, at step 2, so the peak lies at a strain between 3.0 and 9.3%. If the curve bends downwards, no step rises by more than the one before it, so the peak is at most 2 × 2.275 − 0.007 = 4.54 GPa. The strength is then 2.96 to 4.54 GPa. At step 3 the bond that has stretched most in proportion, which need not be the longest, is Zn–O, from 2.09 Å at rest to 3.09.

### The pull along [0 1 0]

In Cartesian axes the pull is along (-0.13, 0.99, 0.00). Each step adds a strain of 3% to the last cell. Step 5, where the stress falls, started without a guess.

Step 1:

```
point 1
DAV:   9    -0.163640262759E+03   -0.73026E-06   -0.15177E-06  7576   0.294E-02
   1 F= -.16364026E+03 E0= -.16364026E+03  d E =-.282477E-18
  in kB      -5.97655     8.73970    -7.21007    -0.66391     1.15647     2.16587
  largest force 358.0 meV/Å
point 2
DAV:  12    -0.163754969633E+03    0.14894E-07   -0.49802E-06 12256   0.288E-02
   1 F= -.16375497E+03 E0= -.16375497E+03  d E =-.495542E-58
  in kB      -3.15933     2.72536    -6.70544     1.68344     0.50627     1.56894
  largest force 252.9 meV/Å
point 3
DAV:  13    -0.163822332445E+03   -0.97320E-07   -0.28858E-06  9592   0.219E-02
   1 F= -.16382233E+03 E0= -.16382233E+03  d E =-.462151E-27
  in kB      -3.47530    -6.91386    -8.52633     2.43165    -0.11585    -0.37201
  largest force 330.4 meV/Å
point 4
DAV:  13    -0.163863136469E+03   -0.56409E-06   -0.64604E-06 11664   0.217E-02
   1 F= -.16386314E+03 E0= -.16386314E+03  d E =-.205124E-18
  in kB      -3.11457   -15.40593    -8.03516     2.25342    -0.62410     0.10663
  largest force 225.8 meV/Å
point 5
DAV:  14    -0.163864815667E+03   -0.50207E-06   -0.46595E-07  6912   0.186E-02
   1 F= -.16386482E+03 E0= -.16386482E+03  d E =-.793925E-12
  in kB      -6.13656   -28.34775    -1.87772     1.28856     2.94203    -4.07823
  largest force 398.5 meV/Å
point 6
DAV:  13    -0.163876483756E+03   -0.48411E-07   -0.11493E-06  7384   0.113E-02
   1 F= -.16387648E+03 E0= -.16387648E+03  d E =-.168450E-99
  in kB      -2.10352   -15.10730    -2.87488     2.38269    -0.57554    -0.76571
  largest force 148.6 meV/Å
point 7
DAV:  12    -0.163886721020E+03   -0.60316E-06   -0.91374E-07  6936   0.256E-02
   1 F= -.16388672E+03 E0= -.16388672E+03  d E =-.256755E-23
  in kB      -1.65632   -18.45090    -2.37298     1.98241    -0.06483    -0.54002
  largest force 57.5 meV/Å
point 8
DAV:  14    -0.163877251610E+03   -0.51844E-06   -0.58044E-07  6936   0.186E-02
   1 F= -.16387725E+03 E0= -.16387725E+03  d E =-.393066E-17
  in kB      -8.60949   -27.01413    -1.46974    -0.04365     2.98596     0.65089
  largest force 448.4 meV/Å
point 9
DAV:  13    -0.163889782879E+03    0.56232E-07   -0.11930E-06  7208   0.194E-02
   1 F= -.16388978E+03 E0= -.16388978E+03  d E =-.309733E-98
  in kB      -2.65468   -20.10404    -3.05975     2.01190     0.05804    -1.05543
  largest force 34.5 meV/Å
point 10
DAV:  11    -0.163892657699E+03   -0.49285E-06   -0.84804E-07  6960   0.266E-02
   1 F= -.16389266E+03 E0= -.16389266E+03  d E =-.483822E-11
  in kB      -3.08530   -21.65739    -2.28652     1.90467     0.38502    -0.97371
  largest force 97.5 meV/Å
point 11
DAV:  11    -0.163893776896E+03   -0.28417E-06   -0.10750E-06  7264   0.250E-02
   1 F= -.16389378E+03 E0= -.16389378E+03  d E =-.532068E-12
  in kB      -3.81124   -22.70256    -3.35730     1.94696     0.35698    -0.53492
  largest force 46.4 meV/Å
point 12
DAV:  13    -0.163895051636E+03   -0.45380E-07   -0.41850E-06  9272   0.248E-02
   1 F= -.16389505E+03 E0= -.16389505E+03  d E =-.628815E-13
  in kB      -3.69082   -22.93010    -3.61581     2.54320     0.17594     0.02245
  largest force 41.3 meV/Å
point 13
DAV:  11    -0.163895265229E+03    0.52180E-06   -0.48753E-07  6408   0.159E-02
   1 F= -.16389527E+03 E0= -.16389527E+03  d E =-.111454E-12
  in kB      -3.74257   -22.22447    -3.71582     2.41523     0.15600    -0.05131
  largest force 27.3 meV/Å
point 14
DAV:  10    -0.163895494308E+03   -0.31491E-06   -0.21566E-06  8304   0.242E-02
   1 F= -.16389549E+03 E0= -.16389549E+03  d E =-.140087E-12
  in kB      -3.30428   -21.46615    -3.18888     2.44004    -0.16367    -0.40342
  largest force 32.7 meV/Å
point 15
DAV:  10    -0.163895671238E+03   -0.27527E-06   -0.82799E-07  6184   0.207E-02
   1 F= -.16389567E+03 E0= -.16389567E+03  d E =-.158842E-12
  in kB      -3.31576   -22.05995    -3.26801     2.48502     0.06426     0.03944
  largest force 16.8 meV/Å
```

The last point's cell, positions and forces are:

```
  volume of cell :      201.80
      direct lattice vectors                 reciprocal lattice vectors
     5.565327691 -0.055926608  0.007748995     0.179860840  0.024819371  0.052077844
    -0.813177460  5.874820107  0.008630134     0.001636203  0.170364476  0.054445595
    -1.517732881 -1.958974741  6.175394476    -0.000227979 -0.000269229  0.161791539

 POSITION                                       TOTAL-FORCE (eV/Angst)
 -----------------------------------------------------------------------------------
      1.51302     -0.13118      4.40078         0.002250      0.001632     -0.001390
      4.20199      1.48855      0.85859        -0.001576     -0.002068      0.000063
     -0.02545      5.16481      1.49017        -0.001082      0.000465      0.007461
     -1.67917      4.22501      5.14964        -0.001861     -0.005821      0.001759
     -1.19083      1.49301      5.52393         0.005465      0.003585     -0.001417
      4.24141      0.02774      3.18176        -0.000468      0.001025      0.000014
      2.75091      2.38863      2.95728        -0.007339      0.001249      0.000801
      1.84506      2.52648      5.93649        -0.004054      0.000232      0.000647
     -0.08486      2.64716      3.08126         0.003722      0.000254      0.000265
      1.26396      1.74159      4.19207         0.003598      0.003898     -0.003225
      3.28823     -0.26709      5.08504         0.002611      0.000689     -0.000302
     -0.51038      4.64350      3.42553        -0.006065     -0.000952     -0.000437
     -2.04624      2.83844      6.09270         0.008537      0.003187     -0.010973
      4.18980      1.59697      2.52065         0.000269     -0.002972      0.001896
      2.15373      4.38778      1.79054         0.009302      0.005155      0.001026
      1.85892      1.87918      0.45279        -0.013311     -0.009558      0.003812
 -----------------------------------------------------------------------------------
    total drift:                               -0.007026     -0.009906      0.015675
```

The levels, in eV, are:

```
on the mesh  k = -0.4000 0.4000 0.0000  highest filled 2.9926  lowest empty 6.6580
on the mesh  k = 0.0000 0.0000 0.0000  highest filled 2.8656  lowest empty 4.2263
```

The gap is 4.2263 − 2.9926 = 1.2337 eV.

Step 2:

```
point 1
DAV:   9    -0.163591830091E+03   -0.34979E-06   -0.12863E-06  7200   0.245E-02
   1 F= -.16359183E+03 E0= -.16359183E+03  d E =-.854144E-15
  in kB      -6.49264   -14.51736    -6.18228     2.57229     0.06812     2.33608
  largest force 374.9 meV/Å
point 2
DAV:  14    -0.163698132810E+03   -0.30486E-06   -0.35224E-06  9360   0.169E-02
   1 F= -.16369813E+03 E0= -.16369813E+03  d E =-.371854E-48
  in kB      -3.91686   -19.27937    -6.44379     4.34532    -0.49565     1.51223
  largest force 250.5 meV/Å
point 3
DAV:  13    -0.163747570774E+03   -0.71135E-06   -0.17192E-06  7832   0.262E-02
   1 F= -.16374757E+03 E0= -.16374757E+03  d E =-.213341E-22
  in kB      -4.33687   -28.82445    -8.89126     4.46829    -0.12506    -0.75624
  largest force 332.9 meV/Å
point 4
DAV:  14    -0.163768988262E+03   -0.25747E-06   -0.48077E-07  6792   0.159E-02
   1 F= -.16376899E+03 E0= -.16376899E+03  d E =-.845250E-14
  in kB      -5.60000   -36.54511    -7.65431     2.96078     1.14048     0.69335
  largest force 277.5 meV/Å
point 5
DAV:  14    -0.163764517742E+03    0.17569E-06   -0.10022E-06  7328   0.168E-02
   1 F= -.16376452E+03 E0= -.16376452E+03  d E =-.236676E-15
  in kB       2.18065   -37.11747    -4.82633     4.47525    -2.46786    -2.49126
  largest force 480.8 meV/Å
point 6
DAV:  12    -0.163780713502E+03   -0.72495E-06   -0.70845E-06 12624   0.282E-02
   1 F= -.16378071E+03 E0= -.16378071E+03  d E =-.225303E-16
  in kB      -2.79124   -34.57796    -1.31659     3.78350     0.50605    -0.28581
  largest force 119.2 meV/Å
point 7
DAV:  11    -0.163786435693E+03   -0.61797E-06   -0.11525E-06  7264   0.322E-02
   1 F= -.16378644E+03 E0= -.16378644E+03  d E =-.213295E-97
  in kB      -2.17720   -36.23218    -2.36032     4.12940    -0.10131    -0.56227
  largest force 67.2 meV/Å
point 8
DAV:  12    -0.163788341513E+03   -0.72449E-06   -0.11280E-06  7488   0.204E-02
   1 F= -.16378834E+03 E0= -.16378834E+03  d E =-.212755E-22
  in kB      -3.20024   -38.04797    -3.02676     4.20447    -0.10007    -0.60206
  largest force 54.8 meV/Å
point 9
DAV:  11    -0.163789818046E+03   -0.33089E-06   -0.13091E-06  7256   0.216E-02
   1 F= -.16378982E+03 E0= -.16378982E+03  d E =-.742162E-97
  in kB      -4.26827   -39.41664    -2.94485     4.43857     0.16794    -0.39848
  largest force 60.3 meV/Å
point 10
DAV:  10    -0.163790136968E+03    0.43929E-06   -0.61976E-06 11816   0.298E-02
   1 F= -.16379014E+03 E0= -.16379014E+03  d E =-.201735-100
  in kB      -3.75895   -38.50451    -3.00825     4.44622     0.08321    -0.27947
  largest force 29.4 meV/Å
point 11
DAV:  11    -0.163790473757E+03   -0.84707E-07   -0.40836E-07  5792   0.173E-02
   1 F= -.16379047E+03 E0= -.16379047E+03  d E =-.110148E-97
  in kB      -3.22669   -38.83274    -3.13817     4.47155     0.33946    -0.43959
  largest force 28.6 meV/Å
point 12
DAV:  10    -0.163790745668E+03   -0.77122E-06   -0.29112E-06  8960   0.200E-02
   1 F= -.16379075E+03 E0= -.16379075E+03  d E =-.637797E-24
  in kB      -3.39902   -38.75991    -3.02360     4.54179     0.18477    -0.26840
  largest force 21.2 meV/Å
point 13
DAV:  10    -0.163790837214E+03   -0.17462E-07   -0.74028E-07  5960   0.158E-02
   1 F= -.16379084E+03 E0= -.16379084E+03  d E =-.809347E-24
  in kB      -3.83476   -38.88866    -3.54759     4.51703     0.15441     0.02908
  largest force 11.7 meV/Å
```

The last point's cell, positions and forces are:

```
  volume of cell :      202.05
      direct lattice vectors                 reciprocal lattice vectors
     5.475528886 -0.107745124  0.026651460     0.182882430  0.025630505  0.051912199
    -0.852209342  6.047219079  0.016582526     0.002993276  0.165637204  0.054662344
    -1.454290969 -1.988484417  6.105118544    -0.000806490 -0.000561787  0.163421892

 POSITION                                       TOTAL-FORCE (eV/Angst)
 -----------------------------------------------------------------------------------
      1.46898     -0.10290      4.40248         0.000644     -0.005365     -0.003169
      4.18682      1.47113      0.84427         0.004038      0.001003      0.001349
     -0.00820      5.33848      1.46117         0.001708     -0.003731      0.003997
     -1.71275      4.35423      5.03342         0.002196     -0.000521      0.001906
     -1.12970      1.62270      5.44044        -0.000789     -0.002422      0.002072
      4.20145      0.04296      3.16467        -0.002079     -0.001801      0.000742
      2.64530      2.35460      2.90122        -0.006011      0.000319     -0.000762
      1.80833      2.55471      5.93304         0.002874     -0.007942     -0.007204
     -0.09873      2.75890      3.04439        -0.004336     -0.000523      0.000457
      1.15558      1.76962      4.22064         0.005673      0.004288     -0.001604
      3.27657     -0.23895      5.02949        -0.004935     -0.002799      0.008385
     -0.50938      4.80243      3.37606        -0.000225     -0.000323      0.003449
     -1.99841      2.96678      6.00332        -0.009182      0.005849     -0.001113
      4.12039      1.61259      2.49918         0.006197      0.000515     -0.004400
      2.11787      4.41251      1.87648         0.006067      0.009750     -0.001989
      1.76100      1.87120      0.49241        -0.001841      0.003705     -0.002116
 -----------------------------------------------------------------------------------
    total drift:                                0.007648     -0.004651      0.002865
```

The levels, in eV, are:

```
on the mesh  k = -0.4000 0.4000 0.0000  highest filled 2.9789  lowest empty 6.5593
on the mesh  k = 0.0000 0.0000 0.0000  highest filled 2.8292  lowest empty 4.1651
```

The gap is 4.1651 − 2.9789 = 1.1862 eV.

Step 3:

```
point 1
DAV:  11    -0.163518402070E+03    0.41497E-06   -0.57040E-07  6928   0.189E-02
   1 F= -.16351840E+03 E0= -.16351840E+03  d E =-.549326E-74
  in kB      -5.95714   -36.40871    -4.06445     5.22649    -0.19887     1.94930
  largest force 328.4 meV/Å
point 2
DAV:  14    -0.163595676134E+03   -0.28269E-06   -0.15373E-06  7696   0.186E-02
   1 F= -.16359568E+03 E0= -.16359568E+03  d E =-.101697E-49
  in kB      -4.98508   -41.78944    -6.02728     6.79027    -0.89714     1.02665
  largest force 226.2 meV/Å
point 3
DAV:  14    -0.163615211745E+03   -0.31499E-06   -0.16762E-06  7848   0.240E-02
   1 F= -.16361521E+03 E0= -.16361521E+03  d E =-.142571E-29
  in kB      -4.76458   -48.22038    -8.12600     6.27926     0.43197    -0.47455
  largest force 247.0 meV/Å
point 4
DAV:  13    -0.163623177465E+03   -0.54225E-06   -0.23170E-06  8536   0.223E-02
   1 F= -.16362318E+03 E0= -.16362318E+03  d E =-.876726E-31
  in kB      -3.58528   -50.13388    -4.44100     5.40734     0.66422    -0.04967
  largest force 74.3 meV/Å
point 5
DAV:  10    -0.163624929813E+03   -0.42336E-06   -0.64738E-06 12760   0.383E-02
   1 F= -.16362493E+03 E0= -.16362493E+03  d E =-.142462E-26
  in kB      -1.05145   -50.27125    -2.28711     6.06674    -0.58812    -1.00997
  largest force 185.2 meV/Å
point 6
DAV:  13    -0.163626529304E+03   -0.79756E-06   -0.37603E-06  8664   0.266E-02
   1 F= -.16362653E+03 E0= -.16362653E+03  d E =-.232736E-27
  in kB      -3.89441   -51.80933    -2.54680     6.27132     0.35334    -0.18052
  largest force 62.9 meV/Å
point 7
DAV:  11    -0.163627603819E+03   -0.40028E-06   -0.98265E-07  7440   0.217E-02
   1 F= -.16362760E+03 E0= -.16362760E+03  d E =-.515300E-21
  in kB      -4.10885   -51.80049    -2.86508     6.23094     0.21964     0.23297
  largest force 41.8 meV/Å
point 8
DAV:  10    -0.163628007368E+03   -0.32104E-06   -0.22634E-06  8272   0.229E-02
   1 F= -.16362801E+03 E0= -.16362801E+03  d E =-.377948E-20
  in kB      -3.96902   -52.43521    -3.29467     6.27717     0.13944    -0.32635
  largest force 11.1 meV/Å
point 9
DAV:  10    -0.163628065553E+03    0.66157E-07   -0.58427E-07  6040   0.179E-02
   1 F= -.16362807E+03 E0= -.16362807E+03  d E =-.279033E-20
  in kB      -3.70061   -51.99791    -3.01484     6.33680     0.12164    -0.17325
  largest force 9.9 meV/Å
```

The last point's cell, positions and forces are:

```
  volume of cell :      202.50
      direct lattice vectors                 reciprocal lattice vectors
     5.397100733 -0.166841000  0.046649907     0.185660266  0.026588786  0.051638753
    -0.901578278  6.223915618  0.036811533     0.004505266  0.161000372  0.054578631
    -1.389660904 -2.004792902  6.028608464    -0.001464165 -0.001188837  0.165142908

 POSITION                                       TOTAL-FORCE (eV/Angst)
 -----------------------------------------------------------------------------------
      1.41827     -0.05960      4.41026        -0.001041     -0.002695      0.000056
      4.23960      1.42186      0.84175         0.004819      0.003470      0.002910
     -0.00815      5.50523      1.45051        -0.000972      0.000116      0.002009
     -1.76337      4.48651      4.92223         0.002406      0.008255     -0.003925
     -1.08422      1.76125      5.36838        -0.001827      0.000248      0.001109
      4.15921      0.06241      3.15779        -0.003076     -0.004131     -0.002464
      2.55145      2.32411      2.81618         0.003271      0.002215     -0.001075
      1.77837      2.58212      5.93225         0.001027     -0.006328     -0.002597
     -0.11647      2.87958      3.01699        -0.002664     -0.000223     -0.001298
      1.05802      1.82008      4.24291         0.001072     -0.000313      0.001588
      3.25450     -0.20379      4.97684        -0.001829     -0.000350      0.003442
     -0.53201      4.98837      3.34699        -0.000344      0.000793      0.000409
     -1.96065      3.10713      5.92326        -0.001626     -0.008946      0.002551
      4.06727      1.63150      2.47882         0.000023      0.000036     -0.000146
      2.06907      4.46866      1.96311         0.002282      0.007688     -0.005829
      1.67169      1.85941      0.52444        -0.001521      0.000164      0.003259
 -----------------------------------------------------------------------------------
    total drift:                                0.003792      0.003679     -0.005132
```

The levels, in eV, are:

```
on the mesh  k = -0.4000 0.4000 0.0000  highest filled 2.9444  lowest empty 6.4286
on the mesh  k = 0.0000 0.0000 0.0000  highest filled 2.8169  lowest empty 4.1095
```

The gap is 4.1095 − 2.9444 = 1.1651 eV.

Step 4:

```
point 1
DAV:  10    -0.163387113399E+03    0.56595E-06   -0.16542E-06  7608   0.184E-02
   1 F= -.16338711E+03 E0= -.16338711E+03  d E =-.206668E-73
  in kB      -4.54409   -47.80139    -1.31119     6.50093    -0.07045     0.34096
  largest force 248.1 meV/Å
point 2
DAV:  15    -0.163425626044E+03   -0.29111E-06   -0.74692E-07  6776   0.164E-02
   1 F= -.16342563E+03 E0= -.16342563E+03  d E =-.186414E-22
  in kB      -5.42370   -52.41357    -5.86155     7.46072    -0.52996     0.32676
  largest force 238.6 meV/Å
point 3
DAV:  13    -0.163429413288E+03   -0.69225E-06   -0.25489E-06  7896   0.232E-02
   1 F= -.16342941E+03 E0= -.16342941E+03  d E =-.859209E-19
  in kB      -3.05013   -53.01553    -4.65103     6.74932    -0.16252    -0.30222
  largest force 106.8 meV/Å
point 4
DAV:  12    -0.163430268672E+03    0.45844E-06   -0.50222E-06 10512   0.413E-02
   1 F= -.16343027E+03 E0= -.16343027E+03  d E =-.263555E-25
  in kB      -3.78572   -53.13423    -2.66725     6.35883     0.60823    -0.02372
  largest force 78.9 meV/Å
point 5
DAV:  13    -0.163431185440E+03    0.24989E-06   -0.98405E-07  6168   0.179E-02
   1 F= -.16343119E+03 E0= -.16343119E+03  d E =-.135440E-24
  in kB      -3.94809   -52.82911    -3.17991     6.47462     0.12759    -0.22711
  largest force 18.0 meV/Å
point 6
DAV:  12    -0.163430805412E+03    0.59670E-06   -0.15110E-06  7312   0.176E-02
   1 F= -.16343081E+03 E0= -.16343081E+03  d E =-.405566E-23
  in kB      -3.93574   -53.32749    -3.22332     6.63667     0.00267    -0.13223
  largest force 15.7 meV/Å
point 7
DAV:  11    -0.163431186448E+03   -0.26633E-06   -0.68195E-07  6648   0.270E-02
   1 F= -.16343119E+03 E0= -.16343119E+03  d E =-.290836E-24
  in kB      -3.84463   -52.99328    -3.14175     6.57174     0.15018    -0.12876
  largest force 5.5 meV/Å
```

The last point's cell, positions and forces are:

```
  volume of cell :      204.08
      direct lattice vectors                 reciprocal lattice vectors
     5.374775997 -0.233368703  0.070313405     0.186585754  0.027707106  0.051332187
    -0.970077390  6.404670858  0.069113056     0.006082056  0.156470152  0.054407093
    -1.331539554 -2.008053334  5.923839894    -0.002285651 -0.002154398  0.167565369

 POSITION                                       TOTAL-FORCE (eV/Angst)
 -----------------------------------------------------------------------------------
      1.37674      0.01565      4.40780         0.000934      0.000415     -0.001473
      4.35892      1.32433      0.83911        -0.002866      0.000575      0.004652
     -0.02797      5.66913      1.45614         0.000352      0.000721      0.000386
     -1.81034      4.61759      4.79789        -0.000596     -0.000102      0.001090
     -1.07725      1.89931      5.29993         0.000078     -0.000102     -0.000372
      4.13476      0.06255      3.14639        -0.001218      0.000584      0.000001
      2.54373      2.31281      2.73223         0.001492      0.000741      0.000773
      1.77721      2.63362      5.91316         0.002101     -0.001432      0.000390
     -0.10095      2.95693      2.95956        -0.001048     -0.000524     -0.000485
      1.00488      1.90210      4.24131        -0.000517     -0.001623      0.000708
      3.22942     -0.12698      4.92112        -0.000233     -0.000781      0.001491
     -0.60435      5.25293      3.32078         0.000561     -0.000466      0.000567
     -1.94802      3.26029      5.82844        -0.000739      0.000336     -0.000850
      4.07429      1.63427      2.44845        -0.000646      0.001889     -0.005164
      1.99597      4.51684      2.03452        -0.000179     -0.001114     -0.000531
      1.59008      1.84594      0.56075         0.002524      0.000882     -0.001183
 -----------------------------------------------------------------------------------
    total drift:                               -0.009741      0.001379      0.000700
```

The levels, in eV, are:

```
on the mesh  k = -0.4000 0.4000 0.0000  highest filled 2.8580  lowest empty 6.2354
on the mesh  k = 0.0000 0.0000 0.0000  highest filled 2.7876  lowest empty 4.0311
```

The gap is 4.0311 − 2.8580 = 1.1731 eV.

Step 5:

```
point 1
DAV:  11    -0.163117929130E+03    0.56890E-06   -0.71023E-07  6928   0.193E-02
   1 F= -.16311793E+03 E0= -.16311793E+03  d E =-.178373E-77
  in kB     -25.56489  -110.52124   -30.09377    10.88804     6.30418     2.18202
  largest force 849.2 meV/Å
point 2
DAV:  12    -0.163273910928E+03    0.21957E-06   -0.39302E-06 10008   0.292E-02
   1 F= -.16327391E+03 E0= -.16327391E+03  d E =-.693540E-21
  in kB      -3.58944   -47.73395    -7.79490     3.60175     1.59052     0.90370
  largest force 115.7 meV/Å
point 3
DAV:  12    -0.163299335691E+03    0.74182E-06   -0.48460E-06 10296   0.362E-02
   1 F= -.16329934E+03 E0= -.16329934E+03  d E =-.371176E-14
  in kB      -0.16686   -20.87423    -6.90980     0.42219    -0.60681     0.71979
  largest force 255.3 meV/Å
point 4
DAV:  13    -0.163303785161E+03    0.60823E-06   -0.71465E-06 14296   0.311E-02
   1 F= -.16330379E+03 E0= -.16330379E+03  d E =-.197546E-65
  in kB      -1.41825    -9.97220     3.86101     4.15666    -3.00424    -1.86384
  largest force 329.0 meV/Å
point 5
DAV:  12    -0.163301550228E+03   -0.16392E-06   -0.13682E-06  8088   0.226E-02
   1 F= -.16330155E+03 E0= -.16330155E+03  d E =-.671824E-59
  in kB      -4.00784   -21.94324    -1.53687     2.38564    -2.06509    -0.75690
  largest force 400.3 meV/Å
point 6
DAV:  13    -0.163307551332E+03   -0.50886E-06   -0.11846E-06  7720   0.209E-02
   1 F= -.16330755E+03 E0= -.16330755E+03  d E =-.167321E-65
  in kB      -6.54258   -29.60322    -9.88866     1.49944     3.25825     1.81446
  largest force 277.3 meV/Å
point 7
DAV:  13    -0.163317638260E+03   -0.43812E-07   -0.13832E-06  7456   0.204E-02
   1 F= -.16331764E+03 E0= -.16331764E+03  d E =-.572832E-63
  in kB      -3.33881   -18.87302    -3.57735     2.85937    -0.23141    -0.37968
  largest force 69.6 meV/Å
point 8
DAV:  12    -0.163315533174E+03   -0.16125E-06   -0.24417E-06  8936   0.232E-02
   1 F= -.16331553E+03 E0= -.16331553E+03  d E =-.718910E-70
  in kB      -1.54292   -15.43096     0.29249     1.69106    -0.63553    -0.54515
  largest force 132.9 meV/Å
point 9
DAV:  13    -0.163318909823E+03   -0.42532E-07   -0.27455E-06  8384   0.204E-02
   1 F= -.16331891E+03 E0= -.16331891E+03  d E =-.270552E-61
  in kB      -3.70405   -18.70587    -2.96017     2.17714    -0.27885     0.00815
  largest force 27.2 meV/Å
point 10
DAV:  12    -0.163318917286E+03    0.24747E-06   -0.38966E-07  5992   0.121E-02
   1 F= -.16331892E+03 E0= -.16331892E+03  d E =-.420304E-63
  in kB      -3.37928   -19.22658    -3.44913     2.24121     0.14847    -0.22200
  largest force 17.7 meV/Å
```

The last point's cell, positions and forces are:

```
  volume of cell :      207.38
      direct lattice vectors                 reciprocal lattice vectors
     5.434010873 -0.326496221  0.120941096     0.184694372  0.029761049  0.050319092
    -1.086044459  6.586861559  0.090510228     0.007939663  0.152375914  0.054621184
    -1.252931527 -2.009205872  5.787176602    -0.003983939 -0.003005077  0.170889995

 POSITION                                       TOTAL-FORCE (eV/Angst)
 -----------------------------------------------------------------------------------
      1.35154      0.16998      4.41353        -0.002068      0.006248     -0.006975
      4.36689      1.11288      0.78082        -0.006628      0.001564     -0.011789
     -0.04920      5.83502      1.46844        -0.003338     -0.000291      0.005249
     -1.72266      4.70393      4.64792         0.003168      0.000299     -0.006993
     -1.04907      2.01439      5.23965        -0.006821      0.004811      0.002262
      4.10991     -0.02042      3.14618        -0.001614      0.006366     -0.004661
      2.65465      2.30680      2.70271        -0.001426      0.001274     -0.003257
      1.87885      2.68890      5.87337        -0.001787     -0.000291     -0.006021
     -0.00802      2.84300      2.75583         0.010268     -0.003320      0.013990
      0.97686      2.04593      4.24157        -0.003655     -0.004062     -0.006362
      3.19511      0.05632      4.90810         0.001819      0.005342      0.003832
      0.35753     -0.90992      3.19082         0.006348     -0.001316      0.003640
     -1.90825      3.41482      5.70776         0.002199     -0.005393     -0.000779
      4.12041      1.53606      2.38240         0.011325     -0.004116      0.009339
      1.91578      4.51484      2.07555        -0.004333     -0.006683      0.005510
      1.50194      1.84676      0.63524        -0.003458     -0.000431      0.003015
 -----------------------------------------------------------------------------------
    total drift:                               -0.000879     -0.013412      0.010608
```

The levels, in eV, are:

```
on the mesh  k = 0.4000 0.2000 0.0000  highest filled 2.8145  lowest empty 6.1504
on the mesh  k = 0.0000 0.0000 0.0000  highest filled 2.7451  lowest empty 3.9671
```

The gap is 3.9671 − 2.8145 = 1.1526 eV.

The table follows the longest of each kind of bond that the unstrained crystal has, which are the contacts within 1.2 times an atom's nearest distance and under 1 Å longer than the sum of the covalent radii, or else under 1.1 times that sum, counting only a cation's distances to anions. Together, the steps are:

| strain (%) | stress (GPa) | energy (meV/atom) | volume (Å³/atom) | space group | gap on the mesh (eV) | longest Ag–O (Å) | longest As–O (Å) | longest Zn–O (Å) |
| --- | --- | --- | --- | --- | --- | --- | --- | --- |
| 0.00 | 0.015 | 0.00 | 12.553 | P1 | 1.277 | 2.796 | 1.723 | 2.185 |
| 2.97 | 1.925 | 2.30 | 12.613 | P1 | 1.234 | 2.707 | 1.726 | 2.149 |
| 6.03 | 3.633 | 8.85 | 12.628 | P1 | 1.186 | 2.611 | 1.727 | 2.147 |
| 9.19 | 4.969 | 19.02 | 12.656 | P1 | 1.165 | 2.628 | 1.727 | 2.184 |
| 12.46 | 5.076 | 31.33 | 12.755 | P1 | 1.173 | 2.831 | 1.721 | 2.378 |
| 15.86 | 1.649 | 38.34 | 12.961 | P1 | 1.153 | 2.961 | 1.734 | 2.971 |

In the relaxed steps the other five stresses stay within 0.035 GPa of the unstrained cell's. The first step's rise in stress over its strain is 64.2 GPa, where the elastic tensor, calculated separately, gives 69.7 for a very small one. The work of a step is the mean of stress times volume at its two ends, times its logarithmic strain, summed over the components. Up to step 4 that comes to 30.2 meV per atom, against a rise in energy of 31.3.

The highest stress is 5.08 GPa, at step 4, so the peak lies at a strain between 9.2 and 15.9%. If the curve bends downwards, no step rises by more than the one before it, so the peak is at most 2 × 4.969 − 3.633 = 6.31 GPa. The strength is then 5.08 to 6.31 GPa. At step 5 the bond that has stretched most in proportion, which need not be the longest, is Zn–O, from 2.04 Å at rest to 2.97. By the last relaxed step a new bond has formed, Ag–O, from 3.40 Å at rest to 2.60, so the structure is rearranging and not only stretching. A contact that was no bond at rest counts as a new one once it comes from beyond 1.25 to within 1.15 times its atom's nearest distance at rest, or from beyond 1.5 to within 1.2, if it is then under 1 Å longer than the sum of the covalent radii.

### The pull along [1 0 0]

In Cartesian axes the pull is along (1.00, 0.00, 0.00). Each step adds a strain of 3% to the last cell.

Step 1:

```
point 1
DAV:  11    -0.163778311459E+03    0.39731E-06   -0.50773E-07  6936   0.220E-02
   1 F= -.16377831E+03 E0= -.16377831E+03  d E =-.481164E-29
  in kB     -81.77919   -24.69383   -28.68272     2.33143    -3.27870    -5.21484
  largest force 1120.3 meV/Å
point 2
DAV:  13    -0.163890321444E+03   -0.20529E-06   -0.17232E-06  7656   0.184E-02
   1 F= -.16389032E+03 E0= -.16389032E+03  d E =-.318560E-14
  in kB     -21.84869    -4.78179    -3.16484    -0.18097     0.34258     0.28020
  largest force 97.2 meV/Å
point 3
DAV:  13    -0.163891543185E+03   -0.12513E-06   -0.53658E-06 11704   0.289E-02
   1 F= -.16389154E+03 E0= -.16389154E+03  d E =-.638953E-15
  in kB     -23.95989    -1.39197    -1.71480     0.02948    -0.38718     0.02491
  largest force 62.3 meV/Å
point 4
DAV:  13    -0.163893493476E+03   -0.29358E-06   -0.10155E-06  7264   0.192E-02
   1 F= -.16389349E+03 E0= -.16389349E+03  d E =-.315674E-98
  in kB     -25.45758    -3.02302    -3.15068     0.04231     0.00646     0.01415
  largest force 12.1 meV/Å
point 5
DAV:  12    -0.163893570802E+03   -0.18770E-06   -0.16762E-06  7816   0.200E-02
   1 F= -.16389357E+03 E0= -.16389357E+03  d E =-.409687E-21
  in kB     -24.55183    -3.43263    -3.26353    -0.09187     0.00367    -0.03248
  largest force 13.1 meV/Å
point 6
DAV:  12    -0.163893616319E+03    0.23176E-06   -0.15681E-06  7160   0.195E-02
   1 F= -.16389362E+03 E0= -.16389362E+03  d E =-.171947E-21
  in kB     -24.77050    -3.41632    -3.25294    -0.01595     0.00282    -0.05508
  largest force 4.2 meV/Å
```

The last point's cell, positions and forces are:

```
  volume of cell :      203.08
      direct lattice vectors                 reciprocal lattice vectors
     5.809876760  0.034537657 -0.054095307     0.172486106  0.023000152  0.053930536
    -0.755688610  5.646318658  0.008892843    -0.000543269  0.176947801  0.054626466
    -1.682825571 -1.919441903  6.200781785     0.001505539 -0.000053117  0.161662132

 POSITION                                       TOTAL-FORCE (eV/Angst)
 -----------------------------------------------------------------------------------
      1.57669     -0.15193      4.33876        -0.000812     -0.000401     -0.002165
      4.33965      1.54978      0.83618         0.001185     -0.003995     -0.000419
     -0.01416      4.91977      1.54319        -0.003003      0.000249      0.002428
     -0.95042     -1.60588      5.24673         0.000387      0.000286     -0.000145
     -1.34751      1.30008      5.58763         0.000057     -0.000462      0.001619
      4.35938      0.02064      3.12660         0.000150      0.001354      0.000889
      2.93766      2.43217      2.95331         0.001196      0.001260     -0.000603
      1.95857      2.51702      5.86090        -0.000884     -0.000277     -0.000108
     -0.11920      2.49267      3.14636         0.001228     -0.000405     -0.000553
      1.43227      1.72605      4.07650         0.000785      0.000755     -0.002387
      3.33159     -0.30073      5.05557         0.000567     -0.001124      0.001382
     -0.53719      4.45861      3.48925         0.000361     -0.000018      0.001373
     -2.17137      2.65651      6.16119         0.000984     -0.000822     -0.000189
      4.35857      1.60712      2.50494        -0.001146      0.001146     -0.000796
      2.24721      4.42877      1.59284         0.002081      0.001778      0.000053
      2.05868      1.87977      0.36383        -0.003136      0.000678     -0.000381
 -----------------------------------------------------------------------------------
    total drift:                               -0.013236     -0.015206      0.012008
```

The levels, in eV, are:

```
on the mesh  k = 0.0000 0.4000 0.0000  highest filled 2.9671  lowest empty 5.8458
on the mesh  k = 0.0000 0.0000 0.0000  highest filled 2.8761  lowest empty 4.2132
```

The gap is 4.2132 − 2.9671 = 1.2461 eV.

Step 2:

```
point 1
DAV:  11    -0.163655245057E+03    0.48514E-06   -0.54449E-07  6928   0.239E-02
   1 F= -.16365525E+03 E0= -.16365525E+03  d E =-.287123E-16
  in kB    -103.21256   -24.37155   -27.75269     1.88211    -3.26864    -5.30117
  largest force 1096.8 meV/Å
point 2
DAV:  14    -0.163760333827E+03    0.12681E-06   -0.58408E-07  6952   0.142E-02
   1 F= -.16376033E+03 E0= -.16376033E+03  d E =-.301951E-15
  in kB     -47.87065    -5.15487    -3.86270    -0.31281    -0.03926     0.45715
  largest force 113.5 meV/Å
point 3
DAV:  13    -0.163761153239E+03   -0.27442E-06   -0.91419E-07  7160   0.130E-02
   1 F= -.16376115E+03 E0= -.16376115E+03  d E =-.423830E-17
  in kB     -49.44136    -1.00523    -0.67263    -0.00628    -0.00319     0.00845
  largest force 102.0 meV/Å
point 4
DAV:  12    -0.163764216149E+03   -0.57611E-07   -0.54308E-06 11816   0.334E-02
   1 F= -.16376422E+03 E0= -.16376422E+03  d E =-.197173E-12
  in kB     -51.47736    -3.02079    -2.94414    -0.03705    -0.02681    -0.05339
  largest force 20.3 meV/Å
point 5
DAV:  10    -0.163764283728E+03    0.10538E-06   -0.25039E-06  8176   0.213E-02
   1 F= -.16376428E+03 E0= -.16376428E+03  d E =-.401877E-12
  in kB     -51.02184    -3.35045    -3.32992    -0.11408     0.02664     0.17314
  largest force 11.7 meV/Å
point 6
DAV:  12    -0.163764380612E+03    0.16074E-06   -0.17225E-06  6656   0.171E-02
   1 F= -.16376438E+03 E0= -.16376438E+03  d E =-.508633E-12
  in kB     -50.83182    -3.24740    -3.09886    -0.18832     0.01096     0.13841
  largest force 10.9 meV/Å
point 7
DAV:  15    -0.163750666704E+03   -0.29254E-06   -0.37504E-07  6712   0.125E-02
   1 F= -.16375067E+03 E0= -.16375067E+03  d E =-.530460E-82
  in kB     -49.77541    -2.67077    -2.20685    -1.00646    -0.20261    -0.08112
  largest force 156.9 meV/Å
point 8
DAV:  14    -0.163764318411E+03   -0.39547E-06   -0.96260E-07  6896   0.261E-02
   1 F= -.16376432E+03 E0= -.16376432E+03  d E =-.402749E-12
  in kB     -50.89416    -3.11023    -2.98309    -0.13121    -0.02594     0.09343
  largest force 10.9 meV/Å
point 9
DAV:  10    -0.163763746962E+03   -0.33806E-06   -0.28967E-06  8336   0.312E-02
   1 F= -.16376375E+03 E0= -.16376375E+03  d E =-.398480E-11
  in kB     -50.67477    -3.00198    -2.79409    -0.16302    -0.04997     0.01619
  largest force 33.2 meV/Å
point 10
DAV:  10    -0.163764272852E+03   -0.11426E-06   -0.86515E-07  6888   0.158E-02
   1 F= -.16376427E+03 E0= -.16376427E+03  d E =-.117111E-11
  in kB     -50.39054    -2.66789    -2.57201    -0.14901    -0.01550     0.08338
  largest force 6.2 meV/Å
```

The last point's cell, positions and forces are:

```
  volume of cell :      205.05
      direct lattice vectors                 reciprocal lattice vectors
     5.984937849  0.072323003 -0.106788513     0.167817056  0.022175019  0.055983670
    -0.742498093  5.585819835  0.013185709    -0.001174260  0.178738263  0.055240173
    -1.800682122 -1.914387132  6.156022704     0.002913637  0.000001827  0.163295374

 POSITION                                       TOTAL-FORCE (eV/Angst)
 -----------------------------------------------------------------------------------
      1.60329     -0.15322      4.26537        -0.000541      0.000583      0.001943
      4.44482      1.59327      0.78920         0.002792      0.001085     -0.001975
      0.01804      4.84432      1.55959        -0.000670     -0.000178      0.000527
     -1.04024     -1.60293      5.23098         0.000642      0.000570      0.001276
     -1.47022      1.22786      5.56448        -0.000726      0.000879     -0.000561
      4.46327      0.01544      3.04175        -0.000878     -0.000164      0.000078
      3.03009      2.42723      2.89989        -0.001716     -0.000678      0.000924
      2.02661      2.53122      5.76992        -0.000376      0.000785      0.000519
     -0.17380      2.43962      3.17421        -0.001899      0.001349      0.001168
      1.49227      1.72810      3.97477         0.001127     -0.000348      0.000283
      3.36710     -0.31728      4.97281        -0.000460      0.000020      0.000085
     -0.56421      4.41713      3.48967        -0.001478      0.000520      0.001154
     -2.27343      2.59685      6.13554         0.000342      0.000887      0.000094
      4.46715      1.61932      2.46030        -0.001602     -0.001560      0.001976
      2.30812      4.49111      1.47383         0.000498     -0.000716     -0.005322
      2.15929      1.90670      0.30306         0.004948     -0.003034     -0.002170
 -----------------------------------------------------------------------------------
    total drift:                               -0.002212      0.018517     -0.001067
```

The levels, in eV, are:

```
on the mesh  k = 0.0000 0.4000 0.0000  highest filled 2.8587  lowest empty 5.6925
on the mesh  k = 0.0000 0.0000 0.0000  highest filled 2.7742  lowest empty 4.0894
```

The gap is 4.0894 − 2.8587 = 1.2307 eV.

Step 3:

```
point 1
DAV:   9    -0.163424300713E+03   -0.72439E-06   -0.15895E-06  8144   0.244E-02
   1 F= -.16342430E+03 E0= -.16342430E+03  d E =-.733860E-19
  in kB    -128.60754   -23.80477   -26.59254     1.13894    -3.28080    -5.04394
  largest force 1075.5 meV/Å
point 2
DAV:  14    -0.163520256736E+03   -0.51968E-06   -0.46819E-07  6936   0.185E-02
   1 F= -.16352026E+03 E0= -.16352026E+03  d E =-.894017E-20
  in kB     -78.77478    -6.25628    -4.74081    -0.07838    -0.01739    -0.48751
  largest force 178.2 meV/Å
point 3
DAV:  12    -0.163519164760E+03   -0.59816E-06   -0.22805E-06  8992   0.195E-02
   1 F= -.16351916E+03 E0= -.16351916E+03  d E =-.700753E-19
  in kB     -76.93433     1.10865     1.70260    -0.34716     0.28737     0.60900
  largest force 177.9 meV/Å
point 4
DAV:  11    -0.163525943401E+03   -0.76267E-06   -0.69498E-06 11448   0.552E-02
   1 F= -.16352594E+03 E0= -.16352594E+03  d E =-.341724E-17
  in kB     -81.56145    -2.81120    -2.45428    -0.15896    -0.02646     0.07271
  largest force 40.1 meV/Å
point 5
DAV:  11    -0.163526010105E+03   -0.11517E-06   -0.23961E-06  8536   0.268E-02
   1 F= -.16352601E+03 E0= -.16352601E+03  d E =-.112991E-16
  in kB     -80.68528    -3.45943    -3.23420    -0.19596     0.05131     0.22541
  largest force 15.7 meV/Å
point 6
DAV:  11    -0.163526165576E+03    0.26937E-06   -0.56174E-07  6472   0.175E-02
   1 F= -.16352617E+03 E0= -.16352617E+03  d E =-.218742E-16
  in kB     -80.54604    -3.28339    -3.15899    -0.21516    -0.01459     0.20359
  largest force 9.4 meV/Å
point 7
DAV:  11    -0.163525880100E+03   -0.69726E-06   -0.93092E-07  6888   0.256E-02
   1 F= -.16352588E+03 E0= -.16352588E+03  d E =-.198364E-16
  in kB     -80.42484    -2.78198    -2.95316    -0.20269    -0.06828     0.30962
  largest force 9.6 meV/Å
```

The last point's cell, positions and forces are:

```
  volume of cell :      207.09
      direct lattice vectors                 reciprocal lattice vectors
     6.166021835  0.109281654 -0.165177166     0.163353980  0.021498959  0.058080972
    -0.730848410  5.520251359  0.012178517    -0.001705065  0.180801954  0.055969421
    -1.925507821 -1.913908740  6.123974845     0.004409409  0.000220321  0.164747905

 POSITION                                       TOTAL-FORCE (eV/Angst)
 -----------------------------------------------------------------------------------
      1.62422     -0.15052      4.20322         0.000223     -0.000533      0.001121
      4.55191      1.68326      0.74132        -0.001690      0.006402      0.001241
      0.07534      4.76558      1.55476        -0.000891      0.000148     -0.000598
     -1.14419     -1.59674      5.21326         0.000365     -0.000264     -0.000268
     -1.59832      1.15625      5.52760         0.000272     -0.003835     -0.000994
      4.58520      0.00906      2.93122         0.001052     -0.001568     -0.000365
      3.10896      2.39880      2.85889        -0.003348      0.004771     -0.003073
      2.09414      2.56153      5.68940        -0.007105     -0.003750     -0.004522
     -0.23806      2.39239      3.21024         0.001560      0.004106     -0.002260
      1.52452      1.73559      3.90436         0.004966     -0.005892      0.003045
      3.39469     -0.33576      4.90782        -0.000110      0.000204     -0.001623
     -0.58440      4.38493      3.46225        -0.001700     -0.004364      0.001310
     -2.37803      2.53411      6.10643         0.002702      0.005885      0.001526
      4.57216      1.63475      2.41355        -0.003401     -0.008805      0.001919
      2.38519      4.46104      1.39579        -0.000173      0.006403     -0.000711
      2.25323      1.87458      0.23382         0.007278      0.001092      0.004252
 -----------------------------------------------------------------------------------
    total drift:                               -0.010544     -0.021424     -0.008226
```

The levels, in eV, are:

```
on the mesh  k = 0.0000 0.4000 0.0000  highest filled 2.7017  lowest empty 5.5136
on the mesh  k = 0.0000 0.0000 0.0000  highest filled 2.6182  lowest empty 3.9273
```

The gap is 3.9273 − 2.7017 = 1.2256 eV.

Step 4:

```
point 1
DAV:   9    -0.163071551300E+03   -0.79652E-06   -0.15939E-06  8048   0.238E-02
   1 F= -.16307155E+03 E0= -.16307155E+03  d E =-.718216E-28
  in kB    -155.69783   -22.91349   -25.10175     0.61095    -3.28161    -4.89533
  largest force 1047.6 meV/Å
point 2
DAV:  14    -0.163174387125E+03   -0.57334E-06   -0.70624E-07  6936   0.204E-02
   1 F= -.16317439E+03 E0= -.16317439E+03  d E =-.254463E-13
  in kB    -106.83495    -7.29808    -5.15447     0.94673    -0.72515    -1.29090
  largest force 161.5 meV/Å
point 3
DAV:  12    -0.163179988740E+03    0.94191E-07   -0.24170E-06  8120   0.230E-02
   1 F= -.16317999E+03 E0= -.16317999E+03  d E =-.991189E-12
  in kB    -100.19488    -0.53885     1.03463    -0.11700    -0.16683     0.31857
  largest force 131.7 meV/Å
point 4
DAV:  13    -0.163189131892E+03   -0.68855E-06   -0.10715E-06  6912   0.305E-02
   1 F= -.16318913E+03 E0= -.16318913E+03  d E =-.189559E-21
  in kB     -94.83578    -2.01331    -2.82696    -0.82354    -0.24672     1.90709
  largest force 100.2 meV/Å
point 5
DAV:  12    -0.163192520921E+03   -0.18491E-06   -0.36017E-07  6936   0.154E-02
   1 F= -.16319252E+03 E0= -.16319252E+03  d E =-.192972E-25
  in kB     -89.63740    -5.83873    -5.81083    -0.49666    -0.20260     1.49314
  largest force 140.8 meV/Å
point 6
DAV:  13    -0.163195147730E+03   -0.31326E-06   -0.24343E-06  8272   0.207E-02
   1 F= -.16319515E+03 E0= -.16319515E+03  d E =-.243116E-22
  in kB     -91.88653    -4.37385    -4.22533     0.16499     0.02454     0.13353
  largest force 48.5 meV/Å
point 7
DAV:  13    -0.163197178074E+03   -0.26208E-06   -0.27892E-06  8480   0.262E-02
   1 F= -.16319718E+03 E0= -.16319718E+03  d E =-.334815E-21
  in kB     -89.18808    -2.45582    -2.86662    -0.17040    -0.35481     0.87430
  largest force 46.9 meV/Å
point 8
DAV:  13    -0.163197557930E+03    0.52205E-08   -0.61803E-07  6952   0.201E-02
   1 F= -.16319756E+03 E0= -.16319756E+03  d E =-.539074E-11
  in kB     -85.24159    -0.10199    -0.77246    -0.30876    -1.11470     1.84597
  largest force 135.0 meV/Å
point 9
DAV:  13    -0.163199118843E+03    0.30901E-06   -0.17802E-06  8200   0.183E-02
   1 F= -.16319912E+03 E0= -.16319912E+03  d E =-.178389E-17
  in kB     -88.79717    -1.99148    -2.15083    -0.36047    -0.28529     1.13528
  largest force 37.6 meV/Å
point 10
DAV:  13    -0.163201098005E+03    0.39058E-06   -0.47779E-06 10440   0.318E-02
   1 F= -.16320110E+03 E0= -.16320110E+03  d E =-.519006E-12
  in kB     -87.13722    -2.39658    -2.99162    -0.74456    -0.42172     1.38801
  largest force 53.1 meV/Å
point 11
DAV:  13    -0.163200825526E+03   -0.15021E-06   -0.71574E-07  7008   0.217E-02
   1 F= -.16320083E+03 E0= -.16320083E+03  d E =-.329137E-65
  in kB     -85.84858    -3.61686    -3.40067    -0.97714    -0.50442     0.85482
  largest force 101.6 meV/Å
point 12
DAV:  14    -0.163202212532E+03   -0.18231E-06   -0.55908E-07  6416   0.178E-02
   1 F= -.16320221E+03 E0= -.16320221E+03  d E =-.167311E-79
  in kB     -87.14511    -2.92356    -2.89556    -0.68366    -0.12239     1.13912
  largest force 17.0 meV/Å
```

The last point's cell, positions and forces are:

```
  volume of cell :      212.22
      direct lattice vectors                 reciprocal lattice vectors
     6.358327111  0.222073859 -0.365900970     0.160209463  0.019477328  0.062830048
    -0.655497585  5.447270196 -0.017210797    -0.003111727  0.183384551  0.057227340
    -2.208618163 -1.987159899  6.247744669     0.009374141  0.001645869  0.163895063

 POSITION                                       TOTAL-FORCE (eV/Angst)
 -----------------------------------------------------------------------------------
      1.51702     -0.12512      4.22005        -0.003196      0.001855     -0.003438
      4.61805      2.00967      0.66864        -0.002823     -0.000411     -0.013414
      0.28773      4.52669      1.48752        -0.000902     -0.000306     -0.008008
     -1.43563     -1.65051      5.38064        -0.003147     -0.006590     -0.000643
     -1.92574      0.97725      5.49039        -0.004222      0.010352      0.000059
      4.77955      0.04753      2.61370        -0.003564     -0.005348      0.002043
      3.08816      2.33065      2.77395        -0.005041      0.002689      0.003623
      2.07762      2.67242      5.62064        -0.005155      0.000556     -0.001506
     -0.38792      2.34809      3.37564         0.000481     -0.001147      0.000666
      1.50398      1.75224      3.88102         0.000170     -0.001065     -0.004362
      3.19993     -0.42038      5.06967        -0.001638      0.004182      0.016389
     -0.52502      4.34648      3.32730         0.002882      0.001629     -0.000334
     -2.56336      2.37112      6.17993         0.012060     -0.006628      0.007844
      4.61993      1.71259      2.33056         0.002809      0.002889     -0.001027
      2.59048      4.40048      1.20240        -0.000599     -0.001158     -0.000536
      2.33278      1.81106      0.05385         0.011884     -0.001500      0.002642
 -----------------------------------------------------------------------------------
    total drift:                               -0.000560      0.006532      0.008650
```

The levels, in eV, are:

```
on the mesh  k = 0.0000 0.4000 0.5000  highest filled 2.4479  lowest empty 5.6568
on the mesh  k = 0.0000 0.0000 0.0000  highest filled 2.3416  lowest empty 3.6793
```

The gap is 3.6793 − 2.4479 = 1.2314 eV.

Step 5:

```
point 1
DAV:  11    -0.162716111363E+03    0.46705E-06   -0.57700E-07  6920   0.219E-02
   1 F= -.16271611E+03 E0= -.16271611E+03  d E =-.101052E-75
  in kB    -158.63311   -23.25979   -23.67200    -0.15183    -2.90708    -4.66745
  largest force 1000.4 meV/Å
point 2
DAV:  14    -0.162825756878E+03    0.61411E-06   -0.65892E-07  7048   0.137E-02
   1 F= -.16282576E+03 E0= -.16282576E+03  d E =-.252312E-58
  in kB    -105.14321    -8.62512    -5.67426     1.21636    -0.89225    -0.80432
  largest force 191.1 meV/Å
point 3
DAV:  13    -0.162820647333E+03    0.39380E-06   -0.23754E-06  8600   0.146E-02
   1 F= -.16282065E+03 E0= -.16282065E+03  d E =-.478506E-70
  in kB     -98.20538     4.28056     3.88707    -0.89413     0.36682     0.57913
  largest force 241.9 meV/Å
point 4
DAV:  12    -0.162832658764E+03    0.41250E-06   -0.20443E-06  8152   0.278E-02
   1 F= -.16283266E+03 E0= -.16283266E+03  d E =-.119611E-61
  in kB    -103.84300    -2.28468    -2.22063    -0.12441    -0.14813     0.35131
  largest force 38.5 meV/Å
point 5
DAV:  13    -0.162834609094E+03   -0.54190E-06   -0.58357E-07  6616   0.194E-02
   1 F= -.16283461E+03 E0= -.16283461E+03  d E =-.665779E-63
  in kB    -101.54948    -2.01996    -1.54028    -0.45273    -0.03985     0.34456
  largest force 48.3 meV/Å
point 6
DAV:  14    -0.162838292060E+03   -0.39750E-06   -0.59893E-07  6128   0.166E-02
   1 F= -.16283829E+03 E0= -.16283829E+03  d E =-.704535E-64
  in kB     -97.68538    -2.25826    -1.79952    -0.57814     0.09556     0.42808
  largest force 77.8 meV/Å
point 7
DAV:  13    -0.162848266414E+03   -0.40283E-07   -0.44150E-06 10992   0.229E-02
   1 F= -.16284827E+03 E0= -.16284827E+03  d E =-.444442E-72
  in kB     -93.20819    -3.43738    -3.24397    -0.53147     0.21057     0.46467
  largest force 107.0 meV/Å
point 8
DAV:  13    -0.162864200179E+03   -0.25913E-07   -0.11816E-06  7152   0.214E-02
   1 F= -.16286420E+03 E0= -.16286420E+03  d E =-.123309E-79
  in kB     -90.00405    -4.66729    -4.88029    -0.55126     0.16405     0.33689
  largest force 152.3 meV/Å
point 9
DAV:  13    -0.162882775500E+03   -0.70588E-06   -0.53336E-06  9272   0.249E-02
   1 F= -.16288278E+03 E0= -.16288278E+03  d E =-.632979E-78
  in kB     -89.87160    -5.82434    -5.88002    -0.48573     0.18714     0.10515
  largest force 96.3 meV/Å
point 10
DAV:  13    -0.162901552232E+03    0.11512E-06   -0.16351E-06  8248   0.237E-02
   1 F= -.16290155E+03 E0= -.16290155E+03  d E =-.456143E-57
  in kB     -91.30790    -5.47667    -4.48366    -0.83099     0.03852     0.17318
  largest force 247.8 meV/Å
point 11
DAV:  12    -0.162909645481E+03    0.59379E-06   -0.26908E-06  9112   0.236E-02
   1 F= -.16290965E+03 E0= -.16290965E+03  d E =-.654360E-43
  in kB     -87.70020    -6.81132    -7.56444    -0.74166     0.53619     0.40165
  largest force 254.9 meV/Å
point 12
DAV:  13    -0.162925522566E+03    0.22267E-06   -0.19950E-06  7848   0.243E-02
   1 F= -.16292552E+03 E0= -.16292552E+03  d E =-.482909E-54
  in kB     -89.04587    -3.55607    -3.84869     1.81099    -0.12384    -0.13213
  largest force 407.7 meV/Å
point 13
DAV:  13    -0.162935371885E+03   -0.31262E-06   -0.98342E-07  7024   0.227E-02
   1 F= -.16293537E+03 E0= -.16293537E+03  d E =-.136916E-39
  in kB     -83.49849     0.97258     4.38097    -0.20505     0.99478     1.82062
  largest force 379.0 meV/Å
point 14
DAV:  12    -0.162947074422E+03    0.75003E-06   -0.20667E-06  8376   0.252E-02
   1 F= -.16294707E+03 E0= -.16294707E+03  d E =-.173290E-11
  in kB     -80.48180    -3.99788    -6.12066     0.40400    -1.35652    -1.15763
  largest force 335.8 meV/Å
point 15
DAV:  13    -0.162947865545E+03   -0.11959E-06   -0.16253E-06  7928   0.203E-02
   1 F= -.16294787E+03 E0= -.16294787E+03  d E =-.181325E-17
  in kB     -76.84906    -5.00353    -9.14547     2.19076     0.45110    -0.08260
  largest force 466.0 meV/Å
point 16
DAV:  14    -0.162948881759E+03    0.31510E-06   -0.13967E-06  7264   0.207E-02
   1 F= -.16294888E+03 E0= -.16294888E+03  d E =-.750199E-12
  in kB     -71.96242    -1.89373    -0.82580    -0.69680     2.51474    -4.34889
  largest force 722.2 meV/Å
point 17
DAV:  13    -0.162973563836E+03    0.39354E-06   -0.19417E-06  8248   0.242E-02
   1 F= -.16297356E+03 E0= -.16297356E+03  d E =-.279250E-23
  in kB     -76.45627    -3.22625    -4.41663     1.43013     0.62216     0.58099
  largest force 195.6 meV/Å
point 18
DAV:  14    -0.162996236457E+03    0.41051E-07   -0.19486E-06  8480   0.189E-02
   1 F= -.16299624E+03 E0= -.16299624E+03  d E =-.305643E-15
  in kB     -73.63756    -1.57891    -2.90641    -0.18463     1.06691    -0.34378
  largest force 205.8 meV/Å
```

The last point's cell, positions and forces are:

```
  volume of cell :      214.05
      direct lattice vectors                 reciprocal lattice vectors
     6.550035854  0.006642522 -0.509475827     0.157727231  0.024721681  0.065328389
    -0.846292292  5.305017791  0.035733062     0.004114937  0.188784303  0.055364722
    -2.346936033 -1.811682483  6.351963742     0.012627776  0.000920858  0.162360008

 POSITION                                       TOTAL-FORCE (eV/Angst)
 -----------------------------------------------------------------------------------
      1.51168     -0.19039      4.09146         0.013521      0.025844     -0.000929
      4.57184      1.79784      0.50534        -0.039839      0.014981      0.010647
     -0.10895      4.53734      1.52421        -0.051640      0.026520     -0.035886
     -1.11031     -1.53028      5.36605         0.161616     -0.120990      0.039902
     -2.12658      0.96108      5.72915        -0.093476      0.004543     -0.004305
      4.80211     -0.21591      2.44936         0.006611     -0.090538      0.016446
      3.21623      2.08200      2.74389         0.015849     -0.013394      0.001125
      2.18595      2.74153      5.31685         0.053408     -0.104448      0.012692
     -0.48228      2.22138      3.32594         0.021605     -0.017730     -0.006070
      1.46621      1.66939      3.75606         0.014443      0.014571     -0.016928
      3.10094     -0.54433      5.13979        -0.120378      0.133694      0.009431
     -0.92835      4.17954      3.58881        -0.008991     -0.012627      0.027449
     -2.68621      2.48902      6.22391        -0.013359      0.027868     -0.076772
      4.67743      1.43886      2.14856        -0.036635      0.073540     -0.018428
      1.95859      4.03743      2.08667         0.053085      0.041303      0.033525
      2.37004      2.17179     -0.04630         0.024179     -0.003137      0.008101
 -----------------------------------------------------------------------------------
    total drift:                                0.028304      0.002557      0.011924
```

The levels, in eV, are:

```
on the mesh  k = 0.4000 0.0000 0.0000  highest filled 2.5853  lowest empty 5.3630
on the mesh  k = 0.0000 0.0000 0.0000  highest filled 2.5768  lowest empty 3.6340
```

The gap is 3.6340 − 2.5853 = 1.0487 eV.

The table follows the longest of each kind of bond that the unstrained crystal has, which are the contacts within 1.2 times an atom's nearest distance and under 1 Å longer than the sum of the covalent radii, or else under 1.1 times that sum, counting only a cation's distances to anions. Together, the steps are:

| strain (%) | stress (GPa) | energy (meV/atom) | volume (Å³/atom) | space group | gap on the mesh (eV) | longest Ag–O (Å) | longest As–O (Å) | longest Zn–O (Å) |
| --- | --- | --- | --- | --- | --- | --- | --- | --- |
| 0.00 | 0.001 | 0.00 | 12.553 | P1 | 1.277 | 2.796 | 1.723 | 2.185 |
| 3.00 | 2.166 | 2.42 | 12.693 | P1 | 1.246 | 2.790 | 1.722 | 2.209 |
| 6.10 | 4.731 | 10.51 | 12.816 | P1 | 1.231 | 2.788 | 1.724 | 2.245 |
| 9.31 | 7.737 | 25.41 | 12.943 | P1 | 1.226 | 2.810 | 1.729 | 2.333 |
| 12.72 | 8.417 | 45.64 | 13.263 | P1 | 1.231 | 2.870 | 1.738 | 2.957 |
| 16.12 | 7.068 | 58.51 | 13.378 | P1 | 1.049 | 4.079 | 1.742 | 3.200 |

At step 5 the atoms were still moving when the relaxation stopped, with a force of 206 meV/Å, so that row is no relaxed state. In the relaxed steps the other five stresses stay within 0.127 GPa of the unstrained cell's. The first step's rise in stress over its strain is 72.1 GPa, where the elastic tensor, calculated separately, gives 64.7 for a very small one. The work of a step is the mean of stress times volume at its two ends, times its logarithmic strain, summed over the components. Up to step 4 that comes to 45.2 meV per atom, against a rise in energy of 45.6.

The stress was at its highest in the last relaxed step, and the next step did not settle, so that stress, 8.42 GPa at a strain of 12.7%, is only a lower bound on this path's strength.

### The shear on (0 0 −1) along [1 0 0]

In Cartesian axes the plane's normal is (0.00, 0.00, -1.00), and the side that it faces slides along (1.00, 0.00, 0.00). Each step adds a strain of 4% to the last cell.

Step 1:

```
point 1
DAV:  10    -0.163859983028E+03    0.60498E-06   -0.79565E-07  6936   0.160E-02
   1 F= -.16385998E+03 E0= -.16385998E+03  d E =-.285803E-53
  in kB       6.29983    -1.42082     4.13222     5.90970     3.46740    29.10986
  largest force 666.1 meV/Å
point 2
DAV:  15    -0.163898025619E+03    0.17119E-06   -0.11083E-06  7648   0.243E-02
   1 F= -.16389803E+03 E0= -.16389803E+03  d E =-.600163E-21
  in kB      -4.60871    -4.22208    -3.96050     2.93341     0.63224     6.03096
  largest force 162.6 meV/Å
point 3
DAV:  13    -0.163901279433E+03    0.54400E-06   -0.62027E-06 11008   0.345E-02
   1 F= -.16390128E+03 E0= -.16390128E+03  d E =-.316006E-18
  in kB      -2.48145    -3.53600    -3.18584    -1.59924    -0.51049     8.80756
  largest force 138.4 meV/Å
point 4
DAV:  13    -0.163905453513E+03    0.61320E-06   -0.64892E-06 12160   0.282E-02
   1 F= -.16390545E+03 E0= -.16390545E+03  d E =-.135117E-20
  in kB      -2.40202    -3.02651    -2.48282    -0.04792     0.09671    11.64574
  largest force 65.2 meV/Å
point 5
DAV:  13    -0.163907449357E+03   -0.44895E-06   -0.19964E-06  8784   0.205E-02
   1 F= -.16390745E+03 E0= -.16390745E+03  d E =-.250052E-18
  in kB      -2.86396    -3.09276    -2.92656     0.40234     0.23081     9.95839
  largest force 43.4 meV/Å
point 6
DAV:  11    -0.163907936262E+03   -0.70395E-06   -0.69185E-07  6880   0.132E-02
   1 F= -.16390794E+03 E0= -.16390794E+03  d E =-.171029E-15
  in kB      -3.21667    -3.28256    -2.92807     0.18298     0.02020     9.30391
  largest force 17.6 meV/Å
point 7
DAV:  11    -0.163907962228E+03    0.57189E-07   -0.87204E-07  7240   0.285E-02
   1 F= -.16390796E+03 E0= -.16390796E+03  d E =-.108815E-14
  in kB      -2.99531    -3.15827    -3.12535    -0.14429    -0.14178     9.86870
  largest force 18.4 meV/Å
point 8
DAV:  11    -0.163908045800E+03    0.43985E-06   -0.93002E-07  7032   0.298E-02
   1 F= -.16390805E+03 E0= -.16390805E+03  d E =-.398153E-15
  in kB      -3.17600    -3.22651    -3.20438     0.03371     0.00962     9.74608
  largest force 5.6 meV/Å
point 9
DAV:   9    -0.163908082793E+03   -0.37665E-06   -0.29377E-06  9160   0.207E-02
   1 F= -.16390808E+03 E0= -.16390808E+03  d E =-.527537E-15
  in kB      -3.22633    -3.38569    -3.33780    -0.00499    -0.03465     9.90358
  largest force 12.3 meV/Å
```

The last point's cell, positions and forces are:

```
  volume of cell :      202.84
      direct lattice vectors                 reciprocal lattice vectors
     5.693349306  0.010955120  0.002781123     0.175569921  0.023319156  0.058842632
    -0.762642088  5.710248431  0.012556169    -0.000362947  0.174956885  0.053831831
    -1.833637625 -1.921468658  6.232532893    -0.000077613 -0.000362877  0.160313703

 POSITION                                       TOTAL-FORCE (eV/Angst)
 -----------------------------------------------------------------------------------
      1.39361     -0.13458      4.41053         0.000149     -0.000743      0.000025
      4.25095      1.52754      0.90044        -0.001434     -0.000468      0.005598
     -0.07190      4.96773      1.56176        -0.001636     -0.001733      0.002106
     -1.08752     -1.61969      5.27251         0.000142     -0.000946      0.001051
     -1.49879      1.36046      5.62241        -0.000471     -0.000859      0.000062
      4.17927      0.03039      3.21590         0.001285      0.000494     -0.000410
      2.73866      2.41627      2.96444         0.000957     -0.002901     -0.000897
      1.69273      2.54803      5.92449        -0.004166     -0.000771     -0.000681
     -0.23226      2.55338      3.19112        -0.001438     -0.000574     -0.001848
      1.26203      1.73776      4.14142         0.003137     -0.001725      0.001337
      3.12560     -0.29662      5.14651         0.000589     -0.000684      0.002719
     -0.64638      4.50814      3.50306        -0.001021     -0.001661     -0.001998
     -2.32797      2.71526      6.19605         0.001604     -0.000157      0.001150
      4.18057      1.60518      2.56620        -0.003171      0.000492     -0.001599
      2.17991      4.43296      1.64790         0.004305      0.008569     -0.007696
      1.99344      1.91002      0.37821         0.001170      0.003667      0.001081
 -----------------------------------------------------------------------------------
    total drift:                                0.002197      0.017060     -0.016266
```

The levels, in eV, are:

```
on the mesh  k = 0.0000 0.4000 0.0000  highest filled 3.0132  lowest empty 5.8890
on the mesh  k = 0.0000 0.0000 0.0000  highest filled 2.9387  lowest empty 4.2457
```

The gap is 4.2457 − 3.0132 = 1.2325 eV.

Step 2:

```
point 1
DAV:  11    -0.163784887804E+03    0.54257E-06   -0.46549E-07  6936   0.235E-02
   1 F= -.16378489E+03 E0= -.16378489E+03  d E =-.484455E-51
  in kB       6.96384    -1.49530     3.03718     5.33738     4.00181    38.95473
  largest force 698.0 meV/Å
point 2
DAV:  15    -0.163828613644E+03   -0.67224E-06   -0.45704E-07  6824   0.163E-02
   1 F= -.16382861E+03 E0= -.16382861E+03  d E =-.459235E-80
  in kB      -3.22744    -4.55467    -3.26071     2.71867     0.77286    16.04620
  largest force 149.5 meV/Å
point 3
DAV:  13    -0.163828220288E+03   -0.27804E-06   -0.72968E-06 11520   0.278E-02
   1 F= -.16382822E+03 E0= -.16382822E+03  d E =-.333666E-49
  in kB      -3.05696    -3.03644    -3.21754    -1.35053     0.03441    17.47656
  largest force 134.7 meV/Å
point 4
DAV:  13    -0.163834539678E+03    0.69011E-06   -0.32918E-06  9552   0.307E-02
   1 F= -.16383454E+03 E0= -.16383454E+03  d E =-.484908E-65
  in kB      -2.54806    -3.23411    -3.03133     0.54638     0.36362    18.25892
  largest force 31.7 meV/Å
point 5
DAV:  12    -0.163835724484E+03   -0.64880E-06   -0.11958E-06  7488   0.211E-02
   1 F= -.16383572E+03 E0= -.16383572E+03  d E =-.139499E-56
  in kB      -2.77777    -3.17939    -2.69210     0.06336    -0.00282    18.29961
  largest force 24.6 meV/Å
point 6
DAV:  11    -0.163835648940E+03   -0.27978E-06   -0.94430E-07  6536   0.292E-02
   1 F= -.16383565E+03 E0= -.16383565E+03  d E =-.391647E-52
  in kB      -3.12222    -3.14675    -3.18086    -0.04090    -0.00770    18.56825
  largest force 10.6 meV/Å
point 7
DAV:  10    -0.163835574999E+03   -0.28908E-06   -0.55356E-07  6608   0.206E-02
   1 F= -.16383557E+03 E0= -.16383557E+03  d E =-.137188E-52
  in kB      -3.17681    -3.21398    -3.27248     0.01923    -0.01817    18.71560
  largest force 20.3 meV/Å
point 8
DAV:  10    -0.163835712724E+03    0.63149E-06   -0.42661E-07  6344   0.174E-02
   1 F= -.16383571E+03 E0= -.16383571E+03  d E =-.766129E-52
  in kB      -3.34576    -3.40384    -3.30609     0.03005     0.05091    18.60733
  largest force 8.3 meV/Å
point 9
DAV:   9    -0.163835736299E+03    0.66778E-06   -0.10454E-06  6712   0.215E-02
   1 F= -.16383574E+03 E0= -.16383574E+03  d E =-.182924E-53
  in kB      -3.12849    -3.16717    -2.98565     0.06664     0.03874    18.69797
  largest force 23.6 meV/Å
point 10
DAV:   8    -0.163835755455E+03   -0.32350E-06   -0.16068E-06  7736   0.187E-02
   1 F= -.16383576E+03 E0= -.16383576E+03  d E =-.234400E-52
  in kB      -2.97362    -3.09944    -2.97171     0.06285     0.02394    18.59065
  largest force 12.5 meV/Å
point 11
DAV:   8    -0.163835778626E+03   -0.25021E-06   -0.36382E-06  7832   0.230E-02
   1 F= -.16383578E+03 E0= -.16383578E+03  d E =-.304814E-53
  in kB      -2.99987    -3.13295    -2.97662     0.05721    -0.02002    18.57299
  largest force 7.1 meV/Å
```

The last point's cell, positions and forces are:

```
  volume of cell :      204.71
      direct lattice vectors                 reciprocal lattice vectors
     5.734046649  0.026192458  0.002832801     0.174260960  0.022647730  0.065775184
    -0.753337150  5.717053604  0.027350256    -0.000823682  0.174551564  0.053339190
    -2.102968802 -1.913814248  6.230448748    -0.000075616 -0.000776539  0.160238030

 POSITION                                       TOTAL-FORCE (eV/Angst)
 -----------------------------------------------------------------------------------
      1.23149     -0.11228      4.40926        -0.000715     -0.000299      0.001092
      4.25261      1.54338      0.92908         0.000865     -0.001176     -0.003439
     -0.11114      4.92780      1.61032         0.001397     -0.000885      0.001335
     -1.31185     -1.62356      5.30906        -0.001242      0.000189     -0.001736
     -1.77857      1.35816      5.64332         0.002377     -0.003126      0.000857
      4.07556      0.04075      3.23322        -0.001511     -0.000289     -0.000623
      2.62428      2.41695      2.92104        -0.001487      0.002763      0.000740
      1.47800      2.60125      5.89565         0.000289     -0.000252     -0.001768
     -0.40619      2.56451      3.27262         0.000580     -0.000080     -0.001394
      1.15917      1.75661      4.09813        -0.002747     -0.002686      0.001872
      2.93798     -0.30406      5.17946        -0.001230      0.000136     -0.000691
     -0.79096      4.51643      3.53528         0.001494     -0.000072     -0.000993
     -2.59005      2.72023      6.22684         0.002274     -0.000827      0.002311
      4.09156      1.61911      2.58996         0.003664     -0.003790      0.003874
      2.17899      4.50010      1.58097        -0.002642      0.006172     -0.002248
      2.04166      1.98107      0.31357        -0.001368      0.004222      0.000811
 -----------------------------------------------------------------------------------
    total drift:                                0.000900      0.025799      0.023574
```

The levels, in eV, are:

```
on the mesh  k = 0.0000 0.0000 0.5000  highest filled 2.9943  lowest empty 5.8005
on the mesh  k = 0.0000 0.0000 0.0000  highest filled 2.9395  lowest empty 4.1720
```

The gap is 4.1720 − 2.9943 = 1.1777 eV.

Step 3:

```
point 1
DAV:  10    -0.163667757291E+03    0.77967E-06   -0.10310E-06  6936   0.199E-02
   1 F= -.16366776E+03 E0= -.16366776E+03  d E =-.396967E-16
  in kB       7.87382    -1.28501     2.53875     4.85908     4.41207    47.37921
  largest force 723.7 meV/Å
point 2
DAV:  15    -0.163713285864E+03   -0.60559E-06   -0.36831E-07  6920   0.160E-02
   1 F= -.16371329E+03 E0= -.16371329E+03  d E =-.343545E-43
  in kB      -2.69831    -5.30796    -3.85877     2.87891     0.74581    22.77697
  largest force 154.6 meV/Å
point 3
DAV:  13    -0.163714079078E+03    0.31444E-06   -0.84635E-07  7192   0.154E-02
   1 F= -.16371408E+03 E0= -.16371408E+03  d E =-.733955E-18
  in kB      -2.71974    -2.68052    -1.75516    -1.10437    -0.44910    23.83947
  largest force 160.8 meV/Å
point 4
DAV:  12    -0.163721505866E+03    0.69567E-06   -0.64412E-06 10752   0.408E-02
   1 F= -.16372151E+03 E0= -.16372151E+03  d E =-.424382E-30
  in kB      -2.50574    -2.54710    -2.21480    -0.04735    -0.15983    26.82755
  largest force 46.5 meV/Å
point 5
DAV:  13    -0.163721237242E+03   -0.22410E-06   -0.19540E-06  9096   0.252E-02
   1 F= -.16372124E+03 E0= -.16372124E+03  d E =-.266665E-26
  in kB      -3.20201    -3.46636    -3.53474     0.41141     0.64760    25.20285
  largest force 27.9 meV/Å
point 6
DAV:  11    -0.163722269295E+03    0.35563E-06   -0.66920E-06 10704   0.409E-02
   1 F= -.16372227E+03 E0= -.16372227E+03  d E =-.161906E-25
  in kB      -3.07312    -3.35583    -3.08047     0.09872     0.01125    24.90909
  largest force 11.2 meV/Å
point 7
DAV:  11    -0.163722369244E+03    0.46514E-06   -0.64221E-06 10152   0.347E-02
   1 F= -.16372237E+03 E0= -.16372237E+03  d E =-.624544E-27
  in kB      -3.22216    -3.32685    -3.14552     0.01451    -0.06597    25.44786
  largest force 12.2 meV/Å
point 8
DAV:  13    -0.163720498134E+03    0.15274E-06   -0.15725E-06  8136   0.185E-02
   1 F= -.16372050E+03 E0= -.16372050E+03  d E =-.289246E-33
  in kB      -3.10813    -2.90602    -2.88047    -0.19329    -0.11030    26.40095
  largest force 41.5 meV/Å
point 9
DAV:  12    -0.163722286350E+03   -0.19707E-06   -0.65345E-07  6736   0.225E-02
   1 F= -.16372229E+03 E0= -.16372229E+03  d E =-.127279E-28
  in kB      -3.00456    -3.04517    -3.00385    -0.01448     0.03472    25.65201
  largest force 13.3 meV/Å
```

The last point's cell, positions and forces are:

```
  volume of cell :      206.58
      direct lattice vectors                 reciprocal lattice vectors
     5.772636567  0.056337238  0.002895019     0.172983524  0.021639681  0.072491758
    -0.729423845  5.709796738  0.036143814    -0.001730326  0.174581807  0.052878424
    -2.378056959 -1.915533460  6.246450917    -0.000070160 -0.001020211  0.159751340

 POSITION                                       TOTAL-FORCE (eV/Angst)
 -----------------------------------------------------------------------------------
      1.06023     -0.08417      4.42235        -0.002645      0.000128      0.002727
      4.24822      1.58984      0.97018        -0.000623      0.000786      0.002679
     -0.11542      4.87147      1.64627         0.003723      0.000209     -0.002852
     -1.54879     -1.63610      5.36616        -0.002682     -0.003095     -0.001168
     -2.05251      1.33004      5.66899         0.000184     -0.001835     -0.000848
      3.97098      0.05786      3.24643         0.001698     -0.000737     -0.001184
      2.50521      2.42231      2.90129        -0.004719     -0.002345      0.002566
      1.27285      2.65030      5.88833         0.002167     -0.001335      0.001047
     -0.58394      2.56868      3.36385        -0.004027      0.000617      0.001624
      1.04553      1.78216      4.07953         0.004044     -0.001280     -0.001673
      2.73499     -0.31685      5.22806        -0.001748     -0.003352     -0.000043
     -0.90457      4.52679      3.53095         0.002205     -0.001606     -0.002849
     -2.83948      2.70054      6.26718        -0.002063      0.001253      0.003635
      3.99452      1.64492      2.62316         0.002303     -0.000155      0.000189
      2.20997      4.53596      1.51282        -0.005011      0.004119      0.003341
      2.08862      2.02017      0.25111         0.007193      0.008628     -0.007192
 -----------------------------------------------------------------------------------
    total drift:                                0.005504      0.016233     -0.001490
```

The levels, in eV, are:

```
on the mesh  k = 0.0000 0.0000 0.5000  highest filled 2.9734  lowest empty 5.7005
on the mesh  k = 0.0000 0.0000 0.0000  highest filled 2.9198  lowest empty 4.0988
```

The gap is 4.0988 − 2.9734 = 1.1254 eV.

Step 4:

```
point 1
DAV:  10    -0.163516803378E+03    0.60616E-06   -0.10941E-06  6944   0.202E-02
   1 F= -.16351680E+03 E0= -.16351680E+03  d E =-.974416E-19
  in kB       8.44962    -1.19189     1.73685     4.27825     4.94584    54.16445
  largest force 771.5 meV/Å
point 2
DAV:  13    -0.163568099244E+03    0.20784E-06   -0.64255E-06 11624   0.292E-02
   1 F= -.16356810E+03 E0= -.16356810E+03  d E =-.204916E-19
  in kB      -0.66633    -6.34848    -3.67294     3.31216     0.26524    24.86791
  largest force 177.4 meV/Å
point 3
DAV:  14    -0.163563778278E+03   -0.21887E-06   -0.10841E-06  7560   0.224E-02
   1 F= -.16356378E+03 E0= -.16356378E+03  d E =-.870933E-25
  in kB      -5.34036    -2.63740    -2.16073    -0.64503     0.14791    24.38824
  largest force 326.9 meV/Å
point 4
DAV:  14    -0.163580867402E+03   -0.52252E-06   -0.14210E-06  7776   0.183E-02
   1 F= -.16358087E+03 E0= -.16358087E+03  d E =-.211627E-22
  in kB      -2.21557    -3.30735    -3.29625     1.09339     0.11891    28.79576
  largest force 41.5 meV/Å
point 5
DAV:  12    -0.163583254717E+03    0.59135E-07   -0.18475E-06  8352   0.270E-02
   1 F= -.16358325E+03 E0= -.16358325E+03  d E =-.123765E-15
  in kB      -2.13878    -2.53106    -1.62499    -0.13021    -0.24054    27.64616
  largest force 46.4 meV/Å
point 6
DAV:  12    -0.163583278865E+03   -0.13519E-06   -0.36067E-06  9352   0.337E-02
   1 F= -.16358328E+03 E0= -.16358328E+03  d E =-.181400E-19
  in kB      -3.33267    -3.17096    -3.44380    -0.13713     0.42395    27.68035
  largest force 41.6 meV/Å
point 7
DAV:  11    -0.163584014839E+03   -0.32105E-06   -0.77866E-07  6840   0.255E-02
   1 F= -.16358401E+03 E0= -.16358401E+03  d E =-.896756E-17
  in kB      -2.87074    -3.23379    -3.15770    -0.08768     0.14508    27.46816
  largest force 19.7 meV/Å
point 8
DAV:  12    -0.163584016490E+03    0.45096E-06   -0.25560E-06  7608   0.178E-02
   1 F= -.16358402E+03 E0= -.16358402E+03  d E =-.789740E-17
  in kB      -3.00062    -3.23718    -2.88627     0.09719    -0.17675    27.64531
  largest force 18.6 meV/Å
point 9
DAV:  10    -0.163584069933E+03   -0.24837E-06   -0.28087E-06  8608   0.226E-02
   1 F= -.16358407E+03 E0= -.16358407E+03  d E =-.198643E-20
  in kB      -3.19672    -3.42976    -3.13874     0.10769     0.02460    27.44531
  largest force 21.4 meV/Å
point 10
DAV:  12    -0.163584062639E+03   -0.37924E-06   -0.98991E-07  6592   0.181E-02
   1 F= -.16358406E+03 E0= -.16358406E+03  d E =-.638844E-22
  in kB      -3.09291    -3.13177    -3.18369    -0.03833     0.29428    27.14440
  largest force 22.2 meV/Å
point 11
DAV:  11    -0.163584158864E+03    0.10303E-07   -0.73459E-07  6680   0.256E-02
   1 F= -.16358416E+03 E0= -.16358416E+03  d E =-.262735E-18
  in kB      -2.99249    -2.93425    -3.11625    -0.13583     0.20762    27.31313
  largest force 19.7 meV/Å
```

The last point's cell, positions and forces are:

```
  volume of cell :      209.31
      direct lattice vectors                 reciprocal lattice vectors
     5.821929043  0.106446179  0.002829705     0.171354784  0.020302689  0.078969587
    -0.687410866  5.696309324  0.027108492    -0.003223684  0.174912088  0.052774756
    -2.666827695 -1.946084236  6.287033316    -0.000063224 -0.000763326  0.158794434

 POSITION                                       TOTAL-FORCE (eV/Angst)
 -----------------------------------------------------------------------------------
      0.90022     -0.06383      4.43515         0.004351      0.000564      0.003074
      4.23014      1.67222      1.01362         0.005945      0.002019     -0.004778
     -0.08654      4.77776      1.66324        -0.006463      0.007172     -0.010223
     -1.81661     -1.66858      5.47269         0.001182      0.001324      0.001928
     -2.33715      1.26885      5.68011        -0.000572     -0.001687      0.003783
      3.90489      0.07702      3.24211        -0.004968     -0.002649     -0.001328
      2.39252      2.42048      2.89584         0.003327      0.002227     -0.002627
      1.07459      2.68131      5.90122        -0.001491     -0.003160      0.005933
     -0.75897      2.55640      3.45291        -0.000550     -0.005682      0.004598
      0.93546      1.80207      4.07031         0.002606      0.001531     -0.001058
      2.49946     -0.34435      5.35427         0.001970     -0.005666      0.010203
     -0.96784      4.52333      3.48633         0.002901      0.001822     -0.007207
     -0.42410      4.58881      0.02802         0.000938     -0.004954      0.003233
      3.90412      1.67654      2.66103        -0.004328      0.003991      0.000712
      2.26381      4.54906      1.47067         0.009134      0.007419     -0.015786
      2.15285      2.09174      0.14430        -0.013982     -0.004271      0.009545
 -----------------------------------------------------------------------------------
    total drift:                                0.000167     -0.010508      0.002652
```

The levels, in eV, are:

```
on the mesh  k = 0.0000 0.0000 0.5000  highest filled 2.9031  lowest empty 5.5493
on the mesh  k = 0.0000 0.0000 0.0000  highest filled 2.8418  lowest empty 3.9997
```

The gap is 3.9997 − 2.9031 = 1.0966 eV.

Step 5:

```
point 1
DAV:   8    -0.163366901694E+03    0.25978E-06   -0.70575E-06 13032   0.669E-02
   1 F= -.16336690E+03 E0= -.16336690E+03  d E =-.305062E-61
  in kB       8.54348    -0.96266     0.98578     3.61831     5.13941    55.94962
  largest force 797.1 meV/Å
point 2
DAV:  13    -0.163432575939E+03   -0.52009E-06   -0.25702E-06  8552   0.254E-02
   1 F= -.16343258E+03 E0= -.16343258E+03  d E =-.230882E-22
  in kB      -0.43343    -5.49931    -2.48373     2.39591     0.94934    27.04501
  largest force 187.5 meV/Å
point 3
DAV:  13    -0.163430343238E+03   -0.23635E-06   -0.46567E-07  6936   0.185E-02
   1 F= -.16343034E+03 E0= -.16343034E+03  d E =-.564169E-17
  in kB      -2.92025    -2.54578    -0.80801    -0.25736    -1.62994    26.27125
  largest force 160.6 meV/Å
point 4
DAV:  13    -0.163438195756E+03    0.53904E-07   -0.67547E-07  6936   0.157E-02
   1 F= -.16343820E+03 E0= -.16343820E+03  d E =-.170265E-24
  in kB      -2.09344    -3.48116    -2.78245     1.00362     0.40337    28.08851
  largest force 36.4 meV/Å
point 5
DAV:  12    -0.163441045274E+03   -0.52322E-06   -0.82791E-07  7608   0.205E-02
   1 F= -.16344105E+03 E0= -.16344105E+03  d E =-.374826E-30
  in kB      -2.71233    -3.06070    -2.53875     0.03263    -0.21608    28.06320
  largest force 30.7 meV/Å
point 6
DAV:  12    -0.163441079053E+03    0.67930E-06   -0.44512E-06 10232   0.267E-02
   1 F= -.16344108E+03 E0= -.16344108E+03  d E =-.105058E-39
  in kB      -3.35202    -3.67814    -3.66555    -0.22855    -0.28251    27.78299
  largest force 65.7 meV/Å
point 7
DAV:  13    -0.163441562882E+03   -0.16444E-08   -0.14726E-06  7752   0.152E-02
   1 F= -.16344156E+03 E0= -.16344156E+03  d E =-.168687E-29
  in kB      -3.10020    -3.32992    -3.33334     0.14687    -0.07351    28.08818
  largest force 22.3 meV/Å
point 8
DAV:  10    -0.163441682405E+03   -0.17060E-06   -0.51243E-07  6584   0.203E-02
   1 F= -.16344168E+03 E0= -.16344168E+03  d E =-.376823E-30
  in kB      -2.91222    -3.13694    -2.81954     0.00604     0.09615    27.58397
  largest force 25.5 meV/Å
point 9
DAV:  10    -0.163441687421E+03    0.40426E-06   -0.62669E-07  6552   0.233E-02
   1 F= -.16344169E+03 E0= -.16344169E+03  d E =-.154869E-29
  in kB      -2.89876    -2.99694    -2.89559     0.06351     0.01813    27.94147
  largest force 7.9 meV/Å
```

The last point's cell, positions and forces are:

```
  volume of cell :      212.06
      direct lattice vectors                 reciprocal lattice vectors
     5.874310980  0.154125119  0.002606199     0.169692624  0.019142600  0.085335229
    -0.647731230  5.679814509  0.013930900    -0.004625525  0.175405266  0.052726336
    -2.960182238 -1.981097089  6.330848867    -0.000059678 -0.000393856  0.157805548

 POSITION                                       TOTAL-FORCE (eV/Angst)
 -----------------------------------------------------------------------------------
      0.73282     -0.04674      4.46127         0.000989     -0.000443     -0.001011
      4.20772      1.77998      1.05172        -0.001572      0.002237      0.001498
     -0.05114      4.67234      1.67350         0.002379     -0.001859     -0.001310
     -2.10425     -1.70127      5.59255        -0.000940      0.000698      0.000436
     -2.63149      1.20222      5.67852        -0.001258     -0.000707     -0.002929
      3.85513      0.09642      3.20909         0.002373      0.000286     -0.002363
      2.28801      2.41604      2.88999        -0.002024     -0.000117     -0.000151
      0.87266      2.70040      5.92342         0.001598      0.000509     -0.001197
     -0.92139      2.54293      3.53093         0.000082      0.001978     -0.001152
      0.83044      1.81276      4.06553         0.001263      0.000476     -0.001318
      2.22959     -0.37681      5.52556        -0.004183     -0.001288      0.006555
     -1.01711      4.51498      3.42846         0.000537     -0.001051      0.000148
     -0.38787      4.55326      0.03221        -0.000188      0.000992      0.001770
      3.82182      1.71247      2.69239         0.000962      0.001691      0.001668
      2.31939      4.54862      1.41317         0.000415     -0.001907     -0.000684
      2.19241      2.13072      0.04543        -0.000434     -0.001495      0.000041
 -----------------------------------------------------------------------------------
    total drift:                               -0.001170     -0.017128      0.006426
```

The levels, in eV, are:

```
on the mesh  k = 0.0000 0.0000 0.5000  highest filled 2.7805  lowest empty 5.3866
on the mesh  k = 0.0000 0.0000 0.0000  highest filled 2.7185  lowest empty 3.8925
```

The gap is 3.8925 − 2.7805 = 1.1120 eV.

Step 6:

```
point 1
DAV:   8    -0.163216616125E+03    0.12674E-06   -0.64429E-06 12440   0.613E-02
   1 F= -.16321662E+03 E0= -.16321662E+03  d E =-.598841E-44
  in kB       7.57053    -0.72429     0.71587     3.28201     4.73203    57.06723
  largest force 816.5 meV/Å
point 2
DAV:  14    -0.163283196476E+03   -0.53788E-06   -0.16555E-06  8024   0.262E-02
   1 F= -.16328320E+03 E0= -.16328320E+03  d E =-.287160E-41
  in kB      -0.70254    -4.79063    -2.99990     1.55074     1.87782    28.96019
  largest force 169.7 meV/Å
point 3
DAV:  13    -0.163277906454E+03    0.11742E-06   -0.94720E-07  7208   0.201E-02
   1 F= -.16327791E+03 E0= -.16327791E+03  d E =-.126379E-17
  in kB      -3.25374    -2.49377    -1.83131    -0.00437    -1.68111    28.96144
  largest force 124.4 meV/Å
point 4
DAV:  11    -0.163287973884E+03    0.65479E-06   -0.58176E-06 11960   0.456E-02
   1 F= -.16328797E+03 E0= -.16328797E+03  d E =-.239321E-29
  in kB      -2.47929    -2.61374    -2.57087     0.14163     0.10528    30.48416
  largest force 31.2 meV/Å
point 5
DAV:  13    -0.163287811256E+03    0.21188E-07   -0.56502E-07  6352   0.180E-02
   1 F= -.16328781E+03 E0= -.16328781E+03  d E =-.236093E-24
  in kB      -3.24293    -3.30365    -3.06758     0.01413    -0.45814    30.32945
  largest force 33.9 meV/Å
point 6
DAV:  12    -0.163288473256E+03   -0.65202E-06   -0.21191E-06  6992   0.204E-02
   1 F= -.16328847E+03 E0= -.16328847E+03  d E =-.172848E-23
  in kB      -2.93495    -3.30084    -2.95612     0.06587     0.00035    30.07612
  largest force 19.8 meV/Å
point 7
DAV:  11    -0.163288055714E+03    0.20776E-06   -0.72052E-06 10752   0.447E-02
   1 F= -.16328806E+03 E0= -.16328806E+03  d E =-.477268E-22
  in kB      -2.84700    -2.94293    -3.05577     0.03829     0.34113    29.70096
  largest force 25.7 meV/Å
point 8
DAV:  12    -0.163288530613E+03    0.30090E-06   -0.18077E-06  6960   0.171E-02
   1 F= -.16328853E+03 E0= -.16328853E+03  d E =-.828494E-21
  in kB      -3.11191    -3.18861    -3.09363    -0.00760     0.05645    30.00443
  largest force 11.2 meV/Å
point 9
DAV:  10    -0.163288494683E+03    0.11646E-06   -0.46948E-07  5728   0.201E-02
   1 F= -.16328849E+03 E0= -.16328849E+03  d E =-.248512E-20
  in kB      -3.10008    -3.16769    -3.18613     0.03446     0.09991    30.10139
  largest force 8.5 meV/Å
```

The last point's cell, positions and forces are:

```
  volume of cell :      213.99
      direct lattice vectors                 reciprocal lattice vectors
     5.908271307  0.185127325  0.002561995     0.168641670  0.018278587  0.091879114
    -0.622074900  5.680521342  0.011709341    -0.005516404  0.175327927  0.052466796
    -3.242014472 -2.001908144  6.348894374    -0.000057879 -0.000330735  0.157373898

 POSITION                                       TOTAL-FORCE (eV/Angst)
 -----------------------------------------------------------------------------------
      0.56880     -0.02636      4.46780        -0.001175      0.000403     -0.000592
      4.16329      1.83465      1.07375         0.000041      0.000490     -0.002292
     -0.05293      4.58017      1.70252        -0.001327      0.002617     -0.004062
     -2.37339     -1.71561      5.70180        -0.001180     -0.003368      0.000387
     -2.92192      1.18007      5.67039        -0.001829      0.001738      0.002071
      3.77902      0.11347      3.19181         0.000420     -0.000459      0.000349
      2.17658      2.41307      2.86659         0.000534     -0.000558      0.000101
      0.65047      2.72844      5.92660         0.000730     -0.001473     -0.000709
     -1.07768      2.53886      3.57630         0.001555     -0.000280     -0.001005
      0.71866      1.82679      4.04741         0.000174      0.000600     -0.000858
      1.97723     -0.38233      5.64450         0.000123     -0.001185      0.003565
     -1.09222      4.51054      3.40191         0.000992     -0.000516     -0.004194
     -0.37228      4.54111      0.05515         0.002882      0.000122      0.003741
      3.72498      1.73678      2.70416        -0.001632      0.000264     -0.000023
      2.34179      4.55454      1.38029        -0.003295     -0.003278      0.007158
     -1.01249      0.20045      6.27838         0.002985      0.004882     -0.003636
 -----------------------------------------------------------------------------------
    total drift:                                0.006185      0.006915      0.002529
```

The levels, in eV, are:

```
on the mesh  k = 0.0000 0.0000 0.5000  highest filled 2.6915  lowest empty 5.2769
on the mesh  k = 0.0000 0.0000 0.0000  highest filled 2.6281  lowest empty 3.8127
```

The gap is 3.8127 − 2.6915 = 1.1212 eV.

Step 7:

```
point 1
DAV:   8    -0.163049714148E+03    0.90440E-07   -0.58293E-06 12168   0.432E-02
   1 F= -.16304971E+03 E0= -.16304971E+03  d E =-.287396E-22
  in kB       6.28419    -0.74991     0.24305     2.91428     4.32147    59.13274
  largest force 832.1 meV/Å
point 2
DAV:  13    -0.163117191195E+03   -0.48755E-06   -0.40755E-06 10728   0.305E-02
   1 F= -.16311719E+03 E0= -.16311719E+03  d E =-.968057E-48
  in kB      -0.69080    -3.76629    -2.83854     0.59962     1.68089    32.24636
  largest force 150.5 meV/Å
point 3
DAV:  13    -0.163113965083E+03   -0.40734E-07   -0.10647E-06  7224   0.238E-02
   1 F= -.16311397E+03 E0= -.16311397E+03  d E =-.142511E-20
  in kB      -3.67641    -3.15573    -2.39614     0.32847    -1.29903    30.99413
  largest force 117.6 meV/Å
point 4
DAV:  11    -0.163121103085E+03   -0.63952E-06   -0.32970E-06  9256   0.326E-02
   1 F= -.16312110E+03 E0= -.16312110E+03  d E =-.382386E-19
  in kB      -2.69072    -2.53427    -2.50701     0.00522     0.11597    32.29116
  largest force 28.4 meV/Å
point 5
DAV:  11    -0.163121096359E+03    0.70648E-06   -0.53900E-07  6912   0.204E-02
   1 F= -.16312110E+03 E0= -.16312110E+03  d E =-.880648E-21
  in kB      -3.52128    -3.59960    -3.61981     0.15478    -0.08180    32.05221
  largest force 30.0 meV/Å
point 6
DAV:  12    -0.163121465386E+03    0.22702E-06   -0.65070E-07  5976   0.174E-02
   1 F= -.16312147E+03 E0= -.16312147E+03  d E =-.126027E-18
  in kB      -2.92418    -3.02892    -2.89284    -0.03692     0.00898    32.01745
  largest force 9.0 meV/Å
```

The last point's cell, positions and forces are:

```
  volume of cell :      215.30
      direct lattice vectors                 reciprocal lattice vectors
     5.920900250  0.194003256  0.002827727     0.168260886  0.017864945  0.098389234
    -0.615638798  5.690089304  0.019664722    -0.005756902  0.174941969  0.051889826
    -3.506234362 -2.001733289  6.359668964    -0.000057014 -0.000548881  0.157036693

 POSITION                                       TOTAL-FORCE (eV/Angst)
 -----------------------------------------------------------------------------------
      0.40774     -0.00685      4.47258         0.001521      0.001971     -0.005934
      4.09450      1.83312      1.08144         0.000409      0.002603      0.003346
     -0.09980      4.51099      1.74867         0.000227     -0.001005      0.005954
     -2.61682     -1.70443      5.82011         0.001919      0.005324     -0.001630
     -3.20449      1.19941      5.68156         0.002976     -0.003021     -0.000486
      3.67080      0.11947      3.19474         0.001588     -0.001431     -0.000682
      2.05682      2.40701      2.83457         0.000658      0.000781     -0.001843
      0.40966      2.76118      5.92593        -0.001225      0.004115      0.001646
     -1.22595      2.53945      3.59773        -0.001058     -0.001218      0.001059
      0.60372      1.84080      4.03133        -0.002264     -0.001805      0.005266
      1.73703     -0.37596      5.74137         0.001372     -0.000331      0.001220
     -1.19707      4.51226      3.39914        -0.003821      0.001391      0.004482
     -0.37962      4.54597      0.09658        -0.003776     -0.003984     -0.007161
      3.61157      1.74213      2.70135         0.000922      0.001404     -0.000856
      2.32976      4.56111      1.36952         0.000311     -0.002179     -0.005001
     -1.24436      0.29909      6.15882         0.000242     -0.002616      0.000621
 -----------------------------------------------------------------------------------
    total drift:                               -0.000653     -0.008328      0.012622
```

The levels, in eV, are:

```
on the mesh  k = 0.0000 0.0000 0.5000  highest filled 2.5994  lowest empty 5.1903
on the mesh  k = 0.0000 0.0000 0.0000  highest filled 2.5285  lowest empty 3.7508
```

The gap is 3.7508 − 2.5994 = 1.1514 eV.

Step 8:

```
point 1
DAV:  11    -0.162871899424E+03    0.34557E-06   -0.55460E-07  6904   0.158E-02
   1 F= -.16287190E+03 E0= -.16287190E+03  d E =-.527313E-76
  in kB       5.37256    -0.59985     0.03749     2.63851     3.77486    60.70857
  largest force 856.0 meV/Å
point 2
DAV:  15    -0.162943218827E+03   -0.35546E-06   -0.28425E-07  6648   0.122E-02
   1 F= -.16294322E+03 E0= -.16294322E+03  d E =-.981383E-24
  in kB      -1.43077    -4.10351    -2.65597    -0.01526     1.49724    33.42985
  largest force 139.8 meV/Å
point 3
DAV:  13    -0.162936385462E+03   -0.27085E-07   -0.71870E-07  6904   0.224E-02
   1 F= -.16293639E+03 E0= -.16293639E+03  d E =-.699034E-26
  in kB      -3.83555    -4.23421    -3.17480     0.77255    -0.76919    31.26291
  largest force 170.8 meV/Å
point 4
DAV:  13    -0.162946693417E+03   -0.15933E-06   -0.65094E-07  6816   0.206E-02
   1 F= -.16294669E+03 E0= -.16294669E+03  d E =-.112348E-25
  in kB      -3.15674    -2.97255    -2.71163    -0.07205     0.07258    33.06576
  largest force 37.6 meV/Å
point 5
DAV:  11    -0.162946853269E+03    0.76819E-06   -0.39376E-06  9896   0.466E-02
   1 F= -.16294685E+03 E0= -.16294685E+03  d E =-.310711E-29
  in kB      -2.90700    -3.08063    -2.78656     0.21976    -0.23089    32.28358
  largest force 36.1 meV/Å
point 6
DAV:  11    -0.162947191187E+03    0.53817E-06   -0.14164E-06  7472   0.255E-02
   1 F= -.16294719E+03 E0= -.16294719E+03  d E =-.381288E-27
  in kB      -3.06861    -3.36433    -3.20185     0.08830     0.06167    32.27907
  largest force 13.0 meV/Å
point 7
DAV:   9    -0.162947241477E+03    0.40885E-06   -0.53408E-06 11904   0.231E-02
   1 F= -.16294724E+03 E0= -.16294724E+03  d E =-.511060E-27
  in kB      -2.76932    -2.83607    -2.66825    -0.05653    -0.04296    32.35666
  largest force 16.2 meV/Å
point 8
DAV:  10    -0.162947266262E+03   -0.66973E-06   -0.53304E-07  6112   0.211E-02
   1 F= -.16294727E+03 E0= -.16294727E+03  d E =-.101182E-27
  in kB      -2.99142    -3.03955    -2.97378     0.05169    -0.01820    32.29290
  largest force 15.1 meV/Å
point 9
DAV:   8    -0.162947268777E+03   -0.75921E-07   -0.50402E-06  9520   0.313E-02
   1 F= -.16294727E+03 E0= -.16294727E+03  d E =-.732181E-28
  in kB      -2.91170    -2.85647    -2.80495     0.07851    -0.06925    32.33512
  largest force 14.6 meV/Å
```

The last point's cell, positions and forces are:

```
  volume of cell :      216.21
      direct lattice vectors                 reciprocal lattice vectors
     5.925780439  0.195996093  0.003093126     0.168114882  0.017675767  0.104663338
    -0.614873648  5.685681875  0.027427210    -0.005815031  0.175004502  0.051210564
    -3.764477849 -1.992979340  6.383249397    -0.000056478 -0.000760515  0.156389268

 POSITION                                       TOTAL-FORCE (eV/Angst)
 -----------------------------------------------------------------------------------
      0.24938      0.00853      4.48820        -0.001070     -0.001072      0.007992
      4.01490      1.83204      1.08559        -0.000324      0.001747     -0.002681
     -0.16710      4.42015      1.80057         0.004244     -0.005359      0.012931
     -2.86032     -1.66922      5.98511         0.001662      0.005154     -0.006163
     -3.48479      1.23419      5.70745        -0.000242     -0.003562     -0.002416
      3.55545      0.10960      3.18625        -0.002492      0.000635     -0.000990
      1.94109      2.39393      2.80745        -0.001181      0.000942      0.001134
      0.16112      2.79683      5.94096        -0.002659      0.000414     -0.008407
     -1.36478      2.52354      3.62226         0.003226      0.000159      0.000256
      0.50089      1.84780      4.02605         0.002034      0.003446     -0.003785
      1.48590     -0.35578      5.85855        -0.000581     -0.003029     -0.006249
     -1.30494      4.49687      3.40927        -0.000520      0.000547     -0.001159
     -0.39919      4.54732      0.14877        -0.001580      0.003246     -0.000748
      3.49859      1.73456      2.69400        -0.002225     -0.005891      0.001849
      2.30958      4.54093      1.34183        -0.005559     -0.001112      0.012385
     -1.47987      0.38156      6.03372         0.007268      0.003734     -0.003950
 -----------------------------------------------------------------------------------
    total drift:                                0.004864      0.010976     -0.013564
```

The levels, in eV, are:

```
on the mesh  k = 0.0000 0.0000 0.5000  highest filled 2.4741  lowest empty 5.1210
on the mesh  k = 0.0000 0.0000 0.0000  highest filled 2.3863  lowest empty 3.6953
```

The gap is 3.6953 − 2.4741 = 1.2212 eV.

Step 9:

```
point 1
DAV:  11    -0.162695084264E+03    0.32289E-06   -0.47217E-07  6920   0.180E-02
   1 F= -.16269508E+03 E0= -.16269508E+03  d E =-.925927E-71
  in kB       4.15061    -0.38502    -0.68448     2.61232     3.44976    60.77765
  largest force 887.8 meV/Å
point 2
DAV:  13    -0.162767703291E+03   -0.50699E-06   -0.67940E-06 12256   0.258E-02
   1 F= -.16276770E+03 E0= -.16276770E+03  d E =-.325587E-27
  in kB      -1.34916    -3.63824    -0.92880    -0.06746     0.53486    33.62479
  largest force 134.0 meV/Å
point 3
DAV:  13    -0.162772400156E+03   -0.20505E-06   -0.22338E-06  7848   0.190E-02
   1 F= -.16277240E+03 E0= -.16277240E+03  d E =-.349197E-19
  in kB      -2.84135    -4.21151    -2.94925     0.42816    -0.76908    31.62631
  largest force 114.5 meV/Å
point 4
DAV:  12    -0.162775893846E+03    0.35845E-07   -0.14261E-06  7328   0.355E-02
   1 F= -.16277589E+03 E0= -.16277589E+03  d E =-.448090E-20
  in kB      -4.72403    -3.89406    -4.63810    -0.46754    -0.28457    30.34871
  largest force 140.6 meV/Å
point 5
DAV:  11    -0.162776229499E+03    0.54049E-06   -0.35114E-06  9224   0.353E-02
   1 F= -.16277623E+03 E0= -.16277623E+03  d E =-.677949E-20
  in kB      -4.84994    -1.42121    -1.89176    -0.70878     0.10020    29.03275
  largest force 94.4 meV/Å
point 6
DAV:  11    -0.162778655749E+03    0.78632E-06   -0.17331E-06  7368   0.301E-02
   1 F= -.16277866E+03 E0= -.16277866E+03  d E =-.199381E-18
  in kB      -2.96990    -3.24437    -2.35407    -0.09185    -0.08606    29.84552
  largest force 23.4 meV/Å
point 7
DAV:  11    -0.162780275894E+03    0.38652E-06   -0.61918E-06 10408   0.278E-02
   1 F= -.16278028E+03 E0= -.16278028E+03  d E =-.897458E-18
  in kB      -3.01202    -2.58307    -2.12689     0.11506    -0.08584    28.81549
  largest force 58.0 meV/Å
point 8
DAV:  11    -0.162783525466E+03   -0.19854E-06   -0.51873E-06 10568   0.402E-02
   1 F= -.16278353E+03 E0= -.16278353E+03  d E =-.787585E-15
  in kB      -3.80133    -2.57424    -2.74928     0.30273     0.03243    27.09801
  largest force 93.2 meV/Å
point 9
DAV:  12    -0.162789453104E+03   -0.63982E-06   -0.10428E-06  6936   0.321E-02
   1 F= -.16278945E+03 E0= -.16278945E+03  d E =-.196908E-21
  in kB      -4.40722    -2.51293    -3.40722     0.37617     0.06810    24.35810
  largest force 104.9 meV/Å
point 10
DAV:  12    -0.162802302099E+03   -0.23605E-06   -0.17325E-06  7856   0.389E-02
   1 F= -.16280230E+03 E0= -.16280230E+03  d E =-.783958E-26
  in kB      -5.70630    -3.31647    -5.01684     0.45948     0.24775    19.88733
  largest force 156.3 meV/Å
point 11
DAV:  13    -0.162815573285E+03    0.98440E-07   -0.11234E-06  7064   0.308E-02
   1 F= -.16281557E+03 E0= -.16281557E+03  d E =-.746306E-25
  in kB      -8.00695    -5.46954    -6.75628    -0.02236     0.12566    13.45259
  largest force 283.9 meV/Å
point 12
DAV:  13    -0.162785466264E+03   -0.67398E-06   -0.77235E-07  6920   0.224E-02
   1 F= -.16278547E+03 E0= -.16278547E+03  d E =-.925692E-66
  in kB      -9.50277    -8.03720   -13.84559     1.05628     0.01854     7.14171
  largest force 734.1 meV/Å
point 13
DAV:  14    -0.162832684319E+03   -0.20594E-06   -0.18644E-06  7920   0.229E-02
   1 F= -.16283268E+03 E0= -.16283268E+03  d E =-.815919E-18
  in kB      -6.16459    -6.64917    -4.17365    -0.16659     0.50392    13.22061
  largest force 151.5 meV/Å
point 14
DAV:  12    -0.162848494639E+03    0.60732E-06   -0.58765E-06 10288   0.379E-02
   1 F= -.16284849E+03 E0= -.16284849E+03  d E =-.387381E-16
  in kB      -2.07789    -5.73286    -2.49213     0.56879     0.44074    12.05712
  largest force 150.0 meV/Å
point 15
DAV:  12    -0.162860512363E+03   -0.15214E-06   -0.16394E-06  8200   0.296E-02
   1 F= -.16286051E+03 E0= -.16286051E+03  d E =-.185801E-16
  in kB      -2.41015    -4.20428    -2.32237    -0.38255    -0.22075     8.86810
  largest force 119.1 meV/Å
point 16
DAV:  11    -0.162860527350E+03   -0.60452E-06   -0.12413E-06  7896   0.218E-02
   1 F= -.16286053E+03 E0= -.16286053E+03  d E =-.307073E-20
  in kB      -2.93565    -3.44712    -2.80575     0.21396    -1.59620    11.02160
  largest force 154.6 meV/Å
point 17
DAV:  13    -0.162862885906E+03   -0.11299E-06   -0.25640E-06  7856   0.183E-02
   1 F= -.16286289E+03 E0= -.16286289E+03  d E =-.168334E-19
  in kB      -2.03096    -3.38720    -2.22321    -0.43738    -0.12663     9.84911
  largest force 47.1 meV/Å
point 18
DAV:  10    -0.162863670474E+03   -0.28484E-06   -0.58511E-06 10696   0.362E-02
   1 F= -.16286367E+03 E0= -.16286367E+03  d E =-.135739E-21
  in kB      -2.34809    -2.56954    -2.16326    -0.46645    -0.66171    10.10198
  largest force 58.9 meV/Å
```

The last point's cell, positions and forces are:

```
  volume of cell :      225.75
      direct lattice vectors                 reciprocal lattice vectors
     5.824977819  0.137193309  0.000079317     0.171174621  0.021162904  0.103660833
    -0.659347132  5.609070845 -0.056344654    -0.004199851  0.178289222  0.049801310
    -3.934269293 -2.022724279  6.909589195    -0.000036213  0.001453627  0.145131322

 POSITION                                       TOTAL-FORCE (eV/Angst)
 -----------------------------------------------------------------------------------
     -0.00117     -0.18342      4.89732        -0.003991     -0.010388     -0.057835
      3.75162      2.08726      1.20337         0.008272      0.011773     -0.033668
     -0.12255      4.30958      1.81641        -0.006294      0.001374     -0.033497
     -3.18428     -1.51966      6.69764         0.010453      0.009620      0.002280
      1.81012      1.44109      6.11639        -0.007091     -0.013580     -0.005394
      3.61675     -0.04647      3.10718         0.005832     -0.033227     -0.000499
      1.97879      2.23337      3.17390         0.027314     -0.001588     -0.022355
     -0.32293      2.96214      6.81602        -0.002107      0.004169      0.005960
     -1.15846      2.33777      3.76031        -0.000728      0.008734      0.003659
      0.65043      1.50184      4.31567        -0.019654      0.002876     -0.000454
      0.86017     -0.49669      6.56559         0.008773     -0.015369      0.053553
     -1.22166      4.29394      3.43782         0.003936      0.008760      0.025249
     -0.56457      4.62610      0.21543        -0.015192     -0.004438      0.036134
      3.50715      1.60680      2.79913        -0.008339      0.011419      0.045917
      2.12404      4.05952      1.34379         0.005146      0.002313     -0.017615
     -1.93406      0.40285      5.92133        -0.006329      0.017553     -0.001436
 -----------------------------------------------------------------------------------
    total drift:                                0.001735      0.008908     -0.008264
```

The levels, in eV, are:

```
on the mesh  k = 0.0000 -0.4000 0.2500  highest filled 2.2091  lowest empty 4.9658
on the mesh  k = 0.0000 0.0000 0.0000  highest filled 2.1839  lowest empty 3.4351
```

The gap is 3.4351 − 2.2091 = 1.2260 eV.

The table follows the longest of each kind of bond that the unstrained crystal has, which are the contacts within 1.2 times an atom's nearest distance and under 1 Å longer than the sum of the covalent radii, or else under 1.1 times that sum, counting only a cation's distances to anions. Together, the steps are:

| strain (%) | stress (GPa) | energy (meV/atom) | volume (Å³/atom) | space group | gap on the mesh (eV) | longest Ag–O (Å) | longest As–O (Å) | longest Zn–O (Å) |
| --- | --- | --- | --- | --- | --- | --- | --- | --- |
| 0.00 | -0.009 | 0.00 | 12.553 | P1 | 1.277 | 2.796 | 1.723 | 2.185 |
| 4.04 | 0.990 | 1.52 | 12.678 | P1 | 1.232 | 2.739 | 1.719 | 2.224 |
| 8.09 | 1.857 | 6.04 | 12.794 | P1 | 1.178 | 2.707 | 1.719 | 2.281 |
| 12.17 | 2.565 | 13.13 | 12.911 | P1 | 1.125 | 2.713 | 1.717 | 2.365 |
| 16.32 | 2.731 | 21.77 | 13.082 | P1 | 1.097 | 2.781 | 1.717 | 2.581 |
| 20.54 | 2.794 | 30.67 | 13.254 | P1 | 1.112 | 2.860 | 1.719 | 2.869 |
| 24.74 | 3.010 | 40.24 | 13.375 | P1 | 1.121 | 2.945 | 1.721 | 3.083 |
| 28.87 | 3.202 | 50.68 | 13.456 | P1 | 1.151 | 3.044 | 1.722 | 3.236 |
| 32.98 | 3.234 | 61.57 | 13.513 | P1 | 1.221 | 3.176 | 1.722 | 3.423 |
| 36.46 | 1.010 | 66.80 | 14.109 | P1 | 1.226 | 4.167 | 1.738 | 4.445 |

At step 9 the atoms were still moving when the relaxation stopped, with a force of 59 meV/Å, so that row is no relaxed state. In the relaxed steps the other five stresses stay within 0.023 GPa of the unstrained cell's. The first step's rise in stress over its strain is 24.8 GPa, where the elastic tensor, calculated separately, gives 24.8 for a very small one. The work of a step is the mean of stress times volume at its two ends, times its logarithmic strain, summed over the components. Up to step 8 that comes to 61.8 meV per atom, against a rise in energy of 61.6.

The stress was at its highest in the last relaxed step, and the next step did not settle, so that stress, 3.23 GPa at a strain of 33.0%, is only a lower bound on this path's strength.

### All the loads

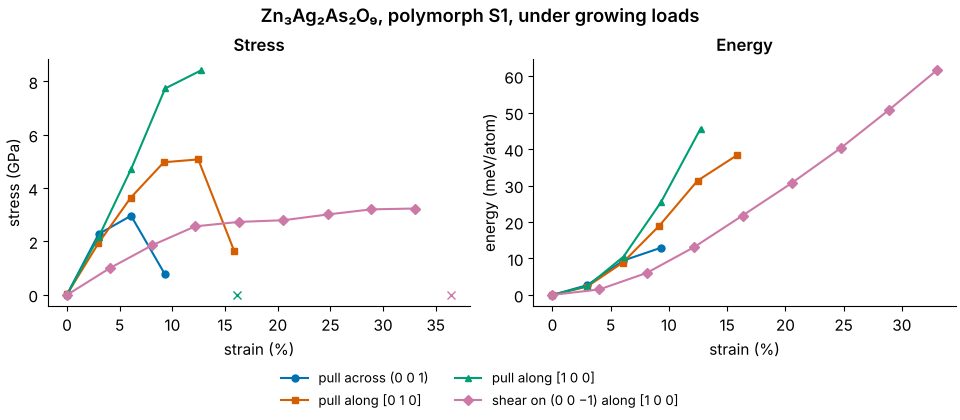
The stress (left) and the energy (right) of polymorph S1 along each load, with the other strains and the atoms relaxed at every step. A curve's peak, which lies near its highest point, is its ideal strength. A curve that ends without a peak gives only a lower bound on its strength. A cross at zero stress marks the strain of a further step, which isn't drawn since its atoms didn't settle.

In the pull along [1 0 0], the atoms were still moving when the last step stopped, with a force of 206 meV/Å. By then one Zn–O contact had come from 3.10 Å at rest to a bond's 2.03, so the structure may have been changing into another. In the shear on (0 0 −1) along [1 0 0], the atoms were still moving when the last step stopped, with a force of 59 meV/Å. By then the volume had changed by +4.4% in that step and one Ag–O contact had come from 3.60 Å at rest to a bond's 2.56, so the structure may have been changing into another. These strengths are for a perfect crystal at 0 K, with its symmetry kept, and along these loads alone. The weakest direction may be another, and vibrations and flaws would lower them all. Their ranges come from the steps' size alone, and leave out the k-mesh and the functional's error.

## Vibrations at the zone centre, in DFT: polymorph S1 of Zn3Ag2As2O9

### The relaxed cell

Frequencies are curvatures of the energy at its minimum, and a low one moves a lot with a small error in the structure. So the cell and the atoms were relaxed again with the settings that give the forces: r²SCAN+rVV10 in our DFT code, with projector-augmented waves up to 500 eV and a mesh of 6×6×5 k-points through Γ. All the runs here are without spin polarisation or spin–orbit coupling. Our DFT code's steps follow, between which the energy can also shift slightly as the basis follows the cell. The aim was forces under 0.004 eV/Å and stresses under 0.01 GPa.

| Step | Energy above the lowest (meV/atom) | Largest force component (eV/Å) | Pressure (GPa) |
| --- | --- | --- | --- |
| 1 | 0.085 | 0.0552 | -0.458 |
| 2 | 0.014 | 0.0119 | -0.144 |
| 3 | 0.006 | 0.0203 | 0.028 |
| 4 | 0.001 | 0.0062 | 0.000 |
| 5 | 0.000 | 0.0021 | 0.000 |

The volume went from 12.565 to 12.531 Å³ per atom. The total energy at rest is -2501.0048 eV per atom, which compares only with runs of the same build and settings. The space group is P1 and the point group 1. The gap on this mesh is 1.32 eV. The primitive cell that it returned, averaged over that symmetry, has these vectors, as rows in Å. They fix the Cartesian axes x, y and z of every tensor below:

```
 5.6364   0.0005   0.0004
-0.7655   5.7031  -0.0003
-1.5651  -1.9296   6.2373
```

| Atom | Fractional coordinates in the primitive cell |
| --- | --- |
| O1 | 0.50025 0.21323 0.70700 |
| O2 | 0.83336 0.31486 0.14112 |
| O3 | 0.19368 0.95738 0.24194 |
| O4 | 0.07914 0.00093 0.84043 |
| O5 | 0.10634 0.54261 0.89638 |
| O6 | 0.92436 0.17753 0.51222 |
| O7 | 0.71719 0.58639 0.48318 |
| O8 | 0.70551 0.76091 0.95444 |
| O9 | 0.21009 0.61489 0.50001 |
| Zn1 | 0.49805 0.52981 0.67180 |
| Zn2 | 0.84432 0.22847 0.82205 |
| Zn3 | 0.19999 0.97784 0.55600 |
| As1 | 0.01881 0.80960 0.98872 |
| As2 | 0.92417 0.41787 0.40829 |
| Ag1 | 0.58248 0.85679 0.27545 |
| Ag2 | 0.41111 0.34701 0.06899 |

### Displaced cells and force constants

Each atom that symmetry doesn't relate to an earlier one was moved by 0.015 Å, in as many directions as its site's symmetry needs, and in both senses unless symmetry turns one into the other. That takes 96 cells, where there would be 96 without symmetry. Our DFT code returned these energies in eV (at zero smearing) and forces along x, y and z in eV/Å, with the shifts in Å:

```
at rest; energy -40016.077539
O1 -0.00004 0.00089 0.00022
O2 -0.00043 0.00041 -0.00106
O3 -0.00052 0.00070 -0.00071
O4 -0.00007 0.00058 0.00023
O5 0.00033 -0.00113 0.00004
O6 -0.00066 0.00090 -0.00094
O7 -0.00056 -0.00022 -0.00077
O8 -0.00014 -0.00069 -0.00050
O9 0.00016 -0.00053 0.00001
Zn1 0.00050 0.00003 0.00026
Zn2 0.00036 0.00031 0.00004
Zn3 0.00040 -0.00004 -0.00051
As1 0.00058 0.00035 0.00076
As2 0.00000 -0.00107 0.00214
Ag1 0.00029 -0.00046 0.00059
Ag2 -0.00022 -0.00004 0.00022

O1 moved by 0.01500 0.00000 0.00000; energy -40016.075590
O1 -0.26120 -0.03420 -0.11245
O2 -0.00256 0.00131 0.01047
O3 0.00030 0.00220 0.00614
O4 0.01873 0.01009 -0.00413
O5 0.01156 0.00297 0.00355
O6 0.03321 0.00091 -0.00678
O7 0.00294 0.00329 -0.00303
O8 0.00267 0.00149 0.00216
O9 0.01004 -0.00031 0.00785
Zn1 0.00666 -0.01338 0.00312
Zn2 0.12402 -0.01492 0.05013
Zn3 0.05701 0.05345 0.04580
As1 -0.00199 -0.00661 -0.00045
As2 -0.00830 -0.00723 -0.00027
Ag1 0.00185 0.00005 0.00225
Ag2 0.00504 0.00088 -0.00433

O1 moved by -0.01500 0.00000 0.00000; energy -40016.075634
O1 0.25269 0.04201 0.11046
O2 0.00164 -0.00046 -0.01262
O3 -0.00132 -0.00078 -0.00746
O4 -0.01900 -0.00913 0.00482
O5 -0.01078 -0.00507 -0.00334
O6 -0.03443 0.00105 0.00446
O7 -0.00420 -0.00371 0.00152
O8 -0.00309 -0.00298 -0.00323
O9 -0.00971 -0.00062 -0.00783
Zn1 -0.00514 0.01237 -0.00238
Zn2 -0.11233 0.01447 -0.04462
Zn3 -0.05908 -0.05733 -0.05021
As1 0.00323 0.00727 0.00188
As2 0.00828 0.00483 0.00467
Ag1 -0.00125 -0.00096 -0.00104
Ag2 -0.00552 -0.00094 0.00495

O1 moved by -0.00200 0.01487 0.00000; energy -40016.075746
O1 -0.00155 -0.24496 -0.00200
O2 0.00098 -0.00225 -0.00622
O3 0.00306 0.00243 0.00446
O4 0.00459 0.00962 -0.00754
O5 -0.00112 0.00496 0.00288
O6 -0.00218 -0.00442 0.00078
O7 0.01052 0.00988 -0.01021
O8 0.00894 0.01867 0.01188
O9 -0.00266 0.01881 -0.00128
Zn1 -0.02100 0.14458 -0.02396
Zn2 -0.02231 0.01089 -0.00697
Zn3 0.03735 0.03610 0.02672
As1 -0.00847 -0.01309 0.00173
As2 -0.00583 0.00793 0.00611
Ag1 0.00109 -0.00164 -0.00074
Ag2 -0.00143 0.00247 0.00436

O1 moved by 0.00200 -0.01487 0.00000; energy -40016.075798
O1 0.00555 0.23153 0.00592
O2 -0.00189 0.00306 0.00392
O3 -0.00405 -0.00098 -0.00577
O4 -0.00470 -0.00840 0.00801
O5 0.00175 -0.00731 -0.00278
O6 0.00078 0.00610 -0.00255
O7 -0.01146 -0.01019 0.00847
O8 -0.00904 -0.01980 -0.01252
O9 0.00284 -0.01983 0.00111
Zn1 0.02038 -0.13028 0.02244
Zn2 0.02237 -0.00958 0.00687
Zn3 -0.03843 -0.03637 -0.02900
As1 0.00949 0.01376 -0.00021
As2 0.00588 -0.00985 -0.00177
Ag1 -0.00051 0.00069 0.00192
Ag2 0.00105 -0.00256 -0.00403

O1 moved by -0.00350 -0.00431 0.01394; energy -40016.076957
O1 -0.03219 0.06180 -0.07264
O2 0.00766 -0.00042 0.02163
O3 0.00231 0.00167 0.01482
O4 -0.00810 -0.00783 0.00125
O5 -0.00155 0.00310 0.00022
O6 -0.00721 -0.00307 0.00423
O7 -0.01010 -0.00791 0.00797
O8 0.00081 -0.00152 0.00161
O9 0.00510 -0.00524 0.00358
Zn1 0.00771 -0.04738 0.01302
Zn2 0.02370 -0.00470 0.01308
Zn3 0.01412 0.00933 0.01233
As1 -0.00177 0.00308 -0.01116
As2 0.00366 0.00090 -0.01606
Ag1 0.00124 -0.00152 -0.00331
Ag2 -0.00539 -0.00029 0.00945

O1 moved by 0.00350 0.00431 -0.01394; energy -40016.076967
O1 0.03307 -0.06169 0.07112
O2 -0.00825 0.00121 -0.02350
O3 -0.00343 -0.00032 -0.01637
O4 0.00780 0.00890 -0.00090
O5 0.00216 -0.00537 -0.00019
O6 0.00606 0.00481 -0.00602
O7 0.00903 0.00758 -0.00953
O8 -0.00117 0.00010 -0.00271
O9 -0.00477 0.00427 -0.00351
Zn1 -0.00701 0.04849 -0.01166
Zn2 -0.02349 0.00559 -0.01357
Zn3 -0.01295 -0.00904 -0.01264
As1 0.00295 -0.00238 0.01271
As2 -0.00372 -0.00306 0.02024
Ag1 -0.00068 0.00062 0.00450
Ag2 0.00440 0.00029 -0.00794

O2 moved by 0.01500 0.00000 0.00000; energy -40016.076946
O1 -0.00213 0.00206 0.00856
O2 -0.07807 0.00573 0.02641
O3 0.00623 -0.00282 0.00113
O4 0.00502 -0.00269 -0.00343
O5 0.00320 0.00961 -0.00649
O6 -0.01007 -0.00033 0.00063
O7 0.00217 -0.00622 -0.02903
O8 -0.00426 -0.00325 -0.00040
O9 0.00512 0.00716 0.02145
Zn1 -0.00918 0.00128 0.00123
Zn2 0.00551 0.00244 -0.00763
Zn3 0.00019 -0.00493 -0.00164
As1 0.00798 0.00053 0.00337
As2 0.04314 -0.00447 -0.01875
Ag1 -0.00121 0.00240 -0.00100
Ag2 0.02636 -0.00651 0.00560

O2 moved by -0.01500 0.00000 0.00000; energy -40016.076943
O1 0.00206 -0.00027 -0.00822
O2 0.08040 -0.00552 -0.02461
O3 -0.00724 0.00405 -0.00253
O4 -0.00516 0.00383 0.00372
O5 -0.00248 -0.01186 0.00645
O6 0.00875 0.00220 -0.00267
O7 -0.00326 0.00598 0.02800
O8 0.00400 0.00188 -0.00061
O9 -0.00485 -0.00803 -0.02120
Zn1 0.01019 -0.00122 -0.00071
Zn2 -0.00515 -0.00187 0.00767
Zn3 0.00066 0.00483 0.00059
As1 -0.00679 0.00024 -0.00177
As2 -0.04333 0.00212 0.01950
Ag1 0.00174 -0.00333 0.00217
Ag2 -0.02957 0.00696 -0.00576

O2 moved by -0.00200 0.01487 0.00000; energy -40016.077179
O1 0.00110 -0.00181 -0.00235
O2 0.01575 -0.04666 -0.01810
O3 -0.00494 0.00799 -0.00096
O4 -0.00346 0.00638 0.00245
O5 0.00403 0.00430 -0.00483
O6 0.00109 0.00516 -0.02587
O7 -0.01008 -0.00356 0.01802
O8 -0.00051 0.01380 0.00413
O9 0.00577 -0.00386 0.01016
Zn1 0.00154 0.00349 -0.00310
Zn2 -0.00130 -0.00015 0.00240
Zn3 0.00461 -0.00540 -0.00063
As1 0.00156 -0.01687 -0.00314
As2 -0.00657 0.03970 0.02105
Ag1 -0.00076 -0.00418 0.00092
Ag2 -0.00784 0.00166 -0.00015

O2 moved by 0.00200 -0.01487 0.00000; energy -40016.077160
O1 -0.00122 0.00358 0.00276
O2 -0.01648 0.04844 0.01864
O3 0.00406 -0.00665 -0.00041
O4 0.00338 -0.00517 -0.00205
O5 -0.00328 -0.00653 0.00480
O6 -0.00241 -0.00338 0.02436
O7 0.00886 0.00301 -0.01940
O8 0.00021 -0.01526 -0.00543
O9 -0.00543 0.00271 -0.01014
Zn1 -0.00053 -0.00344 0.00370
Zn2 0.00185 0.00073 -0.00185
Zn3 -0.00379 0.00535 -0.00044
As1 -0.00054 0.01749 0.00483
As2 0.00651 -0.04230 -0.02013
Ag1 0.00134 0.00329 0.00020
Ag2 0.00747 -0.00186 0.00057

O2 moved by -0.00350 -0.00431 0.01394; energy -40016.073640
O1 0.01083 -0.00192 0.02281
O2 0.03853 -0.00341 -0.55566
O3 0.00037 0.00015 -0.00645
O4 -0.00977 0.00667 0.01185
O5 -0.01164 -0.01797 0.00863
O6 0.00243 -0.02042 0.03281
O7 -0.02330 0.01205 0.02566
O8 0.00232 -0.00152 0.00422
O9 0.01000 0.00730 0.00962
Zn1 0.00322 0.00850 -0.01262
Zn2 -0.00443 0.00021 0.01047
Zn3 -0.00739 -0.00181 -0.00533
As1 0.00057 0.00556 0.00680
As2 -0.01062 0.00805 0.43711
Ag1 0.00252 -0.00268 0.00728
Ag2 -0.00366 0.00125 0.00282

O2 moved by 0.00350 0.00431 -0.01394; energy -40016.073825
O1 -0.01109 0.00376 -0.02257
O2 -0.04257 0.00039 0.51828
O3 -0.00143 0.00134 0.00504
O4 0.00987 -0.00564 -0.01138
O5 0.01262 0.01606 -0.00863
O6 -0.00371 0.02118 -0.03320
O7 0.02137 -0.01184 -0.02645
O8 -0.00266 0.00021 -0.00513
O9 -0.00941 -0.00804 -0.00943
Zn1 -0.00219 -0.00835 0.01306
Zn2 0.00644 0.00045 -0.01470
Zn3 0.00805 0.00174 0.00433
As1 0.00067 -0.00493 -0.00547
As2 0.01246 -0.00669 -0.39531
Ag1 -0.00191 0.00172 -0.00601
Ag2 0.00348 -0.00135 -0.00242

O3 moved by 0.01500 0.00000 0.00000; energy -40016.076623
O1 0.00076 0.00459 0.00467
O2 0.00630 -0.00318 0.00047
O3 -0.12232 -0.00634 -0.08336
O4 -0.00874 -0.00010 -0.00108
O5 -0.00966 -0.00410 -0.00677
O6 0.01565 -0.00607 -0.00984
O7 0.00285 -0.00229 0.00059
O8 0.01902 0.00678 0.02200
O9 -0.00210 0.00137 0.00088
Zn1 0.00001 -0.00456 -0.00673
Zn2 0.00100 0.00149 -0.00060
Zn3 0.00568 0.00467 -0.00996
As1 0.06702 0.01971 0.07712
As2 -0.00377 0.00232 0.00489
Ag1 0.03053 -0.01374 0.00603
Ag2 -0.00224 -0.00054 0.00171

O3 moved by -0.01500 0.00000 0.00000; energy -40016.076662
O1 -0.00086 -0.00281 -0.00420
O2 -0.00717 0.00409 -0.00260
O3 0.11670 0.00885 0.08235
O4 0.00861 0.00126 0.00169
O5 0.01031 0.00186 0.00692
O6 -0.01702 0.00798 0.00832
O7 -0.00390 0.00183 -0.00212
O8 -0.01967 -0.00837 -0.02375
O9 0.00240 -0.00231 -0.00089
Zn1 0.00102 0.00467 0.00730
Zn2 -0.00035 -0.00088 0.00070
Zn3 -0.00445 -0.00471 0.00885
As1 -0.06437 -0.01916 -0.07613
As2 0.00367 -0.00446 -0.00070
Ag1 -0.02677 0.01170 -0.00449
Ag2 0.00184 0.00047 -0.00124

O3 moved by -0.00200 0.01487 0.00000; energy -40016.076988
O1 0.00134 0.00231 0.00167
O2 -0.00480 0.00780 -0.00065
O3 0.00748 -0.07423 -0.05186
O4 -0.00149 -0.00027 -0.02334
O5 0.00109 0.00930 0.02416
O6 -0.00763 0.00585 0.00706
O7 -0.00136 0.00193 0.00052
O8 -0.00050 -0.00555 0.00031
O9 0.00115 0.01200 -0.00509
Zn1 0.00266 -0.00227 -0.00113
Zn2 -0.00014 -0.00768 0.00016
Zn3 0.00249 0.00418 -0.00782
As1 0.01521 0.05925 0.06030
As2 -0.00083 -0.01129 -0.00784
Ag1 -0.01365 0.00319 0.00089
Ag2 -0.00101 -0.00452 0.00268

O3 moved by 0.00200 -0.01487 0.00000; energy -40016.076973
O1 -0.00140 -0.00051 -0.00118
O2 0.00380 -0.00690 -0.00151
O3 -0.00927 0.07381 0.04933
O4 0.00137 0.00138 0.02354
O5 -0.00036 -0.01166 -0.02461
O6 0.00624 -0.00415 -0.00889
O7 0.00024 -0.00239 -0.00201
O8 0.00029 0.00423 -0.00119
O9 -0.00085 -0.01322 0.00536
Zn1 -0.00169 0.00230 0.00155
Zn2 0.00085 0.00831 -0.00002
Zn3 -0.00159 -0.00395 0.00661
As1 -0.01363 -0.05696 -0.05714
As2 0.00091 0.00924 0.01201
Ag1 0.01451 -0.00395 0.00034
Ag2 0.00056 0.00443 -0.00218

O3 moved by -0.00350 -0.00431 0.01394; energy -40016.074866
O1 0.00570 0.00516 0.01765
O2 0.00070 -0.00077 -0.00694
O3 -0.04249 -0.02990 -0.40101
O4 0.00499 -0.01670 0.04372
O5 0.00264 0.01880 0.01368
O6 -0.02113 0.01147 0.01301
O7 -0.00164 0.00069 -0.00014
O8 0.00831 0.00374 0.00218
O9 0.00011 -0.02158 0.00860
Zn1 -0.00249 -0.00325 -0.00919
Zn2 -0.01141 0.00311 -0.00486
Zn3 -0.00551 -0.00959 0.02400
As1 0.05518 0.03812 0.28459
As2 0.00949 -0.00445 0.01134
Ag1 -0.00682 0.00435 -0.00015
Ag2 0.00436 0.00080 0.00352

O3 moved by 0.00350 0.00431 -0.01394; energy -40016.074840
O1 -0.00570 -0.00329 -0.01696
O2 -0.00154 0.00156 0.00480
O3 0.05152 0.03878 0.41483
O4 -0.00525 0.01872 -0.04516
O5 -0.00201 -0.02158 -0.01380
O6 0.01941 -0.00943 -0.01488
O7 0.00044 -0.00112 -0.00143
O8 -0.00884 -0.00519 -0.00308
O9 0.00028 0.02004 -0.00850
Zn1 0.00345 0.00330 0.00964
Zn2 0.01227 -0.00257 0.00490
Zn3 0.00503 0.00829 -0.01967
As1 -0.06188 -0.04381 -0.30203
As2 -0.00945 0.00237 -0.00689
Ag1 0.00706 -0.00521 0.00140
Ag2 -0.00480 -0.00085 -0.00316

O4 moved by 0.01500 0.00000 0.00000; energy -40016.076395
O1 0.01888 0.00826 -0.00147
O2 0.00465 -0.00232 -0.01113
O3 -0.00917 -0.00184 0.00173
O4 -0.15208 -0.03656 0.06143
O5 -0.00867 -0.01629 0.00131
O6 -0.00594 -0.00075 0.00104
O7 -0.00045 0.00327 0.00086
O8 0.01993 0.02564 -0.01205
O9 0.00192 -0.01097 -0.00702
Zn1 -0.00436 -0.00357 -0.00606
Zn2 0.05115 -0.02601 0.00321
Zn3 0.00663 -0.00252 -0.00757
As1 0.06879 0.05848 -0.04304
As2 0.00837 0.00129 0.00845
Ag1 -0.00240 -0.00060 0.00282
Ag2 0.00273 0.00452 0.00750

O4 moved by -0.01500 0.00000 0.00000; energy -40016.076387
O1 -0.01885 -0.00618 0.00172
O2 -0.00553 0.00321 0.00917
O3 0.00817 0.00337 -0.00333
O4 0.15407 0.03378 -0.06012
O5 0.00928 0.01408 -0.00130
O6 0.00463 0.00247 -0.00286
O7 -0.00067 -0.00371 -0.00241
O8 -0.02092 -0.02782 0.01140
O9 -0.00161 0.00984 0.00694
Zn1 0.00534 0.00368 0.00664
Zn2 -0.05336 0.03008 -0.00340
Zn3 -0.00563 0.00264 0.00591
As1 -0.06656 -0.05741 0.04443
As2 -0.00836 -0.00336 -0.00425
Ag1 0.00302 -0.00034 -0.00170
Ag2 -0.00306 -0.00430 -0.00683

O4 moved by -0.00200 0.01487 0.00000; energy -40016.075097
O1 0.00707 0.01018 -0.00290
O2 -0.00440 0.00612 0.00771
O3 -0.00005 0.00019 -0.02017
O4 -0.00952 -0.32873 0.14748
O5 -0.00349 0.05834 -0.00294
O6 -0.00165 0.02014 -0.02177
O7 -0.00148 0.00599 0.00585
O8 0.01600 0.00652 -0.00516
O9 0.00001 0.00575 0.00599
Zn1 0.00102 -0.00631 -0.00466
Zn2 -0.05729 0.02618 -0.01225
Zn3 -0.00420 0.00431 0.00806
As1 0.04753 0.20313 -0.11257
As2 -0.00232 -0.01295 -0.00614
Ag1 0.00180 0.00011 0.00503
Ag2 0.01094 0.00103 0.00845

O4 moved by 0.00200 -0.01487 0.00000; energy -40016.075028
O1 -0.00696 -0.00848 0.00337
O2 0.00342 -0.00530 -0.00981
O3 -0.00100 0.00133 0.01919
O4 0.01961 0.34156 -0.15926
O5 0.00436 -0.06210 0.00334
O6 0.00031 -0.01818 0.01943
O7 0.00030 -0.00637 -0.00743
O8 -0.01675 -0.00791 0.00428
O9 0.00030 -0.00663 -0.00597
Zn1 -0.00005 0.00641 0.00524
Zn2 0.05374 -0.02249 0.01185
Zn3 0.00496 -0.00427 -0.00903
As1 -0.05219 -0.21644 0.12604
As2 0.00230 0.01074 0.01045
Ag1 -0.00123 -0.00101 -0.00390
Ag2 -0.01113 -0.00085 -0.00777

O4 moved by -0.00350 -0.00431 0.01394; energy -40016.074974
O1 -0.01122 -0.01159 -0.00077
O2 -0.00402 0.00120 0.01035
O3 0.00051 -0.02098 0.04254
O4 0.10370 0.26816 -0.26166
O5 0.00244 -0.01725 -0.00874
O6 0.00453 -0.02352 0.02313
O7 0.00408 0.00186 0.00621
O8 -0.01905 -0.01696 -0.00326
O9 -0.00564 0.00837 0.00921
Zn1 0.00159 0.00362 0.00894
Zn2 0.00187 0.00337 0.00929
Zn3 0.00100 0.00289 -0.00370
As1 -0.07750 -0.20706 0.17655
As2 -0.00121 0.00292 -0.00974
Ag1 -0.00397 0.00014 -0.00607
Ag2 0.00287 0.00484 0.00772

O4 moved by 0.00350 0.00431 -0.01394; energy -40016.075038
O1 0.01140 0.01343 0.00134
O2 0.00312 -0.00031 -0.01268
O3 -0.00135 0.02157 -0.04203
O4 -0.10098 -0.24808 0.25449
O5 -0.00170 0.01456 0.00872
O6 -0.00617 0.02591 -0.02553
O7 -0.00527 -0.00230 -0.00777
O8 0.01826 0.01525 0.00207
O9 0.00606 -0.00967 -0.00926
Zn1 -0.00062 -0.00353 -0.00842
Zn2 -0.00057 -0.00296 -0.00917
Zn3 0.00161 -0.00231 -0.00012
As1 0.07373 0.18944 -0.16553
As2 0.00128 -0.00509 0.01408
Ag1 0.00449 -0.00104 0.00727
Ag2 -0.00331 -0.00488 -0.00743

O5 moved by 0.01500 0.00000 0.00000; energy -40016.076148
O1 0.01113 0.00088 0.00099
O2 0.00243 0.00442 -0.01211
O3 -0.01048 0.00004 -0.00095
O4 -0.00899 -0.00461 -0.00142
O5 -0.18532 0.13281 0.05742
O6 -0.00410 0.00005 -0.00243
O7 0.00204 -0.00277 0.00345
O8 0.03283 -0.01732 -0.00570
O9 -0.00117 0.00196 -0.00804
Zn1 -0.01136 -0.00205 -0.00235
Zn2 0.02378 0.02238 0.00459
Zn3 0.00051 -0.00166 -0.00057
As1 0.13735 -0.13315 -0.05678
As2 0.00609 0.00307 0.01024
Ag1 -0.00203 -0.00050 0.00384
Ag2 0.00727 -0.00355 0.00983

O5 moved by -0.01500 0.00000 0.00000; energy -40016.076125
O1 -0.01121 0.00078 -0.00066
O2 -0.00325 -0.00372 0.01005
O3 0.00950 0.00125 -0.00057
O4 0.00896 0.00570 0.00182
O5 0.18857 -0.14055 -0.06044
O6 0.00276 0.00176 0.00070
O7 -0.00312 0.00229 -0.00500
O8 -0.03416 0.01667 0.00499
O9 0.00137 -0.00295 0.00795
Zn1 0.01226 0.00218 0.00308
Zn2 -0.02353 -0.02340 -0.00493
Zn3 0.00034 0.00156 -0.00039
As1 -0.13784 0.14098 0.06127
As2 -0.00609 -0.00509 -0.00606
Ag1 0.00266 -0.00044 -0.00280
Ag2 -0.00724 0.00297 -0.00899

O5 moved by -0.00200 0.01487 0.00000; energy -40016.074468
O1 0.00257 0.00755 0.00770
O2 0.00973 0.00674 -0.01292
O3 -0.00219 0.01092 0.02363
O4 -0.01410 0.06018 -0.00242
O5 0.17007 -0.39298 -0.13786
O6 -0.00448 0.01014 0.01614
O7 -0.00163 -0.00120 -0.00686
O8 -0.01851 0.00047 0.00173
O9 0.00135 -0.00451 -0.00464
Zn1 0.00240 0.00649 0.00340
Zn2 0.02850 0.01306 0.00843
Zn3 -0.00086 -0.00335 -0.00382
As1 -0.16169 0.28225 0.11234
As2 0.00273 0.00702 0.00640
Ag1 -0.00142 -0.00074 -0.00261
Ag2 -0.01248 -0.00202 -0.00863

O5 moved by 0.00200 -0.01487 0.00000; energy -40016.074615
O1 -0.00243 -0.00578 -0.00725
O2 -0.01079 -0.00587 0.01086
O3 0.00107 -0.00941 -0.02426
O4 0.01363 -0.05759 0.00264
O5 -0.15101 0.37057 0.12701
O6 0.00311 -0.00824 -0.01827
O7 0.00053 0.00072 0.00537
O8 0.01768 -0.00194 -0.00262
O9 -0.00105 0.00336 0.00476
Zn1 -0.00135 -0.00642 -0.00292
Zn2 -0.02991 -0.01509 -0.00936
Zn3 0.00160 0.00329 0.00285
As1 0.14711 -0.25982 -0.09962
As2 -0.00274 -0.00920 -0.00223
Ag1 0.00197 -0.00019 0.00375
Ag2 0.01259 0.00161 0.00932

O5 moved by -0.00350 -0.00431 0.01394; energy -40016.076883
O1 -0.00056 0.00202 -0.00019
O2 -0.01031 -0.00797 0.01091
O3 -0.00370 0.02016 0.01146
O4 0.00760 -0.01777 -0.00786
O5 0.05860 -0.04429 -0.09302
O6 -0.00048 0.00915 0.01679
O7 0.00329 -0.00180 0.00818
O8 -0.00618 0.00434 -0.00917
O9 -0.00332 -0.00600 0.01595
Zn1 0.00600 -0.00034 0.00037
Zn2 -0.01027 -0.00506 0.00128
Zn3 0.00352 0.00337 -0.00760
As1 -0.04929 0.05069 0.06772
As2 -0.00291 -0.00316 -0.02224
Ag1 -0.00205 0.00074 -0.00046
Ag2 0.01005 -0.00408 0.00792

O5 moved by 0.00350 0.00431 -0.01394; energy -40016.076862
O1 0.00056 -0.00026 0.00066
O2 0.00921 0.00854 -0.01296
O3 0.00265 -0.01828 -0.01266
O4 -0.00775 0.01912 0.00836
O5 -0.05950 0.04195 0.09524
O6 -0.00085 -0.00763 -0.01885
O7 -0.00453 0.00140 -0.00984
O8 0.00601 -0.00573 0.00807
O9 0.00381 0.00515 -0.01636
Zn1 -0.00506 0.00043 0.00006
Zn2 0.01127 0.00597 -0.00127
Zn3 -0.00271 -0.00352 0.00654
As1 0.05156 -0.05055 -0.06777
As2 0.00296 0.00117 0.02664
Ag1 0.00262 -0.00167 0.00167
Ag2 -0.01026 0.00390 -0.00750

O6 moved by 0.01500 0.00000 0.00000; energy -40016.076615
O1 0.03375 0.00392 0.00269
O2 -0.00984 0.00085 0.00010
O3 0.01593 -0.00417 -0.02011
O4 -0.00538 -0.00109 0.00413
O5 -0.00309 -0.00549 -0.00200
O6 -0.12297 0.03768 -0.00229
O7 0.00422 -0.02065 0.00254
O8 -0.00224 -0.00087 0.00103
O9 0.00035 0.01781 -0.00046
Zn1 -0.01000 -0.00070 0.00057
Zn2 0.00562 -0.00067 -0.00696
Zn3 0.03252 -0.02520 0.00066
As1 0.00700 0.00462 0.00854
As2 0.05133 -0.01465 0.00577
Ag1 0.00393 0.01004 0.00751
Ag2 -0.00113 -0.00143 -0.00170

O6 moved by -0.01500 0.00000 0.00000; energy -40016.076648
O1 -0.03389 -0.00217 -0.00188
O2 0.00898 -0.00015 -0.00209
O3 -0.01675 0.00544 0.01830
O4 0.00519 0.00230 -0.00367
O5 0.00376 0.00309 0.00196
O6 0.11908 -0.03013 -0.00135
O7 -0.00544 0.02062 -0.00409
O8 0.00194 -0.00052 -0.00202
O9 -0.00001 -0.01851 0.00052
Zn1 0.01098 0.00068 -0.00010
Zn2 -0.00490 0.00119 0.00741
Zn3 -0.02929 0.02265 -0.00117
As1 -0.00584 -0.00388 -0.00696
As2 -0.05104 0.00939 -0.00021
Ag1 -0.00346 -0.01135 -0.00673
Ag2 0.00068 0.00135 0.00211

O6 moved by -0.00200 0.01487 0.00000; energy -40016.074428
O1 -0.00454 -0.00477 -0.00599
O2 -0.00041 0.00447 -0.02282
O3 -0.00962 0.00546 0.01251
O4 -0.00092 0.01968 -0.02095
O5 -0.00005 0.00840 0.01187
O6 0.04798 -0.41788 0.13519
O7 -0.02007 0.03635 -0.00667
O8 0.00111 0.00232 0.00461
O9 0.00826 0.02479 0.00097
Zn1 0.00054 0.00590 -0.00880
Zn2 -0.00560 0.00514 0.01409
Zn3 -0.01315 0.00496 -0.00419
As1 -0.00444 -0.01447 -0.00437
As2 -0.01140 0.32250 -0.11717
Ag1 0.00951 -0.00426 0.00757
Ag2 0.00281 0.00141 0.00416

O6 moved by 0.00200 -0.01487 0.00000; energy -40016.074538
O1 0.00459 0.00658 0.00632
O2 -0.00041 -0.00360 0.01995
O3 0.00865 -0.00395 -0.01392
O4 0.00086 -0.01866 0.02190
O5 0.00074 -0.01089 -0.01175
O6 -0.05144 0.39125 -0.12312
O7 0.01805 -0.03560 0.00488
O8 -0.00138 -0.00372 -0.00559
O9 -0.00733 -0.02497 -0.00095
Zn1 0.00047 -0.00558 0.00913
Zn2 0.00632 -0.00469 -0.01390
Zn3 0.01635 -0.00673 0.00358
As1 0.00548 0.01523 0.00582
As2 0.01150 -0.29620 0.10785
Ag1 -0.00925 0.00306 -0.00654
Ag2 -0.00322 -0.00152 -0.00364

O6 moved by -0.00350 -0.00431 0.01394; energy -40016.075634
O1 -0.01331 0.00258 0.00540
O2 0.00359 -0.02376 0.03025
O3 -0.01066 0.00693 0.01456
O4 0.00357 -0.02387 0.02455
O5 -0.00002 0.01332 0.01966
O6 0.01886 0.22330 -0.19802
O7 0.00473 -0.00504 -0.00731
O8 -0.00473 -0.00158 0.00323
O9 -0.00263 -0.01183 -0.00675
Zn1 0.00100 -0.00608 0.00399
Zn2 -0.00121 0.00000 0.00000
Zn3 -0.00346 0.00483 0.00498
As1 0.01256 0.00305 -0.01221
As2 -0.00941 -0.18765 0.11619
Ag1 0.00644 0.00613 0.00648
Ag2 -0.00533 -0.00032 -0.00499

O6 moved by 0.00350 0.00431 -0.01394; energy -40016.075648
O1 0.01286 -0.00078 -0.00509
O2 -0.00460 0.02553 -0.03389
O3 0.00980 -0.00564 -0.01580
O4 -0.00344 0.02446 -0.02354
O5 0.00081 -0.01529 -0.01934
O6 -0.01720 -0.23447 0.19613
O7 -0.00603 0.00470 0.00588
O8 0.00442 0.00021 -0.00420
O9 0.00305 0.01094 0.00690
Zn1 -0.00001 0.00619 -0.00345
Zn2 0.00050 0.00025 0.00281
Zn3 0.00396 -0.00481 -0.00598
As1 -0.01138 -0.00234 0.01365
As2 0.00821 0.19792 -0.11427
Ag1 -0.00589 -0.00711 -0.00521
Ag2 0.00494 0.00024 0.00542

O7 moved by 0.01500 0.00000 0.00000; energy -40016.074722
O1 0.00355 0.01248 -0.00556
O2 0.00223 -0.00891 -0.02757
O3 0.00284 0.00037 -0.00111
O4 0.00001 -0.00031 0.00501
O5 0.00290 -0.00189 0.00468
O6 0.00417 -0.01792 0.00030
O7 -0.37828 0.14599 0.13593
O8 -0.00218 -0.00356 -0.01254
O9 0.06777 -0.00376 0.00873
Zn1 0.01770 0.01891 -0.02639
Zn2 0.00354 0.00040 0.00472
Zn3 -0.00755 -0.00569 -0.00301
As1 0.00907 0.00267 -0.00135
As2 0.27090 -0.13977 -0.08221
Ag1 0.00020 0.00102 0.00255
Ag2 0.00312 -0.00001 -0.00218

O7 moved by -0.01500 0.00000 0.00000; energy -40016.074834
O1 -0.00360 -0.01065 0.00607
O2 -0.00320 0.00947 0.02482
O3 -0.00391 0.00107 -0.00035
O4 -0.00021 0.00145 -0.00457
O5 -0.00225 -0.00040 -0.00458
O6 -0.00549 0.01923 -0.00221
O7 0.35823 -0.13018 -0.13177
O8 0.00192 0.00217 0.01163
O9 -0.06598 0.00277 -0.00855
Zn1 -0.01952 -0.02025 0.02943
Zn2 -0.00283 0.00019 -0.00461
Zn3 0.00840 0.00543 0.00191
As1 -0.00786 -0.00197 0.00305
As2 -0.25063 0.12366 0.07841
Ag1 0.00045 -0.00193 -0.00133
Ag2 -0.00354 -0.00007 0.00265

O7 moved by -0.00200 0.01487 0.00000; energy -40016.076012
O1 0.00292 0.00988 -0.00311
O2 -0.00681 -0.00239 0.01225
O3 -0.00300 0.00266 0.00034
O4 0.00339 0.00733 0.00481
O5 -0.00252 -0.00233 -0.00332
O6 -0.02130 0.03609 -0.00111
O7 0.17983 -0.18052 -0.04031
O8 0.00249 -0.00040 -0.00059
O9 -0.00366 -0.00896 -0.00130
Zn1 0.01617 0.01304 -0.01225
Zn2 0.00186 -0.00324 0.00044
Zn3 0.00191 -0.00903 -0.00195
As1 -0.00407 0.00244 -0.00090
As2 -0.15886 0.13263 0.05358
Ag1 -0.00731 0.00386 -0.00898
Ag2 -0.00104 -0.00106 0.00242

O7 moved by 0.00200 -0.01487 0.00000; energy -40016.075998
O1 -0.00306 -0.00804 0.00363
O2 0.00600 0.00335 -0.01463
O3 0.00197 -0.00121 -0.00183
O4 -0.00349 -0.00619 -0.00421
O5 0.00319 0.00007 0.00339
O6 0.02091 -0.03530 -0.00068
O7 -0.19165 0.18227 0.04331
O8 -0.00276 -0.00099 -0.00057
O9 0.00395 0.00795 0.00135
Zn1 -0.01525 -0.01249 0.01278
Zn2 -0.00109 0.00385 -0.00049
Zn3 -0.00127 0.00903 0.00087
As1 0.00526 -0.00169 0.00254
As2 0.16917 -0.13779 -0.05285
Ag1 0.00746 -0.00384 0.00937
Ag2 0.00064 0.00102 -0.00198

O7 moved by -0.00350 -0.00431 0.01394; energy -40016.076209
O1 -0.00406 -0.01400 0.00821
O2 -0.02546 0.01740 0.02547
O3 0.00057 0.00160 0.00049
O4 0.00047 0.00533 0.00698
O5 0.00445 -0.00581 0.00819
O6 0.00718 -0.00935 -0.00859
O7 0.17134 -0.00614 -0.14995
O8 -0.00289 0.00155 0.02219
O9 -0.02021 0.00171 -0.01326
Zn1 -0.03082 -0.02281 0.02955
Zn2 0.00026 0.00276 -0.01274
Zn3 0.00140 0.00258 0.00301
As1 -0.00455 -0.00285 -0.01051
As2 -0.10532 0.03930 0.08267
Ag1 0.00826 -0.01311 0.00902
Ag2 -0.00062 0.00184 -0.00073

O7 moved by 0.00350 0.00431 -0.01394; energy -40016.076244
O1 0.00384 0.01556 -0.00775
O2 0.02530 -0.01724 -0.02844
O3 -0.00156 -0.00017 -0.00184
O4 -0.00051 -0.00408 -0.00652
O5 -0.00367 0.00349 -0.00801
O6 -0.00860 0.01125 0.00669
O7 -0.16947 0.00856 0.14588
O8 0.00254 -0.00287 -0.02287
O9 0.02031 -0.00278 0.01336
Zn1 0.02792 0.02124 -0.02668
Zn2 0.00043 -0.00214 0.01292
Zn3 -0.00050 -0.00265 -0.00401
As1 0.00558 0.00347 0.01189
As2 0.10628 -0.04262 -0.07743
Ag1 -0.00805 0.01297 -0.00820
Ag2 0.00014 -0.00197 0.00101

O8 moved by 0.01500 0.00000 0.00000; energy -40016.074185
O1 0.00294 0.01044 0.00496
O2 -0.00458 -0.00052 0.00027
O3 0.01909 0.00299 0.01439
O4 0.02068 0.02029 -0.00898
O5 0.03438 -0.01529 -0.00246
O6 -0.00278 0.00188 -0.00614
O7 -0.00272 0.00216 -0.00337
O8 -0.45351 -0.06290 -0.04793
O9 0.00702 -0.00116 0.00494
Zn1 0.00607 -0.00166 0.00623
Zn2 0.01185 0.00302 0.00168
Zn3 -0.00470 0.00135 -0.00040
As1 0.37083 0.04312 0.03908
As2 0.00026 -0.00609 0.00492
Ag1 0.00012 0.00147 -0.00553
Ag2 -0.00496 0.00089 -0.00166

O8 moved by -0.01500 0.00000 0.00000; energy -40016.074377
O1 -0.00282 -0.00847 -0.00446
O2 0.00367 0.00131 -0.00245
O3 -0.01961 -0.00140 -0.01514
O4 -0.02016 -0.01824 0.00902
O5 -0.03262 0.01225 0.00238
O6 0.00140 -0.00007 0.00416
O7 0.00138 -0.00259 0.00203
O8 0.41563 0.05604 0.04105
O9 -0.00677 0.00011 -0.00504
Zn1 -0.00516 0.00147 -0.00601
Zn2 -0.01084 -0.00232 -0.00161
Zn3 0.00543 -0.00145 -0.00061
As1 -0.33393 -0.03721 -0.03215
As2 -0.00012 0.00387 -0.00050
Ag1 0.00012 -0.00242 0.00738
Ag2 0.00439 -0.00088 0.00197

O8 moved by -0.00200 0.01487 0.00000; energy -40016.077015
O1 0.00172 0.01910 0.00523
O2 -0.00241 0.01477 0.00173
O3 0.00441 -0.00349 0.00278
O4 0.02388 0.00879 -0.00584
O5 -0.02080 -0.00034 0.00116
O6 -0.00056 0.00376 -0.00032
O7 -0.00317 -0.00060 0.00124
O8 -0.00003 -0.06983 -0.03462
O9 0.00001 -0.00113 0.00046
Zn1 0.00850 0.01025 0.02414
Zn2 0.00158 -0.01508 0.00063
Zn3 -0.00293 -0.00205 0.00171
As1 -0.01329 0.04137 0.00228
As2 0.00095 -0.00148 -0.00018
Ag1 0.00126 -0.00199 0.00003
Ag2 0.00086 -0.00205 -0.00040

O8 moved by 0.00200 -0.01487 0.00000; energy -40016.077037
O1 -0.00194 -0.01745 -0.00498
O2 0.00159 -0.01386 -0.00356
O3 -0.00545 0.00486 -0.00418
O4 -0.02367 -0.00763 0.00617
O5 0.02179 -0.00190 -0.00112
O6 -0.00077 -0.00198 -0.00155
O7 0.00196 0.00020 -0.00272
O8 0.00218 0.06849 0.03461
O9 0.00033 0.00009 -0.00042
Zn1 -0.00782 -0.00987 -0.02414
Zn2 -0.00097 0.01564 -0.00045
Zn3 0.00376 0.00197 -0.00269
As1 0.01168 -0.04089 -0.00102
As2 -0.00092 -0.00067 0.00431
Ag1 -0.00050 0.00105 0.00093
Ag2 -0.00128 0.00196 0.00082

O8 moved by -0.00350 -0.00431 0.01394; energy -40016.076541
O1 0.00114 0.00481 0.00388
O2 0.00140 0.00095 0.00384
O3 0.01414 0.00493 0.00342
O4 -0.02318 -0.01273 -0.00272
O5 -0.00760 0.00373 -0.00902
O6 0.00132 0.00479 0.00594
O7 -0.01041 -0.00232 0.01848
O8 0.07896 -0.00156 -0.12389
O9 0.00387 0.00208 0.00511
Zn1 0.00997 0.01338 0.03895
Zn2 -0.00006 0.00697 0.00191
Zn3 0.00010 0.00241 -0.01180
As1 -0.05511 -0.01768 0.04981
As2 0.00204 -0.01050 -0.00512
Ag1 -0.01670 0.00230 0.01755
Ag2 0.00011 -0.00155 0.00367

O8 moved by 0.00350 0.00431 -0.01394; energy -40016.076557
O1 -0.00125 -0.00301 -0.00347
O2 -0.00219 -0.00024 -0.00606
O3 -0.01499 -0.00341 -0.00467
O4 0.02348 0.01426 0.00335
O5 0.00816 -0.00604 0.00921
O6 -0.00258 -0.00296 -0.00772
O7 0.00945 0.00177 -0.02032
O8 -0.07502 0.00210 0.12273
O9 -0.00355 -0.00312 -0.00510
Zn1 -0.01013 -0.01495 -0.04067
Zn2 0.00078 -0.00641 -0.00184
Zn3 0.00067 -0.00252 0.01077
As1 0.05392 0.01779 -0.04777
As2 -0.00215 0.00842 0.00939
Ag1 0.01592 -0.00315 -0.01457
Ag2 -0.00055 0.00146 -0.00323

O9 moved by 0.01500 0.00000 0.00000; energy -40016.075140
O1 0.00983 -0.00055 0.00761
O2 0.00460 0.00663 0.01234
O3 -0.00279 0.00135 -0.00107
O4 0.00174 0.00067 -0.00561
O5 -0.00090 -0.00008 -0.00380
O6 -0.00046 0.00865 -0.00149
O7 0.06555 0.00483 -0.00421
O8 0.00679 0.00007 0.00552
O9 -0.31833 -0.08238 -0.12680
Zn1 0.03212 -0.03186 0.04262
Zn2 -0.00335 0.00042 -0.00268
Zn3 0.01513 -0.01574 -0.00021
As1 -0.00350 -0.00277 0.00415
As2 0.19750 0.11098 0.07612
Ag1 -0.00157 -0.00077 -0.00160
Ag2 -0.00235 0.00054 -0.00088

O9 moved by -0.01500 0.00000 0.00000; energy -40016.075082
O1 -0.00993 0.00234 -0.00709
O2 -0.00537 -0.00601 -0.01497
O3 0.00171 -0.00006 -0.00019
O4 -0.00178 0.00049 0.00604
O5 0.00164 -0.00216 0.00386
O6 -0.00083 -0.00712 -0.00034
O7 -0.06820 -0.00544 0.00269
O8 -0.00700 -0.00146 -0.00641
O9 0.32927 0.09636 0.13106
Zn1 -0.02775 0.02949 -0.03895
Zn2 0.00405 0.00018 0.00279
Zn3 -0.01402 0.01561 -0.00084
As1 0.00454 0.00344 -0.00267
As2 -0.21043 -0.12479 -0.07921
Ag1 0.00217 -0.00027 0.00285
Ag2 0.00192 -0.00061 0.00139

O9 moved by -0.00200 0.01487 0.00000; energy -40016.075857
O1 -0.00118 0.02042 0.00025
O2 0.00642 -0.00264 0.00645
O3 0.00164 0.01360 -0.01862
O4 -0.01069 0.00538 0.00962
O5 0.00294 -0.00488 -0.00593
O6 0.01699 0.02671 -0.00003
O7 -0.01269 -0.00977 -0.00143
O8 -0.00172 -0.00150 0.00107
O9 -0.04288 -0.23246 -0.02107
Zn1 -0.03173 0.02782 -0.02740
Zn2 0.00197 -0.00219 0.00343
Zn3 -0.00919 0.03750 0.00895
As1 0.00478 0.01276 0.00702
As2 0.08103 0.11374 0.04003
Ag1 -0.00308 -0.00300 -0.00197
Ag2 -0.00261 -0.00149 -0.00036

O9 moved by 0.00200 -0.01487 0.00000; energy -40016.075902
O1 0.00115 -0.01863 0.00031
O2 -0.00731 0.00360 -0.00864
O3 -0.00261 -0.01193 0.01680
O4 0.01041 -0.00421 -0.00897
O5 -0.00226 0.00262 0.00597
O6 -0.01896 -0.02577 -0.00180
O7 0.01157 0.00937 -0.00001
O8 0.00138 0.00008 -0.00214
O9 0.04782 0.22622 0.02015
Zn1 0.03435 -0.02770 0.02935
Zn2 -0.00121 0.00278 -0.00345
Zn3 0.00846 -0.03116 -0.00868
As1 -0.00355 -0.01194 -0.00537
As2 -0.08505 -0.11683 -0.03748
Ag1 0.00364 0.00210 0.00321
Ag2 0.00216 0.00139 0.00077

O9 moved by -0.00350 -0.00431 0.01394; energy -40016.076878
O1 0.00493 -0.00453 0.00356
O2 0.01590 0.01165 0.01117
O3 0.00030 -0.00783 0.01179
O4 -0.00400 0.00395 0.00819
O5 -0.00762 -0.00580 0.01561
O6 -0.00642 -0.00810 -0.00776
O7 -0.00711 0.00102 -0.01098
O8 0.00307 0.00038 0.00401
O9 -0.02013 0.05470 -0.08308
Zn1 0.02739 -0.02079 0.02594
Zn2 0.00209 0.00159 -0.00649
Zn3 0.00066 -0.00217 0.00349
As1 0.00141 -0.00516 -0.01322
As2 -0.01029 -0.01989 0.03926
Ag1 0.00164 -0.00016 0.00194
Ag2 -0.00183 0.00112 -0.00342

O9 moved by 0.00350 0.00431 -0.01394; energy -40016.076874
O1 -0.00495 0.00629 -0.00312
O2 -0.01703 -0.01107 -0.01355
O3 -0.00133 0.00953 -0.01327
O4 0.00382 -0.00269 -0.00774
O5 0.00806 0.00339 -0.01517
O6 0.00501 0.00973 0.00580
O7 0.00612 -0.00141 0.00944
O8 -0.00334 -0.00173 -0.00500
O9 0.01703 -0.05600 0.08217
Zn1 -0.02491 0.02035 -0.02516
Zn2 -0.00134 -0.00094 0.00661
Zn3 0.00030 0.00162 -0.00450
As1 -0.00018 0.00572 0.01478
As2 0.01245 0.01915 -0.03434
Ag1 -0.00106 -0.00075 -0.00079
Ag2 0.00136 -0.00119 0.00386

Zn1 moved by 0.01500 0.00000 0.00000; energy -40016.076604
O1 0.00559 -0.01850 0.00342
O2 -0.01010 0.00013 -0.00068
O3 -0.00099 0.00282 -0.00339
O4 -0.00491 0.00045 0.00014
O5 -0.01139 -0.00084 0.00303
O6 -0.01115 -0.00044 -0.00343
O7 0.01929 0.01881 -0.02325
O8 0.00540 0.00830 0.01463
O9 0.02846 -0.02874 0.02510
Zn1 -0.12497 0.02298 -0.04251
Zn2 0.00907 -0.00753 0.00464
Zn3 0.00415 -0.00704 -0.00060
As1 0.02653 0.00251 0.01624
As2 0.06988 0.00289 0.01145
Ag1 -0.00260 0.00278 -0.00043
Ag2 -0.00228 0.00143 -0.00436

Zn1 moved by -0.01500 0.00000 0.00000; energy -40016.076581
O1 -0.00621 0.02159 -0.00297
O2 0.00928 0.00064 -0.00148
O3 0.00002 -0.00144 0.00194
O4 0.00480 0.00067 0.00026
O5 0.01223 -0.00146 -0.00314
O6 0.00983 0.00231 0.00160
O7 -0.01794 -0.01792 0.01925
O8 -0.00583 -0.00968 -0.01536
O9 -0.03143 0.02994 -0.02812
Zn1 0.12744 -0.02822 0.04875
Zn2 -0.00847 0.00794 -0.00446
Zn3 -0.00322 0.00702 -0.00044
As1 -0.02569 -0.00148 -0.01424
As2 -0.06994 -0.00469 -0.00793
Ag1 0.00318 -0.00371 0.00156
Ag2 0.00193 -0.00152 0.00479

Zn1 moved by -0.00200 0.01487 0.00000; energy -40016.075946
O1 -0.01292 0.13220 -0.01176
O2 0.00210 0.00406 0.00926
O3 -0.00500 -0.00246 -0.00585
O4 -0.00300 -0.00622 0.00102
O5 -0.00022 0.00499 0.00063
O6 0.00003 0.00669 -0.00556
O7 0.01634 0.01256 -0.01181
O8 -0.00237 0.00789 0.01537
O9 -0.03494 0.02712 -0.02642
Zn1 0.04266 -0.20615 0.04370
Zn2 -0.02105 0.01107 -0.01289
Zn3 0.00869 0.02853 0.00711
As1 0.01759 0.00263 0.00423
As2 -0.01038 -0.02765 0.00014
Ag1 -0.00137 0.00353 0.00308
Ag2 0.00382 0.00121 -0.01023

Zn1 moved by 0.00200 -0.01487 0.00000; energy -40016.075874
O1 0.01424 -0.14457 0.01399
O2 -0.00295 -0.00327 -0.01148
O3 0.00401 0.00390 0.00451
O4 0.00289 0.00744 -0.00059
O5 0.00083 -0.00728 -0.00050
O6 -0.00139 -0.00498 0.00371
O7 -0.01750 -0.01330 0.01027
O8 0.00223 -0.00943 -0.01614
O9 0.03379 -0.02805 0.02515
Zn1 -0.04172 0.22101 -0.04423
Zn2 0.02213 -0.01057 0.01319
Zn3 -0.00811 -0.02883 -0.00826
As1 -0.01652 -0.00210 -0.00276
As2 0.01039 0.02574 0.00430
Ag1 0.00198 -0.00448 -0.00195
Ag2 -0.00432 -0.00125 0.01080

Zn1 moved by -0.00350 -0.00431 0.01394; energy -40016.076489
O1 0.00497 -0.05556 0.00898
O2 0.00234 -0.00366 -0.01782
O3 -0.00554 -0.00107 -0.01020
O4 -0.00379 -0.00284 0.00556
O5 0.00122 -0.00040 -0.00062
O6 0.00226 -0.00877 0.00229
O7 -0.03455 -0.02343 0.02391
O8 0.00532 0.01863 0.04055
O9 0.03894 -0.02183 0.02844
Zn1 -0.02165 0.08894 -0.12817
Zn2 0.00824 -0.00567 -0.00116
Zn3 -0.00379 -0.01219 -0.00791
As1 0.02364 0.01323 0.00706
As2 -0.01421 0.02733 0.02091
Ag1 -0.00065 -0.00700 0.01215
Ag2 -0.00274 -0.00570 0.01604

Zn1 moved by 0.00350 0.00431 -0.01394; energy -40016.076471
O1 -0.00481 0.05642 -0.00947
O2 -0.00326 0.00446 0.01555
O3 0.00460 0.00251 0.00877
O4 0.00366 0.00400 -0.00505
O5 -0.00046 -0.00193 0.00071
O6 -0.00365 0.01058 -0.00419
O7 0.03726 0.02449 -0.02784
O8 -0.00435 -0.01830 -0.03911
O9 -0.04046 0.02125 -0.02885
Zn1 0.01894 -0.09185 0.13005
Zn2 -0.00758 0.00627 0.00110
Zn3 0.00470 0.01210 0.00693
As1 -0.02271 -0.01242 -0.00555
As2 0.01460 -0.02926 -0.01651
Ag1 0.00124 0.00616 -0.01097
Ag2 0.00227 0.00553 -0.01555

Zn2 moved by 0.01500 0.00000 0.00000; energy -40016.075711
O1 0.11260 -0.00537 0.05047
O2 0.00498 -0.00046 -0.00573
O3 0.00017 0.00031 -0.01340
O4 0.05367 -0.05034 -0.00030
O5 0.02424 0.03233 0.00471
O6 0.00464 -0.00434 -0.00244
O7 0.00258 0.00169 0.00054
O8 0.01117 0.00210 0.00275
O9 -0.00352 0.00061 0.00128
Zn1 0.00924 -0.02042 0.00453
Zn2 -0.24291 0.04048 -0.04721
Zn3 0.02623 0.00269 -0.00213
As1 -0.02745 -0.01182 0.01944
As2 -0.00055 0.01279 -0.01409
Ag1 0.00037 -0.00096 0.00111
Ag2 0.02453 0.00071 0.00048

Zn2 moved by -0.01500 0.00000 0.00000; energy -40016.075663
O1 -0.12375 0.00805 -0.05560
O2 -0.00567 0.00129 0.00380
O3 -0.00117 0.00113 0.01201
O4 -0.05085 0.04765 0.00113
O5 -0.02307 -0.03293 -0.00416
O6 -0.00588 0.00627 0.00001
O7 -0.00379 -0.00213 -0.00206
O8 -0.01152 -0.00351 -0.00377
O9 0.00389 -0.00160 -0.00123
Zn1 -0.00831 0.02080 -0.00415
Zn2 0.25107 -0.03876 0.05249
Zn3 -0.02542 -0.00285 0.00086
As1 0.02865 0.01237 -0.01803
As2 0.00053 -0.01507 0.01832
Ag1 0.00023 0.00006 0.00010
Ag2 -0.02496 -0.00075 0.00029

Zn2 moved by -0.00200 0.01487 0.00000; energy -40016.076620
O1 -0.02976 0.00968 -0.01316
O2 0.00101 0.00042 -0.00016
O3 0.00055 -0.00709 0.00185
O4 -0.03293 0.02620 0.00331
O5 0.02081 0.01275 0.00498
O6 -0.00227 0.00642 0.00034
O7 -0.00093 -0.00396 0.00068
O8 0.00100 -0.01601 0.00219
O9 0.00080 -0.00311 0.00050
Zn1 -0.00846 0.01258 -0.00571
Zn2 0.06876 -0.11422 0.01468
Zn3 -0.00688 -0.00440 0.00881
As1 -0.01365 0.08361 -0.00974
As2 0.00285 0.00665 -0.00997
Ag1 0.00097 -0.00046 0.00126
Ag2 -0.00187 -0.00906 0.00015

Zn2 moved by 0.00200 -0.01487 0.00000; energy -40016.076601
O1 0.03073 -0.00867 0.01408
O2 -0.00185 0.00050 -0.00215
O3 -0.00163 0.00848 -0.00333
O4 0.03658 -0.02805 -0.00243
O5 -0.01830 -0.01281 -0.00405
O6 0.00097 -0.00458 -0.00223
O7 -0.00029 0.00361 -0.00208
O8 -0.00128 0.01474 -0.00327
O9 -0.00043 0.00213 -0.00040
Zn1 0.00922 -0.01249 0.00597
Zn2 -0.07542 0.11617 -0.01629
Zn3 0.00769 0.00441 -0.00986
As1 0.01567 -0.08284 0.01183
As2 -0.00277 -0.00912 0.01398
Ag1 -0.00039 -0.00043 0.00002
Ag2 0.00148 0.00896 0.00023

Zn2 moved by -0.00350 -0.00431 0.01394; energy -40016.076911
O1 0.02077 -0.00061 0.01418
O2 -0.01003 0.00162 0.01311
O3 -0.00165 0.00310 -0.00294
O4 -0.00126 -0.00473 0.00616
O5 -0.00741 -0.00486 0.00272
O6 -0.00771 0.01317 -0.00147
O7 0.00305 0.00133 -0.01301
O8 -0.00209 0.00375 0.00036
O9 -0.00161 0.00276 -0.00684
Zn1 0.00490 -0.00973 -0.00280
Zn2 0.00028 0.03117 -0.08062
Zn3 -0.00875 0.01020 0.00116
As1 0.01966 -0.01599 0.00122
As2 -0.00166 -0.03654 0.06058
Ag1 0.00138 0.00268 0.00856
Ag2 -0.00788 0.00269 -0.00036

Zn2 moved by 0.00350 0.00431 -0.01394; energy -40016.076923
O1 -0.02050 0.00225 -0.01328
O2 0.00795 -0.00095 -0.01116
O3 0.00056 -0.00164 0.00173
O4 0.00086 0.00614 -0.00582
O5 0.00793 0.00241 -0.00254
O6 0.00759 -0.01096 -0.00280
O7 -0.00408 -0.00186 0.01135
O8 0.00168 -0.00507 -0.00124
O9 0.00181 -0.00393 0.00669
Zn1 -0.00391 0.00965 0.00352
Zn2 0.00031 -0.03073 0.07894
Zn3 0.00982 -0.01034 -0.00199
As1 -0.01810 0.01654 -0.00025
As2 0.00179 0.03492 -0.05623
Ag1 -0.00089 -0.00368 -0.00751
Ag2 0.00717 -0.00274 0.00061

Zn3 moved by 0.01500 0.00000 0.00000; energy -40016.076551
O1 0.05941 0.04869 0.04521
O2 -0.00069 0.00460 -0.00811
O3 0.00444 0.00343 -0.00428
O4 0.00585 -0.00332 0.00068
O5 0.00042 -0.00239 0.00302
O6 0.02893 -0.00861 -0.00078
O7 -0.00859 0.00037 -0.00157
O8 -0.00526 -0.00475 -0.00334
O9 0.01458 -0.00732 0.00173
Zn1 0.00413 0.00899 -0.00060
Zn2 0.02614 -0.00349 -0.00451
Zn3 -0.13195 -0.02881 -0.03490
As1 0.00741 0.01425 -0.01301
As2 -0.01250 -0.02083 0.01408
Ag1 0.01137 0.00057 0.00329
Ag2 -0.00370 -0.00140 0.00311

Zn3 moved by -0.01500 0.00000 0.00000; energy -40016.076534
O1 -0.05668 -0.04341 -0.04159
O2 -0.00022 -0.00381 0.00602
O3 -0.00569 -0.00204 0.00279
O4 -0.00640 0.00427 0.00056
O5 0.00026 0.00007 -0.00298
O6 -0.03289 0.01288 -0.00169
O7 0.00737 -0.00069 0.00007
O8 0.00488 0.00336 0.00233
O9 -0.01457 0.00651 -0.00170
Zn1 -0.00323 -0.00895 0.00115
Zn2 -0.02551 0.00429 0.00491
Zn3 0.13369 0.02239 0.03024
As1 -0.00616 -0.01349 0.01472
As2 0.01274 0.01886 -0.00984
Ag1 -0.01083 -0.00152 -0.00224
Ag2 0.00324 0.00129 -0.00274

Zn3 moved by -0.00200 0.01487 0.00000; energy -40016.076419
O1 0.04797 0.03841 0.03209
O2 -0.00522 -0.00615 -0.00505
O3 0.00346 0.00491 -0.00714
O4 -0.00345 0.00503 0.00356
O5 -0.00124 -0.00454 0.00177
O6 -0.02956 0.00562 -0.00123
O7 -0.00498 -0.01004 -0.00226
O8 0.00187 -0.00200 0.00226
O9 -0.01667 0.02943 0.00320
Zn1 -0.00680 0.02659 -0.00564
Zn2 -0.00034 -0.00326 0.01107
Zn3 -0.00758 -0.15063 -0.03713
As1 0.00036 0.00493 -0.00921
As2 0.02552 0.06826 0.00888
Ag1 -0.00182 -0.00621 -0.00124
Ag2 -0.00153 -0.00034 0.00610

Zn3 moved by 0.00200 -0.01487 0.00000; energy -40016.076394
O1 -0.04631 -0.03655 -0.03050
O2 0.00439 0.00702 0.00302
O3 -0.00449 -0.00374 0.00573
O4 0.00330 -0.00387 -0.00315
O5 0.00197 0.00220 -0.00180
O6 0.02607 -0.00257 -0.00114
O7 0.00392 0.00964 0.00074
O8 -0.00226 0.00056 -0.00332
O9 0.01834 -0.03691 -0.00444
Zn1 0.00811 -0.02650 0.00636
Zn2 0.00104 0.00377 -0.01097
Zn3 0.00771 0.15614 0.03689
As1 0.00086 -0.00388 0.01092
As2 -0.02606 -0.07084 -0.00502
Ag1 0.00232 0.00532 0.00242
Ag2 0.00107 0.00020 -0.00572

Zn3 moved by -0.00350 -0.00431 0.01394; energy -40016.076866
O1 0.01489 0.00943 0.01266
O2 0.00000 0.00094 -0.00321
O3 -0.01127 -0.00866 0.01672
O4 -0.00786 0.00716 -0.00069
O5 0.00070 -0.00289 -0.00930
O6 -0.00013 -0.00092 0.00355
O7 0.00056 0.00091 0.00231
O8 0.00080 0.00290 -0.01111
O9 0.00153 0.00016 0.00505
Zn1 0.00153 -0.00297 -0.00306
Zn2 -0.00799 0.01103 0.00193
Zn3 0.00907 0.01240 -0.08934
As1 0.00314 -0.02178 0.06112
As2 0.00416 -0.01523 0.00002
Ag1 -0.00977 0.00313 0.00255
Ag2 0.00064 0.00437 0.01082

Zn3 moved by 0.00350 0.00431 -0.01394; energy -40016.076868
O1 -0.01537 -0.00801 -0.01282
O2 -0.00084 -0.00014 0.00092
O3 0.01130 0.01125 -0.02332
O4 0.00608 -0.00665 0.00356
O5 -0.00002 0.00076 0.00949
O6 -0.00115 0.00267 -0.00543
O7 -0.00179 -0.00126 -0.00388
O8 -0.00096 -0.00419 0.01021
O9 -0.00128 -0.00100 -0.00507
Zn1 -0.00064 0.00292 0.00340
Zn2 0.00843 -0.01025 -0.00199
Zn3 -0.00721 -0.01299 0.09157
As1 -0.00222 0.02219 -0.05976
As2 -0.00399 0.01312 0.00466
Ag1 0.01061 -0.00410 -0.00126
Ag2 -0.00097 -0.00432 -0.01027

As1 moved by 0.01500 0.00000 0.00000; energy -40016.072523
O1 -0.00261 -0.00851 -0.00587
O2 0.00692 0.00242 0.00132
O3 0.06437 0.02425 0.08659
O4 0.06698 0.05988 -0.04589
O5 0.13867 -0.14199 -0.06375
O6 0.00570 -0.00326 0.01221
O7 0.00783 -0.00378 -0.00518
O8 0.33390 0.03139 0.03705
O9 -0.00385 0.00311 0.00099
Zn1 0.02644 0.02064 0.03797
Zn2 -0.02755 -0.01820 0.00761
Zn3 0.00714 0.00062 0.00424
As1 -0.66310 0.02217 -0.03769
As2 -0.01039 0.00717 -0.02034
Ag1 0.03191 -0.00099 -0.01292
Ag2 0.01763 0.00509 0.00368

As1 moved by -0.01500 0.00000 0.00000; energy -40016.072313
O1 0.00261 0.01031 0.00634
O2 -0.00786 -0.00168 -0.00355
O3 -0.06701 -0.02253 -0.08664
O4 -0.06837 -0.05872 0.04612
O5 -0.13651 0.13221 0.06059
O6 -0.00714 0.00503 -0.01421
O7 -0.00911 0.00336 0.00369
O8 -0.37087 -0.03805 -0.04375
O9 0.00419 -0.00422 -0.00097
Zn1 -0.02577 -0.02079 -0.03784
Zn2 0.02856 0.01889 -0.00748
Zn3 -0.00643 -0.00069 -0.00534
As1 0.70281 -0.00871 0.04738
As2 0.01049 -0.00926 0.02478
Ag1 -0.03143 0.00004 0.01417
Ag2 -0.01817 -0.00519 -0.00327

As1 moved by -0.00200 0.01487 0.00000; energy -40016.072449
O1 -0.00645 -0.01221 -0.00216
O2 -0.00111 -0.01700 -0.00130
O3 0.00993 0.05759 0.05418
O4 0.05159 0.21754 -0.12970
O5 -0.14589 0.25882 0.10074
O6 0.00265 -0.01276 -0.00325
O7 0.00066 0.00260 -0.00231
O8 -0.00592 0.04129 -0.00036
O9 -0.00242 0.01089 -0.00304
Zn1 -0.00099 -0.00002 0.01029
Zn2 -0.00807 0.08439 0.00353
Zn3 0.01325 0.00615 -0.01928
As1 0.09429 -0.67053 -0.02090
As2 -0.00022 0.00542 0.01621
Ag1 -0.00118 -0.00444 -0.00481
Ag2 -0.00014 0.03227 0.00218

As1 moved by 0.00200 -0.01487 0.00000; energy -40016.072384
O1 0.00660 0.01398 0.00272
O2 0.00058 0.01788 -0.00129
O3 -0.01108 -0.05757 -0.05713
O4 -0.04544 -0.20166 0.11760
O5 0.16286 -0.28325 -0.11227
O6 -0.00406 0.01470 0.00124
O7 -0.00168 -0.00310 0.00063
O8 0.00826 -0.04241 -0.00046
O9 0.00267 -0.01201 0.00298
Zn1 0.00200 0.00024 -0.00961
Zn2 0.00846 -0.08378 -0.00424
Zn3 -0.01245 -0.00617 0.01814
As1 -0.11837 0.67936 0.04889
As2 0.00017 -0.00753 -0.01122
Ag1 0.00167 0.00356 0.00582
Ag2 -0.00021 -0.03223 -0.00177

As1 moved by -0.00350 -0.00431 0.01394; energy -40016.072736
O1 0.00150 0.00799 -0.00939
O2 0.00022 0.00155 0.00401
O3 0.05388 0.04564 0.30041
O4 -0.07052 -0.18428 0.16825
O5 -0.04749 0.04966 0.06931
O6 0.00383 0.00220 -0.01624
O7 -0.00519 -0.00188 -0.01131
O8 -0.05980 -0.01590 0.04722
O9 0.00510 0.00146 -0.01065
Zn1 0.00800 -0.00044 -0.00133
Zn2 0.02775 -0.02663 -0.00037
Zn3 -0.01793 -0.01300 0.05750
As1 0.10841 0.14027 -0.61921
As2 -0.01466 0.00713 0.02660
Ag1 0.01581 -0.00765 0.00924
Ag2 -0.00894 -0.00613 -0.01403

As1 moved by 0.00350 0.00431 -0.01394; energy -40016.072717
O1 -0.00153 -0.00624 0.00982
O2 -0.00104 -0.00062 -0.00603
O3 -0.04689 -0.03770 -0.28255
O4 0.07573 0.20414 -0.17758
O5 0.04754 -0.05140 -0.06758
O6 -0.00513 -0.00039 0.01424
O7 0.00418 0.00160 0.01002
O8 0.06125 0.01522 -0.04869
O9 -0.00490 -0.00237 0.01069
Zn1 -0.00699 0.00039 0.00212
Zn2 -0.02710 0.02760 0.00059
Zn3 0.01898 0.01325 -0.05827
As1 -0.12188 -0.16674 0.60958
As2 0.01472 -0.00958 -0.02255
Ag1 -0.01534 0.00679 -0.00817
Ag2 0.00837 0.00603 0.01436

As2 moved by 0.01500 0.00000 0.00000; energy -40016.072829
O1 -0.00835 -0.00602 -0.00009
O2 0.04285 -0.00020 -0.00122
O3 -0.00420 -0.00062 0.00817
O4 0.00833 -0.00063 0.00063
O5 0.00645 0.00246 -0.00046
O6 0.05040 -0.00253 0.00051
O7 0.24983 -0.12360 -0.08548
O8 0.00007 0.00027 0.00211
O9 0.21084 0.11691 0.07714
Zn1 0.07041 -0.00092 0.00226
Zn2 -0.00013 0.00308 -0.00110
Zn3 -0.01227 0.02423 0.00824
As1 -0.00992 -0.00129 -0.01819
As2 -0.62691 -0.00001 -0.02053
Ag1 0.00931 -0.01215 0.00965
Ag2 0.01327 0.00102 0.01838

As2 moved by -0.01500 0.00000 0.00000; energy -40016.072793
O1 0.00823 0.00801 0.00048
O2 -0.04361 0.00138 0.00247
O3 0.00323 0.00214 -0.00950
O4 -0.00839 0.00179 -0.00014
O5 -0.00572 -0.00470 0.00059
O6 -0.05196 0.00683 -0.00324
O7 -0.27169 0.13766 0.09248
O8 -0.00031 -0.00167 -0.00310
O9 -0.19708 -0.10569 -0.06964
Zn1 -0.06941 0.00128 -0.00115
Zn2 0.00094 -0.00244 0.00117
Zn3 0.01298 -0.02444 -0.00926
As1 0.01095 0.00191 0.01966
As2 0.63415 -0.03227 0.00562
Ag1 -0.00865 0.01135 -0.00839
Ag2 -0.01369 -0.00112 -0.01804

As2 moved by -0.00200 0.01487 0.00000; energy -40016.072423
O1 -0.00493 0.00992 0.00331
O2 -0.00950 0.04122 0.02026
O3 0.00327 -0.00889 -0.00758
O4 0.00114 -0.01084 0.00150
O5 0.00358 0.00704 0.00151
O6 -0.01934 0.29465 -0.10783
O7 -0.17105 0.13639 0.06046
O8 -0.00510 -0.00187 -0.01244
O9 0.09210 0.11624 0.04029
Zn1 -0.00510 -0.02592 0.02298
Zn2 0.01421 0.00965 -0.03131
Zn3 -0.01744 0.06360 -0.00083
As1 0.01011 0.00807 0.01638
As2 0.10292 -0.66951 -0.00121
Ag1 0.00782 0.03325 0.00679
Ag2 -0.00269 -0.00299 -0.01226

As2 moved by 0.00200 -0.01487 0.00000; energy -40016.072335
O1 0.00481 -0.00813 -0.00300
O2 0.00854 -0.04010 -0.01918
O3 -0.00445 0.01037 0.00643
O4 -0.00124 0.01190 -0.00097
O5 -0.00289 -0.00932 -0.00140
O6 0.01811 -0.32209 0.12005
O7 0.15915 -0.13373 -0.05806
O8 0.00481 0.00053 0.01157
O9 -0.08705 -0.11608 -0.03816
Zn1 0.00599 0.02616 -0.02262
Zn2 -0.01356 -0.00909 0.03168
Zn3 0.01855 -0.06375 0.00021
As1 -0.00895 -0.00749 -0.01525
As2 -0.09685 0.69224 -0.01843
Ag1 -0.00738 -0.03430 -0.00573
Ag2 0.00240 0.00287 0.01288

As2 moved by -0.00350 -0.00431 0.01394; energy -40016.072212
O1 0.00134 0.00361 -0.01828
O2 -0.02809 0.00409 0.39173
O3 0.00195 -0.00511 0.00581
O4 0.00322 -0.00282 -0.01276
O5 0.00531 0.00048 -0.02146
O6 -0.00580 -0.19866 0.11618
O7 -0.09858 0.03652 0.07920
O8 0.00383 -0.00241 -0.00492
O9 -0.01000 -0.01899 0.03739
Zn1 -0.00802 0.00721 0.01377
Zn2 -0.01874 -0.01666 0.06010
Zn3 0.02011 -0.01727 0.00014
As1 -0.02046 0.00891 0.02386
As2 0.13215 0.20662 -0.66470
Ag1 -0.00293 -0.00191 -0.01661
Ag2 0.02471 -0.00362 0.01056

As2 moved by 0.00350 0.00431 -0.01394; energy -40016.071995
O1 -0.00140 -0.00174 0.01876
O2 0.02566 -0.00681 -0.43181
O3 -0.00304 0.00646 -0.00743
O4 -0.00335 0.00390 0.01334
O5 -0.00465 -0.00296 0.02105
O6 0.00555 0.18738 -0.11570
O7 0.09630 -0.03571 -0.08209
O8 -0.00398 0.00096 0.00387
O9 0.00858 0.01679 -0.03826
Zn1 0.00875 -0.00700 -0.01357
Zn2 0.01914 0.01676 -0.05985
Zn3 -0.01941 0.01688 -0.00129
As1 0.02132 -0.00754 -0.02210
As2 -0.12797 -0.19181 0.70717
Ag1 0.00363 0.00096 0.01795
Ag2 -0.02515 0.00349 -0.01000

Ag1 moved by 0.01500 0.00000 0.00000; energy -40016.077020
O1 0.00149 0.00193 0.00197
O2 -0.00186 -0.00084 0.00056
O3 0.02652 -0.00915 -0.00441
O4 -0.00278 0.00174 -0.00462
O5 -0.00204 -0.00315 -0.00368
O6 0.00314 0.01109 0.00995
O7 -0.00074 -0.00769 0.00565
O8 -0.00004 0.00021 -0.01808
O9 -0.00174 -0.00417 -0.00012
Zn1 -0.00238 -0.00204 -0.00213
Zn2 0.00042 0.00101 0.00149
Zn3 0.01147 -0.00065 -0.00873
As1 0.03213 0.00319 0.02601
As2 0.00892 0.00780 0.00362
Ag1 -0.06889 -0.00054 -0.00882
Ag2 -0.00363 0.00128 0.00134

Ag1 moved by -0.01500 0.00000 0.00000; energy -40016.076994
O1 -0.00162 -0.00011 -0.00150
O2 0.00108 0.00168 -0.00269
O3 -0.03080 0.01160 0.00257
O4 0.00264 -0.00060 0.00513
O5 0.00264 0.00089 0.00377
O6 -0.00425 -0.00884 -0.01135
O7 -0.00049 0.00724 -0.00722
O8 -0.00005 -0.00156 0.01645
O9 0.00200 0.00311 0.00016
Zn1 0.00339 0.00211 0.00264
Zn2 0.00027 -0.00038 -0.00142
Zn3 -0.01074 0.00055 0.00800
As1 -0.03121 -0.00244 -0.02515
As2 -0.00904 -0.00995 0.00069
Ag1 0.07289 -0.00209 0.01077
Ag2 0.00325 -0.00122 -0.00085

Ag1 moved by -0.00200 0.01487 0.00000; energy -40016.077221
O1 0.00025 -0.00032 -0.00135
O2 0.00267 -0.00275 -0.00393
O3 -0.01704 0.00388 0.00224
O4 0.00017 0.00099 0.00163
O5 0.00063 -0.00114 0.00173
O6 0.00961 -0.00260 0.00680
O7 0.00107 0.00436 -0.01351
O8 0.00172 -0.00204 0.00484
O9 0.00013 -0.00263 -0.00053
Zn1 0.00407 0.00473 -0.00420
Zn2 -0.00015 0.00013 0.00308
Zn3 -0.00001 -0.00558 0.00297
As1 -0.00420 -0.00412 -0.01170
As2 -0.01265 0.02993 0.00751
Ag1 0.01029 -0.04045 -0.00877
Ag2 0.00344 0.01761 0.01319

Ag1 moved by 0.00200 -0.01487 0.00000; energy -40016.077225
O1 -0.00034 0.00214 0.00182
O2 -0.00340 0.00361 0.00184
O3 0.01575 -0.00263 -0.00373
O4 -0.00030 0.00021 -0.00119
O5 0.00006 -0.00111 -0.00164
O6 -0.01060 0.00453 -0.00843
O7 -0.00187 -0.00572 0.01280
O8 -0.00214 0.00072 -0.00574
O9 0.00013 0.00157 0.00054
Zn1 -0.00313 -0.00470 0.00485
Zn2 0.00088 0.00048 -0.00301
Zn3 0.00086 0.00551 -0.00402
As1 0.00524 0.00478 0.01329
As2 0.01303 -0.03213 -0.00313
Ag1 -0.01007 0.04174 0.00934
Ag2 -0.00411 -0.01898 -0.01357

Ag1 moved by -0.00350 -0.00431 0.01394; energy -40016.077269
O1 0.00098 -0.00005 -0.00362
O2 -0.00236 0.00183 0.00564
O3 0.00151 0.00346 0.00014
O4 0.00266 0.00461 -0.00363
O5 0.00390 -0.00315 -0.00056
O6 0.00206 0.00684 0.00379
O7 0.00098 -0.00837 0.00796
O8 -0.00611 -0.00176 0.01591
O9 -0.00140 -0.00163 0.00024
Zn1 -0.00071 0.00142 0.01420
Zn2 0.00100 0.00085 0.00713
Zn3 0.00001 0.00038 0.00285
As1 -0.01896 -0.00581 0.00098
As2 0.00967 -0.00560 -0.01280
Ag1 0.00644 0.00191 -0.03689
Ag2 0.00030 0.00508 -0.00134

Ag1 moved by 0.00350 0.00431 -0.01394; energy -40016.077244
O1 -0.00106 0.00187 0.00409
O2 0.00154 -0.00099 -0.00779
O3 -0.00221 -0.00211 -0.00150
O4 -0.00287 -0.00346 0.00406
O5 -0.00338 0.00087 0.00057
O6 -0.00329 -0.00482 -0.00565
O7 -0.00185 0.00720 -0.00913
O8 0.00703 0.00037 -0.01875
O9 0.00171 0.00059 -0.00017
Zn1 0.00167 -0.00144 -0.01376
Zn2 -0.00020 -0.00016 -0.00702
Zn3 0.00065 -0.00042 -0.00391
As1 0.02067 0.00648 0.00066
As2 -0.00966 0.00323 0.01711
Ag1 -0.00800 -0.00208 0.03934
Ag2 -0.00077 -0.00513 0.00188

Ag2 moved by 0.01500 0.00000 0.00000; energy -40016.076898
O1 0.00531 0.00035 -0.00412
O2 0.02910 -0.00379 0.00124
O3 -0.00259 -0.00039 0.00337
O4 0.00274 0.01185 0.00765
O5 0.00733 -0.01244 0.00895
O6 -0.00156 0.00384 -0.00581
O7 0.00285 -0.00060 -0.00040
O8 -0.00480 -0.00020 -0.00118
O9 -0.00198 -0.00322 -0.00309
Zn1 -0.00160 0.00385 -0.00180
Zn2 0.02510 0.00191 -0.00157
Zn3 -0.00305 -0.00181 -0.00104
As1 0.01847 0.00284 -0.00336
As2 0.01355 -0.00185 0.03247
Ag1 -0.00318 0.00282 0.00132
Ag2 -0.08570 -0.00315 -0.03262

Ag2 moved by -0.01500 0.00000 0.00000; energy -40016.076919
O1 -0.00525 0.00143 0.00410
O2 -0.02684 0.00417 -0.00265
O3 0.00150 0.00175 -0.00480
O4 -0.00305 -0.01120 -0.00759
O5 -0.00719 0.01090 -0.00934
O6 0.00025 -0.00200 0.00390
O7 -0.00381 0.00019 -0.00100
O8 0.00455 -0.00111 0.00017
O9 0.00230 0.00217 0.00308
Zn1 0.00261 -0.00380 0.00228
Zn2 -0.02439 -0.00135 0.00121
Zn3 0.00389 0.00174 0.00007
As1 -0.01733 -0.00204 0.00478
As2 -0.01343 -0.00032 -0.02750
Ag1 0.00370 -0.00388 -0.00018
Ag2 0.08248 0.00335 0.03349

Ag2 moved by -0.00200 0.01487 0.00000; energy -40016.077263
O1 0.00018 0.00360 0.00147
O2 -0.01089 0.00191 -0.00135
O3 -0.00082 -0.00373 -0.00191
O4 0.00373 0.00046 0.00583
O5 -0.00416 -0.00160 -0.00713
O6 -0.00191 0.00178 -0.00054
O7 -0.00098 -0.00120 0.00087
O8 0.00142 -0.00260 -0.00241
O9 0.00100 -0.00153 0.00139
Zn1 0.00225 0.00092 -0.00470
Zn2 -0.00224 -0.00883 0.00055
Zn3 -0.00045 -0.00024 0.00374
As1 0.00314 0.03294 0.00624
As2 -0.00077 -0.00374 -0.00627
Ag1 0.00210 0.01821 0.01239
Ag2 0.00838 -0.03635 -0.00816

Ag2 moved by 0.00200 -0.01487 0.00000; energy -40016.077272
O1 -0.00022 -0.00181 -0.00108
O2 0.00986 -0.00088 -0.00080
O3 -0.00037 0.00506 0.00048
O4 -0.00424 0.00047 -0.00564
O5 0.00423 -0.00021 0.00685
O6 0.00061 0.00000 -0.00133
O7 -0.00015 0.00076 -0.00248
O8 -0.00158 0.00130 0.00135
O9 -0.00071 0.00049 -0.00134
Zn1 -0.00123 -0.00092 0.00512
Zn2 0.00289 0.00943 -0.00046
Zn3 0.00130 0.00020 -0.00473
As1 -0.00228 -0.03227 -0.00480
As2 0.00070 0.00165 0.01049
Ag1 -0.00130 -0.01783 -0.01037
Ag2 -0.00753 0.03457 0.00877

Ag2 moved by -0.00350 -0.00431 0.01394; energy -40016.077260
O1 -0.00549 0.00353 0.00897
O2 0.00026 0.00147 0.00259
O3 0.00148 0.00475 0.00304
O4 0.00458 0.00587 0.00837
O5 0.00812 -0.00488 0.00724
O6 -0.00181 0.00327 -0.00430
O7 -0.00361 0.00197 -0.00214
O8 -0.00101 -0.00102 0.00301
O9 -0.00053 -0.00016 -0.00363
Zn1 -0.00367 -0.01159 0.01372
Zn2 -0.00540 0.00247 -0.00013
Zn3 0.00427 0.00636 0.01141
As1 -0.00180 -0.00747 -0.01254
As2 0.01352 -0.00965 0.00783
Ag1 0.00176 0.00607 -0.00041
Ag2 -0.01069 -0.00098 -0.04303

Ag2 moved by 0.00350 0.00431 -0.01394; energy -40016.077244
O1 0.00614 -0.00191 -0.00982
O2 -0.00112 -0.00063 -0.00463
O3 -0.00251 -0.00331 -0.00433
O4 -0.00485 -0.00486 -0.00791
O5 -0.00785 0.00285 -0.00716
O6 0.00051 -0.00147 0.00247
O7 0.00245 -0.00235 0.00077
O8 0.00069 -0.00030 -0.00401
O9 0.00092 -0.00087 0.00371
Zn1 0.00470 0.01188 -0.01324
Zn2 0.00638 -0.00188 0.00035
Zn3 -0.00355 -0.00654 -0.01254
As1 0.00303 0.00819 0.01381
As2 -0.01341 0.00740 -0.00391
Ag1 -0.00116 -0.00701 0.00146
Ag2 0.00961 0.00080 0.04500
```

The force constants are Φ(iα, jβ) = −ΔF(jβ)/Δu(iα), with the forces at rest taken off. In the first cell the force on O1 changes by -0.26117 eV/Å along its shift, so its spring that way is 0.26117/0.015 = 17.411 eV/Å² from this one sense. The two senses are averaged, and symmetry supplies the other atoms.

An exact Φ is symmetric, and each row sums to zero over the atoms, since moving the whole crystal costs nothing. The raw one is asymmetric by 0.0019 eV/Å² in root mean square and 0.018 at most, and its sums miss zero by up to 0.00046. Both faults were taken out. That repair, weighted by the masses and applied to a mode's eigenvector, measures the mode's noise, which is taken as no less than the root-mean-square asymmetry divided by the mode's mean mass, weighted by the squared displacements. For the lowest mode its size is 6.17e-05 eV/Å²/amu, which is worth 521.47 × √6.17e-05 = 4.1 cm⁻¹. A mode whose frequency is under its own noise can't be told from zero.

Each site's own block of Φ gives the springs that hold it when all other atoms stand still, and the frequencies at which it would rattle alone:

| Site | Atoms | Principal springs (eV/Å²) | Lone frequencies (cm⁻¹) |
| --- | --- | --- | --- |
| O1 | 1 | 3.40 15.05 22.46 | 240 506 618 |
| O2 | 1 | 3.07 5.24 38.54 | 228 299 809 |
| O3 | 1 | 4.38 6.82 33.76 | 273 340 757 |
| O4 | 1 | 5.69 10.45 31.06 | 311 421 727 |
| O5 | 1 | 4.79 7.63 32.86 | 285 360 747 |
| O6 | 1 | 6.82 8.63 30.99 | 340 383 726 |
| O7 | 1 | 3.54 8.42 32.44 | 245 378 743 |
| O8 | 1 | 3.75 10.65 30.19 | 253 425 716 |
| O9 | 1 | 4.52 13.01 29.15 | 277 470 704 |
| Zn1 | 1 | 5.74 9.79 16.27 | 154 202 260 |
| Zn2 | 1 | 5.36 6.74 18.14 | 149 167 275 |
| Zn3 | 1 | 5.73 7.84 13.72 | 154 181 239 |
| As1 | 1 | 41.01 46.43 49.00 | 386 410 422 |
| As2 | 1 | 41.67 45.83 49.49 | 389 408 424 |
| Ag1 | 1 | 2.14 3.49 4.97 | 73 94 112 |
| Ag2 | 1 | 1.80 2.97 7.24 | 67 86 135 |

### The modes

Dividing Φ by the square roots of the two masses gives the dynamical matrix, whose eigenvalues are the squared frequencies. Three are the crystal's rigid translations, which leaves 45 optical modes. The matrix was first split by the point group's representations, so that each mode has a label however close two frequencies lie. By symmetry the optical modes are 45A, allowed in both Raman and infrared spectra.

For the highest mode the eigenvalue is 2.7936 eV/Å²/amu, and 521.47 × √2.7936 = 871.6 cm⁻¹. These are transverse frequencies, without the field of a long polar wave. The number of atoms that take part is the inverse of the sum of the squares of their shares of the kinetic energy.

| Mode | cm⁻¹ | THz | Symmetry | Allowed in | Atoms taking part | Kinetic energy and motion |
| --- | --- | --- | --- | --- | --- | --- |
| 1 | 45.5 | 1.36 | A | Raman and infrared | 5.3 | Ag 56%, Zn 26% |
| 2 | 57.1 | 1.71 | A | Raman and infrared | 2.2 | Ag 96% |
| 3 | 72.3 | 2.17 | A | Raman and infrared | 3.2 | Ag 73% |
| 4 | 82.8 | 2.48 | A | Raman and infrared | 3.9 | Ag 62% |
| 5 | 92.1 | 2.76 | A | Raman and infrared | 5.0 | Ag 44%, Zn 33%, O 15% |
| 6 | 100.9 | 3.02 | A | Raman and infrared | 6.5 | Zn 47%, O 25%, As 18% |
| 7 | 106.2 | 3.18 | A | Raman and infrared | 5.7 | Ag 52%, Zn 26%, O 21% |
| 8 | 124.1 | 3.72 | A | Raman and infrared | 4.9 | Zn 60%, Ag 16% |
| 9 | 127.4 | 3.82 | A | Raman and infrared | 6.3 | Zn 49%, O 38% |
| 10 | 130.4 | 3.91 | A | Raman and infrared | 5.3 | Zn 51%, Ag 30% |
| 11 | 144.7 | 4.34 | A | Raman and infrared | 7.9 | Zn 54%, O 21%, As 15% |
| 12 | 147.4 | 4.42 | A | Raman and infrared | 10.5 | O 61%, Zn 21% |
| 13 | 149.5 | 4.48 | A | Raman and infrared | 7.8 | Zn 32%, O 27%, As 22% |
| 14 | 158.3 | 4.75 | A | Raman and infrared | 8.8 | O 45%, Zn 40% |
| 15 | 175.6 | 5.27 | A | Raman and infrared | 8.9 | O 45%, As 26%, Zn 26% |
| 16 | 190.7 | 5.72 | A | Raman and infrared | 7.1 | Zn 39%, O 34%, As 24% |
| 17 | 201.0 | 6.03 | A | Raman and infrared | 9.3 | O 60%, Zn 31% |
| 18 | 216.7 | 6.50 | A | Raman and infrared | 8.7 | O 44%, Zn 29%, As 24% |
| 19 | 229.9 | 6.89 | A | Raman and infrared | 9.5 | O 48%, Zn 27%, As 21% |
| 20 | 235.5 | 7.06 | A | Raman and infrared | 8.3 | O 62%, As 23% |
| 21 | 243.7 | 7.31 | A | Raman and infrared | 7.0 | O 54%, As 23%, Zn 20% |
| 22 | 255.9 | 7.67 | A | Raman and infrared | 10.0 | O 58%, Zn 32% |
| 23 | 263.2 | 7.89 | A | Raman and infrared | 6.3 | O 49%, Zn 42% |
| 24 | 291.4 | 8.74 | A | Raman and infrared | 5.3 | O 80%; turns AsO₄ groups |
| 25 | 308.9 | 9.26 | A | Raman and infrared | 6.5 | O 84%; bends AsO₄ groups |
| 26 | 324.3 | 9.72 | A | Raman and infrared | 10.3 | O 74%, Zn 16% |
| 27 | 363.7 | 10.90 | A | Raman and infrared | 4.4 | O 79%, As 17%; bends AsO₄ groups |
| 28 | 375.0 | 11.24 | A | Raman and infrared | 5.0 | O 89%; bends AsO₄ groups |
| 29 | 376.9 | 11.30 | A | Raman and infrared | 4.6 | O 75%, As 21%; bends AsO₄ groups |
| 30 | 396.7 | 11.89 | A | Raman and infrared | 8.6 | O 84%; bends AsO₄ groups |
| 31 | 408.3 | 12.24 | A | Raman and infrared | 6.5 | O 89%; bends AsO₄ groups |
| 32 | 425.4 | 12.75 | A | Raman and infrared | 3.9 | O 88%; bends AsO₄ groups |
| 33 | 465.4 | 13.95 | A | Raman and infrared | 5.5 | O 90%; bends AsO₄ groups |
| 34 | 476.5 | 14.28 | A | Raman and infrared | 5.2 | O 87%; bends AsO₄ groups |
| 35 | 504.7 | 15.13 | A | Raman and infrared | 2.3 | O 86%; bends AsO₄ groups |
| 36 | 541.8 | 16.24 | A | Raman and infrared | 1.6 | O 91%; stretches Zn–O |
| 37 | 641.6 | 19.24 | A | Raman and infrared | 1.3 | O 92%; stretches Zn–O |
| 38 | 743.5 | 22.29 | A | Raman and infrared | 2.8 | O 84%, As 16%; stretches As–O out of phase |
| 39 | 749.3 | 22.46 | A | Raman and infrared | 5.1 | O 81%, As 19%; stretches As–O out of phase |
| 40 | 774.2 | 23.21 | A | Raman and infrared | 1.9 | O 87%; stretches As–O |
| 41 | 793.5 | 23.79 | A | Raman and infrared | 4.2 | O 84%, As 16%; stretches As–O out of phase |
| 42 | 806.8 | 24.19 | A | Raman and infrared | 2.0 | O 90%; stretches As–O |
| 43 | 811.4 | 24.33 | A | Raman and infrared | 2.8 | O 83%, As 17%; stretches As–O out of phase |
| 44 | 824.3 | 24.71 | A | Raman and infrared | 3.1 | O 91%; stretches As–O |
| 45 | 871.6 | 26.13 | A | Raman and infrared | 1.4 | O 87%; stretches As–O |

The eigenvectors of the lowest and highest modes follow, weighted by mass and of unit length, with one partner of any degenerate set:

| Atom | 45 cm⁻¹ (A) | 57 cm⁻¹ (A) | 72 cm⁻¹ (A) | 824 cm⁻¹ (A) | 872 cm⁻¹ (A) |
| --- | --- | --- | --- | --- | --- |
| O1 | 0.021 -0.080 -0.030 | -0.030 0.006 0.073 | 0.008 0.021 0.000 | -0.060 -0.055 -0.047 | 0.052 0.003 0.062 |
| O2 | -0.026 -0.157 0.013 | 0.049 -0.015 0.008 | 0.115 -0.029 0.039 | 0.006 0.000 -0.091 | 0.048 -0.029 -0.913 |
| O3 | -0.103 -0.126 0.064 | -0.011 -0.011 0.008 | -0.120 0.031 0.080 | 0.141 0.105 0.697 | -0.017 -0.007 -0.093 |
| O4 | 0.036 -0.061 0.081 | 0.009 -0.005 0.008 | -0.042 0.012 0.057 | 0.061 0.334 -0.238 | -0.029 0.005 0.036 |
| O5 | -0.045 -0.079 0.030 | 0.046 -0.014 0.016 | 0.006 0.043 0.102 | 0.108 -0.257 -0.104 | -0.013 -0.040 0.009 |
| O6 | -0.011 -0.056 0.060 | -0.022 0.013 0.010 | -0.060 0.027 0.052 | 0.055 -0.282 0.129 | -0.003 -0.024 0.031 |
| O7 | 0.048 0.013 -0.036 | -0.043 0.011 -0.071 | 0.029 0.071 -0.036 | 0.076 -0.026 -0.038 | -0.085 0.033 0.046 |
| O8 | -0.019 -0.069 -0.049 | 0.036 -0.019 -0.039 | -0.042 -0.028 0.016 | 0.054 0.004 0.013 | 0.004 0.007 0.011 |
| O9 | 0.027 -0.092 -0.005 | -0.025 0.019 0.026 | 0.002 0.031 0.068 | -0.014 0.035 -0.009 | 0.009 -0.006 0.011 |
| Zn1 | 0.198 -0.169 -0.204 | -0.022 -0.024 -0.039 | 0.141 0.062 -0.103 | 0.007 0.018 0.014 | -0.002 0.011 -0.019 |
| Zn2 | -0.022 -0.225 0.088 | -0.008 0.004 0.016 | 0.049 0.195 0.065 | 0.030 -0.002 0.020 | -0.007 0.003 -0.001 |
| Zn3 | -0.074 -0.244 0.169 | 0.004 0.049 0.051 | -0.157 0.030 0.181 | 0.006 0.005 -0.005 | -0.012 -0.010 -0.008 |
| As1 | -0.061 -0.157 0.081 | 0.064 -0.043 -0.017 | -0.124 0.038 0.146 | -0.196 -0.086 -0.162 | 0.013 0.016 0.031 |
| As2 | 0.030 -0.158 0.028 | -0.023 0.036 0.014 | 0.062 0.048 0.077 | -0.042 0.134 -0.002 | 0.025 0.010 0.357 |
| Ag1 | -0.098 0.523 -0.110 | 0.150 0.405 -0.552 | -0.446 0.046 -0.168 | 0.003 -0.004 -0.004 | 0.000 -0.002 0.005 |
| Ag2 | 0.072 0.508 -0.072 | -0.167 -0.415 0.518 | 0.513 -0.409 -0.275 | -0.003 0.003 -0.002 | -0.003 0.000 0.001 |

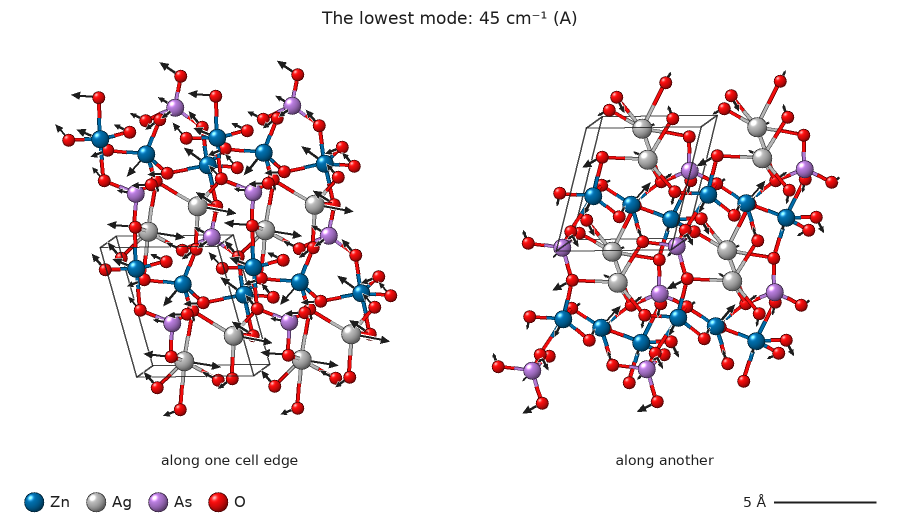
The lowest mode of polymorph S1 of Zn3Ag2As2O9, at 45 cm⁻¹ (A). Its kinetic energy and motion: Ag 56%, Zn 26%. The arrows give the atoms' displacements, much enlarged and seen along two edges of the cell. Those under 15% of the largest are left out.

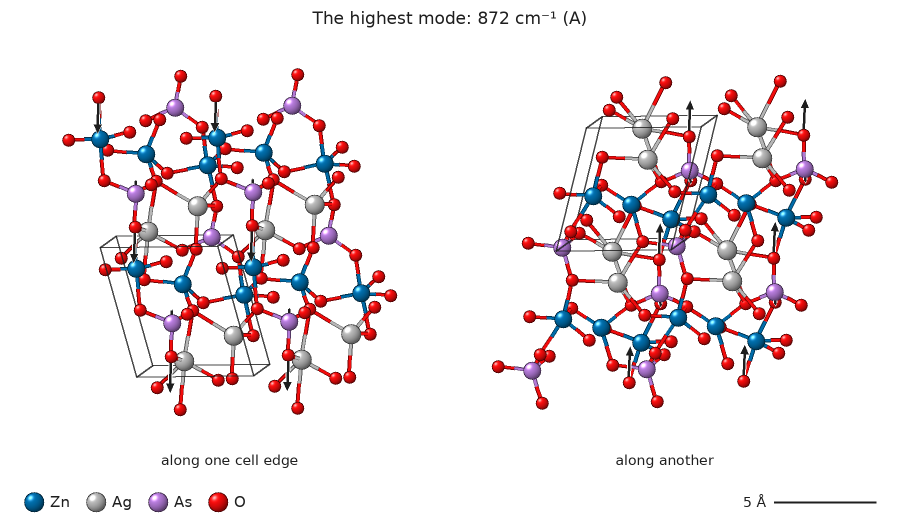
The highest mode of polymorph S1 of Zn3Ag2As2O9, at 872 cm⁻¹ (A). Its kinetic energy and motion: O 87%; stretches As–O. The arrows give the atoms' displacements, much enlarged and seen along two edges of the cell. Those under 15% of the largest are left out.

### Convergence and error bars

To test the settings, a mode was frozen in, by 0.03 Å for the atom that moves most, in both senses. The table has its normal coordinate Q in Å √amu, and the returned forces projected on it, in eV/(Å √amu). The frequency is 521.47 times the root of (F₋ − F₊)/2Q.

| Mode | k-mesh | Cutoff (eV) | Q | F₊ | F₋ | cm⁻¹ |
| --- | --- | --- | --- | --- | --- | --- |
| 176 cm⁻¹ (A) | 6×6×5 | 500 | 0.28735 | -0.032706 | 0.032509 | 175.66 |
| 176 cm⁻¹ (A) | 8×8×7 | 500 | 0.28735 | -0.032706 | 0.032509 | 175.66 |
| 176 cm⁻¹ (A) | 6×6×5 | 650 | 0.28735 | -0.032750 | 0.032481 | 175.68 |
| 872 cm⁻¹ (A) | 6×6×5 | 500 | 0.13114 | -0.402342 | 0.334086 | 873.81 |
| 872 cm⁻¹ (A) | 8×8×7 | 500 | 0.13114 | -0.402342 | 0.334085 | 873.81 |
| 872 cm⁻¹ (A) | 6×6×5 | 650 | 0.13114 | -0.402305 | 0.334375 | 873.96 |

So the mode at 176 cm⁻¹ (A) moves by 0.00 for the finer mesh, 0.02 for the higher cutoff, 0.04 for freezing the mode in place of single atoms and 0.11 for the noise in the force constants, which add in quadrature to ±0.2 cm⁻¹.

So the mode at 872 cm⁻¹ (A) moves by 0.00 for the finer mesh, 0.15 for the higher cutoff, 2.22 for freezing the mode in place of single atoms and 0.05 for the noise in the force constants, which add in quadrature to ±2.3 cm⁻¹.

The error bars are numerical, and rounded up. They leave out the functional's own error, which is usually the larger, and all effects of temperature.

### Against the learned potential

The search for structures calculated the same modes in its learned interatomic potential, which is neither PET-MAD nor PET-OMat, and returned the frequencies in the last column.

| Place | DFT (cm⁻¹) | Potential (cm⁻¹) |
| --- | --- | --- |
| 1 | 45 | 46 |
| 2 | 57 | 59 |
| 3 | 72 | 73 |
| 4 | 83 | 85 |
| 5 | 92 | 92 |
| 6 | 101 | 103 |
| 7 | 106 | 107 |
| 8 | 124 | 127 |
| 9 | 127 | 129 |
| 10 | 130 | 136 |
| 11 | 145 | 147 |
| 12 | 147 | 150 |
| 13 | 149 | 154 |
| 14 | 158 | 165 |
| 15 | 176 | 177 |
| 16 | 191 | 195 |
| 17 | 201 | 204 |
| 18 | 217 | 221 |
| 19 | 230 | 233 |
| 20 | 235 | 243 |
| 21 | 244 | 250 |
| 22 | 256 | 261 |
| 23 | 263 | 271 |
| 24 | 291 | 300 |
| 25 | 309 | 319 |
| 26 | 324 | 336 |
| 27 | 364 | 375 |
| 28 | 375 | 392 |
| 29 | 377 | 397 |
| 30 | 397 | 411 |
| 31 | 408 | 426 |
| 32 | 425 | 442 |
| 33 | 465 | 483 |
| 34 | 476 | 497 |
| 35 | 505 | 522 |
| 36 | 542 | 553 |
| 37 | 642 | 654 |
| 38 | 743 | 780 |
| 39 | 749 | 784 |
| 40 | 774 | 806 |
| 41 | 794 | 826 |
| 42 | 807 | 838 |
| 43 | 811 | 844 |
| 44 | 824 | 858 |
| 45 | 872 | 909 |

Paired in order of frequency, the learned potential's 45 optical modes differ from DFT's by 17 cm⁻¹ in root mean square, and by 38 at most. Above 100 cm⁻¹ the potential is 3.3% higher at the median. Its lowest is 46 cm⁻¹ and its highest 909. Each method is on its own relaxed cell.

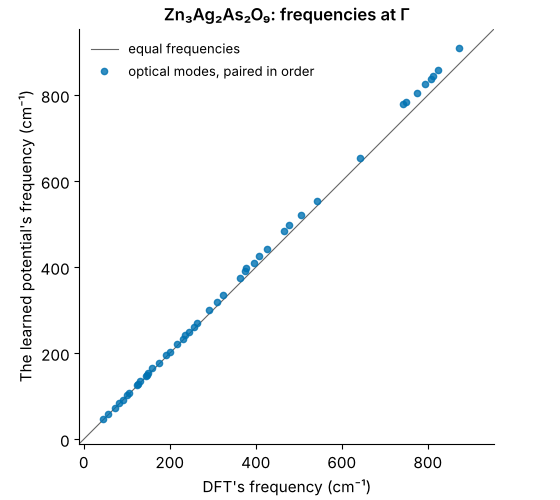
The optical frequencies at Γ of polymorph S1 of Zn3Ag2As2O9, in the learned potential against DFT, paired in order of frequency and not by symmetry. An imaginary frequency is drawn as negative.


```
Our DFT code, r²SCAN+rVV10, a relaxation of the cell and the atoms: 16 atoms (P1 at rest), 6×6×5 k-points, 500 eV, 6 s on one NVIDIA H100 GPU
Our DFT code, r²SCAN+rVV10, the forces and stress at rest: 16 atoms (P1 at rest), 6×6×5 k-points, 500 eV, 4 s on one NVIDIA H100 GPU
Our DFT code, r²SCAN+rVV10, the forces of a displaced cell: 16 atoms (P1 at rest), 6×6×5 k-points, 500 eV, 4 s (median of 96 runs) on one NVIDIA H100 GPU
Our DFT code, r²SCAN+rVV10, the forces of a frozen mode: 16 atoms (P1 at rest), 6×6×5 k-points, 500 eV, 4 s (median of 4 runs) on one NVIDIA H100 GPU
Our DFT code, r²SCAN+rVV10, the forces of a frozen mode: 16 atoms (P1 at rest), 8×8×7 k-points, 500 eV, 4 s (median of 4 runs) on one NVIDIA H100 GPU
Our DFT code, r²SCAN+rVV10, the forces of a frozen mode: 16 atoms (P1 at rest), 6×6×5 k-points, 650 eV, 4 s (median of 4 runs) on one NVIDIA H100 GPU
```

### Limits

Only Γ was calculated, so these modes say nothing of distortions that enlarge the cell. They are harmonic, at 0 K.

## The vibrations under pressure: polymorph S1 of Zn3Ag2As2O9

The modes are from r²SCAN+rVV10, in our DFT code.

Pressure shortens bonds and usually raises their frequencies, and a mode that falls instead may point to a coming distortion. The elastic constants and the atoms' shifts under strain, from strained cells, gave the cell and the atoms for a small pressure of each sign. Each of those cells then had its force constants calculated as the relaxed one had, by displacements of 0.015 Å in r²SCAN+rVV10, in our DFT code.

### The squeezed cell

Its vectors, as rows in Å, are:

```
 5.6026  -0.0026   0.0300
-0.7640   5.6862  -0.0097
-1.5219  -1.9288   6.2125
```

It returned this stress in GPa, positive in tension:

```
-0.9438  -0.0082   0.0080
-0.0082  -0.9643  -0.0015
 0.0080  -0.0015  -0.9662
```

So its pressure is +0.9582 GPa from the relaxed cell's -0.0001, at a volume -1.20% from it. The largest force left on an atom is 7.5 meV/Å. Its displaced cells returned these forces in eV/Å, with the shifts in Å:

```
at rest
O1 -0.00011 0.00205 -0.00009
O2 -0.00178 0.00050 0.00231
O3 0.00205 -0.00044 -0.00552
O4 -0.00359 -0.00286 0.00357
O5 0.00369 -0.00032 0.00005
O6 -0.00043 0.00165 -0.00267
O7 0.00414 -0.00480 0.00097
O8 0.00404 -0.00014 0.00067
O9 0.00138 -0.00659 0.00176
Zn1 -0.00726 0.00166 -0.00074
Zn2 -0.00062 -0.00085 0.00117
Zn3 0.00332 0.00123 -0.00185
As1 -0.00277 0.00277 0.00082
As2 -0.00140 0.00278 0.00097
Ag1 -0.00078 0.00111 -0.00154
Ag2 0.00012 0.00226 0.00011

O1 moved by 0.01500 -0.00001 0.00008
O1 -0.26744 -0.03266 -0.11639
O2 -0.00365 0.00136 0.01434
O3 0.00298 0.00101 0.00094
O4 0.01623 0.00741 -0.00129
O5 0.01508 0.00323 0.00304
O6 0.03411 0.00190 -0.00908
O7 0.00741 -0.00123 -0.00106
O8 0.00709 0.00220 0.00322
O9 0.01100 -0.00635 0.00973
Zn1 -0.00086 -0.01363 0.00209
Zn2 0.12668 -0.01574 0.05285
Zn3 0.06034 0.05559 0.04678
As1 -0.00558 -0.00415 -0.00007
As2 -0.00959 -0.00376 -0.00134
Ag1 0.00090 0.00162 0.00014
Ag2 0.00533 0.00320 -0.00391

O1 moved by -0.01500 0.00001 -0.00008
O1 0.25840 0.04277 0.11379
O2 0.00003 -0.00033 -0.00974
O3 0.00115 -0.00189 -0.01189
O4 -0.02356 -0.01334 0.00866
O5 -0.00759 -0.00371 -0.00282
O6 -0.03485 0.00156 0.00329
O7 0.00074 -0.00835 0.00305
O8 0.00085 -0.00259 -0.00195
O9 -0.00823 -0.00672 -0.00621
Zn1 -0.01308 0.01589 -0.00335
Zn2 -0.11666 0.01299 -0.04499
Zn3 -0.05651 -0.05693 -0.05396
As1 0.00013 0.00966 0.00161
As2 0.00677 0.00906 0.00339
Ag1 -0.00245 0.00062 -0.00318
Ag2 -0.00512 0.00131 0.00429

O1 moved by -0.00200 0.01487 -0.00003
O1 -0.00017 -0.24723 -0.00460
O2 -0.00052 -0.00219 -0.00293
O3 0.00577 0.00139 -0.00045
O4 0.00180 0.00653 -0.00451
O5 0.00160 0.00590 0.00317
O6 -0.00212 -0.00382 -0.00098
O7 0.01537 0.00562 -0.00862
O8 0.01332 0.01933 0.01317
O9 -0.00125 0.01257 0.00040
Zn1 -0.03103 0.14950 -0.02408
Zn2 -0.02384 0.00943 -0.00603
Zn3 0.04125 0.03776 0.02717
As1 -0.01179 -0.01121 0.00193
As2 -0.00717 0.01163 0.00514
Ag1 -0.00017 -0.00005 -0.00270
Ag2 -0.00102 0.00484 0.00392

O1 moved by 0.00200 -0.01487 0.00003
O1 0.00430 0.23578 0.00782
O2 -0.00309 0.00318 0.00737
O3 -0.00162 -0.00223 -0.01049
O4 -0.00895 -0.01219 0.01165
O5 0.00572 -0.00662 -0.00305
O6 0.00117 0.00701 -0.00424
O7 -0.00689 -0.01508 0.01037
O8 -0.00506 -0.01935 -0.01146
O9 0.00387 -0.02573 0.00295
Zn1 0.01467 -0.13168 0.02067
Zn2 0.02190 -0.01044 0.00815
Zn3 -0.03648 -0.03545 -0.03215
As1 0.00612 0.01673 -0.00030
As2 0.00442 -0.00585 -0.00314
Ag1 -0.00139 0.00225 -0.00036
Ag2 0.00132 -0.00034 -0.00380

O1 moved by -0.00342 -0.00433 0.01395
O1 -0.03537 0.06133 -0.07327
O2 0.00648 -0.00030 0.02530
O3 0.00489 0.00033 0.01019
O4 -0.01218 -0.01168 0.00443
O5 0.00193 0.00393 0.00011
O6 -0.00713 -0.00247 0.00264
O7 -0.00526 -0.01253 0.00954
O8 0.00509 -0.00078 0.00304
O9 0.00643 -0.01114 0.00565
Zn1 0.00034 -0.04589 0.01123
Zn2 0.02354 -0.00569 0.01401
Zn3 0.01895 0.01237 0.01232
As1 -0.00515 0.00552 -0.01116
As2 0.00206 0.00505 -0.01743
Ag1 -0.00004 0.00014 -0.00525
Ag2 -0.00455 0.00182 0.00865

O1 moved by 0.00342 0.00433 -0.01395
O1 0.03614 -0.05873 0.07113
O2 -0.00975 0.00127 -0.02042
O3 -0.00087 -0.00127 -0.02137
O4 0.00484 0.00587 0.00258
O5 0.00539 -0.00458 -0.00008
O6 0.00643 0.00572 -0.00787
O7 0.01361 0.00304 -0.00760
O8 0.00292 0.00046 -0.00180
O9 -0.00366 -0.00197 -0.00208
Zn1 -0.01516 0.05016 -0.01183
Zn2 -0.02530 0.00425 -0.01228
Zn3 -0.01200 -0.00959 -0.01528
As1 -0.00035 0.00003 0.01282
As2 -0.00492 0.00049 0.01927
Ag1 -0.00155 0.00211 0.00220
Ag2 0.00427 0.00274 -0.00740

O2 moved by 0.01500 -0.00001 0.00008
O1 -0.00193 0.00310 0.00859
O2 -0.07985 0.00512 0.02349
O3 0.00901 -0.00393 -0.00360
O4 0.00149 -0.00646 -0.00030
O5 0.00687 0.01006 -0.00639
O6 -0.00965 0.00036 -0.00092
O7 0.00638 -0.01067 -0.02665
O8 0.00003 -0.00272 0.00086
O9 0.00697 0.00111 0.02372
Zn1 -0.01687 0.00315 -0.00003
Zn2 0.00437 0.00138 -0.00783
Zn3 0.00302 -0.00369 -0.00292
As1 0.00471 0.00314 0.00334
As2 0.04044 -0.00019 -0.01375
Ag1 -0.00223 0.00377 -0.00316
Ag2 0.02727 -0.00354 0.00554

O2 moved by -0.01500 0.00001 -0.00008
O1 0.00172 0.00102 -0.00888
O2 0.07971 -0.00469 -0.01495
O3 -0.00488 0.00285 -0.00742
O4 -0.00867 0.00073 0.00725
O5 0.00055 -0.01069 0.00635
O6 0.00878 0.00302 -0.00457
O7 0.00196 0.00126 0.02909
O8 0.00808 0.00245 0.00047
O9 -0.00424 -0.01411 -0.01994
Zn1 0.00236 0.00016 -0.00144
Zn2 -0.00600 -0.00314 0.01014
Zn3 0.00366 0.00612 -0.00080
As1 -0.01021 0.00248 -0.00162
As2 -0.04355 0.00554 0.01212
Ag1 0.00062 -0.00154 0.00008
Ag2 -0.02988 0.00853 -0.00590

O2 moved by -0.00200 0.01487 -0.00003
O1 0.00095 -0.00067 -0.00273
O2 0.01380 -0.04623 -0.01237
O3 -0.00265 0.00694 -0.00582
O4 -0.00710 0.00308 0.00594
O5 0.00749 0.00533 -0.00489
O6 0.00117 0.00603 -0.02761
O7 -0.00495 -0.00817 0.01951
O8 0.00358 0.01498 0.00513
O9 0.00701 -0.00996 0.01194
Zn1 -0.00621 0.00510 -0.00400
Zn2 -0.00216 -0.00166 0.00345
Zn3 0.00749 -0.00406 -0.00200
As1 -0.00176 -0.01477 -0.00316
As2 -0.00756 0.04288 0.01801
Ag1 -0.00184 -0.00247 -0.00121
Ag2 -0.00724 0.00364 -0.00019

O2 moved by 0.00200 -0.01487 0.00003
O1 -0.00121 0.00475 0.00251
O2 -0.01722 0.04817 0.01971
O3 0.00692 -0.00790 -0.00517
O4 -0.00001 -0.00875 0.00113
O5 -0.00002 -0.00594 0.00488
O6 -0.00204 -0.00276 0.02266
O7 0.01316 -0.00154 -0.01739
O8 0.00447 -0.01534 -0.00409
O9 -0.00424 -0.00332 -0.00841
Zn1 -0.00829 -0.00179 0.00261
Zn2 0.00073 -0.00009 -0.00062
Zn3 -0.00084 0.00655 -0.00174
As1 -0.00392 0.02024 0.00496
As2 0.00466 -0.03775 -0.01953
Ag1 0.00027 0.00473 -0.00191
Ag2 0.00757 0.00073 0.00040

O2 moved by -0.00342 -0.00433 0.01395
O1 0.01105 -0.00072 0.02280
O2 0.03391 -0.00226 -0.56109
O3 0.00306 -0.00101 -0.01133
O4 -0.01356 0.00361 0.01547
O5 -0.00857 -0.01731 0.00878
O6 0.00291 -0.01958 0.03102
O7 -0.01800 0.00744 0.02755
O8 0.00658 -0.00126 0.00530
O9 0.01122 0.00112 0.01148
Zn1 -0.00432 0.01004 -0.01374
Zn2 -0.00646 -0.00129 0.01546
Zn3 -0.00432 -0.00051 -0.00677
As1 -0.00284 0.00800 0.00685
As2 -0.00836 0.01129 0.44045
Ag1 0.00147 -0.00119 0.00519
Ag2 -0.00377 0.00363 0.00256

O2 moved by 0.00342 0.00433 -0.01395
O1 -0.01145 0.00487 -0.02320
O2 -0.04110 -0.00056 0.53045
O3 0.00102 0.00021 0.00028
O4 0.00662 -0.00946 -0.00832
O5 0.01627 0.01701 -0.00876
O6 -0.00372 0.02182 -0.03483
O7 0.02549 -0.01639 -0.02481
O8 0.00144 0.00107 -0.00386
O9 -0.00818 -0.01399 -0.00778
Zn1 -0.01016 -0.00663 0.01219
Zn2 0.00658 -0.00035 -0.01779
Zn3 0.01082 0.00298 0.00310
As1 -0.00262 -0.00252 -0.00541
As2 0.00772 -0.00229 -0.40072
Ag1 -0.00301 0.00338 -0.00817
Ag2 0.00428 0.00086 -0.00238

O3 moved by 0.01500 -0.00001 0.00008
O1 0.00081 0.00593 0.00454
O2 0.00517 -0.00335 0.00386
O3 -0.12216 -0.00771 -0.09229
O4 -0.01231 -0.00382 0.00271
O5 -0.00607 -0.00324 -0.00667
O6 0.01648 -0.00558 -0.01230
O7 0.00742 -0.00658 0.00216
O8 0.02398 0.00759 0.02274
O9 -0.00122 -0.00500 0.00279
Zn1 -0.00797 -0.00294 -0.00771
Zn2 -0.00017 0.00023 0.00058
Zn3 0.00830 0.00602 -0.01129
As1 0.06409 0.02384 0.07999
As2 -0.00474 0.00666 0.00378
Ag1 0.03024 -0.01412 0.00538
Ag2 -0.00185 0.00207 0.00171

O3 moved by -0.01500 0.00001 -0.00008
O1 -0.00105 -0.00184 -0.00470
O2 -0.00873 0.00445 0.00075
O3 0.12176 0.00807 0.08180
O4 0.00516 -0.00189 0.00457
O5 0.01343 0.00261 0.00683
O6 -0.01741 0.00899 0.00735
O7 0.00095 -0.00304 -0.00020
O8 -0.01629 -0.00810 -0.02217
O9 0.00396 -0.00808 0.00072
Zn1 -0.00652 0.00630 0.00629
Zn2 -0.00115 -0.00194 0.00176
Zn3 -0.00123 -0.00350 0.00746
As1 -0.06816 -0.01849 -0.07910
As2 0.00184 -0.00110 -0.00194
Ag1 -0.02867 0.01512 -0.00798
Ag2 0.00212 0.00245 -0.00146

O3 moved by -0.00200 0.01487 -0.00003
O1 0.00120 0.00353 0.00112
O2 -0.00614 0.00803 0.00278
O3 0.01045 -0.07822 -0.05794
O4 -0.00537 -0.00418 -0.02046
O5 0.00426 0.01042 0.02421
O6 -0.00768 0.00634 0.00576
O7 0.00332 -0.00272 0.00245
O8 0.00371 -0.00489 0.00192
O9 0.00227 0.00635 -0.00302
Zn1 -0.00486 -0.00064 -0.00229
Zn2 -0.00112 -0.00880 0.00144
Zn3 0.00574 0.00574 -0.01005
As1 0.01312 0.06323 0.06242
As2 -0.00231 -0.00740 -0.00956
Ag1 -0.01593 0.00533 -0.00164
Ag2 -0.00067 -0.00211 0.00283

O3 moved by 0.00200 -0.01487 0.00003
O1 -0.00139 0.00058 -0.00126
O2 0.00244 -0.00695 0.00181
O3 -0.00714 0.07546 0.04587
O4 -0.00179 -0.00160 0.02732
O5 0.00317 -0.01117 -0.02465
O6 0.00675 -0.00316 -0.01104
O7 0.00497 -0.00690 -0.00044
O8 0.00445 0.00468 -0.00046
O9 0.00047 -0.01971 0.00681
Zn1 -0.00969 0.00393 0.00072
Zn2 -0.00014 0.00711 0.00095
Zn3 0.00098 -0.00294 0.00620
As1 -0.01829 -0.05604 -0.05927
As2 -0.00042 0.01304 0.01138
Ag1 0.01472 -0.00295 -0.00137
Ag2 0.00091 0.00662 -0.00257

O3 moved by -0.00342 -0.00433 0.01395
O1 0.00518 0.00617 0.01741
O2 -0.00057 -0.00073 -0.00365
O3 -0.04172 -0.03226 -0.40596
O4 0.00193 -0.01994 0.04797
O5 0.00592 0.01947 0.01340
O6 -0.02188 0.01276 0.01189
O7 0.00321 -0.00386 0.00167
O8 0.01265 0.00430 0.00313
O9 0.00149 -0.02746 0.01015
Zn1 -0.00983 -0.00159 -0.01033
Zn2 -0.01228 0.00214 -0.00393
Zn3 -0.00288 -0.00930 0.02476
As1 0.05270 0.04276 0.28199
As2 0.00798 -0.00109 0.01041
Ag1 -0.00623 0.00589 -0.00264
Ag2 0.00434 0.00274 0.00371

O3 moved by 0.00342 0.00433 -0.01395
O1 -0.00531 -0.00198 -0.01734
O2 -0.00296 0.00170 0.00825
O3 0.05590 0.03907 0.40963
O4 -0.00923 0.01508 -0.04279
O5 0.00142 -0.02063 -0.01349
O6 0.02059 -0.00920 -0.01721
O7 0.00501 -0.00573 0.00026
O8 -0.00482 -0.00465 -0.00168
O9 0.00135 0.01378 -0.00655
Zn1 -0.00473 0.00489 0.00879
Zn2 0.01116 -0.00393 0.00621
Zn3 0.00823 0.01042 -0.02293
As1 -0.06604 -0.04377 -0.29886
As2 -0.01075 0.00670 -0.00831
Ag1 0.00428 -0.00356 -0.00040
Ag2 -0.00409 0.00181 -0.00358

O4 moved by 0.01500 -0.00001 0.00008
O1 0.01982 0.01025 -0.00196
O2 0.00333 -0.00237 -0.00804
O3 -0.00669 -0.00350 -0.00246
O4 -0.15709 -0.03901 0.06621
O5 -0.00524 -0.01596 0.00143
O6 -0.00574 -0.00032 -0.00034
O7 0.00432 -0.00096 0.00296
O8 0.02374 0.02594 -0.01106
O9 0.00306 -0.01714 -0.00537
Zn1 -0.01229 -0.00194 -0.00691
Zn2 0.05075 -0.02823 0.00444
Zn3 0.01091 -0.00055 -0.01164
As1 0.06405 0.06016 -0.04286
As2 0.00735 0.00518 0.00730
Ag1 -0.00362 0.00106 0.00056
Ag2 0.00335 0.00738 0.00774

O4 moved by -0.01500 0.00001 -0.00008
O1 -0.01992 -0.00584 0.00158
O2 -0.00690 0.00343 0.01283
O3 0.01082 0.00272 -0.00877
O4 0.15201 0.02907 -0.05806
O5 0.01255 0.01536 -0.00140
O6 0.00489 0.00353 -0.00492
O7 0.00398 -0.00864 -0.00101
O8 -0.01635 -0.02701 0.01277
O9 -0.00031 0.00387 0.00879
Zn1 -0.00223 0.00530 0.00550
Zn2 -0.05494 0.03002 -0.00238
Zn3 -0.00408 0.00323 0.00724
As1 -0.06847 -0.05406 0.04425
As2 -0.01014 0.00044 -0.00546
Ag1 0.00210 0.00115 -0.00369
Ag2 -0.00301 -0.00258 -0.00727

O4 moved by -0.00200 0.01487 -0.00003
O1 0.00766 0.01169 -0.00333
O2 -0.00612 0.00633 0.01148
O3 0.00236 -0.00138 -0.02507
O4 -0.01279 -0.33888 0.15622
O5 -0.00026 0.05936 -0.00334
O6 -0.00154 0.02147 -0.02411
O7 0.00338 0.00172 0.00809
O8 0.02011 0.00711 -0.00412
O9 0.00125 -0.00033 0.00785
Zn1 -0.00650 -0.00477 -0.00577
Zn2 -0.05965 0.02612 -0.01127
Zn3 -0.00080 0.00528 0.00600
As1 0.04435 0.20999 -0.11683
As2 -0.00371 -0.00930 -0.00736
Ag1 0.00066 0.00173 0.00298
Ag2 0.01161 0.00388 0.00859

O4 moved by 0.00200 -0.01487 0.00003
O1 -0.00767 -0.00767 0.00317
O2 0.00244 -0.00533 -0.00682
O3 0.00174 0.00062 0.01447
O4 0.01592 0.34500 -0.16167
O5 0.00786 -0.06152 0.00377
O6 0.00064 -0.01800 0.01831
O7 0.00486 -0.01126 -0.00618
O8 -0.01250 -0.00741 0.00559
O9 0.00151 -0.01269 -0.00432
Zn1 -0.00804 0.00813 0.00436
Zn2 0.05406 -0.02469 0.01310
Zn3 0.00738 -0.00271 -0.00960
As1 -0.05570 -0.21864 0.13074
As2 0.00089 0.01479 0.00932
Ag1 -0.00224 0.00052 -0.00610
Ag2 -0.01113 0.00087 -0.00813

O4 moved by -0.00342 -0.00433 0.01395
O1 -0.01212 -0.01110 -0.00136
O2 -0.00549 0.00141 0.01391
O3 0.00333 -0.02226 0.03856
O4 0.10222 0.27243 -0.26946
O5 0.00575 -0.01667 -0.00878
O6 0.00487 -0.02334 0.02199
O7 0.00907 -0.00231 0.00827
O8 -0.01492 -0.01651 -0.00183
O9 -0.00458 0.00260 0.01120
Zn1 -0.00630 0.00526 0.00816
Zn2 0.00148 0.00204 0.01011
Zn3 0.00136 0.00346 -0.00110
As1 -0.08099 -0.21087 0.18150
As2 -0.00238 0.00666 -0.01113
Ag1 -0.00501 0.00178 -0.00842
Ag2 0.00373 0.00743 0.00840

O4 moved by 0.00342 0.00433 -0.01395
O1 0.01217 0.01526 0.00131
O2 0.00189 -0.00033 -0.00950
O3 0.00100 0.02055 -0.04762
O4 -0.10674 -0.25886 0.26885
O5 0.00171 0.01559 0.00876
O6 -0.00607 0.02724 -0.02785
O7 -0.00084 -0.00728 -0.00634
O8 0.02249 0.01589 0.00300
O9 0.00744 -0.01604 -0.00774
Zn1 -0.00824 -0.00191 -0.00963
Zn2 -0.00214 -0.00396 -0.00773
Zn3 0.00728 -0.00027 -0.00568
As1 0.07051 0.19766 -0.17003
As2 -0.00035 -0.00113 0.01312
Ag1 0.00338 0.00047 0.00537
Ag2 -0.00349 -0.00287 -0.00831

O5 moved by 0.01500 -0.00001 0.00008
O1 0.01124 0.00144 0.00060
O2 0.00143 0.00461 -0.00889
O3 -0.00770 -0.00115 -0.00569
O4 -0.01241 -0.00823 0.00184
O5 -0.18306 0.13567 0.05785
O6 -0.00408 0.00092 -0.00365
O7 0.00675 -0.00737 0.00513
O8 0.03741 -0.01615 -0.00398
O9 -0.00054 -0.00394 -0.00678
Zn1 -0.02047 -0.00048 -0.00242
Zn2 0.02266 0.02047 0.00559
Zn3 0.00371 -0.00041 -0.00186
As1 0.13648 -0.13272 -0.05740
As2 0.00524 0.00727 0.00888
Ag1 -0.00320 0.00119 0.00150
Ag2 0.00655 -0.00113 0.00926

O5 moved by -0.01500 0.00001 -0.00008
O1 -0.01145 0.00252 -0.00090
O2 -0.00493 -0.00373 0.01357
O3 0.01187 0.00013 -0.00547
O4 0.00535 0.00245 0.00524
O5 0.19331 -0.14205 -0.06091
O6 0.00319 0.00239 -0.00152
O7 0.00157 -0.00226 -0.00320
O8 -0.03034 0.01659 0.00564
O9 0.00317 -0.00919 0.01019
Zn1 0.00585 0.00386 0.00117
Zn2 -0.02443 -0.02383 -0.00369
Zn3 0.00298 0.00285 -0.00177
As1 -0.14385 0.14563 0.06209
As2 -0.00804 -0.00158 -0.00706
Ag1 0.00169 0.00102 -0.00471
Ag2 -0.00592 0.00518 -0.00868

O5 moved by -0.00200 0.01487 -0.00003
O1 0.00189 0.00884 0.00727
O2 0.00807 0.00697 -0.00974
O3 0.00030 0.01010 0.01873
O4 -0.01806 0.05693 0.00080
O5 0.17624 -0.39237 -0.13681
O6 -0.00415 0.01101 0.01476
O7 0.00309 -0.00571 -0.00507
O8 -0.01356 0.00062 0.00278
O9 0.00269 -0.01061 -0.00304
Zn1 -0.00500 0.00834 0.00217
Zn2 0.02716 0.01097 0.00942
Zn3 0.00195 -0.00206 -0.00493
As1 -0.16754 0.28498 0.11181
As2 0.00125 0.01088 0.00542
Ag1 -0.00250 0.00071 -0.00473
Ag2 -0.01181 0.00040 -0.00884

O5 moved by 0.00200 -0.01487 0.00003
O1 -0.00188 -0.00476 -0.00745
O2 -0.01181 -0.00593 0.01443
O3 0.00372 -0.01088 -0.02898
O4 0.01053 -0.06120 0.00608
O5 -0.15032 0.37168 0.12604
O6 0.00323 -0.00761 -0.02035
O7 0.00521 -0.00393 0.00707
O8 0.02111 -0.00099 -0.00133
O9 0.00005 -0.00268 0.00668
Zn1 -0.00946 -0.00503 -0.00368
Zn2 -0.03049 -0.01521 -0.00807
Zn3 0.00462 0.00455 0.00130
As1 0.14608 -0.25793 -0.09908
As2 -0.00406 -0.00537 -0.00361
Ag1 0.00090 0.00151 0.00162
Ag2 0.01258 0.00378 0.00932

O5 moved by -0.00342 -0.00433 0.01395
O1 -0.00093 0.00349 -0.00064
O2 -0.01162 -0.00800 0.01450
O3 -0.00122 0.01903 0.00642
O4 0.00430 -0.02172 -0.00462
O5 0.06136 -0.04201 -0.09369
O6 -0.00001 0.01012 0.01537
O7 0.00813 -0.00649 0.01005
O8 -0.00252 0.00482 -0.00806
O9 -0.00189 -0.01229 0.01860
Zn1 -0.00083 0.00127 -0.00084
Zn2 -0.01112 -0.00578 0.00261
Zn3 0.00641 0.00472 -0.00901
As1 -0.05271 0.05212 0.06733
As2 -0.00455 0.00054 -0.02373
Ag1 -0.00309 0.00238 -0.00267
Ag2 0.01029 -0.00220 0.00835

O5 moved by 0.00342 0.00433 -0.01395
O1 0.00079 0.00059 0.00049
O2 0.00781 0.00874 -0.00982
O3 0.00532 -0.01945 -0.01726
O4 -0.01150 0.01620 0.01179
O5 -0.05560 0.04141 0.09591
O6 -0.00087 -0.00712 -0.02089
O7 0.00004 -0.00306 -0.00821
O8 0.01071 -0.00510 0.00930
O9 0.00483 -0.00069 -0.01552
Zn1 -0.01373 0.00208 -0.00072
Zn2 0.01015 0.00436 -0.00035
Zn3 0.00024 -0.00233 0.00527
As1 0.04832 -0.04720 -0.06727
As2 0.00180 0.00518 0.02578
Ag1 0.00152 -0.00017 -0.00037
Ag2 -0.00980 0.00658 -0.00813

O6 moved by 0.01500 -0.00001 0.00008
O1 0.03429 0.00501 0.00220
O2 -0.01098 0.00069 0.00396
O3 0.01918 -0.00550 -0.02588
O4 -0.00894 -0.00476 0.00769
O5 0.00005 -0.00452 -0.00162
O6 -0.12541 0.03974 -0.00345
O7 0.00895 -0.02533 0.00413
O8 0.00180 -0.00036 0.00219
O9 0.00168 0.01176 0.00123
Zn1 -0.01761 0.00106 -0.00063
Zn2 0.00529 -0.00160 -0.00760
Zn3 0.03622 -0.02466 -0.00041
As1 0.00411 0.00711 0.00890
As2 0.04908 -0.01176 0.00513
Ag1 0.00324 0.01237 0.00578
Ag2 -0.00094 0.00075 -0.00163

O6 moved by -0.01500 0.00001 -0.00008
O1 -0.03458 -0.00095 -0.00200
O2 0.00744 0.00019 0.00078
O3 -0.01483 0.00447 0.01440
O4 0.00171 -0.00090 -0.00056
O5 0.00732 0.00374 0.00159
O6 0.12187 -0.03056 -0.00366
O7 -0.00076 0.01615 -0.00218
O8 0.00627 0.00007 -0.00084
O9 0.00111 -0.02458 0.00235
Zn1 0.00307 0.00217 -0.00089
Zn2 -0.00652 -0.00021 0.01031
Zn3 -0.02711 0.02460 -0.00276
As1 -0.00963 -0.00152 -0.00721
As2 -0.05157 0.01413 -0.00190
Ag1 -0.00494 -0.01055 -0.00927
Ag2 0.00116 0.00375 0.00183

O6 moved by -0.00200 0.01487 -0.00003
O1 -0.00442 -0.00373 -0.00642
O2 -0.00174 0.00472 -0.01936
O3 -0.00745 0.00406 0.00825
O4 -0.00463 0.01680 -0.01810
O5 0.00340 0.00932 0.01211
O6 0.04887 -0.42404 0.13580
O7 -0.01555 0.03254 -0.00487
O8 0.00525 0.00290 0.00580
O9 0.00942 0.01842 0.00261
Zn1 -0.00711 0.00753 -0.00984
Zn2 -0.00631 0.00376 0.01482
Zn3 -0.01133 0.00672 -0.00586
As1 -0.00774 -0.01220 -0.00433
As2 -0.01294 0.33191 -0.12088
Ag1 0.00919 -0.00247 0.00626
Ag2 0.00311 0.00375 0.00400

O6 moved by 0.00200 -0.01487 0.00003
O1 0.00435 0.00786 0.00613
O2 -0.00178 -0.00365 0.02322
O3 0.01162 -0.00484 -0.01928
O4 -0.00247 -0.02267 0.02574
O5 0.00400 -0.01020 -0.01198
O6 -0.05189 0.39846 -0.12696
O7 0.02293 -0.04093 0.00658
O8 0.00284 -0.00319 -0.00444
O9 -0.00605 -0.03074 0.00090
Zn1 -0.00738 -0.00395 0.00818
Zn2 0.00507 -0.00563 -0.01241
Zn3 0.02039 -0.00595 0.00259
As1 0.00209 0.01782 0.00588
As2 0.01025 -0.29751 0.10901
Ag1 -0.01110 0.00440 -0.00948
Ag2 -0.00284 0.00072 -0.00370

O6 moved by -0.00342 -0.00433 0.01395
O1 -0.01397 0.00371 0.00520
O2 0.00214 -0.02366 0.03340
O3 -0.00883 0.00620 0.01030
O4 0.00030 -0.02800 0.02848
O5 0.00371 0.01446 0.02005
O6 0.02041 0.22859 -0.20541
O7 0.00947 -0.00990 -0.00554
O8 -0.00049 -0.00105 0.00450
O9 -0.00157 -0.01806 -0.00500
Zn1 -0.00697 -0.00459 0.00311
Zn2 -0.00405 -0.00160 0.00487
Zn3 0.00007 0.00587 0.00364
As1 0.00930 0.00535 -0.01252
As2 -0.01009 -0.18743 0.11592
Ag1 0.00542 0.00811 0.00412
Ag2 -0.00484 0.00199 -0.00514

O6 moved by 0.00342 0.00433 -0.01395
O1 0.01339 0.00040 -0.00551
O2 -0.00586 0.02563 -0.03033
O3 0.01312 -0.00722 -0.02117
O4 -0.00721 0.02170 -0.02079
O5 0.00381 -0.01481 -0.01972
O6 -0.01822 -0.23846 0.19981
O7 -0.00135 0.00041 0.00761
O8 0.00854 0.00078 -0.00314
O9 0.00444 0.00504 0.00867
Zn1 -0.00755 0.00796 -0.00456
Zn2 0.00125 -0.00051 0.00046
Zn3 0.00626 -0.00332 -0.00732
As1 -0.01482 0.00021 0.01408
As2 0.00609 0.20561 -0.11638
Ag1 -0.00700 -0.00593 -0.00708
Ag2 0.00512 0.00250 0.00535

O7 moved by 0.01500 -0.00001 0.00008
O1 0.00327 0.01368 -0.00572
O2 0.00035 -0.00840 -0.02342
O3 0.00528 -0.00082 -0.00584
O4 -0.00347 -0.00355 0.00874
O5 0.00627 -0.00108 0.00487
O6 0.00443 -0.01740 -0.00154
O7 -0.37337 0.14448 0.13916
O8 0.00174 -0.00305 -0.01151
O9 0.07042 -0.00977 0.01029
Zn1 0.00947 0.02001 -0.02677
Zn2 0.00272 -0.00067 0.00562
Zn3 -0.00463 -0.00441 -0.00428
As1 0.00593 0.00509 -0.00167
As2 0.26914 -0.13803 -0.08708
Ag1 -0.00074 0.00167 0.00116
Ag2 0.00320 0.00226 -0.00203

O7 moved by -0.01500 0.00001 -0.00008
O1 -0.00345 -0.00954 0.00561
O2 -0.00403 0.00917 0.02744
O3 -0.00121 -0.00004 -0.00526
O4 -0.00377 -0.00218 -0.00164
O5 0.00109 0.00041 -0.00474
O6 -0.00531 0.02020 -0.00382
O7 0.36303 -0.13791 -0.13107
O8 0.00637 0.00276 0.01294
O9 -0.06623 -0.00335 -0.00664
Zn1 -0.02675 -0.01806 0.02773
Zn2 -0.00397 -0.00106 -0.00327
Zn3 0.01131 0.00670 0.00051
As1 -0.01140 0.00046 0.00349
As2 -0.25199 0.12963 0.08062
Ag1 -0.00074 0.00059 -0.00419
Ag2 -0.00295 0.00224 0.00228

O7 moved by -0.00200 0.01487 -0.00003
O1 0.00297 0.01136 -0.00337
O2 -0.00799 -0.00238 0.01550
O3 -0.00013 0.00148 -0.00438
O4 0.00020 0.00422 0.00869
O5 0.00082 -0.00144 -0.00343
O6 -0.02116 0.03761 -0.00275
O7 0.18755 -0.18961 -0.04054
O8 0.00681 0.00018 0.00039
O9 -0.00310 -0.01534 0.00047
Zn1 0.00827 0.01443 -0.01284
Zn2 0.00082 -0.00453 0.00169
Zn3 0.00491 -0.00781 -0.00323
As1 -0.00753 0.00502 -0.00105
As2 -0.16192 0.13817 0.05552
Ag1 -0.00984 0.00740 -0.01305
Ag2 -0.00065 0.00124 0.00236

O7 moved by 0.00200 -0.01487 0.00003
O1 -0.00325 -0.00721 0.00327
O2 0.00447 0.00351 -0.01114
O3 0.00426 -0.00233 -0.00674
O4 -0.00732 -0.00996 -0.00141
O5 0.00655 0.00081 0.00352
O6 0.02124 -0.03536 -0.00250
O7 -0.19000 0.18222 0.04737
O8 0.00130 -0.00047 0.00078
O9 0.00583 0.00218 0.00309
Zn1 -0.02286 -0.01065 0.01138
Zn2 -0.00201 0.00282 0.00050
Zn3 0.00157 0.01035 -0.00051
As1 0.00203 0.00058 0.00280
As2 0.16952 -0.13570 -0.05736
Ag1 0.00777 -0.00412 0.00908
Ag2 0.00093 0.00331 -0.00214

O7 moved by -0.00342 -0.00433 0.01395
O1 -0.00392 -0.01304 0.00765
O2 -0.02627 0.01724 0.02891
O3 0.00294 0.00062 -0.00432
O4 -0.00288 0.00226 0.01062
O5 0.00772 -0.00500 0.00830
O6 0.00737 -0.00891 -0.01035
O7 0.17499 -0.01132 -0.14988
O8 0.00113 0.00201 0.02406
O9 -0.01907 -0.00415 -0.01196
Zn1 -0.03730 -0.02033 0.02713
Zn2 -0.00064 0.00164 -0.01156
Zn3 0.00414 0.00395 0.00179
As1 -0.00794 -0.00056 -0.01082
As2 -0.10867 0.04489 0.08277
Ag1 0.00868 -0.01341 0.00827
Ag2 -0.00027 0.00410 -0.00061

O7 moved by 0.00342 0.00433 -0.01395
O1 0.00358 0.01691 -0.00782
O2 0.02341 -0.01690 -0.02515
O3 0.00121 -0.00150 -0.00667
O4 -0.00420 -0.00788 -0.00349
O5 -0.00022 0.00430 -0.00810
O6 -0.00833 0.01231 0.00500
O7 -0.16390 0.00447 0.14956
O8 0.00688 -0.00223 -0.02238
O9 0.02164 -0.00906 0.01558
Zn1 0.01905 0.02210 -0.02640
Zn2 -0.00064 -0.00335 0.01399
Zn3 0.00259 -0.00148 -0.00546
As1 0.00228 0.00602 0.01229
As2 0.10690 -0.04059 -0.07988
Ag1 -0.01067 0.01652 -0.01175
Ag2 0.00046 0.00036 0.00068

O8 moved by 0.01500 -0.00001 0.00008
O1 0.00310 0.01189 0.00491
O2 -0.00584 -0.00048 0.00378
O3 0.02250 0.00203 0.00990
O4 0.01676 0.01668 -0.00595
O5 0.03809 -0.01364 -0.00293
O6 -0.00266 0.00259 -0.00780
O7 0.00167 -0.00234 -0.00169
O8 -0.45410 -0.06652 -0.04532
O9 0.00775 -0.00713 0.00650
Zn1 -0.00152 0.00043 0.00739
Zn2 0.01075 0.00171 0.00277
Zn3 -0.00183 0.00261 -0.00172
As1 0.37147 0.04795 0.03727
As2 -0.00093 -0.00224 0.00358
Ag1 -0.00085 0.00354 -0.00888
Ag2 -0.00436 0.00292 -0.00181

O8 moved by -0.01500 0.00001 -0.00008
O1 -0.00312 -0.00761 -0.00503
O2 0.00223 0.00146 0.00078
O3 -0.01784 -0.00272 -0.02027
O4 -0.02329 -0.02152 0.01263
O5 -0.02964 0.01225 0.00285
O6 0.00173 0.00072 0.00237
O7 0.00640 -0.00725 0.00385
O8 0.42414 0.06055 0.04122
O9 -0.00506 -0.00605 -0.00309
Zn1 -0.01310 0.00259 -0.00924
Zn2 -0.01171 -0.00334 -0.00045
Zn3 0.00839 -0.00016 -0.00196
As1 -0.34082 -0.03694 -0.03056
As2 -0.00172 0.00772 -0.00151
Ag1 -0.00105 -0.00135 0.00649
Ag2 0.00447 0.00166 0.00191

O8 moved by -0.00200 0.01487 -0.00003
O1 0.00176 0.02034 0.00516
O2 -0.00379 0.01549 0.00499
O3 0.00709 -0.00452 -0.00202
O4 0.02021 0.00538 -0.00274
O5 -0.01689 0.00004 0.00131
O6 -0.00035 0.00453 -0.00208
O7 0.00154 -0.00517 0.00289
O8 0.00103 -0.06924 -0.03390
O9 0.00118 -0.00716 0.00211
Zn1 0.00183 0.01174 0.02382
Zn2 0.00072 -0.01599 0.00168
Zn3 -0.00006 -0.00077 0.00034
As1 -0.01532 0.04339 0.00238
As2 -0.00048 0.00242 -0.00135
Ag1 0.00041 -0.00082 -0.00210
Ag2 0.00112 0.00034 -0.00050

O8 moved by 0.00200 -0.01487 0.00003
O1 -0.00211 -0.01637 -0.00554
O2 0.00027 -0.01440 -0.00006
O3 -0.00298 0.00359 -0.00901
O4 -0.02704 -0.01109 0.00974
O5 0.02457 -0.00066 -0.00126
O6 -0.00052 -0.00125 -0.00324
O7 0.00666 -0.00440 -0.00087
O8 0.00952 0.06900 0.03618
O9 0.00161 -0.00602 0.00144
Zn1 -0.01667 -0.00808 -0.02576
Zn2 -0.00207 0.01423 0.00074
Zn3 0.00673 0.00322 -0.00400
As1 0.00698 -0.03810 -0.00098
As2 -0.00228 0.00313 0.00312
Ag1 -0.00179 0.00304 -0.00120
Ag2 -0.00087 0.00415 0.00071

O8 moved by -0.00342 -0.00433 0.01395
O1 0.00086 0.00600 0.00371
O2 0.00008 0.00070 0.00710
O3 0.01615 0.00411 -0.00174
O4 -0.02664 -0.01622 0.00093
O5 -0.00377 0.00431 -0.00886
O6 0.00154 0.00558 0.00429
O7 -0.00588 -0.00709 0.02091
O8 0.08495 -0.00056 -0.12739
O9 0.00475 -0.00398 0.00675
Zn1 0.00367 0.01566 0.03979
Zn2 -0.00111 0.00574 0.00296
Zn3 0.00318 0.00368 -0.01332
As1 -0.06010 -0.01556 0.04978
As2 0.00067 -0.00659 -0.00617
Ag1 -0.01865 0.00350 0.01756
Ag2 0.00030 0.00071 0.00370

O8 moved by 0.00342 0.00433 -0.01395
O1 -0.00111 -0.00189 -0.00392
O2 -0.00356 0.00018 -0.00257
O3 -0.01187 -0.00487 -0.00915
O4 0.01992 0.01088 0.00636
O5 0.01105 -0.00502 0.00906
O6 -0.00235 -0.00225 -0.00952
O7 0.01434 -0.00262 -0.01927
O8 -0.07253 0.00229 0.12845
O9 -0.00199 -0.00919 -0.00323
Zn1 -0.01942 -0.01401 -0.04351
Zn2 -0.00013 -0.00751 -0.00064
Zn3 0.00342 -0.00124 0.00962
As1 0.05223 0.02049 -0.04757
As2 -0.00359 0.01220 0.00809
Ag1 0.01566 -0.00121 -0.01871
Ag2 -0.00007 0.00378 -0.00349

O9 moved by 0.01500 -0.00001 0.00008
O1 0.00949 0.00075 0.00735
O2 0.00390 0.00690 0.01593
O3 -0.00055 0.00003 -0.00578
O4 -0.00185 -0.00274 -0.00241
O5 0.00184 0.00074 -0.00361
O6 -0.00014 0.00934 -0.00341
O7 0.07179 -0.00022 -0.00276
O8 0.01048 0.00051 0.00615
O9 -0.31893 -0.09045 -0.12500
Zn1 0.02251 -0.02922 0.04256
Zn2 -0.00411 -0.00063 -0.00152
Zn3 0.01752 -0.01482 -0.00173
As1 -0.00634 -0.00059 0.00413
As2 0.19894 0.11655 0.07453
Ag1 -0.00230 0.00102 -0.00387
Ag2 -0.00225 0.00283 -0.00055

O9 moved by -0.01500 0.00001 -0.00008
O1 -0.00974 0.00334 -0.00746
O2 -0.00739 -0.00613 -0.01186
O3 0.00462 -0.00103 -0.00511
O4 -0.00522 -0.00297 0.00952
O5 0.00561 -0.00136 0.00368
O6 -0.00070 -0.00632 -0.00188
O7 -0.06499 -0.00956 0.00478
O8 -0.00232 -0.00080 -0.00470
O9 0.33306 0.09240 0.13276
Zn1 -0.03397 0.03025 -0.04089
Zn2 0.00285 -0.00109 0.00388
Zn3 -0.01059 0.01724 -0.00199
As1 0.00069 0.00612 -0.00253
As2 -0.21515 -0.12289 -0.07991
Ag1 0.00076 0.00111 0.00087
Ag2 0.00250 0.00169 0.00083

O9 moved by -0.00200 0.01487 -0.00003
O1 -0.00119 0.02140 0.00009
O2 0.00493 -0.00261 0.00958
O3 0.00405 0.01284 -0.02317
O4 -0.01433 0.00191 0.01330
O5 0.00660 -0.00408 -0.00616
O6 0.01722 0.02718 -0.00204
O7 -0.00815 -0.01459 0.00053
O8 0.00261 -0.00089 0.00235
O9 -0.04315 -0.23820 -0.01664
Zn1 -0.03834 0.02904 -0.03024
Zn2 0.00090 -0.00339 0.00458
Zn3 -0.00693 0.04012 0.00821
As1 0.00120 0.01543 0.00704
As2 0.08066 0.11648 0.03729
Ag1 -0.00383 -0.00139 -0.00419
Ag2 -0.00224 0.00074 -0.00053

O9 moved by 0.00200 -0.01487 0.00003
O1 0.00102 -0.01729 -0.00015
O2 -0.00851 0.00374 -0.00502
O3 0.00011 -0.01346 0.01171
O4 0.00701 -0.00762 -0.00599
O5 0.00080 0.00344 0.00621
O6 -0.01874 -0.02474 -0.00323
O7 0.01645 0.00503 0.00153
O8 0.00542 0.00057 -0.00108
O9 0.05058 0.21971 0.01902
Zn1 0.02537 -0.02567 0.03026
Zn2 -0.00210 0.00166 -0.00236
Zn3 0.01198 -0.03120 -0.01055
As1 -0.00667 -0.00975 -0.00527
As2 -0.08741 -0.11180 -0.03699
Ag1 0.00224 0.00364 0.00118
Ag2 0.00246 0.00374 0.00073

O9 moved by -0.00342 -0.00433 0.01395
O1 0.00507 -0.00345 0.00352
O2 0.01485 0.01187 0.01476
O3 0.00309 -0.00875 0.00681
O4 -0.00758 0.00062 0.01170
O5 -0.00474 -0.00520 0.01639
O6 -0.00628 -0.00736 -0.00941
O7 -0.00249 -0.00334 -0.00977
O8 0.00718 0.00083 0.00510
O9 -0.01917 0.05147 -0.08512
Zn1 0.02105 -0.02094 0.02839
Zn2 0.00107 0.00048 -0.00553
Zn3 0.00371 -0.00060 0.00199
As1 -0.00183 -0.00309 -0.01327
As2 -0.01276 -0.01713 0.03804
Ag1 0.00024 0.00112 0.00011
Ag2 -0.00138 0.00346 -0.00370

O9 moved by 0.00342 0.00433 -0.01395
O1 -0.00522 0.00753 -0.00370
O2 -0.01868 -0.01112 -0.01041
O3 0.00101 0.00815 -0.01792
O4 0.00037 -0.00622 -0.00458
O5 0.01188 0.00440 -0.01592
O6 0.00532 0.01049 0.00400
O7 0.01092 -0.00620 0.01172
O8 0.00091 -0.00109 -0.00374
O9 0.01817 -0.06470 0.08754
Zn1 -0.03381 0.02357 -0.02934
Zn2 -0.00228 -0.00216 0.00789
Zn3 0.00309 0.00257 -0.00568
As1 -0.00363 0.00850 0.01494
As2 0.01218 0.02409 -0.03551
Ag1 -0.00180 0.00113 -0.00320
Ag2 0.00158 0.00106 0.00393

Zn1 moved by 0.01500 -0.00001 0.00008
O1 0.00570 -0.01971 0.00288
O2 -0.01138 0.00021 0.00292
O3 0.00134 0.00186 -0.00780
O4 -0.00863 -0.00280 0.00341
O5 -0.00940 0.00016 0.00381
O6 -0.01076 0.00037 -0.00524
O7 0.02343 0.01389 -0.02030
O8 0.00972 0.01015 0.01809
O9 0.02820 -0.03401 0.02804
Zn1 -0.13067 0.02609 -0.04892
Zn2 0.00904 -0.00835 0.00589
Zn3 0.00676 -0.00552 -0.00184
As1 0.02540 0.00355 0.01564
As2 0.06743 0.00580 0.01034
Ag1 -0.00385 0.00439 -0.00268
Ag2 -0.00231 0.00391 -0.00425

Zn1 moved by -0.01500 0.00001 -0.00008
O1 -0.00652 0.02506 -0.00305
O2 0.00786 0.00074 0.00166
O3 0.00284 -0.00278 -0.00329
O4 0.00149 -0.00295 0.00366
O5 0.01697 -0.00085 -0.00391
O6 0.00989 0.00299 -0.00004
O7 -0.01271 -0.02219 0.01988
O8 -0.00178 -0.01037 -0.01637
O9 -0.02844 0.02295 -0.02755
Zn1 0.11741 -0.02792 0.05298
Zn2 -0.01040 0.00642 -0.00347
Zn3 0.00002 0.00804 -0.00187
As1 -0.03126 0.00236 -0.01350
As2 -0.07027 0.00010 -0.00917
Ag1 0.00229 -0.00218 -0.00043
Ag2 0.00263 0.00058 0.00446

Zn1 moved by -0.00200 0.01487 -0.00003
O1 -0.01464 0.13646 -0.01145
O2 0.00094 0.00418 0.01256
O3 -0.00237 -0.00364 -0.01064
O4 -0.00648 -0.00976 0.00435
O5 0.00325 0.00599 0.00059
O6 0.00041 0.00745 -0.00736
O7 0.02069 0.00774 -0.00966
O8 0.00216 0.00816 0.01696
O9 -0.03244 0.02065 -0.02627
Zn1 0.03563 -0.20763 0.04279
Zn2 -0.02205 0.00980 -0.01163
Zn3 0.01146 0.03019 0.00589
As1 0.01376 0.00528 0.00425
As2 -0.01204 -0.02381 -0.00095
Ag1 -0.00236 0.00532 0.00085
Ag2 0.00410 0.00364 -0.01028

Zn1 moved by 0.00200 -0.01487 0.00003
O1 0.01605 -0.14678 0.01293
O2 -0.00448 -0.00321 -0.00804
O3 0.00652 0.00278 -0.00033
O4 -0.00065 0.00411 0.00276
O5 0.00405 -0.00666 -0.00044
O6 -0.00131 -0.00424 0.00206
O7 -0.01241 -0.01762 0.01159
O8 0.00604 -0.00863 -0.01544
O9 0.03382 -0.03373 0.02847
Zn1 -0.05049 0.22606 -0.04507
Zn2 0.02116 -0.01161 0.01416
Zn3 -0.00504 -0.02794 -0.00972
As1 -0.01937 0.00009 -0.00267
As2 0.00924 0.02960 0.00305
Ag1 0.00082 -0.00312 -0.00396
Ag2 -0.00392 0.00090 0.01063

Zn1 moved by -0.00342 -0.00433 0.01395
O1 0.00534 -0.05424 0.00792
O2 0.00069 -0.00355 -0.01467
O3 -0.00286 -0.00241 -0.01529
O4 -0.00719 -0.00638 0.00915
O5 0.00569 0.00019 -0.00081
O6 0.00215 -0.00815 0.00063
O7 -0.02912 -0.02736 0.02428
O8 0.01123 0.01994 0.04368
O9 0.04106 -0.02976 0.03314
Zn1 -0.03507 0.09069 -0.13223
Zn2 0.00683 -0.00716 -0.00044
Zn3 -0.00040 -0.01125 -0.00923
As1 0.01924 0.01686 0.00701
As2 -0.01349 0.03179 0.02040
Ag1 -0.00182 -0.00570 0.01042
Ag2 -0.00226 -0.00352 0.01603

Zn1 moved by 0.00342 0.00433 -0.01395
O1 -0.00532 0.05752 -0.00907
O2 -0.00431 0.00452 0.01914
O3 0.00706 0.00156 0.00424
O4 0.00003 0.00066 -0.00198
O5 0.00177 -0.00090 0.00092
O6 -0.00308 0.01146 -0.00598
O7 0.04110 0.01920 -0.02457
O8 -0.00181 -0.01848 -0.03987
O9 -0.04044 0.01723 -0.03033
Zn1 0.01723 -0.09063 0.13227
Zn2 -0.00815 0.00543 0.00263
Zn3 0.00714 0.01371 0.00558
As1 -0.02501 -0.01120 -0.00538
As2 0.01107 -0.02603 -0.01835
Ag1 0.00026 0.00802 -0.01348
Ag2 0.00247 0.00792 -0.01576

Zn2 moved by 0.01500 -0.00001 0.00008
O1 0.11585 -0.00423 0.05119
O2 0.00349 -0.00025 -0.00347
O3 0.00262 -0.00086 -0.01814
O4 0.05076 -0.05514 0.00308
O5 0.02751 0.03280 0.00466
O6 0.00546 -0.00317 -0.00584
O7 0.00747 -0.00291 0.00232
O8 0.01523 0.00278 0.00380
O9 -0.00210 -0.00550 0.00301
Zn1 0.00242 -0.01874 0.00324
Zn2 -0.24878 0.04042 -0.04459
Zn3 0.02942 0.00378 -0.00373
As1 -0.03073 -0.00905 0.01963
As2 -0.00223 0.01652 -0.01517
Ag1 -0.00076 0.00061 -0.00084
Ag2 0.02436 0.00295 0.00085

Zn2 moved by -0.01500 0.00001 -0.00008
O1 -0.12744 0.00920 -0.05704
O2 -0.00685 0.00126 0.00826
O3 0.00152 0.00001 0.00712
O4 -0.05496 0.04553 0.00442
O5 -0.01959 -0.03177 -0.00408
O6 -0.00627 0.00660 -0.00006
O7 0.00074 -0.00669 -0.00035
O8 -0.00722 -0.00308 -0.00248
O9 0.00490 -0.00763 0.00055
Zn1 -0.01701 0.02238 -0.00485
Zn2 0.25521 -0.04098 0.05226
Zn3 -0.02277 -0.00139 -0.00022
As1 0.02523 0.01445 -0.01811
As2 -0.00060 -0.01112 0.01706
Ag1 -0.00078 0.00163 -0.00220
Ag2 -0.02412 0.00159 -0.00030

Zn2 moved by -0.00200 0.01487 -0.00003
O1 -0.02996 0.01058 -0.01334
O2 -0.00020 0.00017 0.00288
O3 0.00302 -0.00821 -0.00279
O4 -0.03758 0.02386 0.00667
O5 0.02338 0.01246 0.00482
O6 -0.00189 0.00691 -0.00159
O7 0.00383 -0.00865 0.00245
O8 0.00503 -0.01525 0.00329
O9 0.00210 -0.00920 0.00233
Zn1 -0.01596 0.01414 -0.00687
Zn2 0.06945 -0.11506 0.01673
Zn3 -0.00421 -0.00309 0.00768
As1 -0.01666 0.08616 -0.00970
As2 0.00143 0.01073 -0.01166
Ag1 -0.00013 0.00109 -0.00068
Ag2 -0.00163 -0.00662 -0.00022

Zn2 moved by 0.00200 -0.01487 0.00003
O1 0.03084 -0.00726 0.01365
O2 -0.00333 0.00094 0.00154
O3 0.00104 0.00730 -0.00831
O4 0.03426 -0.03263 0.00089
O5 -0.01422 -0.01102 -0.00391
O6 0.00103 -0.00358 -0.00372
O7 0.00437 -0.00085 -0.00036
O8 0.00306 0.01507 -0.00203
O9 0.00071 -0.00392 0.00127
Zn1 0.00121 -0.01080 0.00515
Zn2 -0.07813 0.11483 -0.01608
Zn3 0.01086 0.00566 -0.01140
As1 0.01199 -0.08053 0.01190
As2 -0.00415 -0.00551 0.01332
Ag1 -0.00143 0.00118 -0.00228
Ag2 0.00191 0.01111 0.00038

Zn2 moved by -0.00342 -0.00433 0.01395
O1 0.02187 0.00063 0.01377
O2 -0.01273 0.00153 0.02071
O3 0.00107 0.00211 -0.00802
O4 -0.00422 -0.00855 0.00911
O5 -0.00384 -0.00364 0.00292
O6 -0.00927 0.01332 0.00025
O7 0.00757 -0.00311 -0.01126
O8 0.00219 0.00417 0.00148
O9 -0.00042 -0.00325 -0.00522
Zn1 -0.00298 -0.00810 -0.00401
Zn2 0.00049 0.03096 -0.08796
Zn3 -0.00610 0.01168 -0.00009
As1 0.01630 -0.01375 0.00122
As2 -0.00310 -0.03339 0.06055
Ag1 0.00044 0.00450 0.00661
Ag2 -0.00725 0.00487 -0.00007

Zn2 moved by 0.00342 0.00433 -0.01395
O1 -0.02172 0.00331 -0.01347
O2 0.00786 -0.00069 -0.01168
O3 0.00299 -0.00294 -0.00283
O4 -0.00322 0.00310 -0.00211
O5 0.01108 0.00281 -0.00273
O6 0.00974 -0.00957 -0.00825
O7 0.00081 -0.00658 0.01310
O8 0.00577 -0.00440 -0.00002
O9 0.00307 -0.01006 0.00859
Zn1 -0.01155 0.01127 0.00274
Zn2 -0.00195 -0.03288 0.08848
Zn3 0.01299 -0.00929 -0.00340
As1 -0.02143 0.01914 -0.00013
As2 0.00043 0.03946 -0.05857
Ag1 -0.00209 -0.00235 -0.00981
Ag2 0.00722 -0.00034 0.00009

Zn3 moved by 0.01500 -0.00001 0.00008
O1 0.05971 0.05111 0.04728
O2 -0.00209 0.00464 -0.00463
O3 0.00668 0.00252 -0.00927
O4 0.00366 -0.00606 0.00172
O5 0.00404 -0.00166 0.00298
O6 0.02990 -0.00887 -0.00216
O7 -0.00387 -0.00413 0.00008
O8 -0.00111 -0.00425 -0.00205
O9 0.01527 -0.01407 0.00322
Zn1 -0.00393 0.01045 -0.00125
Zn2 0.02544 -0.00482 -0.00380
Zn3 -0.13157 -0.02778 -0.03588
As1 0.00394 0.01665 -0.01281
As2 -0.01381 -0.01668 0.01304
Ag1 0.01096 0.00204 0.00081
Ag2 -0.00321 0.00091 0.00271

Zn3 moved by -0.01500 0.00001 -0.00008
O1 -0.05718 -0.04351 -0.04420
O2 -0.00152 -0.00367 0.00928
O3 -0.00279 -0.00344 -0.00182
O4 -0.01125 0.00011 0.00628
O5 0.00334 0.00096 -0.00293
O6 -0.03345 0.01470 -0.00379
O7 0.01207 -0.00535 0.00191
O8 0.00909 0.00395 0.00339
O9 -0.01284 0.00111 0.00032
Zn1 -0.01069 -0.00716 -0.00019
Zn2 -0.02679 0.00329 0.00645
Zn3 0.13927 0.02389 0.02838
As1 -0.00938 -0.01102 0.01464
As2 0.01125 0.02240 -0.01116
Ag1 -0.01255 0.00016 -0.00402
Ag2 0.00343 0.00357 -0.00256

Zn3 moved by -0.00200 0.01487 -0.00003
O1 0.04847 0.03987 0.03339
O2 -0.00656 -0.00599 -0.00161
O3 0.00621 0.00401 -0.01284
O4 -0.00646 0.00130 0.00653
O5 0.00204 -0.00371 0.00187
O6 -0.03015 0.00691 -0.00316
O7 -0.00026 -0.01469 -0.00039
O8 0.00603 -0.00143 0.00341
O9 -0.01572 0.02470 0.00573
Zn1 -0.01423 0.02865 -0.00674
Zn2 -0.00160 -0.00440 0.01239
Zn3 -0.00437 -0.15192 -0.03895
As1 -0.00300 0.00722 -0.00979
As2 0.02390 0.07245 0.00743
Ag1 -0.00305 -0.00499 -0.00314
Ag2 -0.00121 0.00201 0.00588

Zn3 moved by 0.00200 -0.01487 0.00003
O1 -0.04695 -0.03573 -0.03239
O2 0.00304 0.00705 0.00632
O3 -0.00208 -0.00514 0.00176
O4 -0.00071 -0.00700 0.00053
O5 0.00540 0.00298 -0.00189
O6 0.02708 -0.00235 -0.00267
O7 0.00861 0.00512 0.00237
O8 0.00195 0.00110 -0.00213
O9 0.01987 -0.04436 -0.00351
Zn1 0.00002 -0.02530 0.00549
Zn2 0.00034 0.00258 -0.01004
Zn3 0.01033 0.16002 0.03612
As1 -0.00248 -0.00131 0.01161
As2 -0.02723 -0.06734 -0.00592
Ag1 0.00140 0.00725 0.00007
Ag2 0.00143 0.00243 -0.00573

Zn3 moved by -0.00342 -0.00433 0.01395
O1 0.01692 0.01245 0.01368
O2 -0.00125 0.00102 -0.00002
O3 -0.00874 -0.01073 0.01391
O4 -0.01449 0.00253 0.00670
O5 0.00409 -0.00187 -0.00929
O6 0.00054 -0.00041 0.00176
O7 0.00527 -0.00361 0.00420
O8 0.00503 0.00341 -0.01016
O9 0.00287 -0.00567 0.00662
Zn1 -0.00608 -0.00128 -0.00403
Zn2 -0.00909 0.01007 0.00315
Zn3 0.01297 0.01390 -0.09881
As1 -0.00029 -0.01925 0.06195
As2 0.00300 -0.01166 -0.00118
Ag1 -0.01147 0.00494 0.00043
Ag2 0.00074 0.00615 0.01108

Zn3 moved by 0.00342 0.00433 -0.01395
O1 -0.01749 -0.00867 -0.01450
O2 -0.00228 -0.00004 0.00448
O3 0.01391 0.01114 -0.03030
O4 0.00546 -0.00897 0.00314
O5 0.00330 0.00136 0.00950
O6 -0.00136 0.00365 -0.00707
O7 0.00292 -0.00590 -0.00227
O8 0.00316 -0.00360 0.01161
O9 -0.00018 -0.00728 -0.00312
Zn1 -0.00853 0.00448 0.00237
Zn2 0.00757 -0.01162 -0.00098
Zn3 -0.00511 -0.01205 0.09824
As1 -0.00549 0.02453 -0.06048
As2 -0.00564 0.01726 0.00351
Ag1 0.01018 -0.00276 -0.00339
Ag2 -0.00040 -0.00152 -0.01075

As1 moved by 0.01500 -0.00001 0.00008
O1 -0.00290 -0.00736 -0.00635
O2 0.00564 0.00254 0.00464
O3 0.06734 0.02493 0.08462
O4 0.06204 0.05549 -0.04239
O5 0.14470 -0.14306 -0.06436
O6 0.00635 -0.00241 0.01059
O7 0.01274 -0.00846 -0.00357
O8 0.34159 0.03377 0.03641
O9 -0.00211 -0.00309 0.00290
Zn1 0.02079 0.02213 0.03620
Zn2 -0.02840 -0.01911 0.00897
Zn3 0.00982 0.00180 0.00305
As1 -0.67372 0.02340 -0.03828
As2 -0.01252 0.01101 -0.02169
Ag1 0.03089 0.00037 -0.01463
Ag2 0.01777 0.00803 0.00389

As1 moved by -0.01500 0.00001 -0.00008
O1 0.00276 0.01147 0.00619
O2 -0.00928 -0.00163 -0.00014
O3 -0.06480 -0.02544 -0.09410
O4 -0.07051 -0.06137 0.04940
O5 -0.13565 0.13467 0.06112
O6 -0.00733 0.00567 -0.01604
O7 -0.00461 -0.00111 0.00559
O8 -0.37064 -0.03958 -0.04045
O9 0.00489 -0.01016 0.00063
Zn1 -0.03565 -0.01904 -0.03806
Zn2 0.02745 0.01747 -0.00659
Zn3 -0.00329 0.00068 -0.00683
As1 0.70701 -0.00450 0.04752
As2 0.00983 -0.00541 0.02378
Ag1 -0.03254 0.00183 0.01166
Ag2 -0.01764 -0.00355 -0.00370

As1 moved by -0.00200 0.01487 -0.00003
O1 -0.00645 -0.01161 -0.00255
O2 -0.00229 -0.01721 0.00201
O3 0.01377 0.05794 0.05198
O4 0.04830 0.21873 -0.13162
O5 -0.14518 0.26012 0.10028
O6 0.00288 -0.01218 -0.00518
O7 0.00535 -0.00182 -0.00063
O8 -0.00006 0.04152 0.00106
O9 -0.00150 0.00504 -0.00163
Zn1 -0.01052 0.00168 0.01030
Zn2 -0.00873 0.08336 0.00473
Zn3 0.01627 0.00729 -0.02068
As1 0.09028 -0.67476 -0.01873
As2 -0.00124 0.00960 0.01539
Ag1 -0.00209 -0.00281 -0.00723
Ag2 0.00123 0.03510 0.00248

As1 moved by 0.00200 -0.01487 0.00003
O1 0.00646 0.01568 0.00250
O2 -0.00093 0.01827 0.00213
O3 -0.00973 -0.06025 -0.06441
O4 -0.04919 -0.20953 0.12584
O5 0.16908 -0.28271 -0.11169
O6 -0.00383 0.01561 -0.00028
O7 0.00304 -0.00785 0.00244
O8 0.01078 -0.04149 0.00045
O9 0.00418 -0.01829 0.00507
Zn1 -0.00398 0.00179 -0.01161
Zn2 0.00714 -0.08509 -0.00321
Zn3 -0.00963 -0.00476 0.01686
As1 -0.12133 0.68801 0.04694
As2 -0.00160 -0.00402 -0.01273
Ag1 0.00045 0.00509 0.00399
Ag2 -0.00088 -0.03047 -0.00228

As1 moved by -0.00342 -0.00433 0.01395
O1 0.00184 0.00945 -0.00958
O2 -0.00128 0.00168 0.00735
O3 0.05744 0.04653 0.29246
O4 -0.07410 -0.19291 0.17633
O5 -0.04428 0.04943 0.06882
O6 0.00434 0.00298 -0.01820
O7 -0.00078 -0.00676 -0.01003
O8 -0.05714 -0.01576 0.04828
O9 0.00625 -0.00467 -0.00897
Zn1 -0.00032 0.00122 -0.00259
Zn2 0.02665 -0.02812 0.00056
Zn3 -0.01515 -0.01221 0.05687
As1 0.10654 0.14688 -0.62014
As2 -0.01658 0.01155 0.02619
Ag1 0.01426 -0.00628 0.00792
Ag2 -0.00767 -0.00301 -0.01528

As1 moved by 0.00342 0.00433 -0.01395
O1 -0.00200 -0.00538 0.00939
O2 -0.00225 -0.00056 -0.00263
O3 -0.04534 -0.04069 -0.28469
O4 0.07230 0.20635 -0.17932
O5 0.05100 -0.04949 -0.06707
O6 -0.00519 0.00033 0.01275
O7 0.00918 -0.00267 0.01224
O8 0.06692 0.01620 -0.04746
O9 -0.00360 -0.00837 0.01252
Zn1 -0.01419 0.00199 0.00141
Zn2 -0.02796 0.02678 0.00191
Zn3 0.02204 0.01502 -0.06032
As1 -0.12661 -0.16923 0.61146
As2 0.01386 -0.00632 -0.02451
Ag1 -0.01593 0.00857 -0.01109
Ag2 0.00778 0.00748 0.01539

As2 moved by 0.01500 -0.00001 0.00008
O1 -0.00832 -0.00477 -0.00062
O2 0.04024 0.00023 0.00782
O3 -0.00124 -0.00182 0.00339
O4 0.00523 -0.00404 0.00420
O5 0.01041 0.00329 -0.00074
O6 0.04977 -0.00279 -0.00049
O7 0.25456 -0.12981 -0.08739
O8 0.00446 0.00081 0.00333
O9 0.21541 0.11267 0.07812
Zn1 0.06164 0.00034 0.00287
Zn2 -0.00148 0.00178 0.00022
Zn3 -0.00922 0.02530 0.00723
As1 -0.01404 0.00144 -0.01858
As2 -0.63124 0.00481 -0.02421
Ag1 0.00878 -0.01092 0.00771
Ag2 0.01506 0.00347 0.01714

As2 moved by -0.01500 0.00001 -0.00008
O1 0.00806 0.00908 0.00040
O2 -0.04356 0.00112 0.00018
O3 0.00541 0.00105 -0.01434
O4 -0.01232 -0.00168 0.00296
O5 -0.00296 -0.00390 0.00088
O6 -0.05090 0.00864 -0.00570
O7 -0.26666 0.13470 0.09821
O8 0.00366 -0.00110 -0.00197
O9 -0.19871 -0.11335 -0.06715
Zn1 -0.07613 0.00328 -0.00375
Zn2 0.00032 -0.00347 0.00209
Zn3 0.01577 -0.02297 -0.01092
As1 0.00836 0.00402 0.02015
As2 0.63472 -0.02969 0.00666
Ag1 -0.01026 0.01326 -0.01069
Ag2 -0.01481 0.00100 -0.01702

As2 moved by -0.00200 0.01487 -0.00003
O1 -0.00540 0.01086 0.00324
O2 -0.01030 0.04062 0.02181
O3 0.00629 -0.00991 -0.01279
O4 -0.00241 -0.01447 0.00461
O5 0.00718 0.00790 0.00150
O6 -0.01915 0.30057 -0.11143
O7 -0.16862 0.13350 0.06543
O8 -0.00089 -0.00127 -0.01114
O9 0.09440 0.10901 0.04047
Zn1 -0.01380 -0.02436 0.02202
Zn2 0.01334 0.00871 -0.03096
Zn3 -0.01422 0.06526 -0.00212
As1 0.00681 0.01079 0.01713
As2 0.10270 -0.67181 0.00057
Ag1 0.00648 0.03566 0.00383
Ag2 -0.00241 -0.00106 -0.01218

As2 moved by 0.00200 -0.01487 0.00003
O1 0.00515 -0.00676 -0.00356
O2 0.00668 -0.03936 -0.01392
O3 -0.00234 0.00910 0.00201
O4 -0.00473 0.00865 0.00258
O5 0.00021 -0.00857 -0.00137
O6 0.01837 -0.32693 0.12041
O7 0.16602 -0.13995 -0.05930
O8 0.00897 0.00104 0.01261
O9 -0.08696 -0.12106 -0.03492
Zn1 -0.00082 0.02785 -0.02365
Zn2 -0.01467 -0.01048 0.03358
Zn3 0.02116 -0.06287 -0.00118
As1 -0.01235 -0.00537 -0.01589
As2 -0.09930 0.70271 -0.02296
Ag1 -0.00818 -0.03355 -0.00701
Ag2 0.00279 0.00552 0.01258

As2 moved by -0.00342 -0.00433 0.01395
O1 0.00151 0.00495 -0.01870
O2 -0.02566 0.00375 0.39958
O3 0.00428 -0.00678 0.00124
O4 -0.00025 -0.00626 -0.00969
O5 0.00842 0.00143 -0.02172
O6 -0.00505 -0.20215 0.11519
O7 -0.09549 0.03380 0.08230
O8 0.00784 -0.00188 -0.00370
O9 -0.00965 -0.02619 0.03917
Zn1 -0.01488 0.00909 0.01295
Zn2 -0.01991 -0.01831 0.06253
Zn3 0.02301 -0.01625 -0.00137
As1 -0.02400 0.01149 0.02467
As2 0.12940 0.21519 -0.67398
Ag1 -0.00413 -0.00070 -0.01864
Ag2 0.02458 -0.00117 0.01017

As2 moved by 0.00342 0.00433 -0.01395
O1 -0.00171 -0.00077 0.01856
O2 0.02020 -0.00623 -0.43320
O3 -0.00023 0.00585 -0.01249
O4 -0.00691 0.00047 0.01694
O5 -0.00106 -0.00229 0.02132
O6 0.00526 0.19213 -0.11814
O7 0.10252 -0.04207 -0.08167
O8 0.00037 0.00153 0.00499
O9 0.01064 0.01186 -0.03650
Zn1 0.00013 -0.00563 -0.01475
Zn2 0.01834 0.01607 -0.06003
Zn3 -0.01647 0.01839 -0.00246
As1 0.01818 -0.00526 -0.02280
As2 -0.12758 -0.19256 0.71431
Ag1 0.00269 0.00289 0.01573
Ag2 -0.02435 0.00563 -0.00982

Ag1 moved by 0.01500 -0.00001 0.00008
O1 0.00154 0.00290 0.00139
O2 -0.00318 -0.00075 0.00402
O3 0.02996 -0.01140 -0.00779
O4 -0.00640 -0.00177 -0.00131
O5 0.00124 -0.00238 -0.00366
O6 0.00375 0.01275 0.00866
O7 0.00405 -0.01374 0.00865
O8 0.00429 0.00098 -0.01759
O9 -0.00020 -0.00989 0.00149
Zn1 -0.01032 -0.00036 -0.00316
Zn2 -0.00063 -0.00019 0.00277
Zn3 0.01509 0.00054 -0.01063
As1 0.02863 0.00577 0.02543
As2 0.00811 0.01146 0.00226
Ag1 -0.07258 0.00247 -0.01209
Ag2 -0.00334 0.00359 0.00156

Ag1 moved by -0.01500 0.00001 -0.00008
O1 -0.00181 0.00123 -0.00153
O2 -0.00029 0.00176 0.00060
O3 -0.02906 0.01165 -0.00378
O4 -0.00076 -0.00397 0.00849
O5 0.00607 0.00174 0.00377
O6 -0.00439 -0.00895 -0.01348
O7 0.00410 0.00413 -0.00672
O8 0.00398 -0.00122 0.01830
O9 0.00288 -0.00333 0.00207
Zn1 -0.00418 0.00367 0.00168
Zn2 -0.00064 -0.00151 -0.00046
Zn3 -0.00855 0.00190 0.00726
As1 -0.03440 -0.00016 -0.02443
As2 -0.01102 -0.00593 -0.00030
Ag1 0.07445 -0.00206 0.00982
Ag2 0.00365 0.00105 -0.00130

Ag1 moved by -0.00200 0.01487 -0.00003
O1 0.00016 0.00087 -0.00153
O2 0.00113 -0.00256 -0.00071
O3 -0.01652 0.00320 -0.00312
O4 -0.00326 -0.00239 0.00509
O5 0.00410 -0.00042 0.00181
O6 0.01050 -0.00164 0.00565
O7 0.00495 0.00169 -0.01358
O8 0.00636 -0.00186 0.00571
O9 0.00151 -0.00868 0.00101
Zn1 -0.00359 0.00655 -0.00542
Zn2 -0.00115 -0.00105 0.00442
Zn3 0.00268 -0.00467 0.00180
As1 -0.00769 -0.00169 -0.01182
As2 -0.01449 0.03458 0.00625
Ag1 0.01110 -0.04281 -0.00890
Ag2 0.00423 0.02088 0.01332

Ag1 moved by 0.00200 -0.01487 0.00003
O1 -0.00039 0.00327 0.00138
O2 -0.00455 0.00360 0.00536
O3 0.02030 -0.00426 -0.00800
O4 -0.00390 -0.00329 0.00203
O5 0.00330 -0.00020 -0.00170
O6 -0.01101 0.00506 -0.01071
O7 0.00373 -0.01234 0.01648
O8 0.00157 0.00163 -0.00424
O9 0.00118 -0.00452 0.00252
Zn1 -0.01098 -0.00328 0.00408
Zn2 -0.00010 -0.00066 -0.00210
Zn3 0.00400 0.00713 -0.00551
As1 0.00203 0.00720 0.01351
As2 0.01207 -0.02909 -0.00423
Ag1 -0.01300 0.04746 0.00506
Ag2 -0.00425 -0.01771 -0.01394

Ag1 moved by -0.00342 -0.00433 0.01395
O1 0.00093 0.00130 -0.00366
O2 -0.00374 0.00188 0.00908
O3 0.00594 0.00221 -0.00503
O4 -0.00095 0.00124 -0.00059
O5 0.00704 -0.00235 -0.00076
O6 0.00234 0.00818 0.00190
O7 0.00658 -0.01492 0.01103
O8 -0.00331 -0.00129 0.01898
O9 -0.00048 -0.00794 0.00233
Zn1 -0.00865 0.00285 0.01361
Zn2 0.00015 -0.00009 0.00842
Zn3 0.00251 0.00195 0.00154
As1 -0.02174 -0.00364 0.00228
As2 0.00855 -0.00270 -0.01404
Ag1 0.00426 0.00614 -0.04352
Ag2 0.00058 0.00720 -0.00158

Ag1 moved by 0.00342 0.00433 -0.01395
O1 -0.00115 0.00284 0.00352
O2 0.00022 -0.00086 -0.00449
O3 -0.00149 -0.00317 -0.00592
O4 -0.00628 -0.00697 0.00770
O5 0.00020 0.00168 0.00079
O6 -0.00313 -0.00467 -0.00722
O7 0.00202 0.00449 -0.00864
O8 0.01268 0.00101 -0.01959
O9 0.00321 -0.00526 0.00126
Zn1 -0.00590 0.00037 -0.01516
Zn2 -0.00132 -0.00154 -0.00606
Zn3 0.00397 0.00056 -0.00527
As1 0.01675 0.00917 -0.00054
As2 -0.01135 0.00803 0.01600
Ag1 -0.00805 -0.00302 0.04173
Ag2 -0.00037 -0.00266 0.00190

Ag2 moved by 0.01500 -0.00001 0.00008
O1 0.00518 0.00159 -0.00386
O2 0.02842 -0.00334 0.00421
O3 0.00002 -0.00151 -0.00179
O4 -0.00049 0.00885 0.01178
O5 0.00970 -0.01149 0.00864
O6 -0.00146 0.00454 -0.00743
O7 0.00729 -0.00516 0.00129
O8 -0.00036 0.00030 -0.00007
O9 -0.00098 -0.00930 -0.00128
Zn1 -0.00973 0.00531 -0.00268
Zn2 0.02362 0.00059 -0.00045
Zn3 0.00004 -0.00051 -0.00250
As1 0.01496 0.00626 -0.00222
As2 0.01353 0.00212 0.03114
Ag1 -0.00431 0.00492 -0.00071
Ag2 -0.08542 -0.00317 -0.03410

Ag2 moved by -0.01500 0.00001 -0.00008
O1 -0.00526 0.00252 0.00325
O2 -0.02879 0.00394 0.00108
O3 0.00402 0.00056 -0.00928
O4 -0.00684 -0.01507 -0.00507
O5 -0.00277 0.01151 -0.00898
O6 0.00061 -0.00121 0.00206
O7 0.00117 -0.00441 0.00081
O8 0.00847 -0.00052 0.00140
O9 0.00374 -0.00390 0.00479
Zn1 -0.00477 -0.00200 0.00117
Zn2 -0.02487 -0.00235 0.00232
Zn3 0.00664 0.00298 -0.00114
As1 -0.02051 -0.00062 0.00374
As2 -0.01621 0.00340 -0.02848
Ag1 0.00268 -0.00282 -0.00239
Ag2 0.08271 0.00797 0.03471

Ag2 moved by -0.00200 0.01487 -0.00003
O1 0.00016 0.00482 0.00093
O2 -0.01165 0.00174 0.00230
O3 0.00204 -0.00475 -0.00694
O4 0.00070 -0.00240 0.00965
O5 -0.00054 -0.00067 -0.00742
O6 -0.00177 0.00257 -0.00225
O7 0.00373 -0.00579 0.00259
O8 0.00533 -0.00198 -0.00132
O9 0.00224 -0.00765 0.00317
Zn1 -0.00523 0.00274 -0.00574
Zn2 -0.00322 -0.00984 0.00157
Zn3 0.00244 0.00109 0.00189
As1 0.00043 0.03586 0.00740
As2 -0.00219 -0.00023 -0.00734
Ag1 0.00102 0.02073 0.01039
Ag2 0.00653 -0.03623 -0.00888

Ag2 moved by 0.00200 -0.01487 0.00003
O1 -0.00033 -0.00072 -0.00116
O2 0.00791 -0.00054 0.00229
O3 0.00188 0.00375 -0.00410
O4 -0.00824 -0.00355 -0.00281
O5 0.00734 0.00048 0.00714
O6 0.00092 0.00071 -0.00307
O7 0.00454 -0.00382 -0.00069
O8 0.00288 0.00177 0.00260
O9 0.00049 -0.00552 0.00040
Zn1 -0.00925 0.00052 0.00416
Zn2 0.00190 0.00810 0.00077
Zn3 0.00424 0.00141 -0.00554
As1 -0.00629 -0.03034 -0.00588
As2 -0.00069 0.00584 0.00920
Ag1 -0.00233 -0.01717 -0.01259
Ag2 -0.00496 0.03908 0.00929

Ag2 moved by -0.00342 -0.00433 0.01395
O1 -0.00509 0.00442 0.00797
O2 -0.00126 0.00159 0.00584
O3 0.00401 0.00382 -0.00119
O4 0.00111 0.00250 0.01228
O5 0.01126 -0.00436 0.00779
O6 -0.00133 0.00401 -0.00608
O7 0.00143 -0.00254 -0.00004
O8 0.00310 -0.00047 0.00436
O9 0.00117 -0.00624 -0.00198
Zn1 -0.01128 -0.00988 0.01289
Zn2 -0.00569 0.00114 0.00146
Zn3 0.00680 0.00749 0.01050
As1 -0.00483 -0.00506 -0.01407
As2 0.01073 -0.00570 0.00619
Ag1 0.00099 0.00752 -0.00256
Ag2 -0.01112 0.00176 -0.04337

Ag2 moved by 0.00342 0.00433 -0.01395
O1 0.00558 -0.00046 -0.00943
O2 -0.00233 -0.00057 -0.00114
O3 0.00009 -0.00469 -0.00974
O4 -0.00843 -0.00839 -0.00518
O5 -0.00431 0.00397 -0.00772
O6 0.00050 -0.00071 0.00080
O7 0.00683 -0.00700 0.00217
O8 0.00496 0.00025 -0.00302
O9 0.00166 -0.00693 0.00557
Zn1 -0.00319 0.01343 -0.01439
Zn2 0.00469 -0.00289 0.00100
Zn3 -0.00025 -0.00512 -0.01431
As1 -0.00063 0.01066 0.01547
As2 -0.01346 0.01116 -0.00461
Ag1 -0.00254 -0.00533 -0.00064
Ag2 0.01085 0.00262 0.04518
```

### The stretched cell

Its vectors, as rows in Å, are:

```
 5.6703   0.0036  -0.0292
-0.7669   5.7200   0.0091
-1.6083  -1.9304   6.2621
```

It returned this stress in GPa, positive in tension:

```
 0.9477  -0.0075   0.0062
-0.0075   0.9284  -0.0011
 0.0062  -0.0011   0.9248
```

So its pressure is -0.9335 GPa from the relaxed cell's -0.0001, at a volume +1.20% from it. The largest force left on an atom is 7.8 meV/Å. Its displaced cells returned these forces in eV/Å, with the shifts in Å:

```
at rest
O1 -0.00047 0.00205 -0.00005
O2 -0.00167 0.00047 0.00219
O3 0.00207 0.00046 -0.00581
O4 -0.00347 -0.00280 0.00332
O5 0.00399 -0.00023 0.00014
O6 -0.00053 0.00170 -0.00255
O7 0.00372 -0.00395 0.00107
O8 0.00318 -0.00028 0.00029
O9 0.00228 -0.00655 0.00120
Zn1 -0.00759 0.00182 -0.00025
Zn2 -0.00034 -0.00072 0.00113
Zn3 0.00328 0.00108 -0.00189
As1 -0.00205 0.00237 0.00099
As2 -0.00087 0.00234 0.00081
Ag1 -0.00084 0.00050 -0.00080
Ag2 -0.00068 0.00175 0.00020

O1 moved by 0.01500 0.00001 -0.00008
O1 -0.25557 -0.03334 -0.10894
O2 -0.00403 0.00142 0.01323
O3 0.00278 0.00198 0.00139
O4 0.01437 0.00602 -0.00057
O5 0.01514 0.00440 0.00411
O6 0.03269 0.00147 -0.00785
O7 0.00746 -0.00050 -0.00139
O8 0.00577 0.00174 0.00306
O9 0.01237 -0.00634 0.00885
Zn1 -0.00162 -0.00976 0.00267
Zn2 0.11972 -0.01627 0.04962
Zn3 0.05933 0.05357 0.04205
As1 -0.00436 -0.00458 -0.00054
As2 -0.00926 -0.00342 -0.00169
Ag1 0.00059 0.00102 0.00084
Ag2 0.00463 0.00260 -0.00485

O1 moved by -0.01500 -0.00001 0.00008
O1 0.24657 0.04346 0.10638
O2 0.00063 -0.00044 -0.00887
O3 0.00137 -0.00106 -0.01292
O4 -0.02144 -0.01180 0.00742
O5 -0.00704 -0.00468 -0.00371
O6 -0.03367 0.00207 0.00234
O7 -0.00015 -0.00737 0.00357
O8 0.00044 -0.00241 -0.00255
O9 -0.00779 -0.00664 -0.00646
Zn1 -0.01308 0.01231 -0.00295
Zn2 -0.10973 0.01373 -0.04205
Zn3 -0.05569 -0.05518 -0.04912
As1 0.00037 0.00928 0.00243
As2 0.00751 0.00783 0.00343
Ag1 -0.00225 0.00000 -0.00241
Ag2 -0.00604 0.00091 0.00545

O1 moved by -0.00199 0.01487 0.00002
O1 -0.00329 -0.23994 -0.00013
O2 -0.00012 -0.00217 -0.00286
O3 0.00552 0.00209 -0.00055
O4 0.00052 0.00590 -0.00415
O5 0.00303 0.00579 0.00277
O6 -0.00189 -0.00348 -0.00079
O7 0.01465 0.00587 -0.00820
O8 0.01200 0.01896 0.01254
O9 -0.00073 0.01286 0.00000
Zn1 -0.02670 0.14277 -0.02523
Zn2 -0.02244 0.01016 -0.00571
Zn3 0.03913 0.03677 0.02354
As1 -0.01107 -0.01056 0.00180
As2 -0.00677 0.01147 0.00458
Ag1 0.00014 -0.00067 -0.00226
Ag2 -0.00197 0.00420 0.00465

O1 moved by 0.00199 -0.01487 -0.00002
O1 0.00615 0.22918 0.00357
O2 -0.00327 0.00310 0.00707
O3 -0.00134 -0.00113 -0.01098
O4 -0.00743 -0.01146 0.01079
O5 0.00491 -0.00632 -0.00248
O6 0.00075 0.00675 -0.00419
O7 -0.00703 -0.01363 0.01015
O8 -0.00548 -0.01927 -0.01159
O9 0.00515 -0.02592 0.00221
Zn1 0.01014 -0.12520 0.02259
Zn2 0.02114 -0.01092 0.00779
Zn3 -0.03447 -0.03482 -0.02853
As1 0.00684 0.01528 0.00019
As2 0.00508 -0.00657 -0.00289
Ag1 -0.00181 0.00165 0.00066
Ag2 0.00067 -0.00071 -0.00437

O1 moved by -0.00358 -0.00429 0.01392
O1 -0.02944 0.06432 -0.07265
O2 0.00625 -0.00039 0.02459
O3 0.00488 0.00161 0.00953
O4 -0.01098 -0.01082 0.00447
O5 0.00198 0.00397 0.00043
O6 -0.00696 -0.00211 0.00249
O7 -0.00595 -0.01161 0.00998
O8 0.00404 -0.00129 0.00215
O9 0.00710 -0.01141 0.00445
Zn1 -0.00081 -0.04528 0.01327
Zn2 0.02219 -0.00590 0.01436
Zn3 0.01511 0.00872 0.00977
As1 -0.00436 0.00507 -0.01085
As2 0.00300 0.00401 -0.01717
Ag1 0.00029 -0.00062 -0.00486
Ag2 -0.00634 0.00173 0.01002

O1 moved by 0.00358 0.00429 -0.01392
O1 0.02941 -0.06208 0.07057
O2 -0.00932 0.00130 -0.01996
O3 -0.00083 -0.00074 -0.02128
O4 0.00388 0.00513 0.00206
O5 0.00594 -0.00444 -0.00020
O6 0.00606 0.00545 -0.00749
O7 0.01345 0.00381 -0.00786
O8 0.00223 0.00069 -0.00166
O9 -0.00252 -0.00162 -0.00200
Zn1 -0.01467 0.05007 -0.01296
Zn2 -0.02337 0.00472 -0.01266
Zn3 -0.00815 -0.00614 -0.01287
As1 0.00029 -0.00033 0.01286
As2 -0.00480 0.00065 0.01870
Ag1 -0.00199 0.00164 0.00328
Ag2 0.00440 0.00187 -0.00853

O2 moved by 0.01500 0.00001 -0.00008
O1 -0.00282 0.00334 0.00795
O2 -0.07892 0.00647 0.03579
O3 0.00861 -0.00308 -0.00406
O4 0.00161 -0.00574 -0.00016
O5 0.00652 0.01081 -0.00646
O6 -0.01012 0.00054 -0.00115
O7 0.00701 -0.01006 -0.02775
O8 -0.00104 -0.00284 0.00030
O9 0.00661 0.00110 0.02209
Zn1 -0.01731 0.00282 0.00097
Zn2 0.00490 0.00130 -0.00526
Zn3 0.00314 -0.00378 -0.00306
As1 0.00526 0.00238 0.00371
As2 0.04361 -0.00146 -0.02598
Ag1 -0.00236 0.00352 -0.00234
Ag2 0.02527 -0.00532 0.00542

O2 moved by -0.01500 -0.00001 0.00008
O1 0.00188 0.00077 -0.00816
O2 0.07851 -0.00616 -0.02751
O3 -0.00446 0.00383 -0.00754
O4 -0.00856 0.00012 0.00663
O5 0.00151 -0.01127 0.00661
O6 0.00906 0.00292 -0.00410
O7 0.00046 0.00238 0.03044
O8 0.00741 0.00228 0.00028
O9 -0.00209 -0.01403 -0.01949
Zn1 0.00216 0.00081 -0.00147
Zn2 -0.00592 -0.00279 0.00745
Zn3 0.00346 0.00593 -0.00073
As1 -0.00933 0.00244 -0.00164
As2 -0.04541 0.00593 0.02413
Ag1 0.00064 -0.00252 0.00073
Ag2 -0.02931 0.00938 -0.00562

O2 moved by -0.00199 0.01487 0.00002
O1 0.00074 -0.00064 -0.00257
O2 0.01507 -0.04694 -0.01709
O3 -0.00208 0.00766 -0.00602
O4 -0.00674 0.00284 0.00539
O5 0.00762 0.00497 -0.00465
O6 0.00134 0.00583 -0.02746
O7 -0.00619 -0.00726 0.02011
O8 0.00287 0.01362 0.00510
O9 0.00786 -0.00985 0.01132
Zn1 -0.00655 0.00529 -0.00370
Zn2 -0.00212 -0.00086 0.00352
Zn3 0.00753 -0.00435 -0.00196
As1 -0.00111 -0.01451 -0.00283
As2 -0.00786 0.04381 0.02149
Ag1 -0.00189 -0.00336 -0.00045
Ag2 -0.00850 0.00376 -0.00021

O2 moved by 0.00199 -0.01487 -0.00002
O1 -0.00174 0.00473 0.00242
O2 -0.01830 0.04888 0.02408
O3 0.00636 -0.00681 -0.00556
O4 -0.00014 -0.00840 0.00119
O5 0.00044 -0.00539 0.00482
O6 -0.00241 -0.00246 0.02274
O7 0.01354 -0.00075 -0.01779
O8 0.00346 -0.01426 -0.00479
O9 -0.00327 -0.00335 -0.00893
Zn1 -0.00861 -0.00167 0.00328
Zn2 0.00127 -0.00061 -0.00082
Zn3 -0.00096 0.00655 -0.00186
As1 -0.00312 0.01917 0.00499
As2 0.00610 -0.03962 -0.02314
Ag1 0.00021 0.00440 -0.00121
Ag2 0.00718 -0.00040 0.00058

O2 moved by -0.00358 -0.00429 0.01392
O1 0.01009 -0.00080 0.02223
O2 0.04055 -0.00432 -0.54345
O3 0.00284 -0.00009 -0.01149
O4 -0.01292 0.00293 0.01467
O5 -0.00774 -0.01687 0.00860
O6 0.00232 -0.01971 0.03123
O7 -0.01957 0.00833 0.02731
O8 0.00553 -0.00085 0.00511
O9 0.01211 0.00138 0.01070
Zn1 -0.00505 0.01037 -0.01301
Zn2 -0.00413 -0.00051 0.00796
Zn3 -0.00466 -0.00072 -0.00659
As1 -0.00197 0.00755 0.00702
As2 -0.01502 0.01200 0.43095
Ag1 0.00135 -0.00161 0.00584
Ag2 -0.00373 0.00293 0.00292

O2 moved by 0.00358 0.00429 -0.01392
O1 -0.01123 0.00495 -0.02255
O2 -0.04663 0.00139 0.51263
O3 0.00127 0.00108 -0.00013
O4 0.00621 -0.00867 -0.00802
O5 0.01602 0.01678 -0.00840
O6 -0.00334 0.02207 -0.03486
O7 0.02621 -0.01558 -0.02444
O8 0.00076 0.00035 -0.00442
O9 -0.00728 -0.01418 -0.00813
Zn1 -0.01009 -0.00665 0.01244
Zn2 0.00466 -0.00090 -0.00972
Zn3 0.01108 0.00290 0.00284
As1 -0.00204 -0.00287 -0.00522
As2 0.01481 -0.00378 -0.39209
Ag1 -0.00300 0.00258 -0.00735
Ag2 0.00262 0.00054 -0.00257

O3 moved by 0.01500 0.00001 -0.00008
O1 0.00021 0.00557 0.00421
O2 0.00487 -0.00286 0.00370
O3 -0.11671 -0.00655 -0.08415
O4 -0.01209 -0.00322 0.00157
O5 -0.00622 -0.00326 -0.00676
O6 0.01521 -0.00503 -0.01078
O7 0.00722 -0.00625 0.00258
O8 0.02152 0.00693 0.02320
O9 0.00032 -0.00437 0.00192
Zn1 -0.00787 -0.00277 -0.00725
Zn2 0.00048 0.00056 0.00043
Zn3 0.00882 0.00568 -0.01125
As1 0.06398 0.02005 0.07433
As2 -0.00502 0.00526 0.00348
Ag1 0.02803 -0.01077 0.00321
Ag2 -0.00273 0.00104 0.00156

O3 moved by -0.01500 -0.00001 0.00008
O1 -0.00117 -0.00148 -0.00429
O2 -0.00820 0.00389 0.00068
O3 0.11621 0.00841 0.07279
O4 0.00516 -0.00239 0.00522
O5 0.01417 0.00283 0.00711
O6 -0.01631 0.00851 0.00603
O7 0.00029 -0.00168 -0.00042
O8 -0.01552 -0.00768 -0.02334
O9 0.00424 -0.00862 0.00044
Zn1 -0.00728 0.00644 0.00680
Zn2 -0.00123 -0.00201 0.00184
Zn3 -0.00185 -0.00348 0.00742
As1 -0.06656 -0.01541 -0.07266
As2 0.00318 -0.00058 -0.00194
Ag1 -0.02653 0.01078 -0.00456
Ag2 0.00141 0.00247 -0.00113

O3 moved by -0.00199 0.01487 0.00002
O1 0.00097 0.00340 0.00163
O2 -0.00603 0.00773 0.00255
O3 0.00943 -0.07195 -0.05543
O4 -0.00455 -0.00324 -0.01980
O5 0.00492 0.00990 0.02422
O6 -0.00722 0.00683 0.00505
O7 0.00296 -0.00175 0.00220
O8 0.00280 -0.00524 0.00071
O9 0.00338 0.00559 -0.00417
Zn1 -0.00564 -0.00049 -0.00150
Zn2 -0.00085 -0.00875 0.00111
Zn3 0.00503 0.00504 -0.00833
As1 0.01128 0.05979 0.05824
As2 -0.00166 -0.00790 -0.00865
Ag1 -0.01342 0.00369 -0.00018
Ag2 -0.00136 -0.00268 0.00234

O3 moved by 0.00199 -0.01487 -0.00002
O1 -0.00189 0.00071 -0.00168
O2 0.00256 -0.00672 0.00180
O3 -0.00602 0.07108 0.04261
O4 -0.00237 -0.00241 0.02616
O5 0.00311 -0.01045 -0.02446
O6 0.00609 -0.00354 -0.01008
O7 0.00448 -0.00615 -0.00001
O8 0.00362 0.00473 -0.00001
O9 0.00118 -0.01885 0.00681
Zn1 -0.00956 0.00409 0.00091
Zn2 0.00015 0.00731 0.00119
Zn3 0.00164 -0.00257 0.00434
As1 -0.01492 -0.05351 -0.05449
As2 0.00000 0.01265 0.01016
Ag1 0.01197 -0.00253 -0.00138
Ag2 -0.00003 0.00615 -0.00188

O3 moved by -0.00358 -0.00429 0.01392
O1 0.00569 0.00648 0.01730
O2 -0.00064 -0.00069 -0.00360
O3 -0.03804 -0.02851 -0.40557
O4 0.00118 -0.02021 0.04586
O5 0.00637 0.01980 0.01408
O6 -0.02012 0.01176 0.01085
O7 0.00251 -0.00305 0.00163
O8 0.01146 0.00413 0.00311
O9 0.00206 -0.02778 0.00997
Zn1 -0.01096 -0.00148 -0.00954
Zn2 -0.01222 0.00189 -0.00360
Zn3 -0.00232 -0.00750 0.02046
As1 0.05155 0.03779 0.28707
As2 0.00874 -0.00058 0.00978
Ag1 -0.00939 0.00516 -0.00102
Ag2 0.00414 0.00279 0.00321

O3 moved by 0.00358 0.00429 -0.01392
O1 -0.00656 -0.00229 -0.01717
O2 -0.00267 0.00159 0.00797
O3 0.05219 0.03665 0.40969
O4 -0.00824 0.01546 -0.04107
O5 0.00157 -0.02078 -0.01400
O6 0.01867 -0.00814 -0.01592
O7 0.00485 -0.00483 0.00049
O8 -0.00535 -0.00476 -0.00244
O9 0.00258 0.01418 -0.00749
Zn1 -0.00426 0.00509 0.00897
Zn2 0.01168 -0.00341 0.00581
Zn3 0.00760 0.00856 -0.01904
As1 -0.06353 -0.03925 -0.30447
As2 -0.01044 0.00530 -0.00799
Ag1 0.00743 -0.00412 -0.00047
Ag2 -0.00551 0.00073 -0.00289

O4 moved by 0.01500 0.00001 -0.00008
O1 0.01749 0.00864 -0.00157
O2 0.00338 -0.00215 -0.00761
O3 -0.00652 -0.00162 -0.00396
O4 -0.15401 -0.04083 0.06315
O5 -0.00506 -0.01494 0.00133
O6 -0.00577 0.00036 -0.00090
O7 0.00379 -0.00077 0.00242
O8 0.02360 0.02628 -0.01106
O9 0.00414 -0.01688 -0.00575
Zn1 -0.01227 -0.00178 -0.00669
Zn2 0.04985 -0.02602 0.00418
Zn3 0.00821 -0.00202 -0.00644
As1 0.06749 0.06105 -0.04284
As2 0.00712 0.00464 0.00711
Ag1 -0.00337 0.00031 0.00155
Ag2 0.00193 0.00572 0.00709

O4 moved by -0.01500 -0.00001 0.00008
O1 -0.01835 -0.00427 0.00128
O2 -0.00672 0.00315 0.01216
O3 0.01069 0.00266 -0.00786
O4 0.14926 0.03152 -0.05583
O5 0.01298 0.01455 -0.00111
O6 0.00471 0.00295 -0.00413
O7 0.00365 -0.00712 -0.00027
O8 -0.01796 -0.02765 0.01199
O9 0.00043 0.00371 0.00804
Zn1 -0.00292 0.00546 0.00625
Zn2 -0.05346 0.02796 -0.00220
Zn3 -0.00145 0.00437 0.00211
As1 -0.07055 -0.05612 0.04481
As2 -0.00884 0.00010 -0.00556
Ag1 0.00174 0.00068 -0.00321
Ag2 -0.00318 -0.00194 -0.00648

O4 moved by -0.00199 0.01487 0.00002
O1 0.00604 0.01102 -0.00306
O2 -0.00527 0.00605 0.01060
O3 0.00269 0.00032 -0.02512
O4 -0.01312 -0.32523 0.14523
O5 0.00030 0.05895 -0.00242
O6 -0.00142 0.02037 -0.02277
O7 0.00270 0.00196 0.00726
O8 0.01935 0.00686 -0.00423
O9 0.00213 -0.00028 0.00707
Zn1 -0.00725 -0.00442 -0.00506
Zn2 -0.05659 0.02407 -0.01102
Zn3 -0.00175 0.00569 0.00733
As1 0.04463 0.20065 -0.10803
As2 -0.00320 -0.00934 -0.00741
Ag1 0.00074 0.00105 0.00354
Ag2 0.01004 0.00227 0.00810

O4 moved by 0.00199 -0.01487 -0.00002
O1 -0.00681 -0.00699 0.00298
O2 0.00182 -0.00511 -0.00619
O3 0.00143 0.00070 0.01394
O4 0.01634 0.33112 -0.15048
O5 0.00786 -0.06088 0.00299
O6 0.00034 -0.01683 0.01724
O7 0.00471 -0.00981 -0.00515
O8 -0.01347 -0.00744 0.00493
O9 0.00244 -0.01266 -0.00468
Zn1 -0.00794 0.00809 0.00462
Zn2 0.05171 -0.02249 0.01280
Zn3 0.00828 -0.00339 -0.01108
As1 -0.05454 -0.20974 0.12165
As2 0.00144 0.01395 0.00907
Ag1 -0.00242 -0.00002 -0.00519
Ag2 -0.01115 0.00150 -0.00747

O4 moved by -0.00358 -0.00429 0.01392
O1 -0.01087 -0.00979 -0.00079
O2 -0.00516 0.00116 0.01342
O3 0.00287 -0.02106 0.03655
O4 0.09842 0.25706 -0.24791
O5 0.00616 -0.01611 -0.00860
O6 0.00453 -0.02217 0.02096
O7 0.00810 -0.00222 0.00775
O8 -0.01565 -0.01645 -0.00270
O9 -0.00339 0.00204 0.01018
Zn1 -0.00640 0.00539 0.00822
Zn2 0.00059 0.00249 0.01067
Zn3 0.00617 0.00460 -0.00858
As1 -0.07992 -0.19877 0.17194
As2 -0.00225 0.00643 -0.01085
Ag1 -0.00511 0.00102 -0.00721
Ag2 0.00192 0.00636 0.00694

O4 moved by 0.00358 0.00429 -0.01392
O1 0.01018 0.01395 0.00080
O2 0.00178 -0.00015 -0.00924
O3 0.00145 0.02116 -0.04631
O4 -0.10231 -0.24413 0.24705
O5 0.00188 0.01523 0.00878
O6 -0.00591 0.02613 -0.02656
O7 -0.00072 -0.00567 -0.00563
O8 0.02151 0.01557 0.00310
O9 0.00806 -0.01539 -0.00786
Zn1 -0.00881 -0.00173 -0.00872
Zn2 -0.00070 -0.00413 -0.00839
Zn3 0.00201 -0.00185 0.00228
As1 0.07092 0.18563 -0.16079
As2 0.00059 -0.00179 0.01254
Ag1 0.00338 0.00001 0.00563
Ag2 -0.00330 -0.00283 -0.00670

O5 moved by 0.01500 0.00001 -0.00008
O1 0.01060 0.00252 0.00077
O2 0.00084 0.00441 -0.00876
O3 -0.00807 -0.00017 -0.00613
O4 -0.01246 -0.00781 0.00178
O5 -0.18045 0.13143 0.05713
O6 -0.00375 0.00075 -0.00451
O7 0.00631 -0.00647 0.00537
O8 0.03590 -0.01751 -0.00537
O9 0.00151 -0.00422 -0.00644
Zn1 -0.01823 -0.00020 -0.00368
Zn2 0.02314 0.02206 0.00577
Zn3 0.00311 -0.00051 -0.00198
As1 0.13216 -0.12898 -0.05582
As2 0.00468 0.00616 0.00909
Ag1 -0.00306 0.00033 0.00266
Ag2 0.00779 -0.00179 0.01013

O5 moved by -0.01500 -0.00001 0.00008
O1 -0.01156 0.00147 -0.00098
O2 -0.00414 -0.00359 0.01320
O3 0.01226 0.00097 -0.00560
O4 0.00562 0.00213 0.00480
O5 0.19070 -0.13712 -0.05988
O6 0.00266 0.00265 -0.00044
O7 0.00119 -0.00146 -0.00322
O8 -0.03062 0.01769 0.00624
O9 0.00296 -0.00882 0.00873
Zn1 0.00298 0.00391 0.00338
Zn2 -0.02423 -0.02512 -0.00393
Zn3 0.00349 0.00265 -0.00173
As1 -0.13770 0.14062 0.06068
As2 -0.00642 -0.00137 -0.00757
Ag1 0.00144 0.00065 -0.00440
Ag2 -0.00859 0.00475 -0.00929

O5 moved by -0.00199 0.01487 0.00002
O1 0.00270 0.00862 0.00754
O2 0.00877 0.00662 -0.00944
O3 0.00047 0.01035 0.01856
O4 -0.01709 0.05652 0.00075
O5 0.17067 -0.39166 -0.13878
O6 -0.00444 0.01080 0.01418
O7 0.00264 -0.00500 -0.00503
O8 -0.01592 0.00129 0.00263
O9 0.00335 -0.01050 -0.00329
Zn1 -0.00600 0.00809 0.00311
Zn2 0.02809 0.01295 0.00965
Zn3 0.00212 -0.00225 -0.00541
As1 -0.16171 0.28382 0.11306
As2 0.00195 0.01042 0.00486
Ag1 -0.00252 0.00035 -0.00400
Ag2 -0.01304 -0.00039 -0.00842

O5 moved by 0.00199 -0.01487 -0.00002
O1 -0.00343 -0.00454 -0.00764
O2 -0.01230 -0.00563 0.01388
O3 0.00358 -0.00934 -0.02941
O4 0.00984 -0.06071 0.00565
O5 -0.14446 0.37101 0.12806
O6 0.00333 -0.00731 -0.01953
O7 0.00482 -0.00292 0.00723
O8 0.02171 -0.00195 -0.00193
O9 0.00120 -0.00269 0.00578
Zn1 -0.00914 -0.00445 -0.00364
Zn2 -0.03095 -0.01717 -0.00844
Zn3 0.00437 0.00444 0.00169
As1 0.14209 -0.25715 -0.09978
As2 -0.00370 -0.00578 -0.00334
Ag1 0.00082 0.00065 0.00236
Ag2 0.01223 0.00356 0.00905

O5 moved by -0.00358 -0.00429 0.01392
O1 -0.00076 0.00293 -0.00032
O2 -0.01154 -0.00778 0.01395
O3 -0.00102 0.01990 0.00660
O4 0.00399 -0.02062 -0.00468
O5 0.06289 -0.04476 -0.09215
O6 -0.00058 0.00972 0.01484
O7 0.00742 -0.00540 0.00988
O8 -0.00243 0.00481 -0.00832
O9 -0.00137 -0.01183 0.01634
Zn1 -0.00295 0.00146 0.00007
Zn2 -0.01107 -0.00649 0.00218
Zn3 0.00642 0.00441 -0.00891
As1 -0.05174 0.05351 0.06828
As2 -0.00353 0.00038 -0.02326
Ag1 -0.00321 0.00162 -0.00178
Ag2 0.00948 -0.00187 0.00728

O5 moved by 0.00358 0.00429 -0.01392
O1 -0.00012 0.00114 0.00024
O2 0.00797 0.00847 -0.00950
O3 0.00515 -0.01851 -0.01800
O4 -0.01095 0.01519 0.01134
O5 -0.05642 0.04413 0.09457
O6 -0.00048 -0.00660 -0.02011
O7 -0.00008 -0.00245 -0.00785
O8 0.00889 -0.00539 0.00881
O9 0.00612 -0.00108 -0.01435
Zn1 -0.01227 0.00220 -0.00064
Zn2 0.01067 0.00535 0.00000
Zn3 0.00014 -0.00231 0.00510
As1 0.04872 -0.04925 -0.06786
As2 0.00183 0.00444 0.02499
Ag1 0.00152 -0.00063 0.00021
Ag2 -0.01066 0.00530 -0.00693

O6 moved by 0.01500 0.00001 -0.00008
O1 0.03272 0.00514 0.00257
O2 -0.01126 0.00115 0.00288
O3 0.01788 -0.00423 -0.02435
O4 -0.00872 -0.00426 0.00699
O5 0.00078 -0.00472 -0.00226
O6 -0.12025 0.03718 -0.00425
O7 0.00847 -0.02426 0.00454
O8 0.00121 -0.00043 0.00182
O9 0.00237 0.01175 0.00078
Zn1 -0.01822 0.00095 0.00030
Zn2 0.00426 -0.00192 -0.00423
Zn3 0.03462 -0.02334 -0.00098
As1 0.00394 0.00657 0.00847
As2 0.05124 -0.01030 0.00390
Ag1 0.00242 0.01026 0.00569
Ag2 -0.00146 0.00046 -0.00186

O6 moved by -0.01500 -0.00001 0.00008
O1 -0.03372 -0.00108 -0.00232
O2 0.00793 -0.00033 0.00164
O3 -0.01354 0.00501 0.01235
O4 0.00173 -0.00130 -0.00036
O5 0.00720 0.00414 0.00242
O6 0.11668 -0.02819 -0.00257
O7 -0.00113 0.01678 -0.00242
O8 0.00512 -0.00014 -0.00122
O9 0.00222 -0.02451 0.00166
Zn1 0.00302 0.00260 -0.00084
Zn2 -0.00496 0.00038 0.00683
Zn3 -0.02569 0.02308 -0.00231
As1 -0.00802 -0.00179 -0.00642
As2 -0.05272 0.01192 -0.00101
Ag1 -0.00420 -0.00961 -0.00767
Ag2 0.00008 0.00304 0.00223

O6 moved by -0.00199 0.01487 0.00002
O1 -0.00516 -0.00350 -0.00613
O2 -0.00167 0.00437 -0.01963
O3 -0.00665 0.00540 0.00687
O4 -0.00415 0.01576 -0.01738
O5 0.00353 0.00919 0.01172
O6 0.04742 -0.41022 0.13135
O7 -0.01558 0.03181 -0.00486
O8 0.00447 0.00271 0.00537
O9 0.01041 0.01903 0.00225
Zn1 -0.00762 0.00768 -0.00924
Zn2 -0.00655 0.00429 0.01550
Zn3 -0.00917 0.00560 -0.00522
As1 -0.00712 -0.01228 -0.00414
As2 -0.01216 0.32043 -0.11600
Ag1 0.00764 -0.00343 0.00535
Ag2 0.00237 0.00316 0.00418

O6 moved by 0.00199 -0.01487 -0.00002
O1 0.00433 0.00761 0.00592
O2 -0.00163 -0.00339 0.02329
O3 0.01086 -0.00439 -0.01850
O4 -0.00274 -0.02150 0.02448
O5 0.00446 -0.00986 -0.01140
O6 -0.05061 0.38560 -0.12270
O7 0.02213 -0.03854 0.00675
O8 0.00190 -0.00328 -0.00476
O9 -0.00523 -0.03126 0.00014
Zn1 -0.00754 -0.00379 0.00855
Zn2 0.00585 -0.00591 -0.01311
Zn3 0.01810 -0.00512 0.00186
As1 0.00292 0.01707 0.00605
As2 0.01054 -0.28773 0.10423
Ag1 -0.00961 0.00416 -0.00708
Ag2 -0.00371 0.00031 -0.00371

O6 moved by -0.00358 -0.00429 0.01392
O1 -0.01318 0.00375 0.00502
O2 0.00243 -0.02370 0.03368
O3 -0.00741 0.00629 0.00894
O4 -0.00009 -0.02657 0.02704
O5 0.00329 0.01389 0.01935
O6 0.01788 0.21970 -0.19429
O7 0.00898 -0.00847 -0.00548
O8 -0.00147 -0.00115 0.00392
O9 -0.00033 -0.01768 -0.00555
Zn1 -0.00689 -0.00415 0.00337
Zn2 -0.00019 -0.00063 -0.00228
Zn3 -0.00118 0.00616 0.00361
As1 0.00984 0.00517 -0.01162
As2 -0.01097 -0.18069 0.11397
Ag1 0.00522 0.00666 0.00530
Ag2 -0.00592 0.00144 -0.00497

O6 moved by 0.00358 0.00429 -0.01392
O1 0.01187 0.00036 -0.00525
O2 -0.00592 0.02558 -0.03079
O3 0.01170 -0.00548 -0.02038
O4 -0.00661 0.02041 -0.01987
O5 0.00481 -0.01406 -0.01883
O6 -0.01607 -0.22908 0.18944
O7 -0.00171 0.00068 0.00773
O8 0.00779 0.00060 -0.00331
O9 0.00500 0.00473 0.00807
Zn1 -0.00829 0.00784 -0.00385
Zn2 -0.00179 -0.00116 0.00700
Zn3 0.00742 -0.00389 -0.00734
As1 -0.01391 -0.00042 0.01352
As2 0.00804 0.19756 -0.11468
Ag1 -0.00694 -0.00573 -0.00682
Ag2 0.00461 0.00205 0.00535

O7 moved by 0.01500 0.00001 -0.00008
O1 0.00332 0.01358 -0.00600
O2 0.00157 -0.00923 -0.02504
O3 0.00551 0.00016 -0.00631
O4 -0.00341 -0.00385 0.00772
O5 0.00654 -0.00097 0.00457
O6 0.00425 -0.01687 -0.00118
O7 -0.37362 0.13888 0.13591
O8 0.00140 -0.00312 -0.01163
O9 0.06854 -0.00982 0.01007
Zn1 0.01009 0.02119 -0.02743
Zn2 0.00269 -0.00072 0.00604
Zn3 -0.00469 -0.00454 -0.00444
As1 0.00626 0.00470 -0.00073
As2 0.26969 -0.13393 -0.07973
Ag1 -0.00100 0.00276 0.00056
Ag2 0.00286 0.00178 -0.00238

O7 moved by -0.01500 -0.00001 0.00008
O1 -0.00424 -0.00943 0.00597
O2 -0.00501 0.00990 0.02876
O3 -0.00140 0.00078 -0.00536
O4 -0.00359 -0.00178 -0.00112
O5 0.00142 0.00050 -0.00427
O6 -0.00532 0.01978 -0.00393
O7 0.36189 -0.13051 -0.12848
O8 0.00497 0.00254 0.01230
O9 -0.06247 -0.00322 -0.00748
Zn1 -0.02815 -0.01901 0.02956
Zn2 -0.00338 -0.00076 -0.00375
Zn3 0.01130 0.00654 0.00060
As1 -0.01030 0.00004 0.00290
As2 -0.25089 0.12467 0.07361
Ag1 -0.00062 -0.00175 -0.00211
Ag2 -0.00420 0.00171 0.00281

O7 moved by -0.00199 0.01487 0.00002
O1 0.00237 0.01074 -0.00344
O2 -0.00822 -0.00227 0.01559
O3 -0.00065 0.00241 -0.00484
O4 -0.00030 0.00363 0.00740
O5 0.00116 -0.00150 -0.00308
O6 -0.02107 0.03608 -0.00281
O7 0.18077 -0.17977 -0.03626
O8 0.00569 -0.00001 0.00039
O9 -0.00096 -0.01472 -0.00013
Zn1 0.00822 0.01505 -0.01319
Zn2 0.00120 -0.00414 0.00140
Zn3 0.00473 -0.00786 -0.00335
As1 -0.00659 0.00432 -0.00049
As2 -0.15765 0.13417 0.04911
Ag1 -0.00714 0.00311 -0.00867
Ag2 -0.00155 0.00075 0.00236

O7 moved by 0.00199 -0.01487 -0.00002
O1 -0.00338 -0.00660 0.00340
O2 0.00493 0.00334 -0.01147
O3 0.00479 -0.00146 -0.00686
O4 -0.00661 -0.00926 -0.00064
O5 0.00681 0.00106 0.00336
O6 0.02092 -0.03367 -0.00219
O7 -0.18396 0.17407 0.04265
O8 0.00067 -0.00056 0.00004
O9 0.00549 0.00166 0.00256
Zn1 -0.02345 -0.01092 0.01270
Zn2 -0.00184 0.00269 0.00072
Zn3 0.00166 0.01011 -0.00047
As1 0.00253 0.00047 0.00259
As2 0.16610 -0.13245 -0.05083
Ag1 0.00510 -0.00126 0.00640
Ag2 0.00022 0.00278 -0.00197

O7 moved by -0.00358 -0.00429 0.01392
O1 -0.00469 -0.01265 0.00818
O2 -0.02719 0.01769 0.02861
O3 0.00332 0.00121 -0.00464
O4 -0.00308 0.00163 0.00978
O5 0.00818 -0.00489 0.00817
O6 0.00734 -0.00823 -0.01016
O7 0.17628 -0.00900 -0.14663
O8 0.00056 0.00203 0.02234
O9 -0.01791 -0.00450 -0.01162
Zn1 -0.04018 -0.02188 0.03050
Zn2 -0.00052 0.00169 -0.01168
Zn3 0.00443 0.00362 0.00153
As1 -0.00713 -0.00070 -0.00991
As2 -0.10409 0.04085 0.08005
Ag1 0.00581 -0.01051 0.00643
Ag2 -0.00110 0.00364 -0.00096

O7 moved by 0.00358 0.00429 -0.01392
O1 0.00360 0.01652 -0.00827
O2 0.02457 -0.01741 -0.02505
O3 0.00086 -0.00028 -0.00692
O4 -0.00378 -0.00715 -0.00315
O5 -0.00009 0.00439 -0.00780
O6 -0.00850 0.01172 0.00505
O7 -0.16564 0.00405 0.14609
O8 0.00571 -0.00254 -0.02144
O9 0.02224 -0.00862 0.01408
Zn1 0.02096 0.02380 -0.02850
Zn2 -0.00019 -0.00313 0.01404
Zn3 0.00222 -0.00145 -0.00528
As1 0.00292 0.00536 0.01177
As2 0.10324 -0.03728 -0.07745
Ag1 -0.00779 0.01221 -0.00835
Ag2 -0.00031 -0.00019 0.00120

O8 moved by 0.01500 0.00001 -0.00008
O1 0.00229 0.01126 0.00444
O2 -0.00592 -0.00042 0.00336
O3 0.02078 0.00258 0.00893
O4 0.01767 0.01704 -0.00558
O5 0.03782 -0.01516 -0.00192
O6 -0.00255 0.00272 -0.00780
O7 0.00187 -0.00164 -0.00145
O8 -0.44489 -0.05835 -0.04849
O9 0.00958 -0.00727 0.00624
Zn1 -0.00218 -0.00034 0.00375
Zn2 0.01124 0.00211 0.00279
Zn3 -0.00177 0.00249 -0.00178
As1 0.36367 0.04278 0.04104
As2 -0.00080 -0.00265 0.00376
Ag1 -0.00111 0.00197 -0.00567
Ag2 -0.00570 0.00290 -0.00160

O8 moved by -0.01500 -0.00001 0.00008
O1 -0.00305 -0.00698 -0.00449
O2 0.00252 0.00134 0.00097
O3 -0.01617 -0.00149 -0.01991
O4 -0.02393 -0.02175 0.01181
O5 -0.02874 0.01391 0.00205
O6 0.00143 0.00069 0.00261
O7 0.00536 -0.00625 0.00381
O8 0.41413 0.05254 0.04279
O9 -0.00507 -0.00583 -0.00395
Zn1 -0.01307 0.00376 -0.00448
Zn2 -0.01163 -0.00347 -0.00054
Zn3 0.00826 -0.00034 -0.00197
As1 -0.33251 -0.03308 -0.03332
As2 -0.00080 0.00725 -0.00200
Ag1 -0.00092 -0.00098 0.00474
Ag2 0.00419 0.00068 0.00186

O8 moved by -0.00199 0.01487 0.00002
O1 0.00118 0.02016 0.00471
O2 -0.00362 0.01423 0.00509
O3 0.00690 -0.00385 -0.00234
O4 0.02061 0.00536 -0.00253
O5 -0.01771 0.00100 0.00112
O6 -0.00041 0.00453 -0.00189
O7 0.00110 -0.00434 0.00316
O8 0.00631 -0.06946 -0.03318
O9 0.00221 -0.00720 0.00174
Zn1 -0.00069 0.01215 0.02287
Zn2 0.00076 -0.01636 0.00178
Zn3 -0.00001 -0.00094 0.00036
As1 -0.01715 0.04385 0.00245
As2 0.00013 0.00187 -0.00152
Ag1 -0.00007 -0.00063 -0.00140
Ag2 0.00048 -0.00036 -0.00043

O8 moved by 0.00199 -0.01487 -0.00002
O1 -0.00226 -0.01620 -0.00501
O2 0.00031 -0.01321 -0.00042
O3 -0.00278 0.00472 -0.00928
O4 -0.02721 -0.01096 0.00904
O5 0.02602 -0.00143 -0.00088
O6 -0.00066 -0.00116 -0.00318
O7 0.00626 -0.00352 -0.00096
O8 0.00243 0.06896 0.03480
O9 0.00238 -0.00589 0.00067
Zn1 -0.01479 -0.00824 -0.02392
Zn2 -0.00155 0.01485 0.00056
Zn3 0.00659 0.00310 -0.00409
As1 0.01034 -0.03927 -0.00074
As2 -0.00183 0.00280 0.00300
Ag1 -0.00143 0.00161 -0.00040
Ag2 -0.00183 0.00385 0.00080

O8 moved by -0.00358 -0.00429 0.01392
O1 0.00090 0.00591 0.00346
O2 0.00014 0.00132 0.00722
O3 0.01727 0.00440 -0.00140
O4 -0.02663 -0.01605 0.00007
O5 -0.00440 0.00484 -0.00907
O6 0.00145 0.00553 0.00426
O7 -0.00597 -0.00586 0.01970
O8 0.08043 -0.00141 -0.11849
O9 0.00632 -0.00397 0.00640
Zn1 0.00044 0.01445 0.03652
Zn2 -0.00071 0.00600 0.00307
Zn3 0.00284 0.00353 -0.01299
As1 -0.05608 -0.01536 0.05020
As2 0.00118 -0.00715 -0.00658
Ag1 -0.01695 0.00354 0.01414
Ag2 -0.00021 0.00025 0.00348

O8 moved by 0.00358 0.00429 -0.01392
O1 -0.00188 -0.00180 -0.00360
O2 -0.00340 -0.00049 -0.00292
O3 -0.01295 -0.00338 -0.01006
O4 0.02011 0.01081 0.00674
O5 0.01226 -0.00534 0.00945
O6 -0.00245 -0.00211 -0.00925
O7 0.01357 -0.00214 -0.01784
O8 -0.06996 0.00272 0.11902
O9 -0.00174 -0.00912 -0.00402
Zn1 -0.01670 -0.01243 -0.03923
Zn2 0.00002 -0.00750 -0.00084
Zn3 0.00368 -0.00139 0.00921
As1 0.04964 0.01953 -0.04774
As2 -0.00303 0.01188 0.00820
Ag1 0.01399 -0.00244 -0.01406
Ag2 -0.00116 0.00322 -0.00309

O9 moved by 0.01500 0.00001 -0.00008
O1 0.00960 0.00044 0.00724
O2 0.00270 0.00650 0.01535
O3 0.00008 0.00128 -0.00631
O4 -0.00157 -0.00273 -0.00241
O5 0.00331 0.00080 -0.00386
O6 -0.00044 0.00948 -0.00291
O7 0.06838 0.00149 -0.00199
O8 0.01054 0.00060 0.00682
O9 -0.31316 -0.08687 -0.12433
Zn1 0.02503 -0.03033 0.04018
Zn2 -0.00426 -0.00072 -0.00162
Zn3 0.01848 -0.01422 -0.00140
As1 -0.00661 -0.00051 0.00449
As2 0.19343 0.11239 0.07497
Ag1 -0.00295 0.00006 -0.00290
Ag2 -0.00257 0.00233 -0.00134

O9 moved by -0.01500 -0.00001 0.00008
O1 -0.01056 0.00365 -0.00727
O2 -0.00592 -0.00575 -0.01144
O3 0.00401 -0.00048 -0.00516
O4 -0.00528 -0.00288 0.00902
O5 0.00472 -0.00123 0.00412
O6 -0.00059 -0.00635 -0.00214
O7 -0.06250 -0.00956 0.00412
O8 -0.00412 -0.00117 -0.00612
O9 0.32756 0.08865 0.13104
Zn1 -0.03655 0.03142 -0.03757
Zn2 0.00356 -0.00074 0.00390
Zn3 -0.01163 0.01634 -0.00240
As1 0.00241 0.00521 -0.00254
As2 -0.20760 -0.11914 -0.08075
Ag1 0.00130 0.00083 0.00137
Ag2 0.00121 0.00118 0.00180

O9 moved by -0.00199 0.01487 0.00002
O1 -0.00165 0.02167 -0.00017
O2 0.00531 -0.00252 0.00995
O3 0.00437 0.01299 -0.02396
O4 -0.01396 0.00201 0.01236
O5 0.00633 -0.00396 -0.00560
O6 0.01709 0.02778 -0.00135
O7 -0.00824 -0.01329 0.00022
O8 0.00148 -0.00117 0.00175
O9 -0.03991 -0.23818 -0.02308
Zn1 -0.04024 0.02964 -0.02545
Zn2 0.00135 -0.00319 0.00447
Zn3 -0.00570 0.03725 0.00700
As1 0.00235 0.01455 0.00727
As2 0.07894 0.11812 0.04023
Ag1 -0.00443 -0.00205 -0.00331
Ag2 -0.00309 0.00036 -0.00033

O9 moved by 0.00199 -0.01487 -0.00002
O1 0.00074 -0.01757 0.00018
O2 -0.00868 0.00359 -0.00563
O3 -0.00017 -0.01181 0.01194
O4 0.00688 -0.00761 -0.00554
O5 0.00166 0.00351 0.00585
O6 -0.01880 -0.02523 -0.00370
O7 0.01568 0.00543 0.00203
O8 0.00482 0.00057 -0.00122
O9 0.04904 0.22004 0.02479
Zn1 0.02674 -0.02596 0.02630
Zn2 -0.00199 0.00172 -0.00232
Zn3 0.01077 -0.02872 -0.00954
As1 -0.00638 -0.00968 -0.00516
As2 -0.08477 -0.11447 -0.04042
Ag1 0.00274 0.00308 0.00177
Ag2 0.00172 0.00312 0.00069

O9 moved by -0.00358 -0.00429 0.01392
O1 0.00423 -0.00326 0.00301
O2 0.01435 0.01158 0.01420
O3 0.00268 -0.00827 0.00684
O4 -0.00735 0.00047 0.01112
O5 -0.00357 -0.00470 0.01501
O6 -0.00622 -0.00728 -0.00945
O7 -0.00279 -0.00291 -0.00862
O8 0.00639 0.00087 0.00486
O9 -0.01668 0.04545 -0.07811
Zn1 0.01715 -0.01681 0.02183
Zn2 0.00144 0.00052 -0.00523
Zn3 0.00339 -0.00135 0.00227
As1 -0.00128 -0.00282 -0.01292
As2 -0.01008 -0.01534 0.03810
Ag1 0.00075 0.00099 0.00033
Ag2 -0.00241 0.00287 -0.00325

O9 moved by 0.00358 0.00429 -0.01392
O1 -0.00513 0.00734 -0.00313
O2 -0.01795 -0.01088 -0.01007
O3 0.00145 0.00947 -0.01854
O4 0.00037 -0.00597 -0.00449
O5 0.01133 0.00410 -0.01438
O6 0.00506 0.01051 0.00428
O7 0.01035 -0.00494 0.01078
O8 -0.00003 -0.00140 -0.00425
O9 0.01818 -0.05897 0.07974
Zn1 -0.03112 0.02012 -0.02227
Zn2 -0.00210 -0.00194 0.00753
Zn3 0.00331 0.00307 -0.00601
As1 -0.00275 0.00742 0.01494
As2 0.01045 0.02141 -0.03579
Ag1 -0.00243 0.00002 -0.00196
Ag2 0.00101 0.00064 0.00365

Zn1 moved by 0.01500 0.00001 -0.00008
O1 0.00502 -0.01486 0.00336
O2 -0.01139 0.00020 0.00239
O3 0.00182 0.00239 -0.00885
O4 -0.00810 -0.00307 0.00327
O5 -0.00651 -0.00009 0.00240
O6 -0.01117 0.00031 -0.00496
O7 0.02414 0.01540 -0.02262
O8 0.00859 0.00741 0.01319
O9 0.03124 -0.03497 0.02438
Zn1 -0.13424 0.02263 -0.03684
Zn2 0.00750 -0.00886 0.00562
Zn3 0.00728 -0.00614 -0.00208
As1 0.02186 0.00573 0.01701
As2 0.06990 0.00718 0.01003
Ag1 -0.00355 0.00369 -0.00171
Ag2 -0.00239 0.00304 -0.00459

Zn1 moved by -0.01500 -0.00001 0.00008
O1 -0.00646 0.02032 -0.00346
O2 0.00809 0.00069 0.00197
O3 0.00238 -0.00150 -0.00279
O4 0.00119 -0.00256 0.00330
O5 0.01464 -0.00039 -0.00229
O6 0.01010 0.00314 -0.00008
O7 -0.01417 -0.02194 0.02224
O8 -0.00238 -0.00802 -0.01241
O9 -0.03020 0.02420 -0.02496
Zn1 0.12070 -0.02441 0.04217
Zn2 -0.00829 0.00722 -0.00327
Zn3 -0.00061 0.00837 -0.00171
As1 -0.02626 -0.00069 -0.01458
As2 -0.07172 -0.00217 -0.00915
Ag1 0.00188 -0.00270 0.00007
Ag2 0.00111 0.00044 0.00497

Zn1 moved by -0.00199 0.01487 0.00002
O1 -0.01175 0.12996 -0.01256
O2 0.00068 0.00409 0.01257
O3 -0.00247 -0.00268 -0.01096
O4 -0.00642 -0.00949 0.00412
O5 0.00333 0.00573 0.00078
O6 0.00002 0.00746 -0.00709
O7 0.02094 0.00908 -0.01037
O8 0.00058 0.00856 0.01567
O9 -0.03322 0.02115 -0.02296
Zn1 0.03307 -0.20060 0.04240
Zn2 -0.02172 0.01015 -0.01193
Zn3 0.01171 0.02923 0.00562
As1 0.01537 0.00443 0.00451
As2 -0.01097 -0.02421 -0.00128
Ag1 -0.00256 0.00431 0.00178
Ag2 0.00342 0.00285 -0.01031

Zn1 moved by 0.00199 -0.01487 -0.00002
O1 0.01199 -0.13973 0.01434
O2 -0.00400 -0.00317 -0.00828
O3 0.00665 0.00363 -0.00059
O4 -0.00049 0.00394 0.00249
O5 0.00460 -0.00622 -0.00046
O6 -0.00112 -0.00416 0.00203
O7 -0.01356 -0.01728 0.01254
O8 0.00593 -0.00925 -0.01479
O9 0.03628 -0.03411 0.02414
Zn1 -0.04804 0.21869 -0.04420
Zn2 0.02139 -0.01172 0.01440
Zn3 -0.00537 -0.02727 -0.00951
As1 -0.01956 0.00016 -0.00257
As2 0.00924 0.02913 0.00306
Ag1 0.00091 -0.00333 -0.00342
Ag2 -0.00484 0.00069 0.01083

Zn1 moved by -0.00358 -0.00429 0.01392
O1 0.00413 -0.05443 0.00943
O2 0.00138 -0.00363 -0.01435
O3 -0.00307 -0.00115 -0.01503
O4 -0.00730 -0.00613 0.00839
O5 0.00386 0.00070 -0.00033
O6 0.00275 -0.00784 0.00063
O7 -0.03089 -0.02780 0.02719
O8 0.00705 0.01822 0.03933
O9 0.03921 -0.02559 0.02642
Zn1 -0.02333 0.09005 -0.12539
Zn2 0.00790 -0.00641 0.00031
Zn3 -0.00138 -0.01072 -0.00928
As1 0.02192 0.01416 0.00745
As2 -0.01719 0.03013 0.01892
Ag1 -0.00171 -0.00578 0.01040
Ag2 -0.00335 -0.00379 0.01592

Zn1 moved by 0.00358 0.00429 -0.01392
O1 -0.00485 0.05749 -0.01044
O2 -0.00478 0.00454 0.01858
O3 0.00729 0.00209 0.00340
O4 0.00035 0.00052 -0.00172
O5 0.00420 -0.00121 0.00062
O6 -0.00388 0.01123 -0.00574
O7 0.04233 0.02148 -0.02759
O8 0.00045 -0.01711 -0.03633
O9 -0.03616 0.01278 -0.02420
Zn1 0.00404 -0.08911 0.12616
Zn2 -0.00865 0.00494 0.00181
Zn3 0.00803 0.01287 0.00555
As1 -0.02622 -0.00932 -0.00547
As2 0.01585 -0.02525 -0.01717
Ag1 0.00004 0.00686 -0.01200
Ag2 0.00196 0.00720 -0.01547

Zn2 moved by 0.01500 0.00001 -0.00008
O1 0.10889 -0.00418 0.04915
O2 0.00384 -0.00051 -0.00137
O3 0.00288 0.00009 -0.01856
O4 0.04965 -0.05233 0.00274
O5 0.02789 0.03349 0.00487
O6 0.00416 -0.00395 -0.00247
O7 0.00669 -0.00201 0.00235
O8 0.01459 0.00239 0.00365
O9 -0.00159 -0.00538 0.00251
Zn1 0.00029 -0.01865 0.00428
Zn2 -0.23861 0.03834 -0.04745
Zn3 0.02883 0.00400 -0.00326
As1 -0.03014 -0.01015 0.01955
As2 -0.00116 0.01630 -0.01548
Ag1 -0.00069 0.00002 -0.00045
Ag2 0.02449 0.00255 -0.00005

Zn2 moved by -0.01500 -0.00001 0.00008
O1 -0.12062 0.00918 -0.05472
O2 -0.00702 0.00146 0.00597
O3 0.00129 0.00086 0.00697
O4 -0.05365 0.04292 0.00426
O5 -0.01947 -0.03231 -0.00413
O6 -0.00513 0.00746 -0.00314
O7 0.00067 -0.00588 -0.00018
O8 -0.00831 -0.00297 -0.00308
O9 0.00620 -0.00766 -0.00008
Zn1 -0.01552 0.02259 -0.00490
Zn2 0.24513 -0.03874 0.05475
Zn3 -0.02227 -0.00189 -0.00074
As1 0.02610 0.01474 -0.01767
As2 -0.00060 -0.01175 0.01707
Ag1 -0.00096 0.00100 -0.00112
Ag2 -0.02585 0.00100 0.00076

Zn2 moved by -0.00199 0.01487 0.00002
O1 -0.03005 0.01110 -0.01355
O2 -0.00036 0.00079 0.00338
O3 0.00322 -0.00736 -0.00342
O4 -0.03523 0.02173 0.00637
O5 0.02521 0.01476 0.00528
O6 -0.00228 0.00743 -0.00108
O7 0.00331 -0.00757 0.00249
O8 0.00445 -0.01582 0.00304
O9 0.00284 -0.00912 0.00161
Zn1 -0.01675 0.01443 -0.00606
Zn2 0.06635 -0.11557 0.01492
Zn3 -0.00377 -0.00330 0.00723
As1 -0.01658 0.08548 -0.00949
As2 0.00200 0.00984 -0.01079
Ag1 -0.00013 0.00054 -0.00030
Ag2 -0.00223 -0.00736 0.00037

Zn2 moved by 0.00199 -0.01487 -0.00002
O1 0.03010 -0.00779 0.01390
O2 -0.00297 0.00024 0.00085
O3 0.00087 0.00826 -0.00827
O4 0.03201 -0.03030 0.00068
O5 -0.01534 -0.01290 -0.00412
O6 0.00124 -0.00400 -0.00403
O7 0.00404 -0.00023 -0.00021
O8 0.00191 0.01536 -0.00253
O9 0.00178 -0.00391 0.00086
Zn1 0.00135 -0.01077 0.00531
Zn2 -0.07437 0.11531 -0.01437
Zn3 0.01033 0.00557 -0.01103
As1 0.01336 -0.08069 0.01203
As2 -0.00365 -0.00549 0.01215
Ag1 -0.00155 0.00050 -0.00119
Ag2 0.00091 0.01083 -0.00003

Zn2 moved by -0.00358 -0.00429 0.01392
O1 0.01919 0.00045 0.01399
O2 -0.00998 0.00183 0.01244
O3 0.00081 0.00272 -0.00779
O4 -0.00521 -0.00775 0.00963
O5 -0.00396 -0.00435 0.00263
O6 -0.00594 0.01450 -0.00618
O7 0.00752 -0.00253 -0.01113
O8 0.00113 0.00428 0.00121
O9 0.00056 -0.00334 -0.00552
Zn1 -0.00306 -0.00794 -0.00310
Zn2 -0.00146 0.02927 -0.07176
Zn3 -0.00561 0.01111 -0.00029
As1 0.01704 -0.01377 0.00149
As2 -0.00252 -0.03243 0.05812
Ag1 0.00012 0.00340 0.00701
Ag2 -0.00862 0.00456 -0.00076

Zn2 moved by 0.00358 0.00429 -0.01392
O1 -0.01982 0.00351 -0.01367
O2 0.00552 -0.00103 -0.00430
O3 0.00328 -0.00175 -0.00363
O4 -0.00199 0.00240 -0.00310
O5 0.01179 0.00372 -0.00224
O6 0.00595 -0.01074 -0.00106
O7 0.00002 -0.00545 0.01316
O8 0.00508 -0.00479 -0.00050
O9 0.00390 -0.00989 0.00775
Zn1 -0.01212 0.01143 0.00280
Zn2 0.00071 -0.03088 0.07233
Zn3 0.01244 -0.00900 -0.00329
As1 -0.02073 0.01837 -0.00006
As2 0.00090 0.03762 -0.05640
Ag1 -0.00188 -0.00246 -0.00873
Ag2 0.00697 -0.00104 0.00096

Zn3 moved by 0.01500 0.00001 -0.00008
O1 0.05844 0.04847 0.04252
O2 -0.00189 0.00472 -0.00498
O3 0.00734 0.00293 -0.00916
O4 0.00119 -0.00735 0.00584
O5 0.00382 -0.00140 0.00315
O6 0.02831 -0.00680 -0.00273
O7 -0.00431 -0.00341 0.00036
O8 -0.00190 -0.00430 -0.00263
O9 0.01720 -0.01271 0.00315
Zn1 -0.00370 0.01093 -0.00145
Zn2 0.02515 -0.00437 -0.00304
Zn3 -0.12651 -0.02733 -0.03634
As1 0.00491 0.01631 -0.01289
As2 -0.01341 -0.01772 0.01263
Ag1 0.00969 0.00164 0.00219
Ag2 -0.00431 0.00039 0.00337

Zn3 moved by -0.01500 -0.00001 0.00008
O1 -0.05654 -0.04089 -0.03954
O2 -0.00150 -0.00381 0.00939
O3 -0.00340 -0.00202 -0.00257
O4 -0.00854 0.00156 0.00150
O5 0.00416 0.00090 -0.00291
O6 -0.03198 0.01262 -0.00293
O7 0.01167 -0.00436 0.00182
O8 0.00816 0.00373 0.00321
O9 -0.01292 -0.00013 -0.00075
Zn1 -0.01156 -0.00732 0.00098
Zn2 -0.02593 0.00310 0.00560
Zn3 0.13388 0.02317 0.02910
As1 -0.00891 -0.01152 0.01507
As2 0.01191 0.02256 -0.01104
Ag1 -0.01141 -0.00066 -0.00390
Ag2 0.00292 0.00309 -0.00305

Zn3 moved by -0.00199 0.01487 0.00002
O1 0.04683 0.03918 0.03015
O2 -0.00646 -0.00616 -0.00186
O3 0.00585 0.00443 -0.01139
O4 -0.00729 0.00190 0.00692
O5 0.00248 -0.00367 0.00177
O6 -0.02860 0.00588 -0.00263
O7 -0.00068 -0.01371 -0.00051
O8 0.00521 -0.00161 0.00307
O9 -0.01423 0.02206 0.00363
Zn1 -0.01519 0.02792 -0.00604
Zn2 -0.00077 -0.00432 0.01197
Zn3 -0.00488 -0.14680 -0.03788
As1 -0.00226 0.00708 -0.00836
As2 0.02483 0.07133 0.00780
Ag1 -0.00285 -0.00492 -0.00283
Ag2 -0.00197 0.00143 0.00618

Zn3 moved by 0.00199 -0.01487 -0.00002
O1 -0.04602 -0.03498 -0.02914
O2 0.00316 0.00716 0.00634
O3 -0.00171 -0.00374 -0.00021
O4 0.00031 -0.00752 -0.00032
O5 0.00554 0.00314 -0.00160
O6 0.02540 -0.00125 -0.00293
O7 0.00819 0.00585 0.00268
O8 0.00104 0.00099 -0.00254
O9 0.02011 -0.04153 -0.00243
Zn1 0.00033 -0.02426 0.00573
Zn2 0.00007 0.00277 -0.00970
Zn3 0.01078 0.15450 0.03481
As1 -0.00177 -0.00199 0.01053
As2 -0.02710 -0.06709 -0.00659
Ag1 0.00110 0.00595 0.00122
Ag2 0.00059 0.00201 -0.00585

Zn3 moved by -0.00358 -0.00429 0.01392
O1 0.01239 0.00877 0.01119
O2 -0.00133 0.00101 0.00023
O3 -0.00857 -0.00798 0.00955
O4 -0.00846 0.00485 -0.00121
O5 0.00433 -0.00218 -0.00919
O6 -0.00043 0.00009 0.00202
O7 0.00483 -0.00288 0.00401
O8 0.00406 0.00335 -0.01009
O9 0.00353 -0.00608 0.00642
Zn1 -0.00669 -0.00123 -0.00359
Zn2 -0.00858 0.00979 0.00291
Zn3 0.01125 0.01338 -0.08311
As1 0.00058 -0.01984 0.06055
As2 0.00305 -0.01152 -0.00129
Ag1 -0.01034 0.00387 0.00118
Ag2 0.00039 0.00659 0.01041

Zn3 moved by 0.00358 0.00429 -0.01392
O1 -0.01378 -0.00508 -0.01188
O2 -0.00199 -0.00009 0.00399
O3 0.01377 0.00998 -0.02619
O4 0.00007 -0.01104 0.00999
O5 0.00367 0.00187 0.00958
O6 -0.00060 0.00324 -0.00711
O7 0.00251 -0.00493 -0.00190
O8 0.00241 -0.00382 0.01078
O9 0.00098 -0.00682 -0.00408
Zn1 -0.00859 0.00475 0.00291
Zn2 0.00762 -0.01107 -0.00080
Zn3 -0.00380 -0.01162 0.08269
As1 -0.00491 0.02428 -0.05873
As2 -0.00462 0.01622 0.00332
Ag1 0.00891 -0.00290 -0.00267
Ag2 -0.00164 -0.00296 -0.00991

As1 moved by 0.01500 0.00001 -0.00008
O1 -0.00282 -0.00730 -0.00598
O2 0.00558 0.00243 0.00464
O3 0.06656 0.02217 0.07845
O4 0.06493 0.05727 -0.04288
O5 0.13955 -0.13914 -0.06296
O6 0.00543 -0.00259 0.01049
O7 0.01192 -0.00741 -0.00320
O8 0.33320 0.02998 0.03948
O9 -0.00223 -0.00281 0.00206
Zn1 0.01643 0.02249 0.03808
Zn2 -0.02837 -0.01947 0.00846
Zn3 0.01024 0.00183 0.00272
As1 -0.65785 0.02540 -0.03652
As2 -0.01056 0.01059 -0.02147
Ag1 0.03065 0.00019 -0.01470
Ag2 0.01737 0.00637 0.00332

As1 moved by -0.01500 -0.00001 0.00008
O1 0.00195 0.01141 0.00590
O2 -0.00900 -0.00158 -0.00036
O3 -0.06406 -0.02100 -0.08890
O4 -0.07307 -0.06270 0.04918
O5 -0.13027 0.13138 0.06008
O6 -0.00661 0.00594 -0.01570
O7 -0.00462 -0.00046 0.00540
O8 -0.36304 -0.03557 -0.04491
O9 0.00682 -0.01035 0.00034
Zn1 -0.03191 -0.01907 -0.03896
Zn2 0.02798 0.01809 -0.00616
Zn3 -0.00378 0.00036 -0.00657
As1 0.69198 -0.00849 0.04722
As2 0.00893 -0.00587 0.02324
Ag1 -0.03244 0.00080 0.01316
Ag2 -0.01883 -0.00290 -0.00296

As1 moved by -0.00199 0.01487 0.00002
O1 -0.00692 -0.01056 -0.00237
O2 -0.00249 -0.01662 0.00200
O3 0.01124 0.05592 0.04633
O4 0.04786 0.20947 -0.12138
O5 -0.13941 0.25913 0.10115
O6 0.00279 -0.01180 -0.00466
O7 0.00497 -0.00128 -0.00039
O8 -0.00418 0.04207 0.00022
O9 0.00000 0.00466 -0.00155
Zn1 -0.00752 0.00168 0.00888
Zn2 -0.00911 0.08319 0.00453
Zn3 0.01603 0.00741 -0.02058
As1 0.09224 -0.66169 -0.02264
As2 -0.00146 0.00850 0.01453
Ag1 -0.00246 -0.00355 -0.00589
Ag2 -0.00158 0.03346 0.00183

As1 moved by 0.00199 -0.01487 -0.00002
O1 0.00619 0.01463 0.00238
O2 -0.00052 0.01762 0.00192
O3 -0.00726 -0.05635 -0.05964
O4 -0.04851 -0.20056 0.11580
O5 0.16348 -0.28195 -0.11256
O6 -0.00393 0.01532 -0.00056
O7 0.00258 -0.00668 0.00241
O8 0.01312 -0.04242 0.00057
O9 0.00450 -0.01782 0.00386
Zn1 -0.00763 0.00211 -0.00923
Zn2 0.00809 -0.08464 -0.00306
Zn3 -0.00948 -0.00518 0.01669
As1 -0.12128 0.67498 0.05097
As2 -0.00033 -0.00380 -0.01221
Ag1 0.00069 0.00458 0.00413
Ag2 0.00030 -0.02985 -0.00147

As1 moved by -0.00358 -0.00429 0.01392
O1 0.00066 0.00884 -0.00977
O2 -0.00087 0.00158 0.00727
O3 0.05529 0.04312 0.29797
O4 -0.07378 -0.18244 0.16664
O5 -0.04363 0.05150 0.06980
O6 0.00369 0.00296 -0.01761
O7 -0.00060 -0.00535 -0.00900
O8 -0.05494 -0.01512 0.04818
O9 0.00733 -0.00450 -0.00941
Zn1 0.00042 0.00134 -0.00153
Zn2 0.02717 -0.02731 0.00090
Zn3 -0.01490 -0.01139 0.05538
As1 0.10441 0.13825 -0.61748
As2 -0.01503 0.00997 0.02457
Ag1 0.01508 -0.00644 0.00703
Ag2 -0.01030 -0.00501 -0.01293

As1 moved by 0.00358 0.00429 -0.01392
O1 -0.00156 -0.00477 0.00965
O2 -0.00242 -0.00053 -0.00279
O3 -0.04310 -0.03588 -0.28988
O4 0.07216 0.19508 -0.16947
O5 0.05102 -0.05148 -0.06789
O6 -0.00473 0.00043 0.01241
O7 0.00816 -0.00240 0.01138
O8 0.06305 0.01524 -0.04801
O9 -0.00287 -0.00845 0.01182
Zn1 -0.01557 0.00218 0.00131
Zn2 -0.02793 0.02621 0.00149
Zn3 0.02170 0.01389 -0.05890
As1 -0.12317 -0.15993 0.60753
As2 0.01334 -0.00560 -0.02316
Ag1 -0.01687 0.00750 -0.00873
Ag2 0.00880 0.00851 0.01323

As2 moved by 0.01500 0.00001 -0.00008
O1 -0.00886 -0.00496 -0.00012
O2 0.04292 -0.00049 -0.00344
O3 -0.00196 -0.00084 0.00306
O4 0.00452 -0.00405 0.00353
O5 0.00952 0.00336 -0.00007
O6 0.05132 -0.00081 -0.00179
O7 0.25345 -0.12534 -0.07988
O8 0.00319 0.00071 0.00291
O9 0.20924 0.10878 0.07888
Zn1 0.06318 0.00125 0.00012
Zn2 -0.00049 0.00217 -0.00022
Zn3 -0.00947 0.02551 0.00654
As1 -0.01183 0.00042 -0.01753
As2 -0.62389 0.00244 -0.01932
Ag1 0.00769 -0.01079 0.00809
Ag2 0.01147 0.00264 0.01925

As2 moved by -0.01500 -0.00001 0.00008
O1 0.00788 0.00926 -0.00004
O2 -0.04628 0.00178 0.01116
O3 0.00616 0.00186 -0.01459
O4 -0.01139 -0.00156 0.00314
O5 -0.00149 -0.00379 0.00040
O6 -0.05262 0.00665 -0.00413
O7 -0.26703 0.13190 0.09021
O8 0.00320 -0.00128 -0.00231
O9 -0.19174 -0.10988 -0.06899
Zn1 -0.07835 0.00269 -0.00003
Zn2 -0.00010 -0.00361 0.00246
Zn3 0.01594 -0.02347 -0.01031
As1 0.00761 0.00424 0.01947
As2 0.63032 -0.02755 0.00211
Ag1 -0.00928 0.01192 -0.00961
Ag2 -0.01281 0.00083 -0.01896

As2 moved by -0.00199 0.01487 0.00002
O1 -0.00495 0.01127 0.00278
O2 -0.01126 0.04200 0.02524
O3 0.00541 -0.00922 -0.01230
O4 -0.00224 -0.01404 0.00478
O5 0.00701 0.00789 0.00160
O6 -0.01915 0.29038 -0.10760
O7 -0.16412 0.13079 0.05902
O8 -0.00179 -0.00151 -0.01177
O9 0.09291 0.11125 0.04300
Zn1 -0.01226 -0.02407 0.02245
Zn2 0.01337 0.00840 -0.02944
Zn3 -0.01487 0.06433 -0.00224
As1 0.00744 0.00981 0.01594
As2 0.10068 -0.65975 -0.00527
Ag1 0.00696 0.03338 0.00622
Ag2 -0.00312 -0.00092 -0.01241

As2 moved by 0.00199 -0.01487 -0.00002
O1 0.00396 -0.00717 -0.00302
O2 0.00780 -0.04074 -0.01772
O3 -0.00142 0.01020 0.00093
O4 -0.00467 0.00833 0.00191
O5 0.00099 -0.00836 -0.00130
O6 0.01818 -0.31582 0.11640
O7 0.16090 -0.13564 -0.05316
O8 0.00813 0.00099 0.01249
O9 -0.08356 -0.12305 -0.03839
Zn1 -0.00301 0.02788 -0.02310
Zn2 -0.01413 -0.00991 0.03197
Zn3 0.02174 -0.06224 -0.00113
As1 -0.01154 -0.00518 -0.01433
As2 -0.09649 0.68883 -0.01661
Ag1 -0.00877 -0.03251 -0.00793
Ag2 0.00189 0.00437 0.01298

As2 moved by -0.00358 -0.00429 0.01392
O1 0.00067 0.00458 -0.01843
O2 -0.03296 0.00453 0.39022
O3 0.00473 -0.00486 0.00047
O4 -0.00021 -0.00618 -0.00942
O5 0.00920 0.00122 -0.02110
O6 -0.00620 -0.19368 0.11384
O7 -0.09252 0.03086 0.07970
O8 0.00730 -0.00198 -0.00420
O9 -0.00704 -0.02383 0.03865
Zn1 -0.01698 0.00873 0.01308
Zn2 -0.01924 -0.01722 0.05988
Zn3 0.02300 -0.01590 -0.00107
As1 -0.02286 0.01078 0.02340
As2 0.13247 0.20547 -0.65781
Ag1 -0.00393 -0.00055 -0.01808
Ag2 0.02456 -0.00197 0.01086

As2 moved by 0.00358 0.00429 -0.01392
O1 -0.00160 -0.00041 0.01836
O2 0.02838 -0.00719 -0.42348
O3 -0.00065 0.00572 -0.01230
O4 -0.00673 0.00049 0.01616
O5 -0.00124 -0.00189 0.02089
O6 0.00620 0.18424 -0.11660
O7 0.09890 -0.03758 -0.07891
O8 -0.00083 0.00135 0.00474
O9 0.00990 0.00958 -0.03719
Zn1 0.00152 -0.00495 -0.01388
Zn2 0.01824 0.01526 -0.05748
Zn3 -0.01655 0.01777 -0.00282
As1 0.01848 -0.00537 -0.02119
As2 -0.13047 -0.18396 0.69740
Ag1 0.00238 0.00154 0.01664
Ag2 -0.02593 0.00541 -0.01035

Ag1 moved by 0.01500 0.00001 -0.00008
O1 0.00092 0.00324 0.00194
O2 -0.00311 -0.00079 0.00373
O3 0.02768 -0.00824 -0.01086
O4 -0.00607 -0.00159 -0.00148
O5 0.00167 -0.00219 -0.00358
O6 0.00290 0.01100 0.00787
O7 0.00352 -0.01011 0.00639
O8 0.00313 0.00043 -0.01657
O9 0.00015 -0.01044 0.00117
Zn1 -0.01030 -0.00030 -0.00262
Zn2 -0.00021 0.00001 0.00242
Zn3 0.01374 0.00050 -0.00961
As1 0.02959 0.00504 0.02680
As2 0.00750 0.01139 0.00248
Ag1 -0.06708 -0.00099 -0.00910
Ag2 -0.00404 0.00303 0.00103

Ag1 moved by -0.01500 -0.00001 0.00008
O1 -0.00192 0.00088 -0.00202
O2 -0.00014 0.00174 0.00066
O3 -0.02679 0.01010 -0.00107
O4 -0.00088 -0.00404 0.00817
O5 0.00623 0.00174 0.00388
O6 -0.00376 -0.00720 -0.01250
O7 0.00385 0.00222 -0.00427
O8 0.00343 -0.00096 0.01654
O9 0.00438 -0.00265 0.00124
Zn1 -0.00486 0.00394 0.00210
Zn2 -0.00049 -0.00145 -0.00018
Zn3 -0.00725 0.00164 0.00611
As1 -0.03392 -0.00026 -0.02548
As2 -0.00937 -0.00671 -0.00082
Ag1 0.06877 0.00043 0.00822
Ag2 0.00273 0.00059 -0.00058

Ag1 moved by -0.00199 0.01487 0.00002
O1 -0.00017 0.00081 -0.00172
O2 0.00157 -0.00282 -0.00053
O3 -0.01229 0.00328 -0.00246
O4 -0.00330 -0.00243 0.00459
O5 0.00415 -0.00013 0.00175
O6 0.00907 -0.00192 0.00462
O7 0.00606 -0.00104 -0.01007
O8 0.00461 -0.00127 0.00583
O9 0.00215 -0.00866 0.00081
Zn1 -0.00411 0.00633 -0.00449
Zn2 -0.00083 -0.00087 0.00395
Zn3 0.00306 -0.00412 0.00143
As1 -0.00668 -0.00210 -0.01123
As2 -0.01304 0.03255 0.00633
Ag1 0.00723 -0.03608 -0.01170
Ag2 0.00252 0.01848 0.01290

Ag1 moved by 0.00199 -0.01487 -0.00002
O1 -0.00079 0.00331 0.00164
O2 -0.00479 0.00380 0.00495
O3 0.01624 -0.00251 -0.00924
O4 -0.00363 -0.00313 0.00201
O5 0.00384 -0.00031 -0.00147
O6 -0.00983 0.00545 -0.00947
O7 0.00165 -0.00766 0.01295
O8 0.00162 0.00077 -0.00517
O9 0.00236 -0.00445 0.00157
Zn1 -0.01111 -0.00273 0.00413
Zn2 0.00015 -0.00058 -0.00171
Zn3 0.00353 0.00630 -0.00523
As1 0.00247 0.00681 0.01330
As2 0.01168 -0.02792 -0.00458
Ag1 -0.00928 0.03910 0.00963
Ag2 -0.00410 -0.01624 -0.01331

Ag1 moved by -0.00358 -0.00429 0.01392
O1 0.00053 0.00094 -0.00414
O2 -0.00354 0.00195 0.00883
O3 0.00241 0.00318 -0.00446
O4 -0.00066 0.00114 -0.00024
O5 0.00777 -0.00225 -0.00025
O6 0.00210 0.00699 0.00232
O7 0.00451 -0.01039 0.00867
O8 -0.00142 -0.00131 0.01494
O9 0.00092 -0.00750 0.00116
Zn1 -0.00862 0.00337 0.01331
Zn2 0.00016 -0.00040 0.00805
Zn3 0.00322 0.00125 0.00149
As1 -0.02213 -0.00351 -0.00005
As2 0.00850 -0.00128 -0.01407
Ag1 0.00635 0.00085 -0.03433
Ag2 -0.00009 0.00699 -0.00123

Ag1 moved by 0.00358 0.00429 -0.01392
O1 -0.00147 0.00319 0.00407
O2 0.00025 -0.00098 -0.00447
O3 0.00203 -0.00230 -0.00716
O4 -0.00636 -0.00675 0.00684
O5 0.00005 0.00178 0.00047
O6 -0.00307 -0.00338 -0.00738
O7 0.00314 0.00187 -0.00620
O8 0.00890 0.00073 -0.01608
O9 0.00365 -0.00558 0.00128
Zn1 -0.00658 0.00018 -0.01389
Zn2 -0.00076 -0.00098 -0.00578
Zn3 0.00322 0.00096 -0.00531
As1 0.01860 0.00822 0.00216
As2 -0.01022 0.00572 0.01573
Ag1 -0.01005 0.00079 0.03399
Ag2 -0.00131 -0.00347 0.00172

Ag2 moved by 0.01500 0.00001 -0.00008
O1 0.00493 0.00141 -0.00495
O2 0.02713 -0.00404 0.00483
O3 -0.00001 -0.00053 -0.00147
O4 -0.00101 0.00793 0.00995
O5 0.01187 -0.01146 0.00923
O6 -0.00131 0.00466 -0.00750
O7 0.00734 -0.00437 0.00150
O8 -0.00175 0.00026 -0.00034
O9 0.00039 -0.00922 -0.00195
Zn1 -0.00932 0.00581 -0.00244
Zn2 0.02482 0.00102 -0.00047
Zn3 -0.00034 -0.00072 -0.00231
As1 0.01599 0.00392 -0.00418
As2 0.01139 0.00145 0.03114
Ag1 -0.00425 0.00325 -0.00014
Ag2 -0.08587 0.00062 -0.03091

Ag2 moved by -0.01500 -0.00001 0.00008
O1 -0.00574 0.00267 0.00436
O2 -0.02743 0.00449 0.00030
O3 0.00409 0.00141 -0.01018
O4 -0.00611 -0.01404 -0.00369
O5 -0.00452 0.01179 -0.00945
O6 0.00026 -0.00124 0.00238
O7 0.00026 -0.00351 0.00078
O8 0.00813 -0.00075 0.00091
O9 0.00418 -0.00387 0.00432
Zn1 -0.00584 -0.00218 0.00190
Zn2 -0.02551 -0.00255 0.00229
Zn3 0.00693 0.00290 -0.00141
As1 -0.02012 0.00094 0.00606
As2 -0.01301 0.00320 -0.02886
Ag1 0.00252 -0.00239 -0.00149
Ag2 0.08192 0.00313 0.03176

Ag2 moved by -0.00199 0.01487 0.00002
O1 -0.00032 0.00471 0.00148
O2 -0.01263 0.00225 0.00163
O3 0.00156 -0.00395 -0.00687
O4 -0.00016 -0.00348 0.00847
O5 -0.00067 -0.00086 -0.00668
O6 -0.00171 0.00256 -0.00216
O7 0.00329 -0.00490 0.00273
O8 0.00499 -0.00227 -0.00156
O9 0.00310 -0.00749 0.00256
Zn1 -0.00609 0.00250 -0.00516
Zn2 -0.00294 -0.00996 0.00173
Zn3 0.00247 0.00088 0.00281
As1 0.00002 0.03443 0.00555
As2 -0.00163 -0.00005 -0.00768
Ag1 0.00097 0.01829 0.01084
Ag2 0.00975 -0.03266 -0.00769

Ag2 moved by 0.00199 -0.01487 -0.00002
O1 -0.00059 -0.00060 -0.00163
O2 0.00915 -0.00109 0.00273
O3 0.00243 0.00481 -0.00478
O4 -0.00714 -0.00235 -0.00208
O5 0.00803 0.00087 0.00661
O6 0.00066 0.00082 -0.00293
O7 0.00415 -0.00299 -0.00066
O8 0.00149 0.00178 0.00208
O9 0.00145 -0.00560 -0.00014
Zn1 -0.00907 0.00107 0.00456
Zn2 0.00219 0.00850 0.00053
Zn3 0.00413 0.00133 -0.00656
As1 -0.00438 -0.02971 -0.00361
As2 -0.00018 0.00478 0.00926
Ag1 -0.00245 -0.01601 -0.01162
Ag2 -0.00988 0.03441 0.00824

Ag2 moved by -0.00358 -0.00429 0.01392
O1 -0.00635 0.00494 0.00928
O2 -0.00092 0.00149 0.00593
O3 0.00404 0.00415 -0.00262
O4 0.00110 0.00237 0.01087
O5 0.01184 -0.00363 0.00676
O6 -0.00189 0.00407 -0.00585
O7 0.00043 -0.00182 -0.00060
O8 0.00243 -0.00060 0.00362
O9 0.00113 -0.00619 -0.00233
Zn1 -0.01189 -0.00988 0.01306
Zn2 -0.00681 0.00157 0.00049
Zn3 0.00752 0.00761 0.00962
As1 -0.00479 -0.00535 -0.01077
As2 0.01382 -0.00629 0.00700
Ag1 0.00036 0.00712 -0.00176
Ag2 -0.01000 0.00044 -0.04270

Ag2 moved by 0.00358 0.00429 -0.01392
O1 0.00616 -0.00103 -0.01070
O2 -0.00239 -0.00053 -0.00145
O3 0.00012 -0.00319 -0.00887
O4 -0.00816 -0.00810 -0.00420
O5 -0.00422 0.00337 -0.00645
O6 0.00084 -0.00068 0.00081
O7 0.00697 -0.00601 0.00292
O8 0.00388 0.00010 -0.00304
O9 0.00352 -0.00689 0.00477
Zn1 -0.00326 0.01374 -0.01359
Zn2 0.00640 -0.00304 0.00191
Zn3 -0.00105 -0.00555 -0.01349
As1 0.00077 0.01009 0.01252
As2 -0.01541 0.01085 -0.00574
Ag1 -0.00202 -0.00612 0.00003
Ag2 0.00786 0.00298 0.04456
```

### The modes' shifts

Each relaxed mode's eigenvector was applied to the two cells' dynamical matrices, which gives its frequency in each to first order and keeps the modes paired. The bulk modulus from the two cells is 1.8917/0.02400 = 78.8 GPa. For the highest mode the slope is (877.68 − 865.24)/1.8917 = 6.57 cm⁻¹ per GPa, and its Grüneisen parameter, the modulus times the slope over the frequency, is 78.8 × 6.57/871.6 = 0.59. An error bar is half the difference between the slopes from squeezing and from stretching, so it holds both the noise and the curvature.

| cm⁻¹ | Symmetry | Squeezed | Stretched | Slope (cm⁻¹ per GPa) | Grüneisen parameter | Kinetic energy and motion |
| --- | --- | --- | --- | --- | --- | --- |
| 45.50 | A | 46.89 | 45.21 | 0.89 ± 0.58 | 1.54 | Ag 56%, Zn 26% |
| 57.12 | A | 60.41 | 54.53 | 3.10 ± 0.33 | 4.28 | Ag 96% |
| 72.26 | A | 71.94 | 72.66 | -0.38 ± 0.05 | -0.41 | Ag 73% |
| 82.84 | A | 84.60 | 81.40 | 1.69 ± 0.15 | 1.61 | Ag 62% |
| 92.06 | A | 91.38 | 92.99 | -0.85 ± 0.14 | -0.73 | Ag 44%, Zn 33%, O 15% |
| 100.86 | A | 101.06 | 100.81 | 0.13 ± 0.08 | 0.10 | Zn 47%, O 25%, As 18% |
| 106.24 | A | 107.35 | 105.34 | 1.06 ± 0.11 | 0.79 | Ag 52%, Zn 26%, O 21% |
| 124.10 | A | 125.99 | 122.47 | 1.86 ± 0.12 | 1.18 | Zn 60%, Ag 16% |
| 127.36 | A | 127.44 | 127.51 | -0.04 ± 0.13 | -0.02 | Zn 49%, O 38% |
| 130.35 | A | 132.43 | 128.40 | 2.13 ± 0.04 | 1.29 | Zn 51%, Ag 30% |
| 144.69 | A | 145.64 | 143.82 | 0.96 ± 0.04 | 0.52 | Zn 54%, O 21%, As 15% |
| 147.42 | A | 151.83 | 143.49 | 4.41 ± 0.20 | 2.36 | O 61%, Zn 21% |
| 149.45 | A | 150.14 | 148.83 | 0.69 ± 0.03 | 0.36 | Zn 32%, O 27%, As 22% |
| 158.29 | A | 157.57 | 159.27 | -0.90 ± 0.15 | -0.45 | O 45%, Zn 40% |
| 175.62 | A | 179.99 | 171.64 | 4.41 ± 0.15 | 1.98 | O 45%, As 26%, Zn 26% |
| 190.73 | A | 192.22 | 189.74 | 1.31 ± 0.25 | 0.54 | Zn 39%, O 34%, As 24% |
| 201.01 | A | 203.70 | 198.53 | 2.74 ± 0.08 | 1.07 | O 60%, Zn 31% |
| 216.70 | A | 219.58 | 214.06 | 2.92 ± 0.10 | 1.06 | O 44%, Zn 29%, As 24% |
| 229.91 | A | 232.51 | 227.22 | 2.80 ± 0.08 | 0.96 | O 48%, Zn 27%, As 21% |
| 235.47 | A | 239.04 | 232.35 | 3.54 ± 0.20 | 1.18 | O 62%, As 23% |
| 243.72 | A | 245.66 | 241.96 | 1.96 ± 0.08 | 0.63 | O 54%, As 23%, Zn 20% |
| 255.93 | A | 258.00 | 253.55 | 2.35 ± 0.20 | 0.72 | O 58%, Zn 32% |
| 263.22 | A | 265.29 | 261.21 | 2.16 ± 0.01 | 0.65 | O 49%, Zn 42% |
| 291.43 | A | 293.12 | 289.21 | 2.07 ± 0.31 | 0.56 | O 80%; turns AsO₄ groups |
| 308.85 | A | 311.55 | 306.32 | 2.76 ± 0.06 | 0.71 | O 84%; bends AsO₄ groups |
| 324.35 | A | 326.47 | 322.39 | 2.15 ± 0.07 | 0.52 | O 74%, Zn 16% |
| 363.71 | A | 366.66 | 361.04 | 2.97 ± 0.11 | 0.64 | O 79%, As 17%; bends AsO₄ groups |
| 374.99 | A | 376.16 | 374.11 | 1.08 ± 0.15 | 0.23 | O 89%; bends AsO₄ groups |
| 376.92 | A | 378.32 | 375.40 | 1.54 ± 0.09 | 0.32 | O 75%, As 21%; bends AsO₄ groups |
| 396.70 | A | 399.28 | 394.05 | 2.76 ± 0.07 | 0.55 | O 84%; bends AsO₄ groups |
| 408.28 | A | 409.77 | 406.69 | 1.63 ± 0.08 | 0.31 | O 89%; bends AsO₄ groups |
| 425.42 | A | 429.57 | 421.38 | 4.33 ± 0.01 | 0.80 | O 88%; bends AsO₄ groups |
| 465.40 | A | 469.03 | 461.74 | 3.86 ± 0.07 | 0.65 | O 90%; bends AsO₄ groups |
| 476.48 | A | 480.66 | 472.24 | 4.45 ± 0.09 | 0.74 | O 87%; bends AsO₄ groups |
| 504.72 | A | 505.84 | 502.15 | 1.95 ± 0.81 | 0.30 | O 86%; bends AsO₄ groups |
| 541.83 | A | 545.53 | 537.64 | 4.17 ± 0.32 | 0.61 | O 91%; stretches Zn–O |
| 641.61 | A | 648.39 | 634.58 | 7.30 ± 0.24 | 0.90 | O 92%; stretches Zn–O |
| 743.48 | A | 746.05 | 740.09 | 3.15 ± 0.48 | 0.33 | O 84%, As 16%; stretches As–O out of phase |
| 749.25 | A | 756.13 | 742.13 | 7.40 ± 0.23 | 0.78 | O 81%, As 19%; stretches As–O out of phase |
| 774.16 | A | 778.48 | 769.39 | 4.81 ± 0.31 | 0.49 | O 87%; stretches As–O |
| 793.52 | A | 799.05 | 787.88 | 5.91 ± 0.14 | 0.59 | O 84%, As 16%; stretches As–O out of phase |
| 806.80 | A | 811.35 | 801.61 | 5.15 ± 0.42 | 0.50 | O 90%; stretches As–O |
| 811.42 | A | 813.53 | 808.97 | 2.41 ± 0.22 | 0.23 | O 83%, As 17%; stretches As–O out of phase |
| 824.29 | A | 827.97 | 820.19 | 4.11 ± 0.28 | 0.39 | O 91%; stretches As–O |
| 871.59 | A | 877.68 | 865.24 | 6.57 ± 0.23 | 0.59 | O 87%; stretches As–O |

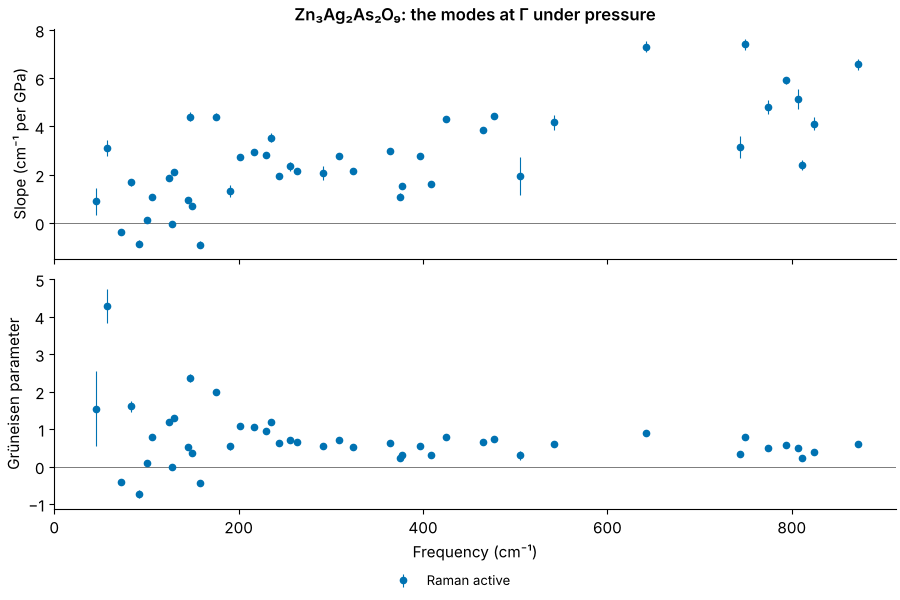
The slope with pressure (top) and the Grüneisen parameter (bottom) of each mode at Γ of polymorph S1 of Zn3Ag2As2O9. An error bar is half the difference between the slopes from squeezing and from stretching.

The error bars are numerical, and rounded up. They leave out the functional's own error, which is usually the larger, and all effects of temperature.


```
Our DFT code, r²SCAN+rVV10, the forces in the squeezed cell: 16 atoms (P1 at rest), 6×6×5 k-points, 500 eV, 4 s (median of 97 runs) on one NVIDIA H100 GPU
Our DFT code, r²SCAN+rVV10, the forces in the stretched cell: 16 atoms (P1 at rest), 6×6×5 k-points, 500 eV, 4 s (median of 97 runs) on one NVIDIA H100 GPU
```

## Optical properties of Zn3Ag2As2O9 in polymorph S1

Values are for ordering S1 (P1) alone. It stands for 100% of this polymorph's weight at 300 K, which includes any orderings that have no DFT of their own.

#### Set-up

The cell has 16 atoms, and these vectors in Å, which fix the axes x, y and z and all fractional coordinates: a₁ = (5.6437, 0.0082, 0.0279); a₂ = (-0.7752, 5.7068, -0.0205); a₃ = (-1.5955, -1.9149, 6.2382). The ground state is that of r²SCAN+rVV10 in VASP, at 600 eV on a 4×4×4 mesh, with 158 valence electrons.

```
       N       E                     dE             d eps       ncg     rms          rms(c)
DAV:   1    -0.163975914615E+03   -0.16398E+03   -0.37423E+00 11040   0.235E+01    0.208E+00
DAV:   2    -0.163928206653E+03    0.47708E-01   -0.56425E-01 10816   0.207E+01    0.925E-01
DAV:   3    -0.163929972058E+03   -0.17654E-02   -0.64971E-02 12296   0.425E+00    0.474E-01
DAV:   4    -0.163929716490E+03    0.25557E-03   -0.87595E-03 12176   0.130E+00    0.169E-01
DAV:   5    -0.163929486539E+03    0.22995E-03   -0.10813E-03 12312   0.621E-01    0.399E-02
DAV:   6    -0.163929457683E+03    0.28856E-04   -0.26767E-04 11624   0.316E-01    0.173E-02
DAV:   7    -0.163929468473E+03   -0.10789E-04   -0.48324E-05  9040   0.115E-01    0.798E-03
DAV:   8    -0.163929467866E+03    0.60618E-06   -0.46589E-06  5200   0.649E-02
   1 F= -.16392947E+03 E0= -.16392947E+03  d E =-.377221E-20
```

Its density was then held while many empty bands were found on other meshes. ε₂ is the sum of the squared dipoles of all the vertical transitions at each energy, broadened by Gaussians of 0.1 eV, since tetrahedra need too much memory in so large a cell. This treats electrons and holes as independent, so it has no excitons, no local fields and no transitions that need a phonon. These are the optical run's main settings.

```
ENCUT = 600
NBANDS = 151
ISMEAR = 0
SIGMA = 0.1
METAGGA = R2SCAN
LUSE_VDW = True
BPARAM = 11.95
CPARAM = 0.0093
ICHARG = 11
LOPTICS = True
OMEGAMAX = 120
NEDOS = 12001
CSHIFT = 1e-06
```

#### Convergence

Both meshes are moved off Γ by half a step, along each axis that has more than one point. A point that lies right on a light band's edge gives that edge too much weight, and here the edge is at Γ.

On the 5×5×4 mesh VASP's real part begins with the static tensor:

```
  frequency dependent      REAL DIELECTRIC FUNCTION (independent particle, no local field effects) density-density
     E(ev)        X           Y           Z
    0.000000    3.908607    3.914819    3.986798
```

On the 7×7×6 mesh VASP's real part begins with the static tensor:

```
  frequency dependent      REAL DIELECTRIC FUNCTION (independent particle, no local field effects) density-density
     E(ev)        X           Y           Z
    0.000000    3.935065    3.941185    4.005786
```

| Mesh | Distinct points | Bands | Complete to (eV) | Least direct gap (eV) | ε₁(0) along x | Along y | Along z | Mean |
| --- | --- | --- | --- | --- | --- | --- | --- | --- |
| 5×5×4 | 50 | 152 | 27.82 | 1.713 | 3.908 | 3.914 | 3.986 | 3.936 |
| 7×7×6 | 147 | 160 | 29.99 | 1.548 | 3.935 | 3.941 | 4.005 | 3.960 |

A run is complete up to its top band's lowest level, measured from the valence top. VASP rounds the number of bands up to suit its processors, so two meshes can have unlike numbers. The finer mesh is the one used from here on. As a check, the static limit was also summed directly from the dipoles at the mesh's points, as ε = 1 + (8π e²/V) Σ w r²/ΔE, where r² is the squared dipole as a mean over x, y and z, with e² = 14.400 eV Å, V = 201.03 Å³ and w each point's weight with its spins. That gives 3.960, against 3.961 from VASP. Up to 25 eV, where both runs are complete, this sum is 3.850 on the coarser mesh and 3.854 on the finer. The table shows how this sum and the oscillator strengths build up with the transitions' energy.

| Up to (eV) | ε₁(0) so far | Electrons' worth of strength |
| --- | --- | --- |
| 2 | 1.017 | 0.01 |
| 3 | 1.169 | 0.15 |
| 4 | 1.352 | 0.49 |
| 5 | 1.560 | 1.11 |
| 6 | 1.793 | 2.14 |
| 7 | 2.019 | 3.53 |
| 8 | 2.259 | 5.51 |
| 9 | 2.485 | 7.89 |
| 10 | 2.701 | 10.74 |
| 12 | 3.095 | 17.67 |
| 14 | 3.362 | 24.18 |
| 16 | 3.534 | 29.76 |
| 18 | 3.648 | 34.52 |
| 20 | 3.730 | 38.83 |
| 22 | 3.791 | 42.75 |
| 24 | 3.835 | 46.16 |
| 26 | 3.870 | 49.30 |
| 28 | 3.898 | 52.29 |
| 30 | 3.923 | 55.29 |
| all | 3.960 | 62.98 |

A complete set of bands would give about the cell's 158 electrons, so 95 are missing, all in transitions above 29.99 eV. One electron's strength at the energy ΔE adds (4π e² ħ²/mV)/ΔE² = 6.86 eV²/ΔE² to the static permittivity. So the permittivity here is too low, by at most 95 × 6.86/29.99² = 0.72, and by less as far as those transitions lie higher.

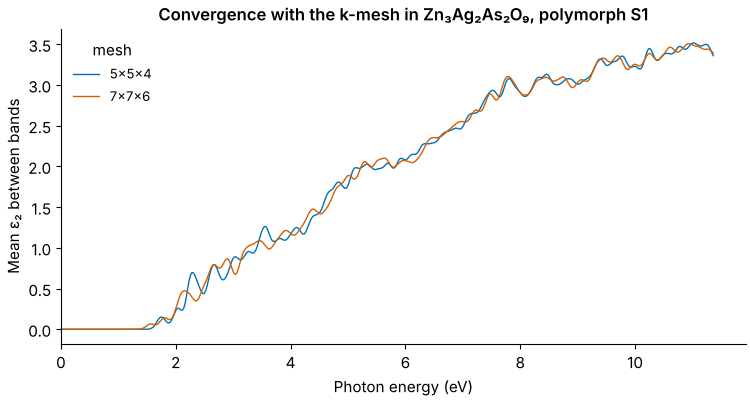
The mean ε₂ of transitions between bands on each k-mesh, as calculated, with no shift and no further smoothing.

#### The gap

The band edges were sought on the finer mesh and in a further run at the held density, at Γ and at the band edges' own points. These are VASP's levels in eV round the gap, where the edges and the least direct gap lie.

```
 k-point     2 :       0.0000   -0.5000    0.0000
  band No.  band energies     occupation
     78       2.7138      2.00000
     79       3.0536      2.00000
     80       6.3665      0.00000
     81       6.8955      0.00000
 k-point     3 :       0.0000    0.0000    0.0000
  band No.  band energies     occupation
     78       2.7380      2.00000
     79       2.9534      2.00000
     80       4.3161      0.00000
     81       7.8507      0.00000
```

So r²SCAN+rVV10 has the valence top at (0, -0.5, 0) and the conduction bottom at Γ, and its gap is 4.3161 − 3.0536 = 1.262 eV. The least direct gap is 1.363 eV, at Γ.

A semilocal functional tends to make gaps too narrow, so the levels were calculated again in the hybrid HSE06. A gap needs fewer k-points than a spectrum does. It was run at 500 eV on a 3×3×3 mesh, with the band edges' own points added at no weight where the mesh lacks them. r²SCAN was run first with the same settings and no rVV10, to give the starting orbitals and a gap to compare with.

```
 k-point    15 :       0.0000   -0.5000    0.0000
  band No.  band energies     occupation
     78       2.7275      2.00000
     79       3.0695      2.00000
     80       6.4174      0.00000
     81       6.9518      0.00000
 k-point     1 :       0.0000    0.0000    0.0000
  band No.  band energies     occupation
     78       2.7520      2.00000
     79       2.9703      2.00000
     80       4.3799      0.00000
     81       7.8904      0.00000
```

Its gap is 4.3799 − 3.0695 = 1.310 eV, and its least direct gap among these few points 1.410 eV. The hybrid then took these settings and cycles.

```
ENCUT = 500
NBANDS = 86
GGA = PE
LHFCALC = True
HFSCREEN = 0.20787
PRECFOCK = Fast
```

```
       N       E                     dE             d eps       ncg     rms          rms(c)
DAV:   1    -0.953181402961E+02   -0.95318E+02   -0.27646E+00  4322   0.547E+01    0.296E+00
DAV:   2    -0.954054660521E+02   -0.87326E-01   -0.82880E-01  4100   0.754E+00    0.224E+00
DAV:   3    -0.954043917603E+02    0.10743E-02   -0.47863E-02  4536   0.365E+00    0.164E+00
DAV:   4    -0.954014778830E+02    0.29139E-02   -0.10293E-02  3744   0.217E+00    0.118E+00
DAV:   5    -0.954001124226E+02    0.13655E-02   -0.16679E-03  2046   0.901E-01    0.860E-01
DAV:   6    -0.953994530415E+02    0.65938E-03   -0.20319E-03  2236   0.397E-01    0.625E-01
DAV:   7    -0.953990435089E+02    0.40953E-03   -0.54073E-04  1622   0.254E-01    0.455E-01
DAV:   8    -0.953988004614E+02    0.24305E-03   -0.26784E-04  1544   0.206E-01    0.331E-01
DAV:   9    -0.953986766772E+02    0.12378E-03   -0.25648E-04  1494   0.179E-01
   1 F= -.95398677E+02 E0= -.95398677E+02  d E =-.417268E-12
```

These are its levels at every point that was run.

```
 k-point     1 :       0.0000    0.0000    0.0000
  band No.  band energies     occupation
     78       1.8557      2.00000
     79       2.0994      2.00000
     80       4.7794      0.00000
     81       8.4372      0.00000
 k-point     2 :       0.3333    0.0000    0.0000
  band No.  band energies     occupation
     78       1.8821      2.00000
     79       2.1073      2.00000
     80       6.2121      0.00000
     81       8.2596      0.00000
 k-point     3 :       0.0000    0.3333    0.0000
  band No.  band energies     occupation
     78       1.8450      2.00000
     79       2.1810      2.00000
     80       6.0580      0.00000
     81       8.1531      0.00000
 k-point     4 :       0.3333    0.3333    0.0000
  band No.  band energies     occupation
     78       1.8645      2.00000
     79       2.1640      2.00000
     80       7.3199      0.00000
     81       8.2268      0.00000
 k-point     5 :      -0.3333    0.3333    0.0000
  band No.  band energies     occupation
     78       1.8021      2.00000
     79       2.1847      2.00000
     80       6.7288      0.00000
     81       8.5381      0.00000
 k-point     6 :       0.0000    0.0000    0.3333
  band No.  band energies     occupation
     78       1.8369      2.00000
     79       2.1495      2.00000
     80       5.7975      0.00000
     81       7.5800      0.00000
 k-point     7 :       0.3333    0.0000    0.3333
  band No.  band energies     occupation
     78       1.8933      2.00000
     79       2.1265      2.00000
     80       7.1487      0.00000
     81       7.7948      0.00000
 k-point     8 :      -0.3333    0.0000    0.3333
  band No.  band energies     occupation
     78       1.8629      2.00000
     79       2.1516      2.00000
     80       6.3873      0.00000
     81       8.4193      0.00000
 k-point     9 :       0.0000    0.3333    0.3333
  band No.  band energies     occupation
     78       1.8338      2.00000
     79       2.1766      2.00000
     80       6.8946      0.00000
     81       7.6946      0.00000
 k-point    10 :       0.3333    0.3333    0.3333
  band No.  band energies     occupation
     78       1.8033      2.00000
     79       2.1901      2.00000
     80       7.6536      0.00000
     81       8.2566      0.00000
 k-point    11 :      -0.3333    0.3333    0.3333
  band No.  band energies     occupation
     78       1.8263      2.00000
     79       2.1548      2.00000
     80       7.1320      0.00000
     81       8.4255      0.00000
 k-point    12 :       0.0000   -0.3333    0.3333
  band No.  band energies     occupation
     78       1.8697      2.00000
     79       2.1375      2.00000
     80       6.2657      0.00000
     81       8.0398      0.00000
 k-point    13 :       0.3333   -0.3333    0.3333
  band No.  band energies     occupation
     78       1.7819      2.00000
     79       2.1439      2.00000
     80       7.2992      0.00000
     81       8.2146      0.00000
 k-point    14 :      -0.3333   -0.3333    0.3333
  band No.  band energies     occupation
     78       1.8502      2.00000
     79       2.1460      2.00000
     80       7.0882      0.00000
     81       8.4324      0.00000
 k-point    15 :       0.0000   -0.5000    0.0000
  band No.  band energies     occupation
     78       1.8226      2.00000
     79       2.2075      2.00000
     80       6.8470      0.00000
     81       7.4112      0.00000
```

The valence top lies at (0, -0.5, 0) and the conduction bottom at Γ, so the gap is 4.7794 − 2.2075 = 2.572 eV. Among these points the least direct gap is 2.680 eV, at Γ. At the same settings the hybrid thus changes the gap by +1.261 eV. Those settings, with no rVV10, a lower cutoff and fewer points, take the gap from r²SCAN+rVV10's 1.262 to 1.310 eV, which no error bar here covers. Against the gap of the spectrum's own bands, HSE06's lies 2.5719 − 1.2625 = 1.3094 eV higher. Moving all their empty levels up by that puts their least direct gap at 1.363 + 1.309 = 2.67 eV.

For an error bar both were run again on a 2×2×2 mesh. First r²SCAN, then HSE06:

```
 k-point     3 :       0.0000    0.5000    0.0000
  band No.  band energies     occupation
     78       2.7271      2.00000
     79       3.0701      2.00000
     80       6.4194      0.00000
     81       6.9542      0.00000
 k-point     1 :       0.0000    0.0000    0.0000
  band No.  band energies     occupation
     78       2.7526      2.00000
     79       2.9705      2.00000
     80       4.3814      0.00000
     81       7.8926      0.00000
```

```
 k-point     3 :       0.0000    0.5000    0.0000
  band No.  band energies     occupation
     78       1.8219      2.00000
     79       2.2071      2.00000
     80       6.8524      0.00000
     81       7.4156      0.00000
 k-point     1 :       0.0000    0.0000    0.0000
  band No.  band energies     occupation
     78       1.8544      2.00000
     79       2.0989      2.00000
     80       4.7912      0.00000
     81       8.4416      0.00000
```

Here the gaps are 4.3814 − 3.0701 = 1.311 eV and 4.7912 − 2.2071 = 2.584 eV, so the hybrid's change is +1.273 eV. HSE06's gaps on the two meshes differ by |2.5719 − 2.5841| = 0.0122 eV.

Heavy atoms' orbitals make up part of the band edges, so r²SCAN was also run with spinors and spin–orbit coupling, self-consistently on a 2×2×2 mesh with the band edges' own points added. Without the coupling it gave edges that are already printed above. These are the edges with it, where each level holds one electron.

```
 k-point     3 :       0.0000    0.5000    0.0000
  band No.  band energies     occupation
    155       2.7662      1.00000
    156       2.7662      1.00000
    157       3.0958      1.00000
    158       3.0958      1.00000
    159       6.4185      0.00000
    160       6.4185      0.00000
    161       6.9535      0.00000
    162       6.9535      0.00000
 k-point     1 :       0.0000    0.0000    0.0000
  band No.  band energies     occupation
    155       2.7897      1.00000
    156       2.7897      1.00000
    157       3.0017      1.00000
    158       3.0017      1.00000
    159       4.3817      0.00000
    160       4.3817      0.00000
    161       7.8916      0.00000
    162       7.8916      0.00000
```

The gap goes from 4.3814 − 3.0701 = 1.311 eV to 4.3817 − 3.0958 = 1.286 eV, a change of -0.025 eV. Added to HSE06's gap, that gives 2.55 eV. The spectrum below leaves the coupling out.

#### Which transitions are allowed

A transition's oscillator strength along an axis is f = ΔE |r|² / (ħ²/2m), with r the dipole between its two states, read from VASP's file WAVEDER. It is added up over degenerate levels, for one spin. ħ²/2m is 3.810 eV Å². Here and below, physical constants are CODATA's. V1 is the highest filled band and C1 the lowest empty one. Here a transition counts as allowed if f reaches 0.05 along some axis, as forbidden if it stays under 0.001, and as weak in between. These are the lowest at the points of the further run, among those from at most the 11 highest filled bands to at most the 7 lowest empty ones, with r²SCAN+rVV10's own energies.

At (-0.071, -0.071, 0.083):

| ΔE (eV) | From | To | r² along x, y, z (Å²) | f along x | f along y | f along z | Kind |
| --- | --- | --- | --- | --- | --- | --- | --- |
| 1.547 | V1 (Ag d 52% and O p 41%) | C1 (O s 32%, Zn s 20%, O p 17%, Ag s 13% and As s 11%) | 0.0467, 0.1070, 0.2126 | 0.0190 | 0.0434 | 0.0863 | allowed |
| 1.770 | V2 (Ag d 57% and O p 36%) | C1 (O s 32%, Zn s 20%, O p 17%, Ag s 13% and As s 11%) | 0.1975, 0.1058, 0.0016 | 0.0917 | 0.0491 | 0.0007 | allowed |
| 2.063 | V3 (Ag d 51% and O p 40%) | C1 (O s 32%, Zn s 20%, O p 17%, Ag s 13% and As s 11%) | 0.5567, 0.3594, 0.4388 | 0.3015 | 0.1946 | 0.2377 | allowed |
| 2.114 | V4 (Ag d 61% and O p 31%) | C1 (O s 32%, Zn s 20%, O p 17%, Ag s 13% and As s 11%) | 0.1975, 0.2627, 0.3794 | 0.1096 | 0.1458 | 0.2105 | allowed |
| 2.173 | V5 (Ag d 60% and O p 33%) | C1 (O s 32%, Zn s 20%, O p 17%, Ag s 13% and As s 11%) | 0.2558, 0.0158, 0.0511 | 0.1459 | 0.0090 | 0.0291 | allowed |
| 2.443 | V6 (O p 46%, Ag d 38% and Zn d 11%) | C1 (O s 32%, Zn s 20%, O p 17%, Ag s 13% and As s 11%) | 0.0088, 0.6924, 0.2945 | 0.0056 | 0.4440 | 0.1889 | allowed |
| 2.479 | V7 (Ag d 52% and O p 37%) | C1 (O s 32%, Zn s 20%, O p 17%, Ag s 13% and As s 11%) | 0.0248, 0.2403, 0.0314 | 0.0161 | 0.1563 | 0.0204 | allowed |
| 2.587 | V8 (Ag d 48%, O p 36% and Zn d 11%) | C1 (O s 32%, Zn s 20%, O p 17%, Ag s 13% and As s 11%) | 0.1414, 0.0783, 0.0033 | 0.0960 | 0.0532 | 0.0022 | allowed |
| 2.667 | V9 (O p 45%, Ag d 35% and Zn d 14%) | C1 (O s 32%, Zn s 20%, O p 17%, Ag s 13% and As s 11%) | 0.2272, 0.0088, 0.2485 | 0.1590 | 0.0061 | 0.1739 | allowed |
| 2.781 | V10 (Ag d 48%, O p 36% and Zn d 11%) | C1 (O s 32%, Zn s 20%, O p 17%, Ag s 13% and As s 11%) | 0.0430, 0.0286, 0.0597 | 0.0314 | 0.0209 | 0.0436 | weak |
| 2.905 | V11 (Ag d 66% and O p 23%) | C1 (O s 32%, Zn s 20%, O p 17%, Ag s 13% and As s 11%) | 0.0033, 0.2116, 0.2229 | 0.0025 | 0.1613 | 0.1699 | allowed |
| 4.908 | V1 (Ag d 52% and O p 41%) | C2 (O p 38%, As s 19% and Ag s 10%) | 0.0122, 0.0013, 0.0163 | 0.0158 | 0.0017 | 0.0210 | weak |

At (0, -0.5, 0):

| ΔE (eV) | From | To | r² along x, y, z (Å²) | f along x | f along y | f along z | Kind |
| --- | --- | --- | --- | --- | --- | --- | --- |
| 3.313 | V1 (Ag d 51% and O p 44%) | C1 (O p 43%, O s 17% and Ag s 13%) | 0.0306, 0.0177, 0.0180 | 0.0266 | 0.0154 | 0.0156 | weak |
| 3.653 | V2 (Ag d 62% and O p 33%) | C1 (O p 43%, O s 17% and Ag s 13%) | 0.0182, 0.0403, 0.0416 | 0.0174 | 0.0386 | 0.0399 | weak |
| 3.842 | V1 (Ag d 51% and O p 44%) | C2 (O p 44%, O s 18% and Ag s 10%) | 0.0001, 0.0034, 0.0444 | 0.0001 | 0.0035 | 0.0447 | weak |
| 3.864 | V3 (Ag d 57% and O p 35%) | C1 (O p 43%, O s 17% and Ag s 13%) | 0.0304, 0.0064, 0.1202 | 0.0308 | 0.0065 | 0.1219 | allowed |
| 4.039 | V4 (Ag d 57% and O p 38%) | C1 (O p 43%, O s 17% and Ag s 13%) | 0.0006, 0.0149, 0.0263 | 0.0007 | 0.0158 | 0.0279 | weak |
| 4.182 | V2 (Ag d 62% and O p 33%) | C2 (O p 44%, O s 18% and Ag s 10%) | 0.0141, 0.0134, 0.0439 | 0.0155 | 0.0147 | 0.0482 | weak |
| 4.192 | V5 (Ag d 65% and O p 26%) | C1 (O p 43%, O s 17% and Ag s 13%) | 0.0020, 0.0006, 0.0021 | 0.0022 | 0.0007 | 0.0023 | weak |
| 4.302 | V6 (Ag d 61% and O p 32%) | C1 (O p 43%, O s 17% and Ag s 13%) | 0.1370, 0.0221, 0.0336 | 0.1547 | 0.0249 | 0.0380 | allowed |
| 4.387 | V7 (Ag d 58% and O p 34%) | C1 (O p 43%, O s 17% and Ag s 13%) | 0.0020, 0.0227, 0.0349 | 0.0023 | 0.0262 | 0.0401 | weak |
| 4.393 | V3 (Ag d 57% and O p 35%) | C2 (O p 44%, O s 18% and Ag s 10%) | 0.1176, 0.0116, 0.0004 | 0.1356 | 0.0134 | 0.0005 | allowed |
| 4.474 | V8 (Ag d 58% and O p 28%) | C1 (O p 43%, O s 17% and Ag s 13%) | 0.0340, 0.0004, 0.0001 | 0.0399 | 0.0005 | 0.0001 | weak |
| 4.540 | V9 (O p 44% and Ag d 42%) | C1 (O p 43%, O s 17% and Ag s 13%) | 0.0063, 0.0072, 0.0181 | 0.0075 | 0.0085 | 0.0216 | weak |

At Γ:

| ΔE (eV) | From | To | r² along x, y, z (Å²) | f along x | f along y | f along z | Kind |
| --- | --- | --- | --- | --- | --- | --- | --- |
| 1.363 | V1 (Ag d 52% and O p 41%) | C1 (O s 36%, Zn s 23%, Ag s 13% and As s 12%) | 0.0245, 0.2067, 0.2250 | 0.0088 | 0.0739 | 0.0805 | allowed |
| 1.578 | V2 (Ag d 54% and O p 38%) | C1 (O s 36%, Zn s 23%, Ag s 13% and As s 12%) | 0.5840, 0.5502, 0.0054 | 0.2419 | 0.2279 | 0.0023 | allowed |
| 1.857 | V3 (Ag d 52% and O p 39%) | C1 (O s 36%, Zn s 23%, Ag s 13% and As s 12%) | 0.5090, 0.7453, 0.6336 | 0.2482 | 0.3634 | 0.3089 | allowed |
| 1.909 | V4 (Ag d 62% and O p 32%) | C1 (O s 36%, Zn s 23%, Ag s 13% and As s 12%) | 0.3933, 0.0539, 0.4357 | 0.1971 | 0.0270 | 0.2183 | allowed |
| 1.972 | V5 (Ag d 58% and O p 34%) | C1 (O s 36%, Zn s 23%, Ag s 13% and As s 12%) | 0.4768, 0.0190, 0.0134 | 0.2468 | 0.0098 | 0.0069 | allowed |
| 2.230 | V6 (O p 43%, Ag d 40% and Zn d 12%) | C1 (O s 36%, Zn s 23%, Ag s 13% and As s 12%) | 0.0064, 1.3678, 0.1663 | 0.0037 | 0.8006 | 0.0973 | allowed |
| 2.286 | V7 (Ag d 50% and O p 40%) | C1 (O s 36%, Zn s 23%, Ag s 13% and As s 12%) | 0.0190, 0.0023, 0.2667 | 0.0114 | 0.0014 | 0.1601 | allowed |
| 2.398 | V8 (Ag d 44%, O p 37% and Zn d 13%) | C1 (O s 36%, Zn s 23%, Ag s 13% and As s 12%) | 0.2930, 0.1858, 0.0004 | 0.1844 | 0.1170 | 0.0003 | allowed |
| 2.477 | V9 (O p 46%, Ag d 36% and Zn d 12%) | C1 (O s 36%, Zn s 23%, Ag s 13% and As s 12%) | 0.2730, 0.0937, 0.2982 | 0.1775 | 0.0609 | 0.1939 | allowed |
| 2.578 | V10 (O p 41%, Ag d 39% and Zn d 13%) | C1 (O s 36%, Zn s 23%, Ag s 13% and As s 12%) | 0.0622, 0.0147, 0.0649 | 0.0421 | 0.0099 | 0.0439 | weak |
| 2.694 | V11 (Ag d 72% and O p 20%) | C1 (O s 36%, Zn s 23%, Ag s 13% and As s 12%) | 0.0179, 0.2808, 0.0857 | 0.0126 | 0.1986 | 0.0606 | allowed |
| 4.897 | V1 (Ag d 52% and O p 41%) | C2 (O p 38%, As s 19% and Ag s 10%) | 0.0012, 0.0001, 0.0136 | 0.0015 | 0.0001 | 0.0175 | weak |

The lowest transition, at Γ, goes from Ag d 52% and O p 41% to O s 36%, Zn s 23%, Ag s 13% and As s 12%. It is allowed, with f = 0.080 along z.

#### The spectrum

These are rows of VASP's imaginary part, every 0.1 eV and then every 0.5, on the 7×7×6 mesh, from just under the gap, before any shift.

```
  frequency dependent IMAGINARY DIELECTRIC FUNCTION (independent particle, no local field effects) density-density
     E(ev)      X         Y         Z
    1.100000    0.000000    0.000000    0.000000
    1.200000    0.000000    0.000000    0.000000
    1.300000    0.000031    0.000073    0.000153
    1.400000    0.001808    0.004330    0.009207
    1.500000    0.015292    0.037621    0.081414
    1.600000    0.026693    0.053251    0.112159
    1.700000    0.090176    0.070393    0.042966
    1.800000    0.202610    0.180644    0.043283
    1.900000    0.129261    0.132543    0.118334
    2.000000    0.189623    0.188901    0.380177
    2.100000    0.448058    0.358190    0.549806
    2.200000    0.579618    0.388094    0.408379
    2.300000    0.456289    0.331508    0.338072
    2.400000    0.272417    0.484017    0.359787
    2.500000    0.333998    0.769524    0.529770
    2.600000    0.681410    0.779144    0.700518
    2.700000    0.888064    0.717712    0.759978
    2.800000    0.805319    0.657797    0.859529
    2.900000    0.754793    0.943368    0.907445
    3.000000    0.604851    0.808048    0.737555
    3.100000    0.618968    0.777237    0.901760
    3.200000    0.832106    0.888283    1.188756
    3.300000    0.898020    0.984748    1.214633
    3.400000    1.001096    0.997425    1.191941
    3.500000    0.977123    0.983927    1.278269
    3.600000    0.860246    0.883506    1.239437
    3.700000    0.955565    0.864954    1.299335
    3.800000    1.023318    0.967497    1.418969
    3.900000    1.023390    1.064452    1.532493
    4.000000    1.020717    1.069418    1.445870
    4.100000    1.021206    1.053313    1.441882
    4.200000    1.088082    1.197391    1.500095
    4.300000    1.218191    1.360960    1.593265
    4.400000    1.331959    1.328549    1.739114
    4.500000    1.334612    1.181829    1.774759
    4.600000    1.437315    1.172136    1.808477
    4.700000    1.593189    1.353282    1.789978
    4.800000    1.724075    1.587481    1.889589
    4.900000    1.728894    1.649778    2.005601
    5.000000    1.736512    1.756649    2.166326
    5.100000    1.763712    1.660556    2.102812
    5.200000    1.915306    1.751711    2.183115
    5.300000    2.002772    1.972673    2.196552
    5.400000    1.947767    1.971427    2.029475
    5.500000    2.007649    2.130484    2.045653
    5.600000    2.097323    2.113718    2.109753
    5.700000    2.031568    1.982836    2.190164
    5.800000    1.911429    1.887952    2.154091
    5.900000    1.995573    1.939554    2.221203
    6.000000    2.035058    1.990583    2.180867
    6.100000    2.044611    1.966465    2.122147
    6.200000    2.106382    2.005202    2.135966
    6.300000    2.165370    2.247500    2.158330
    6.400000    2.358939    2.370497    2.231418
    6.500000    2.515154    2.298231    2.239930
    6.600000    2.583085    2.294598    2.220510
    6.700000    2.643024    2.325744    2.285759
    6.800000    2.730202    2.402712    2.291327
    6.900000    2.842164    2.549689    2.195867
    7.000000    2.904613    2.585427    2.154093
    7.100000    2.826720    2.623843    2.246623
    7.200000    2.821780    2.876826    2.333006
    7.300000    2.739092    2.962092    2.336613
    7.400000    2.899535    3.028840    2.456747
    7.500000    2.971833    3.140179    2.538103
    7.600000    2.854908    3.096009    2.513518
    7.700000    3.013770    3.272064    2.744078
    7.800000    3.134901    3.382900    2.806878
    7.900000    3.071191    3.276659    2.690154
    8.000000    2.979133    3.024151    2.706927
    8.100000    2.994438    2.835911    2.805112
    8.200000    3.145793    2.760100    2.943641
    8.300000    3.248930    2.818766    3.098914
    8.400000    3.270519    2.977039    3.013208
    8.500000    3.226388    3.098196    2.906794
    8.600000    3.098956    3.123140    2.896631
    8.700000    3.123426    3.147663    2.988618
    8.800000    3.130591    3.121854    2.963254
    8.900000    3.029020    3.080286    2.801751
    9.000000    3.135413    3.209336    2.744499
    9.100000    3.191492    3.207192    2.775969
    9.200000    3.182859    3.145938    2.868276
    9.300000    3.350893    3.254053    3.082469
    9.400000    3.364841    3.374840    3.237037
    9.500000    3.214301    3.424477    3.293235
    9.600000    3.106833    3.470281    3.300690
    9.700000    3.176110    3.479313    3.404191
    9.800000    3.041603    3.306203    3.402282
    9.900000    2.919373    3.310152    3.386439
   10.000000    2.982039    3.376674    3.405543
   10.100000    3.028942    3.342867    3.340506
   10.200000    3.109526    3.466281    3.468188
   10.300000    3.097860    3.404069    3.576631
   10.400000    3.098696    3.278661    3.560504
   10.500000    3.220647    3.269740    3.638513
   10.600000    3.329015    3.360031    3.697970
   10.700000    3.285364    3.431688    3.538902
   10.800000    3.397916    3.440082    3.447714
   10.900000    3.501548    3.474593    3.519524
   11.000000    3.548688    3.421331    3.520740
   11.100000    3.527829    3.426112    3.462565
   11.200000    3.476578    3.438162    3.403973
   11.300000    3.471663    3.421267    3.394372
   11.500000    3.407254    3.231689    3.346950
   12.000000    3.550255    3.375438    3.241613
   12.500000    3.044516    3.009207    2.688265
   13.000000    2.868499    2.610120    2.608842
   13.500000    2.460554    2.522134    2.269437
   14.000000    2.291049    2.418830    2.120859
   14.500000    2.125851    2.208761    2.086537
   15.000000    1.989334    2.077051    2.113185
   15.500000    1.783459    1.901014    1.829768
   16.000000    1.548306    1.750102    1.765683
   16.500000    1.561384    1.696360    1.705592
   17.000000    1.455930    1.557773    1.550725
   17.500000    1.280836    1.366819    1.427147
   18.000000    1.285411    1.323670    1.386101
   18.500000    1.245383    1.268169    1.349880
   19.000000    1.274290    1.165837    1.311110
   19.500000    1.167160    1.032370    1.212912
   20.000000    1.118916    1.057742    1.163915
   20.500000    1.131015    1.039516    1.096224
   21.000000    0.992199    0.945997    1.046666
   21.500000    0.929329    0.919477    0.962111
   22.000000    0.860187    0.897053    0.911480
   22.500000    0.818299    0.823800    0.859027
   23.000000    0.793503    0.774233    0.816060
   23.500000    0.781977    0.752180    0.795635
```

Every transition under 30 eV was moved up by the 1.309 eV that brings the gap to HSE06's, with its dipole kept, and ε₁ was found again. That takes the mean static permittivity from 3.96 to 3.53, with principal values from 3.47 to 3.58.

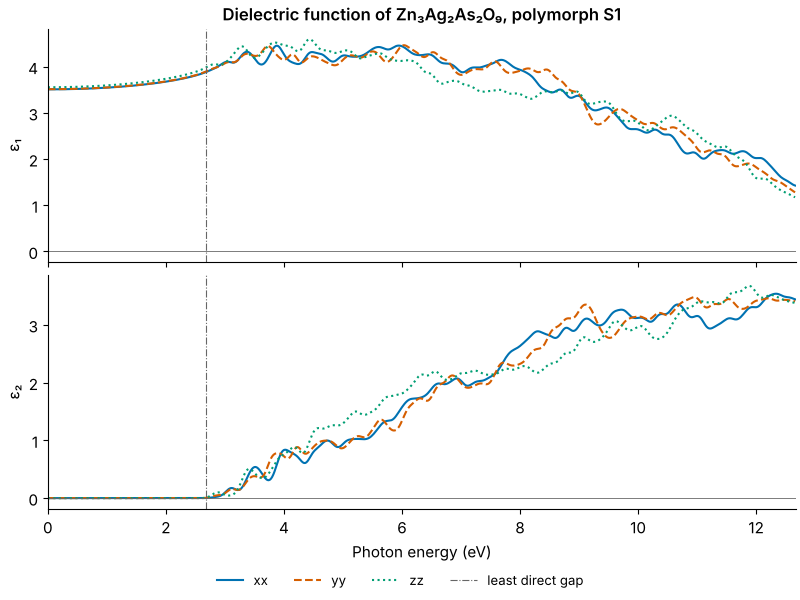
The real (top) and imaginary (bottom) diagonal parts of the dielectric tensor from independent transitions in r²SCAN+rVV10, moved up by 1.31 eV to HSE06's gap, smoothed by 0.05 eV.

The table gives the tensor that results, in the axes above, each value as a mean over 0.02 eV. The complex index is n + ik = √ε, the absorption coefficient is α = 4πk/λ, and the reflectance face on is |(√ε − 1)/(√ε + 1)|². In the table n, k and α are those of the mean of the tensor's diagonal, and R is the mean over its three principal polarisations.

| Energy (eV) | ε₁ xx | ε₁ yy | ε₁ zz | ε₁ xy | ε₁ xz | ε₁ yz | ε₂ xx | ε₂ yy | ε₂ zz | ε₂ xy | ε₂ xz | ε₂ yz | n | k | α (1/µm) | R (%) |
| --- | --- | --- | --- | --- | --- | --- | --- | --- | --- | --- | --- | --- | --- | --- | --- | --- |
| 0.0 | 3.51 | 3.51 | 3.55 | -0.01 | 0.04 | 0.02 | 0.00 | 0.00 | 0.00 | 0.00 | 0.00 | 0.00 | 1.878 | 0.000 | 0.00 | 9.3 |
| 0.5 | 3.52 | 3.52 | 3.56 | -0.01 | 0.04 | 0.02 | 0.00 | 0.00 | 0.00 | 0.00 | 0.00 | 0.00 | 1.880 | 0.000 | 0.00 | 9.3 |
| 1.0 | 3.55 | 3.55 | 3.60 | -0.01 | 0.04 | 0.02 | 0.00 | 0.00 | 0.00 | 0.00 | 0.00 | 0.00 | 1.888 | 0.000 | 0.00 | 9.5 |
| 1.5 | 3.60 | 3.60 | 3.65 | -0.01 | 0.04 | 0.02 | 0.00 | 0.00 | 0.00 | 0.00 | 0.00 | 0.00 | 1.901 | 0.000 | 0.00 | 9.7 |
| 1.7 | 3.62 | 3.63 | 3.68 | -0.01 | 0.04 | 0.02 | 0.00 | 0.00 | 0.00 | 0.00 | 0.00 | 0.00 | 1.909 | 0.000 | 0.00 | 9.8 |
| 1.8 | 3.64 | 3.64 | 3.70 | -0.01 | 0.04 | 0.02 | 0.00 | 0.00 | 0.00 | 0.00 | 0.00 | 0.00 | 1.913 | 0.000 | 0.00 | 9.8 |
| 1.9 | 3.66 | 3.66 | 3.72 | -0.01 | 0.04 | 0.02 | 0.00 | 0.00 | 0.00 | 0.00 | 0.00 | 0.00 | 1.918 | 0.000 | 0.00 | 9.9 |
| 2.0 | 3.68 | 3.68 | 3.74 | -0.01 | 0.04 | 0.02 | 0.00 | 0.00 | 0.00 | 0.00 | 0.00 | 0.00 | 1.923 | 0.000 | 0.00 | 10.0 |
| 2.1 | 3.70 | 3.70 | 3.76 | -0.01 | 0.04 | 0.02 | 0.00 | 0.00 | 0.00 | 0.00 | 0.00 | 0.00 | 1.929 | 0.000 | 0.00 | 10.1 |
| 2.2 | 3.72 | 3.73 | 3.79 | -0.01 | 0.04 | 0.02 | 0.00 | 0.00 | 0.00 | 0.00 | 0.00 | 0.00 | 1.935 | 0.000 | 0.00 | 10.1 |
| 2.3 | 3.75 | 3.75 | 3.82 | -0.01 | 0.04 | 0.02 | 0.00 | 0.00 | 0.00 | 0.00 | 0.00 | 0.00 | 1.942 | 0.000 | 0.00 | 10.3 |
| 2.4 | 3.77 | 3.78 | 3.85 | -0.01 | 0.04 | 0.02 | 0.00 | 0.00 | 0.00 | 0.00 | 0.00 | 0.00 | 1.950 | 0.000 | 0.00 | 10.4 |
| 2.5 | 3.81 | 3.81 | 3.89 | -0.01 | 0.03 | 0.02 | 0.00 | 0.00 | 0.00 | 0.00 | 0.00 | 0.00 | 1.958 | 0.000 | 0.00 | 10.5 |
| 2.6 | 3.85 | 3.85 | 3.93 | -0.01 | 0.03 | 0.03 | 0.00 | 0.00 | 0.00 | 0.00 | 0.00 | 0.00 | 1.969 | 0.000 | 0.00 | 10.7 |
| 2.7 | 3.89 | 3.91 | 4.00 | -0.01 | 0.02 | 0.03 | 0.00 | 0.00 | 0.01 | 0.00 | 0.00 | 0.00 | 1.983 | 0.001 | 0.03 | 10.9 |
| 2.8 | 3.95 | 3.97 | 4.06 | -0.01 | 0.01 | 0.04 | 0.01 | 0.03 | 0.07 | -0.01 | -0.03 | 0.03 | 1.998 | 0.010 | 0.28 | 11.1 |
| 2.9 | 4.01 | 3.99 | 4.03 | 0.02 | 0.04 | 0.00 | 0.03 | 0.05 | 0.11 | -0.01 | -0.04 | 0.05 | 2.003 | 0.016 | 0.47 | 11.2 |
| 3.0 | 4.11 | 4.08 | 4.07 | 0.06 | 0.04 | -0.03 | 0.09 | 0.07 | 0.05 | 0.04 | -0.03 | 0.02 | 2.022 | 0.017 | 0.51 | 11.4 |
| 3.1 | 4.09 | 4.10 | 4.19 | -0.02 | 0.04 | -0.03 | 0.20 | 0.18 | 0.04 | 0.16 | -0.04 | -0.01 | 2.032 | 0.034 | 1.08 | 11.6 |
| 3.2 | 4.09 | 4.10 | 4.36 | -0.17 | 0.06 | -0.06 | 0.13 | 0.13 | 0.10 | 0.09 | -0.04 | -0.02 | 2.046 | 0.029 | 0.94 | 11.8 |
| 3.3 | 4.28 | 4.26 | 4.48 | -0.20 | 0.08 | -0.07 | 0.17 | 0.17 | 0.34 | -0.05 | 0.01 | -0.14 | 2.084 | 0.055 | 1.84 | 12.4 |
| 3.4 | 4.34 | 4.29 | 4.29 | -0.10 | 0.00 | 0.11 | 0.41 | 0.34 | 0.55 | -0.16 | 0.00 | -0.16 | 2.078 | 0.105 | 3.60 | 12.4 |
| 3.5 | 4.18 | 4.22 | 4.17 | 0.02 | 0.01 | 0.13 | 0.57 | 0.39 | 0.43 | -0.12 | -0.05 | -0.06 | 2.050 | 0.113 | 4.02 | 12.0 |
| 3.6 | 4.02 | 4.26 | 4.25 | 0.04 | 0.05 | 0.16 | 0.48 | 0.34 | 0.34 | -0.05 | -0.10 | -0.04 | 2.045 | 0.094 | 3.45 | 11.9 |
| 3.7 | 4.10 | 4.48 | 4.41 | 0.02 | 0.12 | 0.16 | 0.30 | 0.45 | 0.36 | 0.00 | -0.06 | 0.09 | 2.083 | 0.089 | 3.34 | 12.4 |
| 3.8 | 4.37 | 4.38 | 4.52 | -0.04 | 0.13 | 0.00 | 0.32 | 0.76 | 0.51 | 0.02 | -0.02 | 0.10 | 2.107 | 0.127 | 4.88 | 12.9 |
| 3.9 | 4.50 | 4.22 | 4.52 | -0.10 | 0.13 | 0.02 | 0.66 | 0.78 | 0.69 | -0.06 | 0.05 | -0.04 | 2.108 | 0.168 | 6.66 | 13.0 |
| 4.0 | 4.25 | 4.11 | 4.45 | -0.04 | 0.03 | 0.12 | 0.87 | 0.73 | 0.76 | -0.13 | 0.10 | -0.02 | 2.075 | 0.190 | 7.69 | 12.6 |
| 4.1 | 4.11 | 4.26 | 4.46 | 0.03 | -0.03 | 0.14 | 0.80 | 0.65 | 0.84 | -0.15 | 0.01 | 0.01 | 2.076 | 0.184 | 7.64 | 12.6 |
| 4.2 | 4.06 | 4.24 | 4.34 | 0.12 | 0.00 | 0.15 | 0.76 | 0.93 | 0.91 | -0.09 | -0.04 | 0.15 | 2.064 | 0.210 | 8.92 | 12.5 |
| 4.3 | 4.05 | 4.04 | 4.35 | 0.10 | 0.00 | -0.02 | 0.62 | 0.80 | 0.75 | 0.01 | -0.03 | 0.17 | 2.044 | 0.177 | 7.73 | 12.1 |
| 4.4 | 4.29 | 4.21 | 4.63 | 0.01 | 0.00 | -0.06 | 0.61 | 0.76 | 0.87 | 0.03 | -0.08 | 0.06 | 2.099 | 0.178 | 7.92 | 12.9 |
| 4.5 | 4.32 | 4.23 | 4.55 | -0.01 | 0.05 | -0.01 | 0.82 | 0.89 | 1.17 | -0.04 | -0.08 | -0.02 | 2.102 | 0.229 | 10.44 | 13.1 |
| 4.6 | 4.29 | 4.18 | 4.37 | 0.03 | 0.06 | 0.10 | 0.89 | 0.98 | 1.23 | -0.04 | -0.07 | 0.00 | 2.083 | 0.247 | 11.54 | 12.9 |
| 4.7 | 4.23 | 4.10 | 4.36 | 0.02 | 0.05 | 0.08 | 1.00 | 1.00 | 1.19 | -0.02 | -0.06 | 0.11 | 2.073 | 0.257 | 12.24 | 12.8 |
| 4.8 | 4.09 | 4.05 | 4.32 | 0.01 | 0.06 | -0.02 | 0.98 | 0.99 | 1.27 | -0.08 | -0.06 | 0.14 | 2.055 | 0.263 | 12.79 | 12.6 |
| 4.9 | 4.14 | 4.02 | 4.29 | 0.13 | 0.04 | -0.08 | 0.86 | 0.90 | 1.25 | -0.11 | -0.07 | 0.03 | 2.051 | 0.244 | 12.12 | 12.4 |
| 5.0 | 4.26 | 4.16 | 4.35 | 0.15 | 0.03 | 0.00 | 0.94 | 0.85 | 1.28 | 0.06 | -0.11 | -0.02 | 2.078 | 0.246 | 12.49 | 12.8 |
| 5.1 | 4.22 | 4.25 | 4.36 | 0.03 | 0.06 | 0.05 | 1.02 | 0.95 | 1.40 | 0.07 | -0.15 | 0.03 | 2.086 | 0.269 | 13.91 | 13.1 |
| 5.2 | 4.21 | 4.24 | 4.26 | 0.02 | 0.10 | 0.01 | 1.03 | 1.07 | 1.53 | -0.01 | -0.18 | 0.05 | 2.079 | 0.290 | 15.29 | 13.1 |
| 5.3 | 4.22 | 4.18 | 4.15 | 0.09 | 0.18 | 0.01 | 1.02 | 1.08 | 1.45 | -0.01 | -0.16 | 0.03 | 2.065 | 0.286 | 15.39 | 12.9 |
| 5.4 | 4.29 | 4.27 | 4.23 | 0.07 | 0.21 | 0.01 | 1.02 | 1.04 | 1.44 | 0.07 | -0.12 | 0.02 | 2.084 | 0.280 | 15.31 | 13.1 |
| 5.5 | 4.39 | 4.34 | 4.25 | 0.01 | 0.23 | 0.04 | 1.08 | 1.19 | 1.50 | 0.06 | -0.08 | 0.00 | 2.102 | 0.299 | 16.67 | 13.4 |
| 5.6 | 4.44 | 4.29 | 4.31 | -0.03 | 0.22 | 0.09 | 1.22 | 1.36 | 1.58 | 0.00 | -0.02 | 0.03 | 2.110 | 0.328 | 18.62 | 13.7 |
| 5.7 | 4.39 | 4.09 | 4.25 | 0.06 | 0.18 | 0.08 | 1.34 | 1.35 | 1.74 | -0.08 | -0.01 | 0.10 | 2.091 | 0.353 | 20.38 | 13.6 |
| 5.8 | 4.36 | 4.12 | 4.15 | 0.15 | 0.16 | 0.02 | 1.33 | 1.19 | 1.76 | 0.00 | -0.03 | 0.11 | 2.081 | 0.343 | 20.16 | 13.4 |
| 5.9 | 4.46 | 4.30 | 4.13 | 0.14 | 0.17 | 0.02 | 1.41 | 1.16 | 1.79 | 0.08 | -0.05 | 0.07 | 2.102 | 0.346 | 20.66 | 13.7 |
| 6.0 | 4.45 | 4.49 | 4.12 | 0.07 | 0.21 | 0.07 | 1.58 | 1.33 | 1.80 | 0.11 | -0.05 | 0.10 | 2.119 | 0.370 | 22.52 | 14.1 |
| 6.1 | 4.36 | 4.43 | 4.15 | 0.07 | 0.24 | 0.03 | 1.71 | 1.57 | 1.89 | 0.07 | 0.02 | 0.19 | 2.116 | 0.407 | 25.15 | 14.3 |
| 6.2 | 4.26 | 4.35 | 4.13 | 0.10 | 0.16 | -0.07 | 1.72 | 1.65 | 1.99 | 0.13 | 0.02 | 0.15 | 2.104 | 0.425 | 26.69 | 14.3 |
| 6.3 | 4.25 | 4.25 | 4.02 | 0.03 | 0.19 | -0.04 | 1.73 | 1.76 | 2.16 | 0.14 | -0.02 | 0.09 | 2.092 | 0.450 | 28.72 | 14.3 |
| 6.4 | 4.26 | 4.18 | 3.85 | 0.05 | 0.20 | 0.02 | 1.77 | 1.67 | 2.11 | 0.12 | 0.04 | 0.15 | 2.073 | 0.446 | 28.93 | 14.0 |
| 6.5 | 4.27 | 4.34 | 3.87 | 0.03 | 0.10 | -0.08 | 1.90 | 1.73 | 2.16 | 0.17 | 0.02 | 0.23 | 2.091 | 0.461 | 30.40 | 14.4 |
| 6.6 | 4.14 | 4.27 | 3.67 | -0.01 | 0.12 | -0.16 | 2.00 | 1.96 | 2.21 | 0.19 | -0.09 | 0.18 | 2.067 | 0.498 | 33.30 | 14.4 |
| 6.7 | 4.06 | 4.16 | 3.62 | -0.06 | 0.22 | -0.20 | 1.96 | 1.97 | 2.05 | 0.16 | -0.13 | 0.11 | 2.046 | 0.487 | 33.09 | 14.1 |
| 6.8 | 4.07 | 4.11 | 3.68 | -0.02 | 0.31 | -0.18 | 2.00 | 2.12 | 2.05 | 0.15 | -0.08 | 0.08 | 2.051 | 0.501 | 34.54 | 14.2 |
| 6.9 | 4.01 | 3.89 | 3.71 | -0.10 | 0.31 | -0.20 | 2.08 | 2.12 | 2.09 | 0.22 | -0.01 | 0.10 | 2.033 | 0.515 | 36.03 | 14.1 |
| 7.0 | 3.86 | 3.80 | 3.64 | -0.14 | 0.29 | -0.28 | 2.05 | 1.99 | 2.18 | 0.12 | 0.01 | 0.04 | 2.008 | 0.515 | 36.57 | 13.8 |
| 7.1 | 3.92 | 3.88 | 3.60 | -0.11 | 0.30 | -0.26 | 1.92 | 1.90 | 2.16 | 0.13 | 0.00 | -0.05 | 2.011 | 0.495 | 35.62 | 13.6 |
| 7.2 | 3.99 | 3.94 | 3.56 | -0.13 | 0.33 | -0.25 | 1.99 | 1.93 | 2.21 | 0.16 | -0.02 | -0.09 | 2.022 | 0.506 | 36.90 | 13.9 |
| 7.3 | 3.97 | 3.95 | 3.47 | -0.21 | 0.41 | -0.23 | 2.03 | 1.99 | 2.20 | 0.13 | 0.00 | -0.16 | 2.015 | 0.514 | 38.05 | 13.9 |
| 7.4 | 4.02 | 3.93 | 3.46 | -0.19 | 0.47 | -0.14 | 2.04 | 1.97 | 2.14 | 0.05 | 0.09 | -0.22 | 2.015 | 0.508 | 38.13 | 13.8 |
| 7.5 | 4.05 | 4.08 | 3.48 | -0.15 | 0.44 | -0.07 | 2.11 | 1.99 | 2.14 | 0.07 | 0.20 | -0.17 | 2.032 | 0.511 | 38.83 | 14.0 |
| 7.6 | 4.12 | 4.14 | 3.49 | -0.20 | 0.40 | -0.07 | 2.16 | 2.22 | 2.14 | 0.09 | 0.22 | -0.17 | 2.048 | 0.531 | 40.87 | 14.4 |
| 7.7 | 4.16 | 3.96 | 3.50 | -0.25 | 0.41 | -0.04 | 2.34 | 2.37 | 2.22 | 0.06 | 0.26 | -0.16 | 2.048 | 0.564 | 44.03 | 14.7 |
| 7.8 | 4.09 | 3.85 | 3.41 | -0.28 | 0.38 | -0.04 | 2.50 | 2.31 | 2.25 | -0.03 | 0.34 | -0.15 | 2.029 | 0.579 | 45.81 | 14.6 |
| 7.9 | 3.97 | 3.88 | 3.42 | -0.23 | 0.33 | -0.02 | 2.58 | 2.29 | 2.21 | -0.09 | 0.38 | -0.18 | 2.024 | 0.583 | 46.67 | 14.6 |
| 8.0 | 3.94 | 3.91 | 3.42 | -0.20 | 0.26 | 0.04 | 2.63 | 2.32 | 2.27 | -0.11 | 0.43 | -0.16 | 2.027 | 0.594 | 48.16 | 14.7 |
| 8.1 | 3.88 | 3.96 | 3.34 | -0.17 | 0.16 | 0.05 | 2.73 | 2.39 | 2.30 | -0.13 | 0.39 | -0.11 | 2.025 | 0.610 | 50.09 | 14.9 |
| 8.2 | 3.80 | 3.95 | 3.29 | -0.12 | 0.18 | 0.01 | 2.83 | 2.54 | 2.22 | -0.16 | 0.31 | -0.08 | 2.018 | 0.627 | 52.08 | 15.0 |
| 8.3 | 3.63 | 3.86 | 3.38 | -0.05 | 0.24 | -0.03 | 2.91 | 2.59 | 2.15 | -0.11 | 0.34 | -0.08 | 2.007 | 0.636 | 53.47 | 15.0 |
| 8.4 | 3.51 | 3.93 | 3.47 | -0.11 | 0.20 | -0.08 | 2.84 | 2.61 | 2.23 | -0.04 | 0.41 | -0.15 | 2.011 | 0.637 | 54.25 | 15.0 |
| 8.5 | 3.45 | 3.93 | 3.45 | -0.19 | 0.15 | -0.02 | 2.83 | 2.86 | 2.33 | -0.10 | 0.40 | -0.23 | 2.013 | 0.664 | 57.21 | 15.4 |
| 8.6 | 3.45 | 3.75 | 3.45 | -0.14 | 0.15 | 0.02 | 2.74 | 2.96 | 2.34 | -0.22 | 0.39 | -0.22 | 1.999 | 0.670 | 58.40 | 15.3 |
| 8.7 | 3.54 | 3.71 | 3.51 | -0.01 | 0.18 | 0.07 | 2.87 | 3.02 | 2.44 | -0.22 | 0.44 | -0.28 | 2.015 | 0.689 | 60.73 | 15.7 |
| 8.8 | 3.35 | 3.54 | 3.41 | 0.04 | 0.12 | 0.19 | 2.98 | 3.14 | 2.54 | -0.13 | 0.52 | -0.26 | 1.989 | 0.725 | 64.69 | 15.9 |
| 8.9 | 3.32 | 3.46 | 3.44 | 0.03 | 0.05 | 0.22 | 2.86 | 3.09 | 2.51 | -0.07 | 0.50 | -0.18 | 1.979 | 0.712 | 64.23 | 15.7 |
| 9.0 | 3.40 | 3.44 | 3.47 | -0.01 | 0.02 | 0.23 | 2.99 | 3.25 | 2.72 | -0.02 | 0.53 | -0.19 | 1.998 | 0.747 | 68.15 | 16.3 |
| 9.1 | 3.24 | 3.17 | 3.24 | -0.09 | -0.05 | 0.33 | 3.13 | 3.38 | 2.81 | -0.03 | 0.55 | -0.15 | 1.961 | 0.791 | 73.00 | 16.6 |
| 9.2 | 3.07 | 2.88 | 3.18 | -0.10 | -0.13 | 0.37 | 3.08 | 3.30 | 2.70 | -0.10 | 0.56 | -0.02 | 1.915 | 0.791 | 73.73 | 16.1 |
| 9.3 | 3.05 | 2.73 | 3.22 | -0.09 | -0.24 | 0.31 | 2.99 | 3.05 | 2.71 | -0.12 | 0.52 | 0.10 | 1.895 | 0.769 | 72.46 | 15.6 |
| 9.4 | 3.10 | 2.78 | 3.25 | -0.06 | -0.29 | 0.23 | 2.99 | 2.86 | 2.79 | -0.19 | 0.41 | 0.12 | 1.902 | 0.757 | 72.08 | 15.5 |
| 9.5 | 3.13 | 2.91 | 3.25 | 0.02 | -0.25 | 0.20 | 3.12 | 2.76 | 2.92 | -0.21 | 0.35 | 0.14 | 1.918 | 0.764 | 73.60 | 15.7 |
| 9.6 | 2.98 | 3.05 | 3.06 | 0.10 | -0.26 | 0.13 | 3.25 | 2.81 | 3.10 | -0.16 | 0.38 | 0.15 | 1.915 | 0.796 | 77.49 | 16.2 |
| 9.7 | 2.86 | 3.10 | 2.85 | 0.13 | -0.34 | 0.12 | 3.27 | 2.96 | 3.02 | -0.08 | 0.35 | 0.08 | 1.897 | 0.812 | 79.87 | 16.3 |
| 9.8 | 2.68 | 3.02 | 2.81 | 0.10 | -0.37 | 0.20 | 3.24 | 3.09 | 2.92 | 0.02 | 0.26 | 0.12 | 1.874 | 0.823 | 81.72 | 16.2 |
| 9.9 | 2.64 | 2.91 | 2.84 | 0.00 | -0.36 | 0.14 | 3.11 | 3.13 | 2.90 | 0.06 | 0.23 | 0.24 | 1.863 | 0.818 | 82.10 | 16.0 |
| 10.0 | 2.65 | 2.84 | 2.81 | -0.08 | -0.40 | 0.01 | 3.12 | 3.15 | 2.98 | 0.01 | 0.15 | 0.24 | 1.858 | 0.829 | 84.07 | 16.2 |
| 10.1 | 2.58 | 2.74 | 2.65 | -0.10 | -0.36 | -0.05 | 3.13 | 3.13 | 2.97 | -0.08 | 0.05 | 0.17 | 1.833 | 0.839 | 85.89 | 16.1 |
| 10.2 | 2.58 | 2.78 | 2.61 | -0.02 | -0.27 | -0.07 | 3.03 | 3.07 | 2.82 | -0.12 | 0.03 | 0.10 | 1.823 | 0.816 | 84.32 | 15.6 |
| 10.3 | 2.67 | 2.77 | 2.71 | 0.01 | -0.26 | -0.07 | 3.12 | 3.20 | 2.75 | -0.07 | 0.07 | 0.06 | 1.841 | 0.821 | 85.69 | 15.8 |
| 10.4 | 2.54 | 2.65 | 2.81 | -0.01 | -0.32 | -0.09 | 3.21 | 3.21 | 2.77 | -0.05 | 0.05 | -0.01 | 1.834 | 0.835 | 87.99 | 16.0 |
| 10.5 | 2.54 | 2.65 | 2.92 | -0.02 | -0.34 | -0.02 | 3.17 | 3.14 | 2.86 | -0.04 | -0.06 | -0.08 | 1.842 | 0.830 | 88.34 | 16.0 |
| 10.6 | 2.48 | 2.71 | 2.94 | -0.07 | -0.27 | 0.07 | 3.33 | 3.24 | 3.06 | -0.02 | -0.18 | -0.09 | 1.859 | 0.864 | 92.80 | 16.7 |
| 10.7 | 2.27 | 2.63 | 2.84 | -0.15 | -0.11 | 0.15 | 3.37 | 3.36 | 3.21 | -0.10 | -0.25 | -0.02 | 1.841 | 0.900 | 97.62 | 17.1 |
| 10.8 | 2.10 | 2.51 | 2.70 | -0.08 | 0.07 | 0.10 | 3.23 | 3.42 | 3.29 | -0.23 | -0.17 | 0.05 | 1.810 | 0.916 | 100.24 | 17.1 |
| 10.9 | 2.15 | 2.41 | 2.64 | 0.05 | 0.10 | 0.10 | 3.11 | 3.46 | 3.29 | -0.20 | 0.00 | 0.03 | 1.799 | 0.914 | 100.96 | 17.0 |
| 11.0 | 2.13 | 2.22 | 2.56 | 0.03 | 0.02 | 0.12 | 3.18 | 3.49 | 3.40 | -0.15 | 0.07 | 0.05 | 1.785 | 0.940 | 104.84 | 17.4 |
| 11.1 | 1.97 | 2.12 | 2.41 | 0.06 | 0.00 | 0.08 | 3.07 | 3.32 | 3.41 | -0.19 | 0.04 | 0.08 | 1.744 | 0.936 | 105.31 | 17.0 |
| 11.2 | 2.09 | 2.21 | 2.35 | 0.14 | 0.04 | 0.11 | 2.91 | 3.30 | 3.38 | -0.16 | 0.06 | 0.03 | 1.747 | 0.914 | 103.81 | 16.6 |
| 11.3 | 2.18 | 2.13 | 2.27 | 0.18 | 0.04 | 0.15 | 2.97 | 3.38 | 3.41 | -0.05 | 0.12 | 0.09 | 1.749 | 0.930 | 106.49 | 16.9 |
| 11.4 | 2.20 | 2.11 | 2.24 | 0.09 | 0.00 | 0.11 | 3.02 | 3.34 | 3.35 | 0.01 | 0.18 | 0.11 | 1.745 | 0.928 | 107.19 | 16.9 |
| 11.5 | 2.18 | 2.05 | 2.29 | 0.04 | -0.09 | 0.15 | 3.11 | 3.46 | 3.46 | 0.01 | 0.21 | 0.11 | 1.756 | 0.952 | 111.00 | 17.4 |
| 11.6 | 2.10 | 1.85 | 2.13 | -0.01 | -0.17 | 0.13 | 3.11 | 3.42 | 3.58 | 0.00 | 0.13 | 0.21 | 1.726 | 0.976 | 114.73 | 17.7 |
| 11.7 | 2.15 | 1.84 | 2.03 | -0.05 | -0.18 | 0.05 | 3.09 | 3.28 | 3.56 | -0.02 | 0.03 | 0.20 | 1.714 | 0.965 | 114.46 | 17.4 |
| 11.8 | 2.18 | 1.89 | 1.97 | -0.07 | -0.09 | 0.07 | 3.21 | 3.27 | 3.63 | -0.11 | -0.05 | 0.20 | 1.723 | 0.977 | 116.90 | 17.6 |
| 11.9 | 2.08 | 1.92 | 1.75 | -0.01 | 0.02 | 0.03 | 3.32 | 3.35 | 3.70 | -0.15 | 0.00 | 0.26 | 1.713 | 1.010 | 121.77 | 18.2 |
| 12.0 | 2.00 | 1.82 | 1.56 | 0.02 | 0.01 | -0.05 | 3.29 | 3.43 | 3.55 | -0.16 | 0.06 | 0.24 | 1.682 | 1.017 | 123.71 | 18.2 |
| 12.1 | 2.04 | 1.74 | 1.58 | 0.04 | 0.04 | -0.07 | 3.38 | 3.43 | 3.45 | -0.16 | 0.06 | 0.19 | 1.680 | 1.018 | 124.87 | 18.3 |
| 12.2 | 1.91 | 1.65 | 1.56 | 0.06 | 0.08 | -0.07 | 3.50 | 3.47 | 3.51 | -0.19 | 0.16 | 0.16 | 1.673 | 1.044 | 129.14 | 18.8 |
| 12.3 | 1.78 | 1.54 | 1.42 | 0.15 | -0.03 | -0.05 | 3.54 | 3.43 | 3.51 | -0.19 | 0.24 | 0.14 | 1.645 | 1.062 | 132.41 | 19.0 |
| 12.4 | 1.62 | 1.52 | 1.34 | 0.19 | -0.10 | -0.03 | 3.53 | 3.42 | 3.46 | -0.12 | 0.14 | 0.19 | 1.623 | 1.070 | 134.45 | 19.1 |
| 12.5 | 1.55 | 1.42 | 1.27 | 0.17 | -0.02 | -0.08 | 3.47 | 3.43 | 3.41 | -0.08 | 0.13 | 0.22 | 1.602 | 1.074 | 136.02 | 19.1 |
| 12.6 | 1.46 | 1.33 | 1.21 | 0.17 | -0.03 | -0.15 | 3.48 | 3.42 | 3.40 | -0.08 | 0.21 | 0.24 | 1.584 | 1.084 | 138.45 | 19.3 |
| 13.0 | 1.28 | 1.20 | 0.92 | 0.20 | -0.24 | -0.20 | 3.47 | 3.34 | 3.23 | 0.06 | 0.22 | 0.01 | 1.528 | 1.095 | 144.26 | 19.6 |
| 13.5 | 0.65 | 0.67 | 0.49 | 0.01 | -0.15 | -0.12 | 3.49 | 3.23 | 2.98 | 0.08 | 0.11 | -0.11 | 1.395 | 1.159 | 158.54 | 21.2 |
| 14.0 | 0.39 | 0.48 | 0.55 | 0.07 | -0.24 | 0.01 | 3.00 | 2.98 | 2.68 | 0.05 | 0.08 | 0.03 | 1.304 | 1.108 | 157.21 | 20.2 |
| 14.5 | 0.21 | 0.45 | 0.38 | 0.06 | -0.28 | -0.15 | 2.75 | 2.53 | 2.47 | 0.02 | -0.03 | 0.04 | 1.216 | 1.064 | 156.31 | 19.6 |
| 15.0 | 0.16 | 0.34 | 0.39 | 0.09 | -0.14 | -0.10 | 2.43 | 2.44 | 2.22 | 0.03 | -0.11 | -0.05 | 1.157 | 1.021 | 155.27 | 18.8 |
| 15.5 | 0.16 | 0.29 | 0.45 | 0.00 | -0.10 | 0.02 | 2.30 | 2.39 | 2.05 | 0.15 | -0.09 | -0.17 | 1.133 | 0.992 | 155.81 | 18.1 |
| 16.0 | 0.10 | 0.15 | 0.38 | -0.01 | -0.03 | 0.10 | 2.16 | 2.16 | 2.19 | 0.09 | -0.12 | -0.04 | 1.092 | 0.993 | 161.01 | 18.6 |
| 16.5 | 0.04 | 0.13 | 0.24 | -0.08 | -0.10 | 0.09 | 1.83 | 2.05 | 1.97 | 0.03 | 0.00 | -0.02 | 1.023 | 0.954 | 159.55 | 18.3 |
| 17.0 | 0.05 | 0.09 | 0.32 | -0.06 | -0.09 | 0.06 | 1.70 | 1.87 | 1.89 | 0.04 | -0.10 | 0.03 | 0.995 | 0.914 | 157.44 | 17.5 |
| 17.5 | 0.17 | 0.12 | 0.24 | -0.05 | -0.10 | -0.03 | 1.57 | 1.70 | 1.78 | -0.05 | -0.09 | 0.01 | 0.966 | 0.871 | 154.43 | 16.5 |
| 18.0 | 0.12 | 0.07 | 0.14 | -0.04 | -0.02 | 0.06 | 1.45 | 1.66 | 1.62 | -0.04 | -0.08 | -0.01 | 0.921 | 0.857 | 156.31 | 16.8 |
| 18.5 | 0.12 | 0.06 | 0.21 | 0.04 | -0.01 | 0.00 | 1.40 | 1.46 | 1.52 | -0.05 | -0.09 | 0.00 | 0.893 | 0.818 | 153.33 | 16.0 |
| 19.0 | 0.24 | 0.14 | 0.19 | 0.00 | 0.01 | -0.03 | 1.31 | 1.42 | 1.43 | -0.07 | -0.14 | 0.05 | 0.891 | 0.777 | 149.64 | 14.7 |
| 19.5 | 0.26 | 0.14 | 0.28 | 0.05 | 0.07 | -0.03 | 1.23 | 1.37 | 1.37 | 0.00 | -0.05 | 0.00 | 0.886 | 0.747 | 147.60 | 13.9 |
| 20.0 | 0.29 | 0.10 | 0.21 | 0.03 | 0.03 | -0.02 | 1.25 | 1.23 | 1.30 | 0.01 | -0.04 | 0.00 | 0.858 | 0.733 | 148.57 | 14.0 |
| 20.5 | 0.21 | 0.10 | 0.20 | 0.02 | 0.02 | -0.01 | 1.21 | 1.12 | 1.30 | -0.02 | 0.01 | 0.03 | 0.835 | 0.725 | 150.71 | 14.3 |
| 21.0 | 0.22 | 0.20 | 0.19 | 0.02 | 0.00 | -0.01 | 1.13 | 1.04 | 1.20 | 0.00 | -0.01 | 0.05 | 0.820 | 0.684 | 145.54 | 13.2 |
| 21.5 | 0.26 | 0.19 | 0.19 | 0.01 | -0.03 | -0.03 | 1.16 | 1.05 | 1.15 | 0.02 | -0.03 | 0.03 | 0.822 | 0.681 | 148.49 | 13.2 |
| 22.0 | 0.13 | 0.17 | 0.17 | 0.03 | 0.00 | -0.04 | 1.06 | 1.02 | 1.07 | 0.01 | -0.06 | 0.03 | 0.780 | 0.671 | 149.71 | 13.8 |
| 22.5 | 0.19 | 0.21 | 0.17 | 0.03 | 0.02 | -0.05 | 1.00 | 0.95 | 1.04 | 0.04 | -0.05 | -0.01 | 0.775 | 0.643 | 146.57 | 13.0 |
| 23.0 | 0.18 | 0.22 | 0.16 | 0.04 | 0.04 | -0.04 | 0.89 | 0.90 | 0.92 | 0.03 | -0.04 | -0.03 | 0.745 | 0.607 | 141.62 | 12.8 |
| 23.5 | 0.20 | 0.18 | 0.17 | 0.01 | 0.04 | -0.03 | 0.85 | 0.86 | 0.90 | 0.05 | -0.03 | -0.02 | 0.732 | 0.596 | 141.91 | 12.7 |
| 24.0 | 0.23 | 0.21 | 0.20 | 0.00 | 0.04 | 0.00 | 0.79 | 0.80 | 0.82 | 0.06 | -0.01 | -0.02 | 0.723 | 0.556 | 135.34 | 11.8 |
| 24.5 | 0.24 | 0.22 | 0.20 | -0.03 | 0.03 | 0.01 | 0.79 | 0.75 | 0.82 | 0.02 | 0.01 | -0.04 | 0.721 | 0.548 | 136.14 | 11.6 |
| 25.0 | 0.27 | 0.26 | 0.19 | -0.02 | 0.03 | 0.03 | 0.76 | 0.72 | 0.77 | 0.03 | -0.01 | -0.01 | 0.717 | 0.524 | 132.82 | 11.0 |

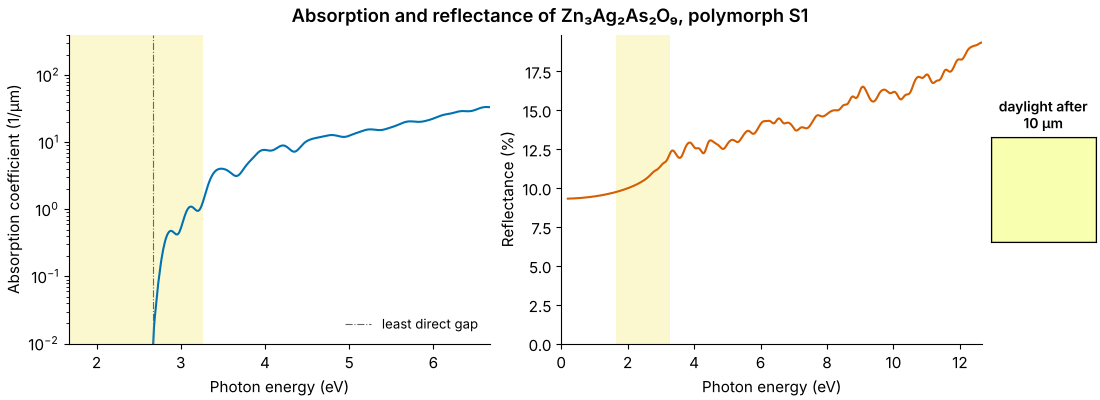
The absorption coefficient of the mean permittivity (left), and the reflectance face on as a mean over polarisations, smoothed by 0.05 eV (middle), moved up by 1.31 eV to HSE06's gap. Yellow marks the visible range. The square is the colour of daylight after 10 µm of the crystal, with no loss to reflection.

Daylight that has passed 10 µm of the crystal has the CIELAB coordinates L* 100, a* -18, b* 41, which is yellow-green. With no shift it has L* 0, a* 1, b* 0, which is black. Daylight and the eye are the CIE's standards, D65 and the observer of 1931.

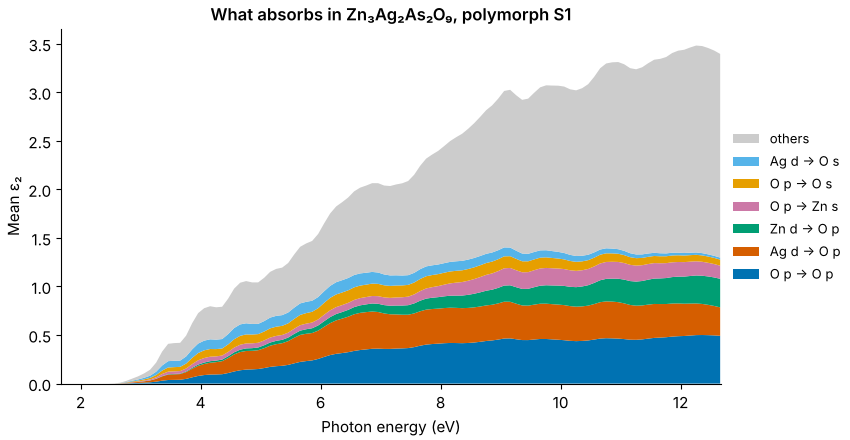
The mean ε₂, moved up by 1.31 eV to HSE06's gap, smoothed by 0.1 eV and split by the shells on which its transitions start and end. The shares are those at the coarser mesh's points, by the states' weights in the atoms' spheres.

#### Energy loss and films

A fast electron loses energy in proportion to −Im(1/ε), which peaks at a plasmon, where ε₁ passes through zero. A peak at which ε₁ stays far from zero comes from transitions between bands, and the main plasmon can lie above the range shown. Local fields, which are left out, move such peaks, and transitions above 30 eV count here only by their static part. The curve is highest near the end of its range, and isn't reliable there, since local fields can damp such a rise strongly and the calculated bands are running out.

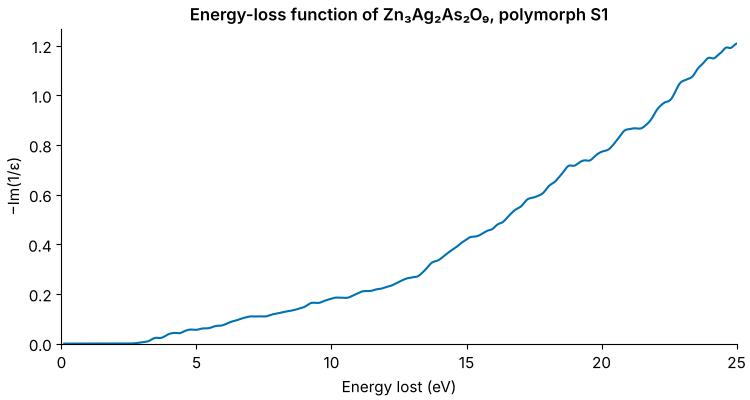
The loss function of the mean permittivity, as fast electrons would see it at small angles, moved up by 1.31 eV to HSE06's gap, smoothed by 0.1 eV.

A free-standing film of thickness d passes the share |(1 − r²) e^(iδ) / (1 − r² e^(2iδ))|² of the light, with r = (√ε − 1)/(√ε + 1) and δ = 2π √ε d/λ. The table gives it in %, for the mean permittivity.

| Wavelength (nm) | 50 nm | 200 nm | 1000 nm |
| --- | --- | --- | --- |
| 193 | 18.9 | 0.2 | 0.0 |
| 248 | 45.8 | 6.2 | 0.0 |
| 355 | 54.4 | 32.8 | 1.4 |
| 405 | 60.6 | 80.1 | 35.2 |
| 486 | 67.5 | 68.4 | 96.8 |
| 589 | 73.3 | 74.6 | 67.3 |
| 656 | 76.5 | 88.9 | 90.5 |
| 1064 | 88.5 | 77.6 | 68.9 |
| 1550 | 94.0 | 68.6 | 69.6 |
| 2500 | 97.6 | 77.0 | 68.8 |

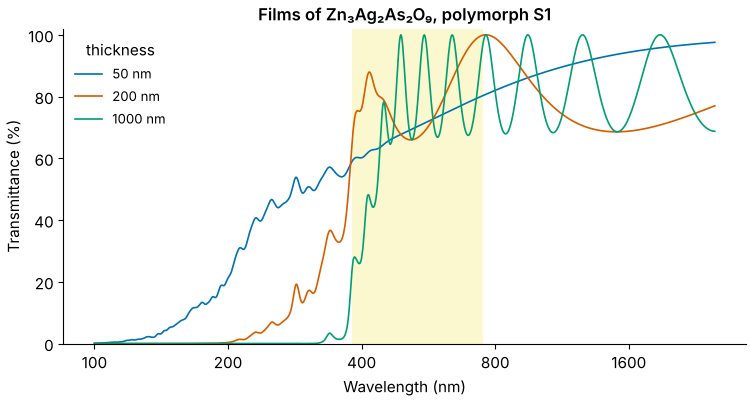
The transmittance of free-standing films of fine grains, with their interference fringes, moved up by 1.31 eV to HSE06's gap. Yellow marks the visible range.

#### Refractive index

Under the gap the principal indices are the roots of the tensor's eigenvalues, and the birefringence is the greatest less the least. The lattice's part, which lowers the index in the infrared, is left out.

| Wavelength (nm) | Least | Middle | Greatest | Mean | Birefringence |
| --- | --- | --- | --- | --- | --- |
| 486 | 1.950 | 1.960 | 1.981 | 1.964 | 0.030 |
| 589 | 1.915 | 1.926 | 1.945 | 1.929 | 0.030 |
| 656 | 1.904 | 1.915 | 1.934 | 1.917 | 0.030 |
| 1064 | 1.878 | 1.890 | 1.907 | 1.892 | 0.029 |
| 1550 | 1.870 | 1.882 | 1.900 | 1.884 | 0.029 |
| 2500 | 1.866 | 1.878 | 1.896 | 1.880 | 0.029 |
| 5000 | 1.865 | 1.876 | 1.894 | 1.878 | 0.029 |

The Abbe number is (n₅₈₉ − 1)/(n₄₈₆ − n₆₅₆) = 0.9290/0.04611 = 20. Infrared phonons and excitons, which are missing, would both lower it.

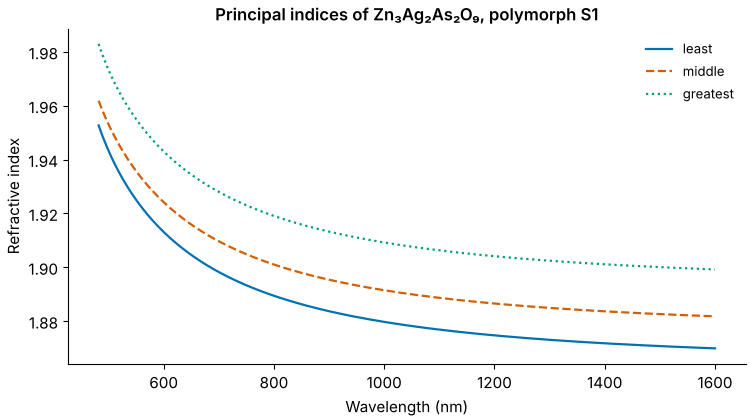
The three principal refractive indices where the crystal doesn't absorb by direct transitions, moved up by 1.31 eV to HSE06's gap. The lattice's part is left out.

Up to 2.00 eV the mean permittivity fits Sellmeier's form n² = 2.5764 + 0.9493 λ²/(λ² − 0.05909), with λ in µm, and misses by 7.1e-05 as a root mean square. From it come the group index, n − λ dn/dλ, and the dispersion of the group velocity, λ³/(2πc²) d²n/dλ². The lattice's part, which turns the dispersion negative in the infrared, is left out.

| Wavelength (nm) | Index | Group index | Dispersion (fs²/mm) |
| --- | --- | --- | --- |
| 656 | 1.917 | 2.009 | 381 |
| 1064 | 1.892 | 1.921 | 176 |
| 1550 | 1.884 | 1.897 | 111 |
| 2500 | 1.880 | 1.885 | 65 |

#### Excitons

The gap is indirect, so this is the exciton between the two band edges, and not the one that light makes directly. The band structure's run gave the edges' curvatures along x, y and z, as inverse masses in units of the free electron's: 0.105, 0.136, 0.168 for holes and 3.633, 3.528, 3.286 for electrons. Their means are 0.136 and 3.482, so the reduced mass is μ = 1/(0.136 + 3.482) = 0.276. With the electronic permittivity ε = 3.53, the hydrogen model binds an exciton by 13.606 eV × μ/ε² = 302 meV, at a radius of 0.529 Å × ε/μ = 6.8 Å. That radius is under 8 Å, the least at which the model is trusted here, so the number only says that the exciton is tightly bound.

#### As a solar absorber

A film of thickness d with a mirror behind it absorbs the share 1 − exp(−2αd) of each energy in the standard spectrum AM1.5G (ASTM G173, 1000 W/m²), which gives its short-circuit current J. Its dark current is taken as the emission of a perfect absorber with its gap of 2.5719 eV, without spin–orbit coupling, at 300 K: J₀ = 2πq (kT)³ (x² + 2x + 2) exp(−x)/(h³c²) = 1.72e-37 mA/cm², with q the electron's charge and x the gap over kT. So a weak edge lowers the current, and isn't allowed to raise the open-circuit voltage, V = kT ln(J/J₀ + 1)/q. The efficiency is the greatest power on the diode's curve, J × V × the fill factor, over the sunlight's. All the sunlight above the gap would give 5.4 mA/cm² and 11.2%, which is Shockley and Queisser's limit. Defects, reflection and transport are left out.

| Thickness (nm) | J (mA/cm²) | Share of the light above the gap (%) | V (V) | Fill factor | Efficiency (%) |
| --- | --- | --- | --- | --- | --- |
| 50 | 0.41 | 8 | 2.166 | 0.936 | 0.8 |
| 100 | 0.73 | 14 | 2.180 | 0.936 | 1.5 |
| 200 | 1.20 | 22 | 2.193 | 0.936 | 2.5 |
| 500 | 1.97 | 37 | 2.206 | 0.937 | 4.1 |
| 1000 | 2.61 | 49 | 2.213 | 0.937 | 5.4 |
| 2000 | 3.20 | 60 | 2.218 | 0.937 | 6.6 |
| 5000 | 3.71 | 69 | 2.222 | 0.937 | 7.7 |

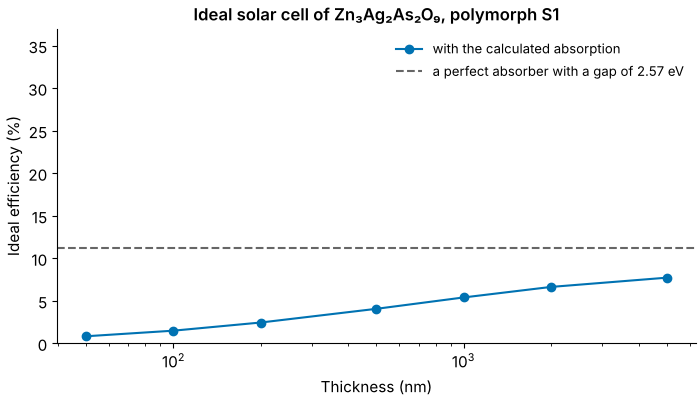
An ideal solar cell's efficiency against the film's thickness, with two passes of the light and a perfect absorber's dark current.

#### Error bars

Each value was found again from the coarser mesh's spectrum, and with the gap raised by its own error bar. Its error bar is the root of the sum of the two changes' squares. That covers the sampling of the Brillouin zone alone. The last column has each value with r²SCAN+rVV10's own gap, and so shows how much it hangs on the functional. Neither covers excitons, local fields or the lattice's motion.

|  | Finer mesh | Coarser mesh | Gap raised by its error bar | ± | With no shift |
| --- | --- | --- | --- | --- | --- |
| Mean electronic permittivity after the shift | 3.526 | 3.523 | 3.522 | 0.004 | 3.960 |
| Least principal permittivity | 3.474 | 3.472 | 3.471 | 0.004 | 3.900 |
| Greatest principal permittivity | 3.584 | 3.583 | 3.580 | 0.003 | 4.031 |
| Mean index at 589 nm | 1.9290 | 1.9278 | 1.9278 | 0.0017 | – |
| Birefringence at 589 nm without local fields | 0.0299 | 0.0312 | 0.0299 | 0.0013 | – |
| Abbe number | 20.1 | 20.9 | 20.4 | 0.8 | – |
| Energy at which absorption first reaches 1 per µm (eV) | 3.080 | 3.019 | 3.091 | 0.062 | 1.983 |
| Absorption 0.5 eV above the least direct gap (1/µm) | 0.99 | 0.65 | 1.00 | 0.35 | 0.57 |
| Absorption 1 eV above the least direct gap (1/µm) | 3.16 | 5.57 | 3.16 | 2.41 | 1.97 |
| Ideal solar efficiency of a 500 nm film (%) | 4.06 | 3.39 | 3.96 | 0.68 | 16.33 |
| Ideal solar efficiency of a 2 µm film (%) | 6.64 | 4.92 | 6.47 | 1.73 | 23.50 |
| Solar limit of a perfect absorber with the same gap (%) | 11.21 | 11.21 | 10.97 | 0.24 | 32.95 |
| Reflectance at 589 nm (%) | 10.06 | 10.04 | 10.04 | 0.03 | 13.10 |

The error bar of HSE06's gaps is the 0.0122 eV between its two meshes, and covers the mesh alone.

#### Limits

The least gap is 0.10 eV under the least direct one, and absorption between the two, which needs a phonon, is left out.

The shift rests on HSE06. Another hybrid can give another gap, which the error bars don't cover.

The exciton's radius is too small for the hydrogen model, so its binding is only a rough size.

Local fields differ between the axes, so they can change the birefringence by far more than its error bar here. A self-consistent response to a field includes them, and this spectrum doesn't.

Gaussians at a few k-points give the absorption just above the edge as separate bumps, and what they spill under the least direct gap is cut from ε₂ but kept in ε₁. So the onset and any thin film's efficiency are rough.



Further known sources of error: the limited number of empty bands; a numerical error that none of the above covers.

## Carrier masses, polarons and mobility of Zn3Ag2As2O9 (S1)

The bands are VASP's, in r²SCAN, with a Hubbard U where the polymorph has one.

The values are those of state S1, which stands for the polymorph.

### The bands

The cell, in Å, is the one relaxed in r²SCAN+rVV10, with 16 atoms. Tensors below are in its Cartesian frame, directions in square brackets are the nearest short multiples of its vectors, within 8°, and k-points are fractions of its reciprocal vectors.

```
    5.6437     0.0082     0.0279
   -0.7752     5.7068    -0.0205
   -1.5955    -1.9149     6.2382
```

The density was found in r²SCAN with spin–orbit coupling, in VASP, with plane waves to 500 eV on a 5×5×4 mesh. rVV10, which serves the forces, is left out.

VASP printed these iterations, with the energy, its change and the residuals:

```
       N       E                     dE             d eps       ncg     rms          rms(c)
DAV:   1    -0.169651775029E+03   -0.16965E+03   -0.58450E+00 62064   0.347E+01    0.290E+00
DAV:   2    -0.169557824924E+03    0.93950E-01   -0.59798E-01 60232   0.146E+01    0.209E+00
DAV:   3    -0.169503075782E+03    0.54749E-01   -0.39173E-01 65712   0.155E+01    0.753E-01
DAV:   4    -0.169505854472E+03   -0.27787E-02   -0.10465E-01 63840   0.580E+00    0.519E-01
DAV:   5    -0.169505497920E+03    0.35655E-03   -0.12540E-02 70256   0.184E+00    0.299E-01
DAV:   6    -0.169504646243E+03    0.85168E-03   -0.51575E-03 54296   0.160E+00    0.753E-02
DAV:   7    -0.169504676678E+03   -0.30435E-04   -0.18531E-03 61072   0.720E-01    0.555E-02
DAV:   8    -0.169504692259E+03   -0.15580E-04   -0.22645E-04 42144   0.176E-01    0.428E-02
DAV:   9    -0.169504710972E+03   -0.18713E-04   -0.24782E-05 26512   0.127E-01    0.160E-02
DAV:  10    -0.169504710198E+03    0.77441E-06   -0.70961E-05 32480   0.731E-02    0.102E-02
DAV:  11    -0.169504707581E+03    0.26167E-05   -0.21061E-05 25952   0.667E-02
   1 F= -.16950471E+03 E0= -.16950471E+03  d E =-.180696E-12  mag=     0.0000    -0.0000     0.0000
```

Transport needs the bands' slopes within a few kT of each edge, which a uniform mesh smooths over where a valley is narrow. So the levels were found on an 8×8×8 mesh, and its spacing was then halved, up to three times, wherever a band bends sharply near an edge. That gave 329 distinct k-points, 260 of them on the uniform mesh. 18 valence and 2 conduction bands come within 1.2 eV of the edges, and BoltzTraP2 fitted each by a Fourier series that reaches 184 Å in real space.

These are the levels in eV that VASP returned at the 160 k-points that come nearest to either edge, with the nearest first. V1 is the highest valence level and C1 the lowest conduction level.

| k | V3 | V2 | V1 | C1 | C2 |
| --- | --- | --- | --- | --- | --- |
| (0, 0, 0) | 2.7893 | 3.0018 | 3.0018 | 4.3801 | 4.3801 |
| (0.125, −0.375, −0.125) | 2.8073 | 3.0758 | 3.0980 | 6.0507 | 6.0548 |
| (0.125, 0.5, 0) | 2.7897 | 3.0800 | 3.0974 | 6.4775 | 6.4813 |
| (0.125, 0.5, −0.125) | 2.8159 | 3.0726 | 3.0956 | 6.5304 | 6.5341 |
| (0, 0.5, 0) | 2.7668 | 3.0953 | 3.0953 | 6.4164 | 6.4164 |
| (0.25, −0.375, −0.125) | 2.8073 | 3.0617 | 3.0933 | 6.2350 | 6.2407 |
| (0, 0.375, 0.125) | 2.7851 | 3.0859 | 3.0927 | 6.1241 | 6.1296 |
| (0, 0.5, 0.125) | 2.7884 | 3.0791 | 3.0920 | 6.4116 | 6.4140 |
| (0.25, 0.5, 0) | 2.7997 | 3.0661 | 3.0898 | 6.6957 | 6.7022 |
| (0.125, −0.25, −0.25) | 2.7945 | 3.0639 | 3.0897 | 5.7799 | 5.7842 |
| (0.25, 0.5, −0.125) | 2.8198 | 3.0608 | 3.0890 | 6.7580 | 6.7651 |
| (0.125, −0.375, 0) | 2.7865 | 3.0669 | 3.0888 | 5.8763 | 5.8797 |
| (0.25, 0.25, 0.375) | 2.7879 | 3.0716 | 3.0888 | 6.7443 | 6.7519 |
| (0, 0.375, 0) | 2.7818 | 3.0740 | 3.0887 | 5.8927 | 5.8970 |
| (0.125, −0.375, −0.25) | 2.8138 | 3.0662 | 3.0886 | 6.3337 | 6.3400 |
| (0.25, 0.125, 0.5) | 2.8159 | 3.0671 | 3.0881 | 6.2616 | 6.2658 |
| (0, 0, 0.031) | 2.7916 | 3.0013 | 3.0028 | 4.3921 | 4.3927 |
| (0.125, 0.375, 0) | 2.8010 | 3.0640 | 3.0876 | 6.1860 | 6.1920 |
| (0.375, −0.375, −0.125) | 2.7935 | 3.0598 | 3.0874 | 6.6274 | 6.6357 |
| (0.25, −0.375, 0) | 2.7804 | 3.0593 | 3.0872 | 6.1439 | 6.1498 |
| (0.125, 0.375, 0.125) | 2.7678 | 3.0742 | 3.0868 | 6.4323 | 6.4390 |
| (0.125, 0.5, 0.125) | 2.7630 | 3.0700 | 3.0864 | 6.4649 | 6.4693 |
| (0.25, 0.25, 0.5) | 2.8098 | 3.0565 | 3.0861 | 6.4192 | 6.4261 |
| (0.375, 0.25, 0.375) | 2.7855 | 3.0681 | 3.0851 | 7.0993 | 7.1073 |
| (0.375, 0.375, 0.375) | 2.7542 | 3.0601 | 3.0850 | 7.2997 | 7.3076 |
| (0.25, −0.25, −0.125) | 2.8009 | 3.0463 | 3.0849 | 5.7077 | 5.7130 |
| (0.375, 0.375, 0.25) | 2.7710 | 3.0707 | 3.0842 | 7.4121 | 7.4171 |
| (0.25, −0.25, −0.25) | 2.8092 | 3.0458 | 3.0841 | 5.9634 | 5.9690 |
| (0.25, −0.375, −0.25) | 2.8081 | 3.0531 | 3.0838 | 6.4609 | 6.4678 |
| (0, 0.375, 0.25) | 2.7972 | 3.0703 | 3.0831 | 6.4201 | 6.4269 |
| (0.25, 0.375, 0.375) | 2.7709 | 3.0531 | 3.0830 | 6.9749 | 6.9836 |
| (0.375, 0.5, 0) | 2.7924 | 3.0675 | 3.0830 | 7.0632 | 7.0716 |
| (0, 0.031, 0) | 2.7904 | 2.9997 | 3.0045 | 4.3970 | 4.3975 |
| (0.5, 0.375, 0.125) | 2.8002 | 3.0623 | 3.0827 | 7.1339 | 7.1427 |
| (0.25, 0.375, 0.25) | 2.7642 | 3.0669 | 3.0826 | 7.0513 | 7.0578 |
| (0.375, −0.375, 0) | 2.7795 | 3.0585 | 3.0826 | 6.6179 | 6.6256 |
| (0.25, 0.5, 0.125) | 2.7659 | 3.0633 | 3.0825 | 6.7238 | 6.7307 |
| (0.125, −0.25, −0.125) | 2.7919 | 3.0552 | 3.0824 | 5.4268 | 5.4294 |
| (0.375, 0.5, −0.125) | 2.7947 | 3.0652 | 3.0823 | 7.0928 | 7.1018 |
| (0, 0.25, 0.25) | 2.7867 | 3.0695 | 3.0822 | 5.8659 | 5.8717 |
| (0.375, 0.5, 0.25) | 2.7378 | 3.0590 | 3.0820 | 7.2510 | 7.2595 |
| (0.375, 0.25, 0.25) | 2.8093 | 3.0589 | 3.0818 | 7.1936 | 7.1992 |
| (0.375, 0.5, 0.125) | 2.7690 | 3.0674 | 3.0815 | 7.1258 | 7.1340 |
| (0.031, 0, 0) | 2.7947 | 2.9983 | 3.0055 | 4.3984 | 4.3992 |
| (0.375, 0.5, 0.375) | 2.7229 | 3.0467 | 3.0813 | 7.3486 | 7.3566 |
| (0.125, −0.125, −0.375) | 2.7862 | 3.0572 | 3.0808 | 5.8086 | 5.8126 |
| (0.25, 0.375, 0.125) | 2.7893 | 3.0623 | 3.0807 | 6.8823 | 6.8889 |
| (0.25, 0.125, 0.375) | 2.8047 | 3.0661 | 3.0800 | 6.5639 | 6.5703 |
| (0.5, 0.375, 0.25) | 2.7753 | 3.0662 | 3.0798 | 7.1986 | 7.2092 |
| (0.375, 0.375, 0.125) | 2.8050 | 3.0608 | 3.0797 | 7.3500 | 7.3548 |
| (0.125, 0.375, 0.25) | 2.7702 | 3.0657 | 3.0796 | 6.6893 | 6.6963 |
| (0.25, 0.25, 0.25) | 2.7926 | 3.0631 | 3.0795 | 6.6918 | 6.6981 |
| (0.375, −0.25, −0.125) | 2.8142 | 3.0375 | 3.0795 | 6.2220 | 6.2298 |
| (0.25, 0, −0.375) | 2.8244 | 3.0496 | 3.0791 | 5.7983 | 5.8019 |
| (0.25, 0.375, 0) | 2.8220 | 3.0501 | 3.0790 | 6.6643 | 6.6706 |
| (0, 0.031, −0.031) | 2.7921 | 3.0000 | 3.0049 | 4.4009 | 4.4015 |
| (0.031, 0, −0.031) | 2.7967 | 2.9996 | 3.0073 | 4.4013 | 4.4015 |
| (0.5, 0.5, 0.125) | 2.7719 | 3.0749 | 3.0783 | 7.4593 | 7.4625 |
| (0.25, −0.125, −0.25) | 2.8179 | 3.0374 | 3.0782 | 5.5721 | 5.5769 |
| (0.375, −0.375, −0.25) | 2.7858 | 3.0527 | 3.0782 | 6.7714 | 6.7806 |
| (0.375, 0.375, 0.5) | 2.7509 | 3.0477 | 3.0780 | 7.1125 | 7.1202 |
| (0.375, 0.25, 0.5) | 2.7872 | 3.0514 | 3.0778 | 6.8305 | 6.8377 |
| (0.25, 0.125, −0.375) | 2.8298 | 3.0477 | 3.0777 | 5.8348 | 5.8383 |
| (0.125, −0.25, −0.375) | 2.7972 | 3.0519 | 3.0776 | 6.2018 | 6.2083 |
| (0.5, 0.25, 0.25) | 2.8121 | 3.0456 | 3.0774 | 6.8972 | 6.9074 |
| (0.25, 0, 0.5) | 2.8148 | 3.0557 | 3.0768 | 6.2688 | 6.2724 |
| (0.375, −0.375, 0.125) | 2.7472 | 3.0514 | 3.0768 | 6.7399 | 6.7472 |
| (0.25, 0.5, 0.25) | 2.7428 | 3.0474 | 3.0767 | 6.8512 | 6.8588 |
| (0.375, −0.375, 0.25) | 2.7223 | 3.0405 | 3.0767 | 6.9467 | 6.9545 |
| (0.5, 0.375, −0.25) | 2.7540 | 3.0580 | 3.0767 | 7.3359 | 7.3429 |
| (0.5, 0.5, 0.25) | 2.7467 | 3.0708 | 3.0767 | 7.5394 | 7.5423 |
| (0.125, 0.25, 0.25) | 2.7824 | 3.0649 | 3.0766 | 6.2029 | 6.2094 |
| (0.125, 0.25, 0.375) | 2.7972 | 3.0621 | 3.0766 | 6.4617 | 6.4688 |
| (0.375, −0.25, −0.25) | 2.8119 | 3.0363 | 3.0762 | 6.3640 | 6.3728 |
| (0.5, 0.5, 0) | 2.7787 | 3.0762 | 3.0762 | 7.4274 | 7.4274 |
| (0.375, 0.5, 0.5) | 2.7182 | 3.0441 | 3.0761 | 7.3291 | 7.3357 |
| (0.25, −0.125, −0.375) | 2.8133 | 3.0407 | 3.0757 | 5.9871 | 5.9921 |
| (0.125, 0.125, 0.5) | 2.8154 | 3.0602 | 3.0756 | 6.0450 | 6.0478 |
| (0.125, 0.375, −0.125) | 2.8284 | 3.0463 | 3.0756 | 6.0345 | 6.0398 |
| (0.5, 0.375, 0) | 2.8054 | 3.0585 | 3.0755 | 7.1725 | 7.1799 |
| (0.25, 0.375, 0.5) | 2.7904 | 3.0352 | 3.0751 | 6.7149 | 6.7234 |
| (0.5, 0.375, −0.125) | 2.7847 | 3.0596 | 3.0749 | 7.2728 | 7.2799 |
| (0.25, 0.5, −0.25) | 2.8145 | 3.0494 | 3.0748 | 6.8462 | 6.8531 |
| (0.125, 0, 0.5) | 2.7968 | 3.0611 | 3.0747 | 6.0765 | 6.0774 |
| (0.125, −0.125, −0.25) | 2.7959 | 3.0479 | 3.0747 | 5.2990 | 5.3015 |
| (0.25, −0.375, 0.125) | 2.7426 | 3.0443 | 3.0745 | 6.2131 | 6.2194 |
| (0.375, 0.5, −0.25) | 2.7754 | 3.0596 | 3.0745 | 7.1870 | 7.1972 |
| (0, 0.25, 0.125) | 2.7867 | 3.0584 | 3.0744 | 5.4670 | 5.4709 |
| (0.375, −0.375, 0.375) | 2.7190 | 3.0339 | 3.0743 | 7.1410 | 7.1509 |
| (0.25, 0.375, −0.125) | 2.8364 | 3.0419 | 3.0734 | 6.4944 | 6.5000 |
| (0.5, 0.5, 0.375) | 2.7189 | 3.0650 | 3.0734 | 7.5546 | 7.5566 |
| (0.125, 0.5, −0.25) | 2.8285 | 3.0511 | 3.0732 | 6.5744 | 6.5782 |
| (0, 0.25, 0.375) | 2.7982 | 3.0563 | 3.0730 | 6.2610 | 6.2681 |
| (0.375, 0.375, 0) | 2.8262 | 3.0515 | 3.0730 | 7.2012 | 7.2062 |
| (0, 0.375, −0.125) | 2.7980 | 3.0491 | 3.0728 | 5.7964 | 5.8004 |
| (0.125, −0.375, 0.125) | 2.7630 | 3.0455 | 3.0727 | 5.8628 | 5.8672 |
| (0.125, 0, −0.375) | 2.8114 | 3.0536 | 3.0726 | 5.5566 | 5.5578 |
| (0.375, 0.125, 0.375) | 2.8138 | 3.0546 | 3.0726 | 6.9589 | 6.9653 |
| (0.125, 0.125, 0.375) | 2.7959 | 3.0626 | 3.0718 | 6.1713 | 6.1777 |
| (0.25, −0.25, 0) | 2.7682 | 3.0348 | 3.0718 | 5.6466 | 5.6521 |
| (0.5, 0.375, −0.375) | 2.7291 | 3.0567 | 3.0715 | 7.3559 | 7.3641 |
| (0.5, 0.25, 0.125) | 2.8404 | 3.0312 | 3.0714 | 6.8527 | 6.8610 |
| (0.031, −0.031, 0) | 2.7918 | 2.9974 | 3.0090 | 4.4085 | 4.4092 |
| (0, 0.125, 0.375) | 2.7784 | 3.0602 | 3.0713 | 5.8785 | 5.8841 |
| (0.25, −0.25, −0.375) | 2.7974 | 3.0360 | 3.0713 | 6.3344 | 6.3413 |
| (0.375, 0.375, −0.125) | 2.8195 | 3.0521 | 3.0713 | 7.0490 | 7.0537 |
| (0.375, 0.125, 0.5) | 2.8027 | 3.0513 | 3.0712 | 6.6514 | 6.6576 |
| (0.25, 0.5, 0.375) | 2.7488 | 3.0275 | 3.0711 | 7.0280 | 7.0357 |
| (0.375, 0.5, −0.375) | 2.7388 | 3.0510 | 3.0709 | 7.2681 | 7.2767 |
| (0.125, 0.5, 0.25) | 2.7653 | 3.0450 | 3.0708 | 6.5479 | 6.5536 |
| (0.25, 0.25, −0.375) | 2.8235 | 3.0365 | 3.0705 | 6.0929 | 6.0981 |
| (0.375, 0.375, −0.375) | 2.7594 | 3.0492 | 3.0696 | 6.9830 | 6.9888 |
| (0.375, −0.25, 0) | 2.7978 | 3.0320 | 3.0696 | 6.2541 | 6.2609 |
| (0, 0.5, 0.25) | 2.8070 | 3.0494 | 3.0695 | 6.4496 | 6.4537 |
| (0.5, 0.375, 0.375) | 2.7499 | 3.0596 | 3.0695 | 7.3315 | 7.3439 |
| (0.125, 0.25, 0.125) | 2.7935 | 3.0479 | 3.0688 | 5.8197 | 5.8248 |
| (0.25, −0.125, −0.125) | 2.8085 | 3.0244 | 3.0683 | 5.3255 | 5.3302 |
| (0.125, −0.125, 0.5) | 2.7891 | 3.0444 | 3.0681 | 6.1973 | 6.2014 |
| (0.25, 0, −0.25) | 2.8271 | 3.0314 | 3.0680 | 5.4037 | 5.4076 |
| (0.375, 0.375, −0.25) | 2.7907 | 3.0535 | 3.0680 | 6.9627 | 6.9672 |
| (0.5, 0.5, 0.5) | 2.6964 | 3.0679 | 3.0679 | 7.5498 | 7.5498 |
| (0.125, 0.375, 0.375) | 2.7898 | 3.0448 | 3.0678 | 6.7466 | 6.7550 |
| (0.375, −0.375, 0.5) | 2.7242 | 3.0350 | 3.0675 | 7.1629 | 7.1743 |
| (0.375, −0.125, −0.25) | 2.8335 | 3.0180 | 3.0675 | 6.0795 | 6.0875 |
| (0.125, 0.25, 0.5) | 2.8203 | 3.0467 | 3.0674 | 6.1760 | 6.1824 |
| (0.5, 0.25, −0.125) | 2.8122 | 3.0373 | 3.0666 | 7.0847 | 7.0904 |
| (0.375, 0.25, 0.125) | 2.8457 | 3.0308 | 3.0665 | 7.0011 | 7.0051 |
| (0.375, −0.375, −0.375) | 2.7568 | 3.0418 | 3.0665 | 6.9929 | 7.0035 |
| (0.25, −0.375, −0.375) | 2.7878 | 3.0353 | 3.0662 | 6.7364 | 6.7453 |
| (0.375, −0.25, 0.125) | 2.7692 | 3.0263 | 3.0662 | 6.4393 | 6.4454 |
| (0.125, −0.25, 0) | 2.7711 | 3.0362 | 3.0659 | 5.2536 | 5.2565 |
| (0.375, −0.25, 0.25) | 2.7541 | 3.0212 | 3.0658 | 6.7175 | 6.7241 |
| (0.5, 0.25, −0.25) | 2.7831 | 3.0399 | 3.0658 | 7.0980 | 7.1010 |
| (0.25, −0.375, 0.25) | 2.7257 | 3.0227 | 3.0656 | 6.4191 | 6.4257 |
| (0, 0.125, 0.5) | 2.7993 | 3.0494 | 3.0653 | 6.0437 | 6.0469 |
| (0.5, 0.25, 0.375) | 2.7878 | 3.0461 | 3.0652 | 7.0551 | 7.0667 |
| (0.5, 0.375, 0.5) | 2.7287 | 3.0566 | 3.0652 | 7.3838 | 7.3953 |
| (0.25, 0.25, 0.125) | 2.8214 | 3.0358 | 3.0651 | 6.3758 | 6.3807 |
| (0.125, 0.125, −0.375) | 2.8325 | 3.0433 | 3.0643 | 5.5367 | 5.5390 |
| (0.25, 0.5, 0.5) | 2.7648 | 3.0202 | 3.0642 | 7.0328 | 7.0365 |
| (0, 0, 0.5) | 2.7745 | 3.0638 | 3.0638 | 6.0314 | 6.0314 |
| (0.25, 0.375, −0.375) | 2.8039 | 3.0306 | 3.0637 | 6.5081 | 6.5148 |
| (0.375, 0.25, −0.375) | 2.7917 | 3.0395 | 3.0637 | 6.6030 | 6.6085 |
| (0.031, 0.031, −0.031) | 2.7978 | 3.0007 | 3.0052 | 4.4167 | 4.4172 |
| (0.25, −0.125, 0.5) | 2.8019 | 3.0326 | 3.0628 | 6.4141 | 6.4201 |
| (0.5, 0.25, 0) | 2.8399 | 3.0288 | 3.0627 | 6.9373 | 6.9443 |
| (0.25, 0.375, −0.25) | 2.8236 | 3.0377 | 3.0623 | 6.4319 | 6.4374 |
| (0.25, 0.5, −0.375) | 2.7885 | 3.0323 | 3.0621 | 6.9240 | 6.9289 |
| (0.375, −0.125, −0.125) | 2.8392 | 3.0095 | 3.0613 | 5.9639 | 5.9708 |
| (0.125, −0.375, −0.375) | 2.8134 | 3.0389 | 3.0611 | 6.6131 | 6.6211 |
| (0.375, 0.125, 0.25) | 2.8468 | 3.0274 | 3.0602 | 6.9218 | 6.9278 |
| (0, 0.125, 0.25) | 2.7775 | 3.0469 | 3.0598 | 5.3484 | 5.3526 |
| (0.25, −0.375, 0.375) | 2.7419 | 3.0100 | 3.0598 | 6.6980 | 6.7056 |
| (0.375, −0.25, −0.375) | 2.7970 | 3.0267 | 3.0596 | 6.6391 | 6.6486 |
| (0.375, 0.125, −0.375) | 2.8168 | 3.0316 | 3.0593 | 6.3370 | 6.3428 |
| (0.5, 0.125, 0.25) | 2.8516 | 3.0125 | 3.0593 | 6.7102 | 6.7198 |
| (0.25, −0.25, 0.125) | 2.7332 | 3.0160 | 3.0588 | 5.7886 | 5.7939 |
| (0.375, −0.25, 0.375) | 2.7555 | 3.0194 | 3.0586 | 6.9670 | 6.9764 |
| (0.375, 0, −0.375) | 2.8250 | 3.0253 | 3.0580 | 6.2524 | 6.2597 |
| (0, 0.375, 0.375) | 2.8091 | 3.0415 | 3.0577 | 6.6288 | 6.6366 |

BoltzTraP2 returned 3.0997 eV for the valence band's top and 4.3801 eV for the conduction band's bottom. Their difference is a gap of 1.280 eV, against 1.262 eV in the run that relaxed the cell, which had rVV10 and other settings, and no spin–orbit coupling. A semilocal gap is too narrow, and a hybrid functional widens it by mixing in exact exchange. In separate runs in our DFT code, the dielectric-dependent hybrid of r²SCAN made this state's gap 2.325 eV wider than r²SCAN did, so for transport the two sides were moved that much further apart. That matters only for carriers that heat excites across it, and leaves the masses as they are.

A series can swing between its points, so 40 further k-points beside the edges were calculated and kept out of the fit:

| k | V1 calculated | V1 fitted | C1 calculated | C1 fitted |
| --- | --- | --- | --- | --- |
| (0.004, −0.009, −0.005) | 3.0029 | 3.0023 | 4.3820 | 4.3821 |
| (−0.02, −0.007, 0.014) | 3.0041 | 3.0039 | 4.3880 | 4.3880 |
| (−0.012, 0.024, −0.035) | 3.0053 | 3.0048 | 4.4032 | 4.4032 |
| (−0.051, 0.044, 0.028) | 3.0157 | 3.0159 | 4.4527 | 4.4528 |
| (0.004, −0.009, 0.12) | 3.0098 | 3.0098 | 4.5475 | 4.5475 |
| (−0.02, −0.007, 0.139) | 3.0160 | 3.0158 | 4.5852 | 4.5851 |
| (−0.012, 0.024, 0.09) | 3.0111 | 3.0106 | 4.4948 | 4.4949 |
| (−0.051, 0.044, 0.153) | 3.0317 | 3.0315 | 4.6939 | 4.6940 |
| (0.004, 0.116, −0.005) | 3.0172 | 3.0172 | 4.5969 | 4.5969 |
| (−0.02, 0.119, 0.014) | 3.0223 | 3.0223 | 4.6107 | 4.6107 |
| (−0.012, 0.149, −0.035) | 3.0255 | 3.0255 | 4.6951 | 4.6948 |
| (−0.051, 0.169, 0.028) | 3.0414 | 3.0414 | 4.8283 | 4.8284 |
| (0.004, 0.116, −0.13) | 3.0203 | 3.0203 | 4.6684 | 4.6684 |
| (−0.02, 0.119, −0.111) | 3.0207 | 3.0207 | 4.6530 | 4.6532 |
| (−0.012, 0.149, −0.16) | 3.0267 | 3.0266 | 4.8222 | 4.8219 |
| (−0.051, 0.169, −0.097) | 3.0321 | 3.0323 | 4.8216 | 4.8216 |
| (0.004, 0.366, 0.12) | 3.0920 | 3.0920 | 6.0723 | 6.0718 |
| (−0.02, 0.369, 0.139) | 3.0937 | 3.0933 | 6.0941 | 6.0921 |
| (−0.012, 0.399, 0.09) | 3.0949 | 3.0948 | 6.1544 | 6.1632 |
| (−0.051, 0.419, 0.153) | 3.0960 | 3.0954 | 6.3333 | 6.3324 |
| (0.004, 0.491, −0.005) | 3.0961 | 3.0953 | 6.4104 | 6.4124 |
| (−0.02, 0.494, 0.014) | 3.0970 | 3.0957 | 6.4145 | 6.4150 |
| (−0.012, −0.476, −0.035) | 3.0955 | 3.0955 | 6.4121 | 6.4075 |
| (−0.051, −0.456, 0.028) | 3.0972 | 3.0953 | 6.3486 | 6.3604 |
| (0.129, −0.009, −0.005) | 3.0195 | 3.0196 | 4.6571 | 4.6570 |
| (0.105, −0.007, 0.014) | 3.0142 | 3.0142 | 4.5896 | 4.5899 |
| (0.113, 0.024, −0.035) | 3.0168 | 3.0166 | 4.6045 | 4.6047 |
| (0.074, 0.044, 0.028) | 3.0049 | 3.0047 | 4.5703 | 4.5704 |
| (0.129, 0.491, −0.005) | 3.0975 | 3.0974 | 6.5088 | 6.4975 |
| (0.105, 0.494, 0.014) | 3.0973 | 3.0970 | 6.4726 | 6.4634 |
| (0.113, −0.476, −0.035) | 3.0994 | 3.0990 | 6.4021 | 6.4245 |
| (0.074, −0.456, 0.028) | 3.0950 | 3.0950 | 6.2466 | 6.2816 |
| (0.129, 0.491, −0.13) | 3.0941 | 3.0942 | 6.5330 | 6.5337 |
| (0.105, 0.494, −0.111) | 3.0965 | 3.0961 | 6.4961 | 6.4943 |
| (0.113, −0.476, −0.16) | 3.0939 | 3.0938 | 6.5220 | 6.5192 |
| (0.074, −0.456, −0.097) | 3.0995 | 3.0985 | 6.3797 | 6.3928 |
| (0.129, −0.384, −0.13) | 3.0984 | 3.0984 | 6.1074 | 6.1129 |
| (0.105, −0.381, −0.111) | 3.0982 | 3.0980 | 6.0507 | 6.0541 |
| (0.113, −0.351, −0.16) | 3.0968 | 3.0967 | 6.0017 | 5.9925 |
| (0.074, −0.331, −0.097) | 3.0915 | 3.0914 | 5.7576 | 5.7435 |

Over all the bands, weighted by how near each level is to its edge, the root mean square miss is 0.6 meV. The series overshoots the calculated edges by 2 meV at most.

### Valleys and band edges

A valley is a minimum of a band's distance from the gap. Minima with a barrier of under 15 meV between them count as one valley, which is placed at a point of symmetry if it holds one, and its depth is that of its lowest point. These lie within 0.3 eV of their edge. Copies are those that symmetry makes, less any that are joined in that way, and more copies or bands hold more carriers at the same energy. Each band here holds one electron to a cell, since the two spins are counted apart.

| Carriers | k | Depth (eV) | Copies | Bands |
| --- | --- | --- | --- | --- |
| holes | (0, 0.5, 0) | 0.000 | 1 | 2 |
| holes | (−0.458, −0.125, −0.133) | 0.225 | 2 | 1 |
| electrons | (0, 0, 0) | 0.000 | 1 | 2 |

The highest valence band is 0.10 eV wide among the calculated points, and the lowest conduction band 3.17 eV.

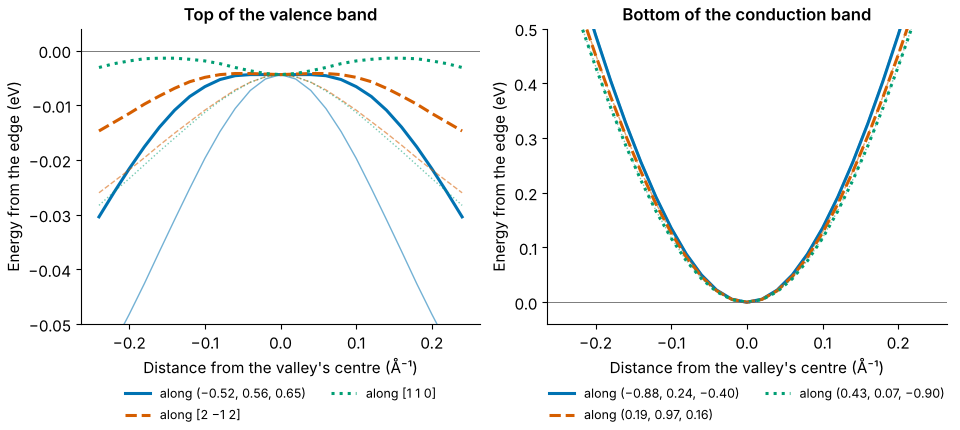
The interpolated bands of Zn3Ag2As2O9 (S1) near each edge, in r²SCAN with spin–orbit coupling, along the three principal axes of that side's conductivity. Thick lines are the band at the edge, and thin ones any of the next three that come into view. The two panels have their own scales.

The band at the holes' edge, in eV from that edge, through k = (0, 0.5, 0):

| Distance (Å⁻¹) | Along (−0.52, 0.56, 0.65) | Along [2 −1 2] | Along [1 1 0] |
| --- | --- | --- | --- |
| −0.24 | −0.0304 | −0.0147 | −0.0031 |
| −0.22 | −0.0259 | −0.0131 | −0.0024 |
| −0.20 | −0.0216 | −0.0115 | −0.0019 |
| −0.18 | −0.0176 | −0.0098 | −0.0015 |
| −0.16 | −0.0140 | −0.0083 | −0.0014 |
| −0.14 | −0.0109 | −0.0069 | −0.0014 |
| −0.12 | −0.0084 | −0.0057 | −0.0016 |
| −0.10 | −0.0066 | −0.0049 | −0.0019 |
| −0.08 | −0.0053 | −0.0044 | −0.0024 |
| −0.06 | −0.0046 | −0.0042 | −0.0031 |
| −0.04 | −0.0044 | −0.0042 | −0.0037 |
| −0.02 | −0.0044 | −0.0043 | −0.0042 |
| 0.00 | −0.0044 | −0.0044 | −0.0044 |
| 0.02 | −0.0044 | −0.0043 | −0.0042 |
| 0.04 | −0.0044 | −0.0042 | −0.0037 |
| 0.06 | −0.0046 | −0.0042 | −0.0031 |
| 0.08 | −0.0053 | −0.0044 | −0.0024 |
| 0.10 | −0.0066 | −0.0049 | −0.0019 |
| 0.12 | −0.0084 | −0.0057 | −0.0016 |
| 0.14 | −0.0109 | −0.0069 | −0.0014 |
| 0.16 | −0.0140 | −0.0083 | −0.0014 |
| 0.18 | −0.0176 | −0.0098 | −0.0015 |
| 0.20 | −0.0216 | −0.0115 | −0.0019 |
| 0.22 | −0.0259 | −0.0131 | −0.0024 |
| 0.24 | −0.0304 | −0.0147 | −0.0031 |

Its rise is its mean move away from the gap at ±0.04 Å⁻¹, and a parabola has m/mₑ = 3.81 eV Å² × k² over that rise. These masses are the fitted series' at this one point, and the next section's average over all the warm carriers.

| Along | Rise (meV) | Mass (mₑ) |
| --- | --- | --- |
| (−0.52, 0.56, 0.65) | 0.00 | flat |
| [2 −1 2] | −0.20 | flat |
| [1 1 0] | −0.70 | bends towards the gap |

The band at the electrons' edge, in eV from that edge, through k = (0, 0, 0):

| Distance (Å⁻¹) | Along (−0.88, 0.24, −0.40) | Along (0.19, 0.97, 0.16) | Along (0.43, 0.07, −0.90) |
| --- | --- | --- | --- |
| −0.24 | 0.6711 | 0.6169 | 0.5925 |
| −0.22 | 0.5774 | 0.5325 | 0.5095 |
| −0.20 | 0.4882 | 0.4517 | 0.4303 |
| −0.18 | 0.4045 | 0.3754 | 0.3556 |
| −0.16 | 0.3269 | 0.3041 | 0.2861 |
| −0.14 | 0.2558 | 0.2384 | 0.2227 |
| −0.12 | 0.1917 | 0.1789 | 0.1660 |
| −0.10 | 0.1354 | 0.1266 | 0.1168 |
| −0.08 | 0.0878 | 0.0822 | 0.0755 |
| −0.06 | 0.0498 | 0.0467 | 0.0428 |
| −0.04 | 0.0222 | 0.0209 | 0.0191 |
| −0.02 | 0.0055 | 0.0052 | 0.0047 |
| 0.00 | 0.0000 | 0.0000 | 0.0000 |
| 0.02 | 0.0055 | 0.0052 | 0.0047 |
| 0.04 | 0.0222 | 0.0209 | 0.0191 |
| 0.06 | 0.0498 | 0.0467 | 0.0428 |
| 0.08 | 0.0878 | 0.0822 | 0.0755 |
| 0.10 | 0.1354 | 0.1266 | 0.1168 |
| 0.12 | 0.1917 | 0.1789 | 0.1660 |
| 0.14 | 0.2558 | 0.2384 | 0.2227 |
| 0.16 | 0.3269 | 0.3041 | 0.2861 |
| 0.18 | 0.4045 | 0.3754 | 0.3556 |
| 0.20 | 0.4882 | 0.4517 | 0.4303 |
| 0.22 | 0.5774 | 0.5325 | 0.5095 |
| 0.24 | 0.6711 | 0.6169 | 0.5925 |

Its rises and masses are found in the same way.

| Along | Rise (meV) | Mass (mₑ) |
| --- | --- | --- |
| (−0.88, 0.24, −0.40) | 22.20 | 0.27 |
| (0.19, 0.97, 0.16) | 20.90 | 0.29 |
| (0.43, 0.07, −0.90) | 19.10 | 0.32 |

### Effective masses

The mass that counts for conduction averages over every valley and band that the carriers occupy. With one time τ between collisions, σ = ne²τ/m, so the calculated σ/τ and n give the tensor 1/m without any knowledge of τ.

For holes at 300 K, BoltzTraP2 returned these densities and conductivities, with σ/τ in 10¹⁶ S/(m s):

| Fermi level into the band (eV) | Holes per cm³ | xx | xy | xz | yy | yz | zz |
| --- | --- | --- | --- | --- | --- | --- | --- |
| −0.310 | 1.26×10¹⁶ | 0.0013 | −0.0007 | −0.0007 | 0.0014 | 0.0008 | 0.0017 |
| −0.290 | 2.74×10¹⁶ | 0.0028 | −0.0016 | −0.0016 | 0.0030 | 0.0018 | 0.0037 |
| −0.270 | 5.93×10¹⁶ | 0.0061 | −0.0034 | −0.0035 | 0.0065 | 0.0038 | 0.0080 |
| −0.250 | 1.29×10¹⁷ | 0.0132 | −0.0074 | −0.0075 | 0.0142 | 0.0083 | 0.0173 |
| −0.230 | 2.79×10¹⁷ | 0.0287 | −0.0160 | −0.0164 | 0.0307 | 0.0180 | 0.0375 |
| −0.210 | 6.04×10¹⁷ | 0.0622 | −0.0347 | −0.0355 | 0.0666 | 0.0390 | 0.0814 |
| −0.190 | 1.31×10¹⁸ | 0.1347 | −0.0752 | −0.0768 | 0.1443 | 0.0846 | 0.1763 |
| −0.170 | 2.84×10¹⁸ | 0.2919 | −0.1630 | −0.1665 | 0.3127 | 0.1833 | 0.3820 |
| −0.150 | 6.15×10¹⁸ | 0.6321 | −0.3530 | −0.3606 | 0.6772 | 0.3969 | 0.8273 |
| −0.130 | 1.33×10¹⁹ | 1.3678 | −0.7637 | −0.7803 | 1.4654 | 0.8588 | 1.7899 |
| −0.110 | 2.88×10¹⁹ | 2.9532 | −1.6491 | −1.6853 | 3.1646 | 1.8542 | 3.8638 |
| −0.090 | 6.20×10¹⁹ | 6.3476 | −3.5447 | −3.6243 | 6.8044 | 3.9854 | 8.3006 |

Between those rows, the 1.0×10¹⁷ holes per cm³ of a net doping of 10¹⁷ have this σ/τ, in the same unit:

```
    0.010290    -0.005746    -0.005869
   -0.005746     0.011024     0.006461
   -0.005869     0.006461     0.013469
```

Dividing by ne²/mₑ = 0.2818, also in that unit, gives 1/m in 1/mₑ:

```
    0.03652    -0.02039    -0.02083
   -0.02039     0.03912     0.02293
   -0.02083     0.02293     0.04780
```

Its principal masses are 12 along (−0.52, 0.56, 0.65), over 30 along [2 −1 2] and over 30 along [1 1 0]. The conductivity mass of grains side by side is their harmonic mean, 24.3 mₑ. The Fermi level lies 0.256 eV from the edge, inside the gap, where one parabolic band of free electrons would hold 1.23×10¹⁵ per cm³. The density-of-states mass is therefore (1.00×10¹⁷/1.23×10¹⁵)^(2/3) = 18.7 mₑ.

With four different tenths of the k-points left out of the fit, though never the two at the edges, the conductivity mass is 24.35, 24.39, 24.37 and 24.45. Its largest change, 0.15 mₑ, is taken as the error from the sampling.

For electrons at 300 K, BoltzTraP2 returned these densities and conductivities, with σ/τ in 10¹⁶ S/(m s):

| Fermi level into the band (eV) | Electrons per cm³ | xx | xy | xz | yy | yz | zz |
| --- | --- | --- | --- | --- | --- | --- | --- |
| −0.150 | 1.21×10¹⁶ | 0.1189 | −0.0021 | 0.0068 | 0.1145 | −0.0002 | 0.1076 |
| −0.130 | 2.63×10¹⁶ | 0.2574 | −0.0046 | 0.0146 | 0.2478 | −0.0005 | 0.2328 |
| −0.110 | 5.68×10¹⁶ | 0.5565 | −0.0099 | 0.0317 | 0.5358 | −0.0011 | 0.5034 |
| −0.090 | 1.22×10¹⁷ | 1.1993 | −0.0213 | 0.0682 | 1.1547 | −0.0023 | 1.0848 |
| −0.070 | 2.62×10¹⁷ | 2.5678 | −0.0455 | 0.1461 | 2.4722 | −0.0049 | 2.3227 |
| −0.050 | 5.54×10¹⁷ | 5.4249 | −0.0961 | 0.3087 | 5.2225 | −0.0105 | 4.9072 |
| −0.030 | 1.14×10¹⁸ | 11.1687 | −0.1975 | 0.6355 | 10.7509 | −0.0220 | 10.1035 |
| −0.010 | 2.25×10¹⁸ | 21.9826 | −0.3874 | 1.2505 | 21.1562 | −0.0444 | 19.8885 |
| +0.010 | 4.16×10¹⁸ | 40.4648 | −0.7093 | 2.3000 | 38.9316 | −0.0843 | 36.6166 |
| +0.030 | 7.10×10¹⁸ | 68.6165 | −1.1931 | 3.8923 | 65.9850 | −0.1492 | 62.1032 |
| +0.050 | 1.11×10¹⁹ | 107.0500 | −1.8387 | 6.0511 | 102.8670 | −0.2481 | 96.9004 |
| +0.070 | 1.63×10¹⁹ | 155.1790 | −2.6230 | 8.7265 | 148.9560 | −0.3861 | 140.4760 |
| +0.090 | 2.25×10¹⁹ | 211.9130 | −3.5218 | 11.8397 | 203.1610 | −0.5585 | 191.8610 |
| +0.110 | 2.96×10¹⁹ | 276.1650 | −4.5190 | 15.3155 | 264.4130 | −0.7628 | 250.1020 |
| +0.130 | 3.75×10¹⁹ | 347.0450 | −5.5934 | 19.0916 | 331.8300 | −1.0099 | 314.3990 |
| +0.150 | 4.64×10¹⁹ | 423.8480 | −6.7137 | 23.1144 | 404.7050 | −1.3051 | 384.0840 |

Between those rows, the 1.0×10¹⁷ electrons per cm³ of a net doping of 10¹⁷ have this σ/τ, in the same unit:

```
    0.9792    -0.0174     0.0557
   -0.0174     0.9427    -0.0019
    0.0557    -0.0019     0.8857
```

Dividing by ne²/mₑ = 0.2818, also in that unit, gives 1/m in 1/mₑ:

```
    3.475    -0.062     0.198
   -0.062     3.345    -0.007
    0.198    -0.007     3.143
```

Its principal masses are 0.28 along (0.88, −0.24, 0.40), 0.30 along (0.19, 0.97, 0.16) and 0.33 along (−0.43, −0.07, 0.90). The conductivity mass of grains side by side is their harmonic mean, 0.301 mₑ. The Fermi level lies 0.095 eV from the edge, inside the gap, where one parabolic band of free electrons would hold 6.24×10¹⁷ per cm³. The density-of-states mass is therefore (1.00×10¹⁷/6.24×10¹⁷)^(2/3) = 0.295 mₑ.

With four different tenths of the k-points left out of the fit, though never the two at the edges, the conductivity mass is 0.3010, 0.3011, 0.3010 and 0.3010. Its largest change, 8.1×10⁻⁵ mₑ, is taken as the error from the sampling. BoltzTraP2's four fits and sums, for both carriers, took 73 s on 4 CPUs (AMD EPYC).

Hotter carriers reach further from the edge, where a band is no longer a parabola and other valleys begin:

| Carriers | T (K) | Lightest | Middle | Heaviest | Conductivity mass | Density-of-states mass |
| --- | --- | --- | --- | --- | --- | --- |
| holes | 300 | 11.8 | over 30 | over 30 | 24.3 | 18.7 |
| holes | 600 | 20.4 | over 30 | over 30 | over 30 | 15.0 |
| holes | 900 | 29.2 | over 30 | over 30 | over 30 | 12.2 |
| electrons | 300 | 0.279 | 0.300 | 0.328 | 0.301 | 0.295 |
| electrons | 600 | 0.292 | 0.314 | 0.341 | 0.314 | 0.302 |
| electrons | 900 | 0.304 | 0.329 | 0.355 | 0.328 | 0.309 |

### Polarons

A carrier in a polar crystal polarises the ions round it, and drags that cloud along. The coupling comes from the gap between the electronic permittivity ε∞ and the static one ε₀, which were calculated with the infrared response:

```
    3.916     0.005     0.083
    0.005     3.914    -0.003
    0.083    -0.003     3.971
```

```
    8.800     0.557    -1.285
    0.557    12.234    -0.332
   -1.285    -0.332    11.505
```

For long waves along x, y and z the longitudinal modes are the zeros of ε(ω), and each contributes a part of 1/ε∞ − 1/ε₀, here divided by three for the mean over the directions. The strongest are:

| Wave along | Energy (meV) | Frequency (THz) | Part of 1/ε∞ − 1/ε₀ |
| --- | --- | --- | --- |
| y | 103.9 | 25.13 | 0.0098 |
| x | 104.5 | 25.27 | 0.0081 |
| z | 34.2 | 8.28 | 0.0071 |
| z | 111.2 | 26.88 | 0.0069 |
| z | 54.6 | 13.19 | 0.0068 |
| y | 26.2 | 6.33 | 0.0057 |
| x | 30.4 | 7.36 | 0.0054 |
| x | 61.1 | 14.77 | 0.0053 |
| z | 42.3 | 10.23 | 0.0052 |
| y | 6.1 | 1.48 | 0.0044 |
| y | 97.3 | 23.54 | 0.0039 |
| z | 48.6 | 11.75 | 0.0039 |
| y | 64.2 | 15.52 | 0.0035 |
| z | 63.5 | 15.35 | 0.0034 |
| y | 48.5 | 11.74 | 0.0030 |
| y | 23.2 | 5.61 | 0.0029 |
| y | 33.3 | 8.05 | 0.0029 |
| y | 13.5 | 3.27 | 0.0027 |
| y | 68.0 | 16.44 | 0.0026 |
| x | 81.1 | 19.61 | 0.0026 |
| x | 63.0 | 15.23 | 0.0024 |
| x | 97.5 | 23.58 | 0.0022 |
| x | 24.2 | 5.86 | 0.0020 |
| y | 51.0 | 12.34 | 0.0020 |
| z | 24.3 | 5.88 | 0.0019 |
| z | 103.0 | 24.90 | 0.0019 |
| x | 20.0 | 4.84 | 0.0018 |
| x | 32.0 | 7.74 | 0.0018 |
| z | 59.5 | 14.39 | 0.0017 |
| y | 49.5 | 11.96 | 0.0017 |

All of them add up to 0.1601. They are replaced by the one phonon that a slow carrier would absorb as often, which is 37.4 meV at 300 K.

For holes, with their conductivity mass at 300 K, Fröhlich's coupling is α = (1/ε∞ − 1/ε₀) √(m Ry/ħω) = 0.1601 × √(24.3 × 13.606/0.0374) = 15.05. Feynman's model ties the carrier by a spring to a second particle that stands for the cloud, and chooses its two frequencies v and w, in units of ω, to make the energy least. At 0 K they are 30.31 and 1.08, which binds the polaron by 1010 meV. At 300 K the free energy is least for 33.75 and 1.49. The length √(ħ/mω) is 2.9 Å, so the radius is 2.9 × √(3v/(2(v² − w²))) = 0.61 Å. That is under 5 Å, no more than a few bonds, so the continuum fails: its binding isn't to be believed, and its mass and mobility aren't given. Such a carrier is likely to trap itself on one site and move by hopping.

For electrons, with their conductivity mass at 300 K, Fröhlich's coupling is α = (1/ε∞ − 1/ε₀) √(m Ry/ħω) = 0.1601 × √(0.301 × 13.606/0.0374) = 1.68. Feynman's model ties the carrier by a spring to a second particle that stands for the cloud, and chooses its two frequencies v and w, in units of ω, to make the energy least. At 0 K they are 3.20 and 2.77, which binds the polaron by 64.1 meV. At 300 K the free energy is least for 5.53 and 4.51. The length √(ħ/mω) is 26.0 Å, so the radius is 26.0 × √(3v/(2(v² − w²))) = 23 Å. That spans many atoms, so the continuum applies. The mass rises by a factor of about (v/w)² = 1.51, and Hellwarth and Biaggio's formula gives a mobility of 53 cm²/(V s).

| Carriers | T (K) | Phonon (meV) | α | v | w | Radius (Å) | Mobility (cm²/(V s)) |
| --- | --- | --- | --- | --- | --- | --- | --- |
| holes | 300 | 37.4 | 15.05 | 33.75 | 1.49 | 0.61 | none |
| holes | 600 | 39.8 | 14.60 | 34.36 | 3.00 | 0.59 | none |
| holes | 900 | 40.1 | 14.55 | 37.14 | 5.35 | 0.57 | none |
| electrons | 300 | 37.4 | 1.68 | 5.53 | 4.51 | 23 | 53 |
| electrons | 600 | 39.8 | 1.63 | 9.47 | 8.13 | 20 | 31 |
| electrons | 900 | 40.1 | 1.62 | 13.66 | 12.06 | 18 | 25 |

The model takes one round, parabolic band, with its mass at 300 K in every row, and one phonon, and leaves out the short-range pull of the lattice, which can trap a carrier even where the radius is large. Unlike the Boltzmann solver below, it allows for a collision that only deflects a carrier slightly, and doesn't follow hot carriers into other parts of the bands.

### Deformation potentials

A sound wave scatters a carrier by moving its level. So the cell was stretched and sheared by ±1% in each of the six ways, which takes 12 distinct runs, and every level was followed on a 4×4×4 mesh, without spin–orbit coupling. The atoms shift with each strain, as they would in a sound wave, by the linear response of the potential PET-MAD, at most 0.027 Å here. Without rVV10 the cell isn't quite at rest, so a strain can lower the energy. A periodic cell has no vacuum to measure from, so levels are measured from the mean electrostatic potential at the atoms' cores. The table has the highest valence and lowest conduction levels on that mesh.

For the unstrained cell VASP printed:

```
       N       E                     dE             d eps       ncg     rms          rms(c)
DAV:   1    -0.168778001314E+03   -0.16878E+03   -0.35116E+00  9960   0.191E+01    0.205E+00
DAV:   2    -0.168724641361E+03    0.53360E-01   -0.48923E-01 10648   0.163E+01    0.899E-01
DAV:   3    -0.168725659774E+03   -0.10184E-02   -0.67642E-02 12152   0.485E+00    0.460E-01
DAV:   4    -0.168725623925E+03    0.35849E-04   -0.69414E-03 11736   0.164E+00    0.195E-01
DAV:   5    -0.168725440352E+03    0.18357E-03   -0.12157E-03 10240   0.477E-01    0.348E-02
DAV:   6    -0.168725425127E+03    0.15225E-04   -0.24243E-04  8160   0.231E-01    0.160E-02
DAV:   7    -0.168725429449E+03   -0.43215E-05   -0.30566E-05  5128   0.167E-01    0.628E-03
DAV:   8    -0.168725425998E+03    0.34509E-05   -0.13038E-05  5176   0.868E-02    0.305E-03
DAV:   9    -0.168725426111E+03   -0.11381E-06   -0.91496E-06  4976   0.510E-02
   1 F= -.16872543E+03 E0= -.16872543E+03  d E =-.723292E-18
```

Its potentials at the cores, in eV, are O −119.3109, O −120.2064, O −120.3974, O −120.6476, O −120.3256, O −120.6822, O −120.5040, O −120.4795, O −120.9881, Zn −68.7610, Zn −68.5593, Zn −68.6940, As −39.4726, As −39.6339, Ag −93.8824 and Ag −93.7282. A shift in the table is the change in a level less the change in their mean.

| Strain | Energy change (meV) | Core potential (eV) | Valence top (eV) | Conduction bottom (eV) | Top's shift (meV) | Bottom's shift (meV) |
| --- | --- | --- | --- | --- | --- | --- |
| none | 0.0 | −97.2671 | 3.0693 | 4.3797 | 0.0 | 0.0 |
| +xx | −9.5 | −97.3554 | 2.9737 | 4.2578 | −7.3 | −33.6 |
| −xx | 27.6 | −97.1769 | 3.1632 | 4.5020 | +3.7 | +32.1 |
| +yy | −9.6 | −97.3559 | 2.9657 | 4.2477 | −14.8 | −43.2 |
| −yy | 26.3 | −97.1768 | 3.1744 | 4.5127 | +14.8 | +42.7 |
| +zz | −10.1 | −97.3603 | 2.9671 | 4.2616 | −9.0 | −24.9 |
| −zz | 31.0 | −97.1723 | 3.1736 | 4.4991 | +9.6 | +24.7 |
| +yz | 2.5 | −97.2660 | 3.0695 | 4.3830 | −0.9 | +2.2 |
| −yz | 2.5 | −97.2680 | 3.0694 | 4.3759 | +1.0 | −2.9 |
| +xz | 2.0 | −97.2639 | 3.0562 | 4.3689 | −16.3 | −14.0 |
| −xz | 2.1 | −97.2700 | 3.0835 | 4.3902 | +17.1 | +13.4 |
| +xy | 1.5 | −97.2682 | 3.0687 | 4.3809 | +0.5 | +2.3 |
| −xy | 1.8 | −97.2653 | 3.0706 | 4.3785 | −0.5 | −3.0 |

A deformation potential is the size of a level's shift over the strain, averaged over both signs. AMSET takes each level's own. To sum them up, each level counts by exp(−ΔE/30 meV), where ΔE is its distance from the edge. These levels have 50% of the weight at the holes' edge, with their potentials in eV:

| Level | k | ΔE (meV) | Weight | xx | yy | zz | yz | xz | xy |
| --- | --- | --- | --- | --- | --- | --- | --- | --- | --- |
| V1 | (0, 0.5, 0) | 0 | 0.064 | 0.55 | 1.48 | 0.93 | 0.10 | 1.67 | 0.05 |
| V1 | (0.25, 0.5, 0) | 17 | 0.037 | 1.27 | 1.36 | 1.48 | 0.33 | 0.97 | 0.12 |
| V1 | (−0.25, 0.5, 0) | 17 | 0.037 | 1.27 | 1.36 | 1.48 | 0.33 | 0.97 | 0.12 |
| V1 | (0.5, 0.5, 0) | 18 | 0.035 | 1.96 | 1.43 | 2.04 | 0.58 | 0.38 | 0.28 |
| V1 | (0, 0.25, 0.25) | 20 | 0.033 | 0.51 | 1.61 | 0.64 | 0.16 | 1.81 | 0.14 |
| V1 | (0, −0.25, −0.25) | 20 | 0.033 | 0.51 | 1.61 | 0.64 | 0.16 | 1.81 | 0.14 |
| V1 | (0.5, 0.5, 0.25) | 24 | 0.029 | 2.22 | 1.51 | 1.67 | 0.53 | 0.72 | 0.07 |
| V1 | (0.5, 0.5, −0.25) | 24 | 0.029 | 2.22 | 1.51 | 1.67 | 0.53 | 0.72 | 0.07 |
| V1 | (0.25, 0.25, 0.25) | 24 | 0.029 | 1.20 | 1.54 | 1.08 | 0.26 | 1.45 | 0.00 |
| V1 | (−0.25, −0.25, −0.25) | 24 | 0.029 | 1.20 | 1.54 | 1.08 | 0.26 | 1.45 | 0.00 |
| V1 | (0.25, 0.25, 0.5) | 26 | 0.027 | 1.21 | 1.83 | 1.02 | 0.31 | 1.39 | 0.00 |
| V1 | (−0.25, −0.25, 0.5) | 26 | 0.027 | 1.21 | 1.83 | 1.02 | 0.31 | 1.39 | 0.00 |
| V1 | (0.25, 0, 0.5) | 32 | 0.022 | 1.37 | 1.78 | 0.98 | 0.08 | 1.66 | 0.25 |
| V1 | (0.25, −0.25, −0.25) | 32 | 0.022 | 1.32 | 1.50 | 1.11 | 0.28 | 1.31 | 0.13 |
| V1 | (−0.25, 0, 0.5) | 32 | 0.022 | 1.37 | 1.78 | 0.98 | 0.08 | 1.66 | 0.25 |
| V1 | (−0.25, 0.25, 0.25) | 32 | 0.022 | 1.32 | 1.50 | 1.11 | 0.28 | 1.31 | 0.13 |

The mean over all the levels is:

```
    1.34     0.10     1.30
    0.10     1.55     0.29
    1.30     0.29     1.17
```

These levels have 100% of the weight at the electrons' edge, with their potentials in eV:

| Level | k | ΔE (meV) | Weight | xx | yy | zz | yz | xz | xy |
| --- | --- | --- | --- | --- | --- | --- | --- | --- | --- |
| C1 | (0, 0, 0) | 0 | 1.000 | 3.28 | 4.29 | 2.48 | 0.25 | 1.37 | 0.27 |

### Mobility from the Boltzmann equation

AMSET 0.6.0 sums each state's rate of scattering into all the others, weighted by the overlaps of their orbitals (from the strained runs' mesh, without spin–orbit coupling), and then solves the Boltzmann equation with each state's own time. It counts polar optical phonons, from the permittivities and the one effective phonon above; sound waves, from the deformation potentials and the elastic constants; their piezoelectric fields; and ionised dopants, screened by the carriers. The carriers aren't allowed to screen the phonons' fields. To shorten its table of energies, AMSET is given a gap of 25 kT at most, which shows in the Fermi levels that it prints and lets heat excite too many carriers. That can spoil the conductivity and the Seebeck coefficient of the lightest doping, of which only the mobility is used. The elastic constants from the calculation of the elasticity, in GPa, were:

```
  139.2    83.5    80.0    -2.9    35.3    -5.3
   83.5   139.0    83.5    -3.7    22.4     3.1
   80.0    83.5   145.9    -3.1    18.4     0.3
   -2.9    -3.7    -3.1    39.2     3.6     5.9
   35.3    22.4    18.4     3.6    34.5     0.5
   -5.3     3.1     0.3     5.9     0.5    22.9
```

The piezoelectric constants from the calculation of the infrared response, in C/m², with rows for x, y and z and columns for the strains xx, yy, zz, yz, xz and xy, were:

```
    0.320     0.298     0.373     0.080    -0.359     0.166
    0.557     0.316     0.361    -0.030    -0.112     0.015
   -0.463     0.087    -0.396     0.091     0.253     0.024
```

For electrons at 300 K the rates were summed on a 57×55×49 mesh. Its first doping is so light that it stands for the pure crystal, and a negative one means electrons. AMSET printed:

```
DOS parameters:
  ├── emin: -0.12 eV
  ├── emax: 1.43 eV
  ├── dos weight: 1
  └── n points: 359
Generating tetrahedral DOS:
  └── time: 7.0465 s
Intrinsic DOS Fermi level: 0.3231 eV
Calculated Fermi levels:
  conc [cm⁻³]    temp [K]    E_fermi [eV]
-------------  ----------  --------------
    -1.00e+15         300          0.4365
    -3.00e+17         300          0.5823
    -1.00e+18         300          0.6150
    -3.00e+18         300          0.6477
    -1.00e+19         300          0.6935
    -3.00e+19         300          0.7597
    -1.00e+20         300          0.8950
Calculated Fermi–Dirac cut-offs:
  ├── min: 0.613 eV
  └── max: 1.168 eV
Scattering mechanisms to be calculated: ADP, IMP, PIE, POP
Initializing deformation potential interpolator
Inverse screening length (β) and impurity concentration (Nᵢᵢ):
  conc [cm⁻³]    temp [K]    β² [a₀⁻²]    Nᵢᵢ [cm⁻³]
-------------  ----------  -----------  ------------
    -1.00e+15         300     2.15e-07      1.00e+15
    -3.00e+17         300     5.29e-05      3.00e+17
    -1.00e+18         300     1.67e-04      1.00e+18
    -3.00e+18         300     4.34e-04      3.00e+18
    -1.00e+19         300     1.01e-03      1.00e+19
    -3.00e+19         300     1.78e-03      3.00e+19
    -1.00e+20         300     3.02e-03      1.00e+20
Initializing POP scattering
  ├── average N_po: 0.3078
  ├── ω_po: 56.82 2π THz
  └── ħω: 0.0374 eV
Forking 16 processes to calculate scattering
  └── time: 2.2307 s
Scattering information:
  └── # ir k-points: 76808
Calculating rates for spin-up band 1
  ├── # k-points within Fermi–Dirac cut-offs: 0
  └── time: 0.1336 s
Calculating rates for spin-up band 2
  ├── # k-points within Fermi–Dirac cut-offs: 6247
  └── time: 468.2390 s
Calculating rates for spin-down band 1
  ├── # k-points within Fermi–Dirac cut-offs: 0
  └── time: 0.0454 s
Calculating rates for spin-down band 2
  ├── # k-points within Fermi–Dirac cut-offs: 6203
  └── time: 448.3803 s
Interpolating missing scattering rates
  └── time: 0.1493 s
Filling spin-up scattering rates [s⁻¹] outside FD cutoffs with:
  conc [cm⁻³]    temp [K]       ADP       IMP       PIE       POP
-------------  ----------  --------  --------  --------  --------
    -1.00e+15         300  2.52e+12  1.28e+10  1.53e+12  1.91e+14
    -3.00e+17         300  2.52e+12  4.01e+11  1.53e+12  1.91e+14
    -1.00e+18         300  2.52e+12  9.39e+11  1.53e+12  1.91e+14
    -3.00e+18         300  2.52e+12  2.06e+12  1.53e+12  1.91e+14
    -1.00e+19         300  2.52e+12  4.92e+12  1.53e+12  1.90e+14
    -3.00e+19         300  2.52e+12  1.13e+13  1.53e+12  1.88e+14
    -1.00e+20         300  2.52e+12  2.78e+13  1.53e+12  1.84e+14
Filling spin-down scattering rates [s⁻¹] outside FD cutoffs with:
  conc [cm⁻³]    temp [K]       ADP       IMP       PIE       POP
-------------  ----------  --------  --------  --------  --------
    -1.00e+15         300  2.50e+12  1.29e+10  1.53e+12  1.91e+14
    -3.00e+17         300  2.50e+12  4.03e+11  1.53e+12  1.91e+14
    -1.00e+18         300  2.50e+12  9.43e+11  1.53e+12  1.91e+14
    -3.00e+18         300  2.50e+12  2.07e+12  1.53e+12  1.90e+14
    -1.00e+19         300  2.50e+12  4.93e+12  1.53e+12  1.89e+14
    -3.00e+19         300  2.50e+12  1.13e+13  1.53e+12  1.87e+14
    -1.00e+20         300  2.50e+12  2.79e+13  1.53e+12  1.83e+14
Calculating conductivity, Seebeck, and electronic thermal conductivity
  └── time: 3.1937 s
Calculating overall mobility
  └── time: 2.9955 s
Average conductivity (σ), Seebeck (S) and mobility (μ) results:
  conc [cm⁻³]    temp [K]    σ [S/m]    S [µV/K]    μ [cm²/Vs]
-------------  ----------  ---------  ----------  ------------
    -1.00e+15         300   9.32e-01   -8.65e+02          53.1
    -3.00e+17         300   2.32e+02   -3.90e+02          48.2
    -1.00e+18         300   7.11e+02   -2.94e+02          44.4
    -3.00e+18         300   1.90e+03   -2.12e+02          39.5
    -1.00e+19         300   5.40e+03   -1.38e+02          33.7
    -3.00e+19         300   1.47e+04   -8.40e+01          30.5
    -1.00e+20         300   4.42e+04   -4.39e+01          27.6
```

Without the dopants' scattering, the mobility that it returned for the pure crystal is, in cm²/(V s):

```
   55.91     0.12     3.70
    0.12    54.29     0.16
    3.70     0.16    50.04
```

Its mean is 53.4, and a coarser mesh of 43×43×37 gives 55.4. Single entries are less sure, and any that symmetry forbids come from the mesh. By how much the mobility falls as each cause's rates rise, the scattering is 94% by polar optical phonons, 6% by sound waves' piezoelectric fields and 1% by sound waves' deformation of the bands. With a mass of 0.301 mₑ the time between collisions is τ = μm/e = 9.1 fs. The thermal speed √(3kT/m) is 2.1 Å/fs, so the free path is 19 Å. AMSET's two meshes together took 1259 s on 16 CPUs (AMD EPYC).

| Electrons per cm³ | Fermi level into the band (eV) | μ xx | μ yy | μ zz | Mean μ | Mean without the dopants' scattering |
| --- | --- | --- | --- | --- | --- | --- |
| 3×10¹⁷ | −0.064 | 50.5 | 48.9 | 45.2 | 48.2 | 52.3 |
| 10¹⁸ | −0.031 | 46.4 | 45.0 | 41.7 | 44.4 | 50.0 |
| 3×10¹⁸ | +0.001 | 41.2 | 39.9 | 37.3 | 39.5 | 45.0 |
| 10¹⁹ | +0.047 | 35.3 | 34.0 | 31.9 | 33.7 | 38.1 |
| 3×10¹⁹ | +0.113 | 31.8 | 30.7 | 29.0 | 30.5 | 35.1 |
| 10²⁰ | +0.249 | 28.8 | 27.6 | 26.4 | 27.6 | 33.4 |

For electrons at 600 K the rates were summed on a 41×41×35 mesh. Its first doping is so light that it stands for the pure crystal, and a negative one means electrons. AMSET printed:

```
Average conductivity (σ), Seebeck (S) and mobility (μ) results:
  conc [cm⁻³]    temp [K]    σ [S/m]    S [µV/K]    μ [cm²/Vs]
-------------  ----------  ---------  ----------  ------------
    -1.00e+15         600   4.21e-01   -9.63e+02          18.4
    -3.00e+17         600   8.65e+01   -5.10e+02          18.0
    -1.00e+18         600   2.83e+02   -4.09e+02          17.6
    -3.00e+18         600   8.20e+02   -3.19e+02          17.1
    -1.00e+19         600   2.58e+03   -2.27e+02          16.1
    -3.00e+19         600   7.22e+03   -1.52e+02          15.0
    -1.00e+20         600   2.22e+04   -8.66e+01          13.9
```

Without the dopants' scattering, the mobility that it returned for the pure crystal is, in cm²/(V s):

```
   19.28     0.14     1.07
    0.14    18.54    -0.15
    1.07    -0.15    17.40
```

Its mean is 18.4, and a coarser mesh of 33×31×27 gives 19.1. By how much the mobility falls as each cause's rates rise, the scattering is 97% by polar optical phonons, 2% by sound waves' piezoelectric fields and 1% by sound waves' deformation of the bands. With a mass of 0.314 mₑ the time between collisions is τ = μm/e = 3.3 fs. The thermal speed √(3kT/m) is 2.9 Å/fs, so the free path is 9.7 Å. AMSET's two meshes together took 871 s on 16 CPUs (Intel Xeon @ 2.80GHz).

| Electrons per cm³ | Fermi level into the band (eV) | μ xx | μ yy | μ zz | Mean μ | Mean without the dopants' scattering |
| --- | --- | --- | --- | --- | --- | --- |
| 3×10¹⁷ | −0.185 | 18.9 | 18.1 | 17.0 | 18.0 | 18.3 |
| 10¹⁸ | −0.121 | 18.5 | 17.8 | 16.6 | 17.6 | 18.2 |
| 3×10¹⁸ | −0.062 | 17.9 | 17.2 | 16.1 | 17.1 | 17.8 |
| 10¹⁹ | +0.011 | 16.9 | 16.2 | 15.2 | 16.1 | 17.0 |
| 3×10¹⁹ | +0.095 | 15.8 | 15.1 | 14.2 | 15.0 | 16.0 |
| 10²⁰ | +0.241 | 14.5 | 13.8 | 13.2 | 13.9 | 15.2 |

For electrons at 900 K the rates were summed on a 33×33×29 mesh. Its first doping is so light that it stands for the pure crystal, and a negative one means electrons. AMSET printed:

```
Average conductivity (σ), Seebeck (S) and mobility (μ) results:
  conc [cm⁻³]    temp [K]    σ [S/m]    S [µV/K]    μ [cm²/Vs]
-------------  ----------  ---------  ----------  ------------
    -1.00e+15         900   3.22e-01   -1.01e+03          11.0
    -3.00e+17         900   5.22e+01   -5.77e+02          10.9
    -1.00e+18         900   1.73e+02   -4.75e+02          10.8
    -3.00e+18         900   5.11e+02   -3.82e+02          10.6
    -1.00e+19         900   1.65e+03   -2.84e+02          10.3
    -3.00e+19         900   4.76e+03   -2.01e+02           9.9
    -1.00e+20         900   1.48e+04   -1.22e+02           9.2
    -3.00e+20         900   4.00e+04   -6.89e+01           8.3
```

Without the dopants' scattering, the mobility that it returned for the pure crystal is, in cm²/(V s):

```
   11.58     0.16     0.68
    0.16    11.02     0.01
    0.68     0.01    10.32
```

Its mean is 11.0, and a coarser mesh of 25×25×23 gives 11.5. By how much the mobility falls as each cause's rates rise, the scattering is 97% by polar optical phonons, 2% by sound waves' piezoelectric fields and 1% by sound waves' deformation of the bands. With a mass of 0.328 mₑ the time between collisions is τ = μm/e = 2.0 fs. The thermal speed √(3kT/m) is 3.5 Å/fs, so the free path is 7.2 Å. That is only a few atomic spacings, so band transport is doubtful here. AMSET's two meshes together took 1004 s on 16 CPUs (AMD EPYC).

| Electrons per cm³ | Fermi level into the band (eV) | μ xx | μ yy | μ zz | Mean μ | Mean without the dopants' scattering |
| --- | --- | --- | --- | --- | --- | --- |
| 3×10¹⁷ | −0.328 | 11.5 | 10.9 | 10.2 | 10.9 | 11.0 |
| 10¹⁸ | −0.234 | 11.4 | 10.8 | 10.1 | 10.8 | 10.9 |
| 3×10¹⁸ | −0.146 | 11.2 | 10.7 | 10.0 | 10.6 | 10.9 |
| 10¹⁹ | −0.045 | 10.9 | 10.4 | 9.74 | 10.3 | 10.7 |
| 3×10¹⁹ | +0.062 | 10.4 | 9.92 | 9.36 | 9.90 | 10.3 |
| 10²⁰ | +0.225 | 9.73 | 9.21 | 8.79 | 9.24 | 9.79 |
| 3×10²⁰ | +0.469 | 8.81 | 8.22 | 7.93 | 8.32 | 9.00 |

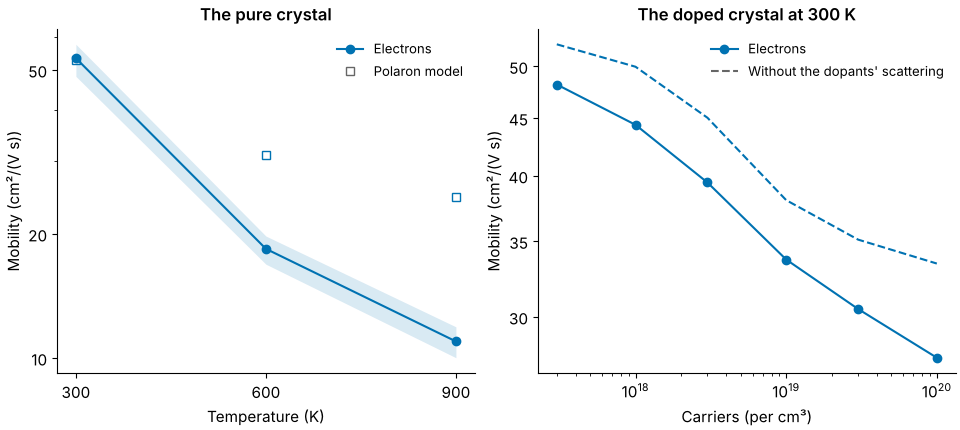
The mobility of electrons in Zn3Ag2As2O9 (S1), from the Boltzmann equation with calculated scattering rates. Lines are means over the three directions, and the shading on the left runs from the worst direction to the best. Open squares are the polaron model's values, which count polar phonons alone and keep the mass at 300 K. On the right each carrier comes from one singly charged dopant.

### Rates of scattering

A carrier can emit a polar phonon only once it has that much energy, so that rate steps up there. Dopants scatter slow carriers most.

At 300 K AMSET returned these rates for electrons, per ps, averaged over the states in each range of energy. The dopants' are for 10¹⁹ per cm³.

| Energy from the edge (eV) | States | Deformation | Dopants | Piezoelectric | Polar phonons |
| --- | --- | --- | --- | --- | --- |
| 0.006 | 26 | 0.149 | 47.3 | 12.1 | 59.4 |
| 0.014 | 24 | 0.244 | 44.7 | 7.03 | 58.0 |
| 0.024 | 56 | 0.345 | 39.3 | 5.73 | 55.2 |
| 0.033 | 68 | 0.417 | 32.3 | 4.51 | 54.1 |
| 0.044 | 46 | 0.495 | 27.2 | 3.84 | 118 |
| 0.053 | 102 | 0.577 | 24.3 | 3.65 | 159 |
| 0.062 | 78 | 0.641 | 21.4 | 3.09 | 183 |
| 0.073 | 82 | 0.695 | 18.4 | 3.15 | 193 |
| 0.083 | 108 | 0.800 | 16.9 | 2.70 | 201 |
| 0.092 | 118 | 0.847 | 15.5 | 2.66 | 203 |
| 0.102 | 90 | 0.938 | 14.0 | 2.48 | 204 |
| 0.111 | 106 | 0.988 | 13.0 | 2.38 | 206 |
| 0.121 | 126 | 1.02 | 12.0 | 2.33 | 207 |
| 0.130 | 138 | 1.12 | 11.3 | 2.23 | 207 |
| 0.141 | 138 | 1.29 | 10.5 | 2.13 | 206 |
| 0.151 | 122 | 1.28 | 9.73 | 2.01 | 206 |
| 0.159 | 170 | 1.31 | 9.24 | 2.09 | 206 |
| 0.169 | 112 | 1.32 | 8.74 | 1.90 | 206 |
| 0.180 | 160 | 1.55 | 8.22 | 1.93 | 205 |
| 0.189 | 212 | 1.62 | 7.82 | 1.87 | 204 |
| 0.199 | 134 | 1.67 | 7.41 | 1.81 | 204 |
| 0.209 | 174 | 1.74 | 7.04 | 1.73 | 204 |
| 0.218 | 186 | 1.75 | 6.75 | 1.76 | 203 |
| 0.227 | 158 | 1.91 | 6.50 | 1.75 | 202 |

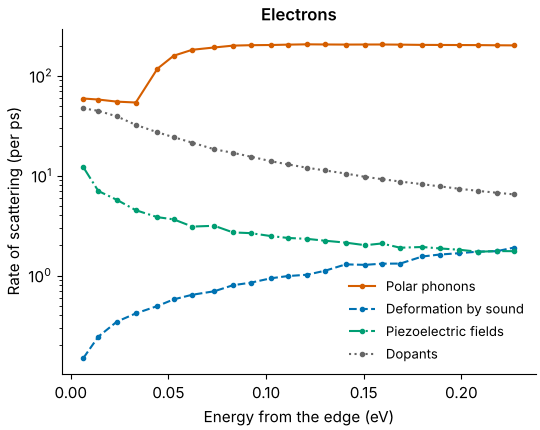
The rates at which electrons in Zn3Ag2As2O9 (S1) are scattered at 300 K, by cause, averaged over the states at each energy. The dopants' rate is for the doping that the table gives.

### The undoped crystal, and its dopants

A band holds carriers as N = 2(m kT/2πħ²)^(3/2) levels at its edge would, with m the density-of-states mass above. Heat then excites nᵢ = √(N_c N_v) exp(−E_g/2kT) of each kind. The gap is 1.280 + 2.325 = 3.605 eV, with the correction from the dielectric-dependent hybrid of r²SCAN, and is kept at its value for atoms at rest. Hybrids differ in how much exact exchange they mix in, and so in the gap. In the calculation of this polymorph's optics, HSE06 widens it by 2.572 − 1.262 = 1.310 eV. That would multiply nᵢ at 300 K by exp((2.325 − 1.310) eV/2kT), which is about 3.4×10⁸, and shows how uncertain nᵢ is.

| T (K) | N_c (per cm³) | N_v (per cm³) | E_g/2kT | nᵢ (per cm³) | Fermi level above the valence top (eV) |
| --- | --- | --- | --- | --- | --- |
| 300 | 4.02×10¹⁸ | 2.04×10²¹ | 69.73 | 4.71×10⁻¹¹ | 1.883 |
| 600 | 1.18×10¹⁹ | 4.14×10²¹ | 34.87 | 1.59×10⁵ | 1.954 |
| 900 | 2.24×10¹⁹ | 5.58×10²¹ | 23.24 | 2.84×10¹⁰ | 2.017 |

A singly charged acceptor that kept the band's shape would hold one of its holes as a hydrogen atom does. With the mean static permittivity of 10.85, it is bound by 13.606 eV × 24.3/10.85² = 2810 meV, at a radius of 0.529 Å × 10.85/24.3 = 0.24 Å. That is under 5 Å, too small for this picture, so the real level depends on the dopant and is likely to be deep.

A singly charged donor that kept the band's shape would hold one of its electrons as a hydrogen atom does. With the mean static permittivity of 10.85, it is bound by 13.606 eV × 0.301/10.85² = 34.8 meV, at a radius of 0.529 Å × 10.85/0.301 = 19 Å.

Doping fills the band, which moves the absorption edge up once the Fermi level is inside it, and the free carriers reflect light below their plasma energy ħ√((σ/τ)/(ε_vac ε∞)), where ε_vac is the vacuum's permittivity. Carriers with a mass over 3 are left out. With a mean ε∞ of 3.93, at 300 K:

| Carriers | Per cm³ | Fermi level into the band (eV) | Mean σ/τ (10¹⁶ S/(m s)) | Plasma energy (eV) |
| --- | --- | --- | --- | --- |
| electrons | 10¹⁸ | −0.034 | 9.34 | 0.0341 |
| electrons | 10¹⁹ | +0.045 | 91.9 | 0.107 |
| electrons | 10²⁰ | +0.247 | 823 | 0.320 |

### The Hall effect

With one kind of carrier alone, a Hall measurement gives n/r in place of the carriers' density n. With one time between collisions, the factor r is 1 for a single parabolic band, and departs from it where bands are warped or where light and heavy carriers conduct together. The sums were taken on a mesh of 99×99×77. For each carrier, S is the sum of v²(−∂f/∂E) along an axis, in 1/mₑ, and A is that of the slopes times the band's curvature in the plane of two axes, in 1/mₑ². For a field along axis 3, r₃ = A₁₂/(S₁S₂), and likewise for the others. None is given where the carriers would have to move along an axis with a mass over 3, since they would hop. A time that changes with energy would raise r.

For electrons, axes 1, 2 and 3 lie along (−0.88, 0.24, −0.40), (0.19, 0.97, 0.16) and (0.43, 0.07, −0.90).

| T (K) | Per cm³ | S₁ | S₂ | S₃ | A₂₃ | A₁₃ | A₁₂ | r₁ | r₂ | r₃ |
| --- | --- | --- | --- | --- | --- | --- | --- | --- | --- | --- |
| 300 | 10¹⁷ | 3.581 | 3.333 | 3.049 | 10.17 | 10.93 | 11.95 | 1.00 | 1.00 | 1.00 |
| 300 | 10¹⁹ | 3.518 | 3.269 | 3.000 | 9.815 | 10.56 | 11.51 | 1.00 | 1.00 | 1.00 |
| 300 | 10²⁰ | 3.150 | 2.903 | 2.712 | 7.879 | 8.548 | 9.149 | 1.00 | 1.00 | 1.00 |
| 600 | 10¹⁷ | 3.430 | 3.181 | 2.930 | 9.348 | 10.08 | 10.94 | 1.00 | 1.00 | 1.00 |
| 600 | 10¹⁹ | 3.388 | 3.139 | 2.897 | 9.120 | 9.840 | 10.67 | 1.00 | 1.00 | 1.00 |
| 600 | 10²⁰ | 3.101 | 2.853 | 2.670 | 7.639 | 8.300 | 8.873 | 1.00 | 1.00 | 1.00 |
| 900 | 10¹⁷ | 3.290 | 3.042 | 2.818 | 8.623 | 9.322 | 10.07 | 1.01 | 1.01 | 1.01 |
| 900 | 10¹⁹ | 3.259 | 3.010 | 2.794 | 8.460 | 9.153 | 9.872 | 1.01 | 1.01 | 1.01 |
| 900 | 10²⁰ | 3.032 | 2.783 | 2.609 | 7.309 | 7.956 | 8.494 | 1.01 | 1.01 | 1.01 |

### Limits

A mass's error bar is its largest change when a tenth of the k-points is left out of the fit. An error bar on a value with calculated scattering is its change on a coarser mesh. That covers the sampling alone, and not the functional or the model. The electrons' coupling to polar phonons is α = 1.7, and AMSET's rates are only of the first order in it, so their mobility from the Boltzmann equation is rough. No Boltzmann mobility is given for holes. The holes' conductivity mass is over 3 electron masses, so they would go only about an atomic spacing between collisions, and band transport doesn't describe them. Scattering by optical phonons' short-range forces, by other defects and by grain boundaries is left out, which makes a mobility too high. AMSET counts each collision with a polar phonon in full, though most only deflect a carrier slightly, which makes it too low. These mobilities are of carriers that stay in their bands. One that traps itself on a site hops in every direction, and its band's mobility then doesn't apply. AMSET can't tell whether that happens. Whether the crystal can be doped is a question for its defects.

## The gap against temperature of Zn3Ag2As2O9 in polymorph S1

Structure: S1 (P1), 16 atoms; these results are for that ordering alone

Atoms move even at 0 K, and that moves the band edges. The shift is found here by freezing the motion. In a supercell every phonon is given its root mean square amplitude at a temperature, with a random sign, and DFT gives the levels of that one arrangement. Each pattern of signs is calculated forward and reversed, which cancels every term that is odd in the displacements, and several patterns show how much is left of the cross terms between modes. The same signs serve at every temperature. Freezing the atoms is sound between levels that lie far more than a phonon's energy apart, and is rough for closer ones.

The levels are from VASP with r²SCAN+rVV10 at a cutoff of 500 eV. The density is summed at the one wave vector (¼, ¼, ¼) of the supercell, which can split degenerate levels a little, and the wave vectors of the band edges are added with no weight. The weighted point alone sets the Fermi level, so the occupations that VASP prints at the others mean nothing, and the edges are found by counting bands. Only differences from the same supercell at rest are used. A single edge's shift is measured from the cell's mean electrostatic potential, and only the gap's is free of that reference.

### The supercells and their phonons

A displaced supercell samples only the phonons whose waves fit it, so it should be wide in every direction. Among the multiples of the cell of its size, the roundest was taken, and a smaller one to show how much the size matters.

| Supercell | Atoms | Rows, in the cell's vectors | Lengths (Å) | Volume (Å³) |
| --- | --- | --- | --- | --- |
| Main | 144 | −1 −2 0; −1 −1 −2; 1 −2 −1 | 12.13, 12.74, 14.33 | 1809 |
| Small | 64 | 1 −1 0; 1 0 −1; 2 1 1 | 8.58, 9.73, 11.55 | 804 |

The phonons come from PET-MAD, a potential learned from r²SCAN, which is the one meant here unless another is named, by displacements of 0.02 Å at DFT's lattice. Its atoms were first relaxed, and moved by at most 0.026 Å. The modes are then laid on DFT's own positions. The main supercell has 429 modes besides the translations, all real. Their frequencies in THz are:

```
0.87 0.87 0.97 0.97 1.00 1.00 1.13 1.13 1.15 1.15 1.37 1.40 1.40 1.49 1.49 1.49
1.49 1.53 1.53 1.59 1.59 1.60 1.60 1.61 1.61 1.67 1.76 1.76 1.79 1.79 1.90 1.90
1.95 1.95 2.03 2.03 2.04 2.04 2.12 2.12 2.14 2.15 2.15 2.20 2.20 2.34 2.34 2.40
2.40 2.45 2.45 2.47 2.58 2.58 2.63 2.63 2.66 2.66 2.70 2.70 2.72 2.72 2.74 2.94
2.94 2.95 2.95 3.01 3.01 3.03 3.03 3.03 3.08 3.08 3.10 3.10 3.15 3.15 3.18 3.21
3.21 3.24 3.24 3.25 3.25 3.35 3.35 3.38 3.38 3.48 3.48 3.52 3.52 3.59 3.59 3.62
3.62 3.65 3.65 3.69 3.69 3.69 3.83 3.88 3.88 3.90 3.94 3.94 4.02 4.02 4.06 4.06
4.08 4.08 4.17 4.17 4.17 4.17 4.20 4.20 4.30 4.30 4.32 4.34 4.34 4.40 4.44 4.44
4.46 4.47 4.47 4.60 4.60 4.62 4.62 4.71 4.71 4.73 4.73 4.76 4.78 4.78 4.92 4.92
4.95 4.95 5.12 5.12 5.19 5.19 5.22 5.25 5.25 5.42 5.42 5.45 5.45 5.49 5.49 5.50
5.50 5.58 5.58 5.67 5.69 5.69 5.73 5.73 5.81 5.81 5.90 5.90 5.91 5.91 5.99 6.08
6.08 6.22 6.22 6.22 6.22 6.26 6.26 6.33 6.33 6.48 6.48 6.51 6.70 6.70 6.74 6.74
6.75 6.75 6.86 6.90 6.90 6.91 6.91 7.09 7.22 7.22 7.25 7.25 7.28 7.30 7.30 7.39
7.39 7.50 7.50 7.54 7.54 7.65 7.77 7.77 7.82 7.82 7.91 7.94 7.94 7.95 7.95 8.29
8.29 8.39 8.39 8.48 8.48 8.53 8.53 8.71 8.83 8.83 8.87 8.87 8.91 8.91 8.99 8.99
9.11 9.11 9.13 9.13 9.13 9.13 9.14 9.19 9.19 9.69 9.69 9.69 9.69 9.74 9.74 9.78
9.98 9.98 10.63 10.63 10.70 10.70 10.71 10.71 10.79 10.79 10.82 10.95 10.95 11.05 11.05 11.16
11.18 11.18 11.20 11.26 11.26 11.36 11.36 11.51 11.51 11.54 11.54 11.68 11.68 11.78 11.93 11.93
11.99 11.99 12.00 12.00 12.08 12.10 12.10 12.21 12.21 12.26 12.26 12.32 12.32 12.44 12.44 12.70
12.99 12.99 13.09 13.09 13.12 13.12 13.13 13.13 13.41 13.41 13.54 13.54 13.75 13.75 13.77 13.82
13.82 14.18 14.26 14.26 14.29 14.29 14.46 14.46 14.54 14.54 14.89 15.04 15.04 15.12 15.12 15.13
15.13 15.25 15.25 16.28 16.31 16.31 16.34 16.34 16.38 16.38 16.54 16.54 19.14 19.19 19.19 19.26
19.26 19.29 19.29 19.34 19.34 22.03 22.03 22.05 22.05 22.09 22.19 22.19 22.29 22.30 22.30 22.33
22.33 22.47 22.47 22.74 22.74 22.93 22.93 23.10 23.10 23.11 23.37 23.37 23.45 23.45 23.46 23.46
23.58 23.61 23.61 23.72 23.72 23.85 23.85 23.96 23.96 24.05 24.11 24.12 24.12 24.14 24.14 24.16
24.16 24.24 24.24 24.32 24.32 24.41 24.41 24.45 24.45 24.45 24.45 24.56 24.73 24.73 24.77 24.77
25.06 25.06 25.10 25.10 26.03 26.07 26.07 26.14 26.14 26.26 26.26 26.61 26.61
```

A mode of angular frequency ω has the mean square amplitude σ² = (ħ/2ω) coth(ħω/2kT), in coordinates weighted by the square root of the mass. Summed over the modes, that gives each element's root mean square displacement along one axis, in pm:

| T (K) | O | Zn | As | Ag |
| --- | --- | --- | --- | --- |
| 0 | 6.0 | 4.4 | 3.5 | 4.9 |
| 75 | 6.6 | 5.2 | 4.2 | 7.2 |
| 150 | 7.8 | 6.7 | 5.3 | 9.9 |
| 300 | 10.2 | 9.2 | 7.2 | 13.8 |
| 600 | 14.0 | 12.8 | 10.0 | 19.5 |

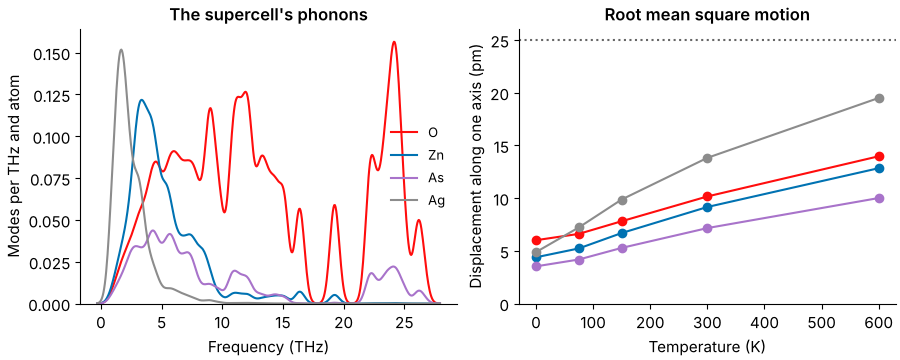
The phonons from which the supercell of 144 atoms is displaced, divided among the elements by their shares of each mode's kinetic energy (left), and each element's harmonic motion (right). Temperatures at which any element passes the dotted line aren't used.

Harmonic motion is taken as a guide only up to 25 pm, and the supercells are displaced as at 0, 300 and 600 K.

### The main supercell, of 144 atoms

At rest its 1422 electrons fill 711 bands. VASP's settings, its cycles and its levels round the gap were:

```
ENCUT = 500
EDIFF = 4.32e-05
NBANDS = 841
ISMEAR = 0
SIGMA = 0.02
METAGGA = R2SCAN
LUSE_VDW = True
BPARAM = 11.95
CPARAM = 0.0093
ISYM = -1
```

```
       N       E                     dE             d eps       ncg     rms          rms(c)
DAV:   1    -0.147562923317E+04   -0.14756E+04   -0.34146E+01  8295   0.266E+01    0.611E+00
DAV:   2    -0.147508746282E+04    0.54177E+00   -0.49693E+00  7545   0.221E+01    0.261E+00
DAV:   3    -0.147511249358E+04   -0.25031E-01   -0.68937E-01  9075   0.594E+00    0.135E+00
DAV:   4    -0.147510593231E+04    0.65613E-02   -0.86120E-02  8100   0.355E+00    0.492E-01
DAV:   5    -0.147510596013E+04   -0.27821E-04   -0.29533E-02  8325   0.102E+00    0.102E-01
DAV:   6    -0.147510718204E+04   -0.12219E-02   -0.11363E-02  6480   0.601E-01    0.829E-02
DAV:   7    -0.147510701787E+04    0.16417E-03   -0.22580E-03  5955   0.572E-01    0.274E-02
DAV:   8    -0.147510698801E+04    0.29868E-04   -0.42141E-04  5460   0.925E-02    0.221E-02
DAV:   9    -0.147510694235E+04    0.45660E-04   -0.14937E-04  4605   0.103E-01    0.818E-03
DAV:  10    -0.147510690469E+04    0.37654E-04   -0.30511E-05  3555   0.348E-02    0.323E-03
DAV:  11    -0.147510689705E+04    0.76412E-05   -0.25140E-05  3375   0.296E-02    0.315E-03
DAV:  12    -0.147510689179E+04    0.52594E-05   -0.11752E-05  3375   0.224E-02
   1 F= -.14751069E+04 E0= -.14751069E+04  d E =-.132724E-20
```

```
 k-point     2 :       0.0000   -0.5000    0.0000
  band No.  band energies     occupation
    706       3.0015      2.00000
    707       3.0062      2.00000
    708       3.0062      2.00000
    709       3.0130      2.00000
    710       3.0130      2.00000
    711       3.0539      2.00000
    712       5.1091      0.00000
    713       5.1091      0.00000
    714       6.1378      0.00000
    715       6.1378      0.00000
    716       6.3668      0.00000
    717       6.7552      0.00000
 k-point     3 :       0.0000    0.0000    0.0000
  band No.  band energies     occupation
    706       3.0034      2.00000
    707       3.0034      2.00000
    708       3.0041      2.00000
    709       3.0041      2.00000
    710       3.0291      2.00000
    711       3.0291      2.00000
    712       4.3158      0.00000
    713       6.3453      0.00000
    714       6.3453      0.00000
    715       6.4615      0.00000
    716       6.4615      0.00000
    717       6.5915      0.00000
```
The first 18 valence levels, from the gap outwards: 3.0539 3.0130 3.0130 3.0062 3.0062 3.0015 3.0015 2.9611 2.9611 2.7591 2.7591 2.7467 2.7467 2.7245 2.7245 2.7228 2.7227 2.7136

In the supercell's zone the valence edge lies at (0, −0.5, 0), and the conduction edge at Γ. The gap at rest is 4.3158 − 3.0539 = 1.2619 eV, the energy is −1475.1069 eV, and the root mean square force 0.008 eV/Å.

Vibrations mix levels that are closer than a phonon's energy, which here reaches 110 meV. So each edge is followed as the mean of a group of levels, cut off at the widest spacing that starts within 100 meV of the edge and ends beyond 35 meV. That is the mean of 9 levels within 0.093 eV for the valence edge, at 3.0019 eV, and one level for the conduction edge, at 4.3158 eV. Their separation at rest is 1.3139 eV, and its change is taken as the gap's shift.

#### Main supercell at 0 K

Pattern 1, forward: 12 cycles, energy −1470.6536 eV, root mean square force 0.791 eV/Å.

```
 k-point     2 :       0.0000   -0.5000    0.0000
  band No.  band energies     occupation
    706       2.9584      2.00000
    707       2.9766      2.00000
    708       3.1327      2.00000
    709       3.1515      2.00000
    710       3.1970      2.00000
    711       3.2876      2.00000
    712       5.0300      0.00000
    713       5.0802      0.00000
    714       6.0409      0.00000
    715       6.0877      0.00000
    716       6.2956      0.00000
    717       6.6438      0.00000
 k-point     3 :       0.0000    0.0000    0.0000
  band No.  band energies     occupation
    706       2.9637      2.00000
    707       2.9813      2.00000
    708       3.1334      2.00000
    709       3.1538      2.00000
    710       3.1941      2.00000
    711       3.2839      2.00000
    712       4.2655      0.00000
    713       6.1688      0.00000
    714       6.2885      0.00000
    715       6.3244      0.00000
    716       6.3792      0.00000
    717       6.5220      0.00000
```
The first 18 valence levels, from the gap outwards: 3.2876 3.1970 3.1515 3.1327 2.9766 2.9584 2.9371 2.9091 2.8847 2.8767 2.8206 2.7714 2.7549 2.7419 2.6990 2.6635 2.6267 2.5987

Pattern 1, reversed: 12 cycles, energy −1470.6281 eV, root mean square force 0.838 eV/Å.

```
 k-point     2 :       0.0000   -0.5000    0.0000
  band No.  band energies     occupation
    706       3.0222      2.00000
    707       3.0683      2.00000
    708       3.1074      2.00000
    709       3.1501      2.00000
    710       3.1600      2.00000
    711       3.3580      2.00000
    712       5.0478      0.00000
    713       5.1070      0.00000
    714       6.0445      0.00000
    715       6.1132      0.00000
    716       6.3190      0.00000
    717       6.6892      0.00000
 k-point     3 :       0.0000    0.0000    0.0000
  band No.  band energies     occupation
    706       3.0197      2.00000
    707       3.0680      2.00000
    708       3.1044      2.00000
    709       3.1495      2.00000
    710       3.1577      2.00000
    711       3.3579      2.00000
    712       4.2966      0.00000
    713       6.2086      0.00000
    714       6.2832      0.00000
    715       6.3525      0.00000
    716       6.4509      0.00000
    717       6.5233      0.00000
```
The first 18 valence levels, from the gap outwards: 3.3580 3.1600 3.1501 3.1074 3.0683 3.0222 2.9985 2.9588 2.8654 2.8341 2.8136 2.8097 2.7977 2.7745 2.7401 2.7232 2.6326 2.6080

Pattern 2, forward: 12 cycles, energy −1470.6300 eV, root mean square force 0.800 eV/Å.

```
 k-point     2 :       0.0000   -0.5000    0.0000
  band No.  band energies     occupation
    706       3.0041      2.00000
    707       3.0381      2.00000
    708       3.0664      2.00000
    709       3.0739      2.00000
    710       3.1611      2.00000
    711       3.2101      2.00000
    712       4.9833      0.00000
    713       5.1266      0.00000
    714       6.0337      0.00000
    715       6.0612      0.00000
    716       6.2512      0.00000
    717       6.5506      0.00000
 k-point     3 :       0.0000    0.0000    0.0000
  band No.  band energies     occupation
    706       3.0012      2.00000
    707       3.0348      2.00000
    708       3.0640      2.00000
    709       3.0770      2.00000
    710       3.1591      2.00000
    711       3.2093      2.00000
    712       4.2627      0.00000
    713       6.1816      0.00000
    714       6.2470      0.00000
    715       6.3308      0.00000
    716       6.3947      0.00000
    717       6.4358      0.00000
```
The first 18 valence levels, from the gap outwards: 3.2101 3.1611 3.0739 3.0664 3.0381 3.0041 2.9178 2.8896 2.8765 2.8429 2.8133 2.7991 2.7727 2.7549 2.7515 2.7321 2.6871 2.6291

Pattern 2, reversed: 12 cycles, energy −1470.6670 eV, root mean square force 0.796 eV/Å.

```
 k-point     2 :       0.0000   -0.5000    0.0000
  band No.  band energies     occupation
    706       3.0167      2.00000
    707       3.0269      2.00000
    708       3.0531      2.00000
    709       3.1252      2.00000
    710       3.1547      2.00000
    711       3.3148      2.00000
    712       5.0015      0.00000
    713       5.1416      0.00000
    714       6.0611      0.00000
    715       6.0829      0.00000
    716       6.3080      0.00000
    717       6.6595      0.00000
 k-point     3 :       0.0000    0.0000    0.0000
  band No.  band energies     occupation
    706       3.0137      2.00000
    707       3.0297      2.00000
    708       3.0635      2.00000
    709       3.1213      2.00000
    710       3.1478      2.00000
    711       3.3088      2.00000
    712       4.2868      0.00000
    713       6.2170      0.00000
    714       6.2893      0.00000
    715       6.3516      0.00000
    716       6.3851      0.00000
    717       6.5114      0.00000
```
The first 18 valence levels, from the gap outwards: 3.3148 3.1547 3.1252 3.0531 3.0269 3.0167 2.9837 2.9483 2.9454 2.8393 2.8037 2.7968 2.7749 2.7514 2.7398 2.7316 2.6815 2.6322

Pattern 3, forward: 12 cycles, energy −1470.5799 eV, root mean square force 0.831 eV/Å.

```
 k-point     2 :       0.0000   -0.5000    0.0000
  band No.  band energies     occupation
    706       3.0860      2.00000
    707       3.0955      2.00000
    708       3.1140      2.00000
    709       3.1437      2.00000
    710       3.2038      2.00000
    711       3.4860      2.00000
    712       5.0447      0.00000
    713       5.1185      0.00000
    714       6.0483      0.00000
    715       6.1167      0.00000
    716       6.3362      0.00000
    717       6.6273      0.00000
 k-point     3 :       0.0000    0.0000    0.0000
  band No.  band energies     occupation
    706       3.0760      2.00000
    707       3.1006      2.00000
    708       3.1111      2.00000
    709       3.1429      2.00000
    710       3.2032      2.00000
    711       3.4855      2.00000
    712       4.2983      0.00000
    713       6.1538      0.00000
    714       6.2986      0.00000
    715       6.3993      0.00000
    716       6.4301      0.00000
    717       6.5016      0.00000
```
The first 18 valence levels, from the gap outwards: 3.4860 3.2038 3.1437 3.1140 3.0955 3.0860 3.0393 2.9384 2.9014 2.8618 2.8493 2.7314 2.7122 2.6749 2.6644 2.6504 2.6323 2.6029

Pattern 3, reversed: 12 cycles, energy −1470.6619 eV, root mean square force 0.816 eV/Å.

```
 k-point     2 :       0.0000   -0.5000    0.0000
  band No.  band energies     occupation
    706       2.9788      2.00000
    707       3.0010      2.00000
    708       3.0925      2.00000
    709       3.1033      2.00000
    710       3.1288      2.00000
    711       3.3165      2.00000
    712       5.0188      0.00000
    713       5.0924      0.00000
    714       6.0606      0.00000
    715       6.1002      0.00000
    716       6.2881      0.00000
    717       6.6816      0.00000
 k-point     3 :       0.0000    0.0000    0.0000
  band No.  band energies     occupation
    706       2.9839      2.00000
    707       3.0036      2.00000
    708       3.0921      2.00000
    709       3.1085      2.00000
    710       3.1248      2.00000
    711       3.3188      2.00000
    712       4.2685      0.00000
    713       6.2148      0.00000
    714       6.2936      0.00000
    715       6.3487      0.00000
    716       6.4408      0.00000
    717       6.5048      0.00000
```
The first 18 valence levels, from the gap outwards: 3.3165 3.1288 3.1033 3.0925 3.0010 2.9788 2.9502 2.9383 2.9016 2.8969 2.8637 2.8500 2.8260 2.8100 2.7538 2.6873 2.6687 2.6473

| Pattern | Separation, forward (eV) | Reversed (eV) | Their mean (eV) | Less that at rest (meV) | Valence edge's shift (meV) | Conduction edge's shift (meV) |
| --- | --- | --- | --- | --- | --- | --- |
| 1 | 1.2172 | 1.2201 | 1.2186 | −95.2 | +60.5 | −34.7 |
| 2 | 1.2363 | 1.2236 | 1.2299 | −83.9 | +42.9 | −41.1 |
| 3 | 1.1863 | 1.2228 | 1.2046 | −109.3 | +76.9 | −32.4 |

The mean shift of the gap is −96.1 meV, with a standard error of 7.3 meV over the 3 patterns.

#### Main supercell at 300 K

Pattern 1, forward: 12 cycles, energy −1467.6691 eV, root mean square force 0.880 eV/Å.

```
 k-point     2 :       0.0000   -0.5000    0.0000
  band No.  band energies     occupation
    706       2.9760      2.00000
    707       3.0114      2.00000
    708       3.2299      2.00000
    709       3.2855      2.00000
    710       3.3979      2.00000
    711       3.4468      2.00000
    712       4.9847      0.00000
    713       5.0773      0.00000
    714       5.9757      0.00000
    715       6.0531      0.00000
    716       6.2652      0.00000
    717       6.6035      0.00000
 k-point     3 :       0.0000    0.0000    0.0000
  band No.  band energies     occupation
    706       2.9788      2.00000
    707       3.0164      2.00000
    708       3.2294      2.00000
    709       3.2783      2.00000
    710       3.4021      2.00000
    711       3.4438      2.00000
    712       4.2497      0.00000
    713       6.0618      0.00000
    714       6.2485      0.00000
    715       6.2636      0.00000
    716       6.3496      0.00000
    717       6.4706      0.00000
```
The first 18 valence levels, from the gap outwards: 3.4468 3.3979 3.2855 3.2299 3.0114 2.9760 2.9417 2.9311 2.9201 2.8911 2.8585 2.7741 2.7553 2.7373 2.7248 2.7012 2.6389 2.6151

Pattern 1, reversed: 12 cycles, energy −1467.8589 eV, root mean square force 0.889 eV/Å.

```
 k-point     2 :       0.0000   -0.5000    0.0000
  band No.  band energies     occupation
    706       3.1247      2.00000
    707       3.1343      2.00000
    708       3.1791      2.00000
    709       3.2073      2.00000
    710       3.2395      2.00000
    711       3.5281      2.00000
    712       5.0250      0.00000
    713       5.0921      0.00000
    714       5.9821      0.00000
    715       6.0996      0.00000
    716       6.2972      0.00000
    717       6.5927      0.00000
 k-point     3 :       0.0000    0.0000    0.0000
  band No.  band energies     occupation
    706       3.1185      2.00000
    707       3.1415      2.00000
    708       3.1721      2.00000
    709       3.2137      2.00000
    710       3.2359      2.00000
    711       3.5283      2.00000
    712       4.2891      0.00000
    713       6.1319      0.00000
    714       6.2096      0.00000
    715       6.3136      0.00000
    716       6.4277      0.00000
    717       6.4910      0.00000
```
The first 18 valence levels, from the gap outwards: 3.5281 3.2395 3.2073 3.1791 3.1343 3.1247 3.0434 2.9122 2.8863 2.8701 2.8193 2.8015 2.7844 2.7596 2.7360 2.7062 2.6735 2.6496

Pattern 2, forward: 12 cycles, energy −1467.6840 eV, root mean square force 0.873 eV/Å.

```
 k-point     2 :       0.0000   -0.5000    0.0000
  band No.  band energies     occupation
    706       2.9878      2.00000
    707       3.0582      2.00000
    708       3.0791      2.00000
    709       3.1410      2.00000
    710       3.2328      2.00000
    711       3.3047      2.00000
    712       4.9417      0.00000
    713       5.1258      0.00000
    714       5.9743      0.00000
    715       6.0319      0.00000
    716       6.1957      0.00000
    717       6.5067      0.00000
 k-point     3 :       0.0000    0.0000    0.0000
  band No.  band energies     occupation
    706       3.0000      2.00000
    707       3.0577      2.00000
    708       3.0723      2.00000
    709       3.1432      2.00000
    710       3.2331      2.00000
    711       3.3053      2.00000
    712       4.2454      0.00000
    713       6.1022      0.00000
    714       6.2111      0.00000
    715       6.2850      0.00000
    716       6.3422      0.00000
    717       6.3911      0.00000
```
The first 18 valence levels, from the gap outwards: 3.3047 3.2328 3.1410 3.0791 3.0582 2.9878 2.9592 2.9398 2.8945 2.8760 2.8616 2.8248 2.7723 2.7485 2.7347 2.7100 2.6794 2.6681

Pattern 2, reversed: 12 cycles, energy −1467.9061 eV, root mean square force 0.844 eV/Å.

```
 k-point     2 :       0.0000   -0.5000    0.0000
  band No.  band energies     occupation
    706       3.0982      2.00000
    707       3.1068      2.00000
    708       3.1356      2.00000
    709       3.1825      2.00000
    710       3.2208      2.00000
    711       3.3817      2.00000
    712       4.9662      0.00000
    713       5.1321      0.00000
    714       5.9910      0.00000
    715       6.0654      0.00000
    716       6.2738      0.00000
    717       6.5803      0.00000
 k-point     3 :       0.0000    0.0000    0.0000
  band No.  band energies     occupation
    706       3.1016      2.00000
    707       3.1048      2.00000
    708       3.1541      2.00000
    709       3.1789      2.00000
    710       3.2094      2.00000
    711       3.3711      2.00000
    712       4.2702      0.00000
    713       6.1506      0.00000
    714       6.2729      0.00000
    715       6.2887      0.00000
    716       6.3442      0.00000
    717       6.4439      0.00000
```
The first 18 valence levels, from the gap outwards: 3.3817 3.2208 3.1825 3.1356 3.1068 3.0982 3.0710 3.0266 2.9755 2.8614 2.8359 2.7983 2.7886 2.7608 2.7457 2.7097 2.6920 2.6587

Pattern 3, forward: 12 cycles, energy −1467.6264 eV, root mean square force 0.914 eV/Å.

```
 k-point     2 :       0.0000   -0.5000    0.0000
  band No.  band energies     occupation
    706       3.1459      2.00000
    707       3.1928      2.00000
    708       3.2350      2.00000
    709       3.2930      2.00000
    710       3.3010      2.00000
    711       3.7178      2.00000
    712       5.0245      0.00000
    713       5.1046      0.00000
    714       6.0038      0.00000
    715       6.0953      0.00000
    716       6.3348      0.00000
    717       6.5458      0.00000
 k-point     3 :       0.0000    0.0000    0.0000
  band No.  band energies     occupation
    706       3.1428      2.00000
    707       3.1924      2.00000
    708       3.2298      2.00000
    709       3.2891      2.00000
    710       3.2986      2.00000
    711       3.7194      2.00000
    712       4.2885      0.00000
    713       6.0876      0.00000
    714       6.2743      0.00000
    715       6.3469      0.00000
    716       6.3825      0.00000
    717       6.4654      0.00000
```
The first 18 valence levels, from the gap outwards: 3.7178 3.3010 3.2930 3.2350 3.1928 3.1459 3.0814 2.9935 2.8756 2.8550 2.7580 2.7296 2.7197 2.6948 2.6831 2.6676 2.6605 2.6441

Pattern 3, reversed: 12 cycles, energy −1467.7234 eV, root mean square force 0.881 eV/Å.

```
 k-point     2 :       0.0000   -0.5000    0.0000
  band No.  band energies     occupation
    706       3.0069      2.00000
    707       3.0361      2.00000
    708       3.0521      2.00000
    709       3.1540      2.00000
    710       3.3136      2.00000
    711       3.3506      2.00000
    712       4.9947      0.00000
    713       5.0772      0.00000
    714       6.0146      0.00000
    715       6.0699      0.00000
    716       6.2567      0.00000
    717       6.6270      0.00000
 k-point     3 :       0.0000    0.0000    0.0000
  band No.  band energies     occupation
    706       3.0164      2.00000
    707       3.0286      2.00000
    708       3.0502      2.00000
    709       3.1463      2.00000
    710       3.3225      2.00000
    711       3.3520      2.00000
    712       4.2550      0.00000
    713       6.1649      0.00000
    714       6.2515      0.00000
    715       6.3076      0.00000
    716       6.4117      0.00000
    717       6.4677      0.00000
```
The first 18 valence levels, from the gap outwards: 3.3506 3.3136 3.1540 3.0521 3.0361 3.0069 3.0001 2.9644 2.9352 2.8929 2.8811 2.8611 2.8378 2.8328 2.7819 2.7666 2.7253 2.7239

| Pattern | Separation, forward (eV) | Reversed (eV) | Their mean (eV) | Less that at rest (meV) | Valence edge's shift (meV) | Conduction edge's shift (meV) |
| --- | --- | --- | --- | --- | --- | --- |
| 1 | 1.1230 | 1.1497 | 1.1363 | −177.5 | +131.1 | −46.4 |
| 2 | 1.1791 | 1.1370 | 1.1580 | −155.8 | +97.8 | −58.0 |
| 3 | 1.0845 | 1.1647 | 1.1246 | −189.3 | +145.2 | −44.1 |

The mean shift of the gap is −174.2 meV, with a standard error of 9.8 meV over the 3 patterns.

#### Main supercell at 600 K

Pattern 1, forward: 12 cycles, energy −1462.0927 eV, root mean square force 1.116 eV/Å.

```
 k-point     2 :       0.0000   -0.5000    0.0000
  band No.  band energies     occupation
    706       2.9925      2.00000
    707       3.0839      2.00000
    708       3.3058      2.00000
    709       3.3394      2.00000
    710       3.5987      2.00000
    711       3.6169      2.00000
    712       4.9161      0.00000
    713       5.0539      0.00000
    714       5.8740      0.00000
    715       5.9943      0.00000
    716       6.1996      0.00000
    717       6.5083      0.00000
 k-point     3 :       0.0000    0.0000    0.0000
  band No.  band energies     occupation
    706       2.9949      2.00000
    707       3.0895      2.00000
    708       3.3062      2.00000
    709       3.3309      2.00000
    710       3.5940      2.00000
    711       3.6197      2.00000
    712       4.2162      0.00000
    713       5.9155      0.00000
    714       6.1635      0.00000
    715       6.1825      0.00000
    716       6.2809      0.00000
    717       6.3736      0.00000
```
The first 18 valence levels, from the gap outwards: 3.6169 3.5987 3.3394 3.3058 3.0839 2.9925 2.9841 2.9616 2.9307 2.9091 2.8551 2.8173 2.7849 2.7549 2.7375 2.7270 2.6931 2.6768

Pattern 1, reversed: 12 cycles, energy −1462.6990 eV, root mean square force 1.071 eV/Å.

```
 k-point     2 :       0.0000   -0.5000    0.0000
  band No.  band energies     occupation
    706       3.1966      2.00000
    707       3.2576      2.00000
    708       3.2624      2.00000
    709       3.2836      2.00000
    710       3.3018      2.00000
    711       3.7205      2.00000
    712       4.9770      0.00000
    713       5.0603      0.00000
    714       5.8909      0.00000
    715       6.0520      0.00000
    716       6.2408      0.00000
    717       6.4553      0.00000
 k-point     3 :       0.0000    0.0000    0.0000
  band No.  band energies     occupation
    706       3.1896      2.00000
    707       3.2483      2.00000
    708       3.2543      2.00000
    709       3.2927      2.00000
    710       3.3060      2.00000
    711       3.7212      2.00000
    712       4.2644      0.00000
    713       6.0245      0.00000
    714       6.1031      0.00000
    715       6.2289      0.00000
    716       6.3602      0.00000
    717       6.4049      0.00000
```
The first 18 valence levels, from the gap outwards: 3.7205 3.3018 3.2836 3.2624 3.2576 3.1966 3.1295 2.9644 2.9462 2.9098 2.8445 2.8411 2.8264 2.8000 2.7837 2.7363 2.7244 2.7034

Pattern 2, forward: 12 cycles, energy −1462.2045 eV, root mean square force 1.086 eV/Å.

```
 k-point     2 :       0.0000   -0.5000    0.0000
  band No.  band energies     occupation
    706       3.0641      2.00000
    707       3.0841      2.00000
    708       3.1420      2.00000
    709       3.2206      2.00000
    710       3.3282      2.00000
    711       3.4192      2.00000
    712       4.8592      0.00000
    713       5.1023      0.00000
    714       5.8662      0.00000
    715       5.9433      0.00000
    716       6.0772      0.00000
    717       6.3848      0.00000
 k-point     3 :       0.0000    0.0000    0.0000
  band No.  band energies     occupation
    706       3.0669      2.00000
    707       3.0894      2.00000
    708       3.1384      2.00000
    709       3.2242      2.00000
    710       3.3308      2.00000
    711       3.4209      2.00000
    712       4.2014      0.00000
    713       5.9485      0.00000
    714       6.0896      0.00000
    715       6.1409      0.00000
    716       6.2623      0.00000
    717       6.2983      0.00000
```
The first 18 valence levels, from the gap outwards: 3.4192 3.3282 3.2206 3.1420 3.0841 3.0641 3.0526 2.9659 2.9403 2.9283 2.9092 2.8857 2.8352 2.7992 2.7727 2.7694 2.7550 2.7457

Pattern 2, reversed: 12 cycles, energy −1462.8076 eV, root mean square force 1.015 eV/Å.

```
 k-point     2 :       0.0000   -0.5000    0.0000
  band No.  band energies     occupation
    706       3.1513      2.00000
    707       3.1651      2.00000
    708       3.2531      2.00000
    709       3.2870      2.00000
    710       3.3069      2.00000
    711       3.5294      2.00000
    712       4.8893      0.00000
    713       5.1009      0.00000
    714       5.8726      0.00000
    715       6.0022      0.00000
    716       6.1970      0.00000
    717       6.4298      0.00000
 k-point     3 :       0.0000    0.0000    0.0000
  band No.  band energies     occupation
    706       3.1563      2.00000
    707       3.1590      2.00000
    708       3.2552      2.00000
    709       3.2836      2.00000
    710       3.3069      2.00000
    711       3.5161      2.00000
    712       4.2244      0.00000
    713       5.9897      0.00000
    714       6.1839      0.00000
    715       6.2079      0.00000
    716       6.2483      0.00000
    717       6.3357      0.00000
```
The first 18 valence levels, from the gap outwards: 3.5294 3.3069 3.2870 3.2531 3.1651 3.1513 3.1165 3.1019 3.0079 2.9119 2.8801 2.8470 2.8299 2.8160 2.7822 2.7640 2.7129 2.6985

Pattern 3, forward: 12 cycles, energy −1462.0958 eV, root mean square force 1.139 eV/Å.

```
 k-point     2 :       0.0000   -0.5000    0.0000
  band No.  band energies     occupation
    706       3.2021      2.00000
    707       3.2920      2.00000
    708       3.3718      2.00000
    709       3.4273      2.00000
    710       3.4826      2.00000
    711       3.9954      2.00000
    712       4.9781      0.00000
    713       5.0771      0.00000
    714       5.9276      0.00000
    715       6.0502      0.00000
    716       6.3039      0.00000
    717       6.4236      0.00000
 k-point     3 :       0.0000    0.0000    0.0000
  band No.  band energies     occupation
    706       3.1996      2.00000
    707       3.2904      2.00000
    708       3.3638      2.00000
    709       3.4208      2.00000
    710       3.4833      2.00000
    711       3.9975      2.00000
    712       4.2620      2.00000
    713       5.9756      0.00000
    714       6.1977      0.00000
    715       6.2627      0.00000
    716       6.3288      0.00000
    717       6.4005      0.00000
```
The first 18 valence levels, from the gap outwards: 3.9954 3.4826 3.4273 3.3718 3.2920 3.2021 3.1344 3.0558 2.9169 2.8843 2.8544 2.8092 2.7875 2.7494 2.7289 2.7095 2.6621 2.6576

Pattern 3, reversed: 12 cycles, energy −1462.1815 eV, root mean square force 1.092 eV/Å.

```
 k-point     2 :       0.0000   -0.5000    0.0000
  band No.  band energies     occupation
    706       3.0651      2.00000
    707       3.0881      2.00000
    708       3.1409      2.00000
    709       3.2530      2.00000
    710       3.4100      2.00000
    711       3.5220      2.00000
    712       4.9399      0.00000
    713       5.0449      0.00000
    714       5.9455      0.00000
    715       5.9997      0.00000
    716       6.2023      0.00000
    717       6.5408      0.00000
 k-point     3 :       0.0000    0.0000    0.0000
  band No.  band energies     occupation
    706       3.0582      2.00000
    707       3.0948      2.00000
    708       3.1336      2.00000
    709       3.2465      2.00000
    710       3.4176      2.00000
    711       3.5249      2.00000
    712       4.2210      0.00000
    713       6.0684      0.00000
    714       6.1748      0.00000
    715       6.2338      0.00000
    716       6.3282      0.00000
    717       6.4048      0.00000
```
The first 18 valence levels, from the gap outwards: 3.5220 3.4100 3.2530 3.1409 3.0881 3.0651 3.0349 3.0216 2.9777 2.9585 2.9308 2.9014 2.8828 2.8750 2.8578 2.8084 2.7844 2.7808

| Pattern | Separation, forward (eV) | Reversed (eV) | Their mean (eV) | Less that at rest (meV) | Valence edge's shift (meV) | Conduction edge's shift (meV) |
| --- | --- | --- | --- | --- | --- | --- |
| 1 | 1.0147 | 1.0352 | 1.0250 | −288.9 | +213.4 | −75.5 |
| 2 | 1.0662 | 1.0112 | 1.0387 | −275.2 | +172.3 | −102.9 |
| 3 | 0.9422 | 1.0529 | 0.9975 | −316.3 | +242.0 | −74.3 |

The mean shift of the gap is −293.5 meV, with a standard error of 12.1 meV over the 3 patterns.

### The small supercell, of 64 atoms

At rest its 632 electrons fill 316 bands. VASP's settings, its cycles and its levels round the gap were:

```
ENCUT = 500
EDIFF = 1.92e-05
NBANDS = 374
ISMEAR = 0
SIGMA = 0.02
METAGGA = R2SCAN
LUSE_VDW = True
BPARAM = 11.95
CPARAM = 0.0093
ISYM = -1
```

```
       N       E                     dE             d eps       ncg     rms          rms(c)
DAV:   1    -0.655709203789E+03   -0.65571E+03   -0.16435E+01  3540   0.308E+01    0.432E+00
DAV:   2    -0.655407194915E+03    0.30201E+00   -0.28381E+00  3315   0.251E+01    0.168E+00
DAV:   3    -0.655424282347E+03   -0.17087E-01   -0.28152E-01  4050   0.391E+00    0.944E-01
DAV:   4    -0.655421302520E+03    0.29798E-02   -0.30231E-02  3885   0.242E+00    0.252E-01
DAV:   5    -0.655421804310E+03   -0.50179E-03   -0.13016E-02  3525   0.113E+00    0.751E-02
DAV:   6    -0.655421858608E+03   -0.54298E-04   -0.20983E-03  3240   0.579E-01    0.316E-02
DAV:   7    -0.655421850435E+03    0.81726E-05   -0.49581E-04  2925   0.255E-01    0.182E-02
DAV:   8    -0.655421855353E+03   -0.49174E-05   -0.10177E-04  2520   0.935E-02    0.817E-03
DAV:   9    -0.655421850313E+03    0.50400E-05   -0.48693E-05  2070   0.600E-02    0.358E-03
DAV:  10    -0.655421843210E+03    0.71026E-05   -0.81004E-06  1545   0.437E-02    0.173E-03
DAV:  11    -0.655421838534E+03    0.46760E-05   -0.33734E-06  1530   0.196E-02    0.747E-04
DAV:  12    -0.655421834768E+03    0.37660E-05   -0.28533E-06  1530   0.127E-02
   1 F= -.65542183E+03 E0= -.65542183E+03  d E =-.392940E-54
```

```
 k-point     2 :      -0.5000    0.0000   -0.5000
  band No.  band energies     occupation
    311       2.7137      2.00000
    312       2.7577      2.00000
    313       2.9795      2.00000
    314       2.9837      2.00000
    315       2.9837      2.00000
    316       3.0548      2.00000
    317       6.0347      0.00000
    318       6.0347      0.00000
    319       6.3680      0.00000
    320       6.8970      0.00000
    321       6.9269      0.00000
    322       7.2044      0.00000
 k-point     3 :       0.0000    0.0000    0.0000
  band No.  band energies     occupation
    311       2.7248      2.00000
    312       2.7384      2.00000
    313       2.9546      2.00000
    314       3.0202      2.00000
    315       3.0302      2.00000
    316       3.0302      2.00000
    317       4.3163      0.00000
    318       6.6469      0.00000
    319       6.6469      0.00000
    320       7.4766      0.00000
    321       7.4766      0.00000
    322       7.5040      0.00000
```

In the supercell's zone the valence edge lies at (−0.5, 0, −0.5), and the conduction edge at Γ. The gap at rest is 4.3163 − 3.0548 = 1.2615 eV, the energy is −655.4218 eV, and the root mean square force 0.012 eV/Å.

Vibrations mix levels that are closer than a phonon's energy, which here reaches 109 meV. So each edge is followed as the mean of a group of levels, cut off at the widest spacing that starts within 100 meV of the edge and ends beyond 35 meV. That is the mean of 4 levels within 0.075 eV for the valence edge, at 3.0004 eV, and one level for the conduction edge, at 4.3163 eV. Their separation at rest is 1.3159 eV, and its change is taken as the gap's shift.

#### Small supercell at 300 K

Pattern 1, forward: 12 cycles, energy −652.2954 eV, root mean square force 0.816 eV/Å.

```
 k-point     2 :      -0.5000    0.0000   -0.5000
  band No.  band energies     occupation
    311       2.6988      2.00000
    312       2.7951      2.00000
    313       2.9210      2.00000
    314       2.9998      2.00000
    315       3.1247      2.00000
    316       3.1560      2.00000
    317       5.8710      0.00000
    318       5.9116      0.00000
    319       6.2334      0.00000
    320       6.7181      0.00000
    321       6.8380      0.00000
    322       7.0411      0.00000
 k-point     3 :       0.0000    0.0000    0.0000
  band No.  band energies     occupation
    311       2.7387      2.00000
    312       2.7681      2.00000
    313       2.9156      2.00000
    314       3.0137      2.00000
    315       3.1062      2.00000
    316       3.1854      2.00000
    317       4.2285      0.00000
    318       6.4363      0.00000
    319       6.5572      0.00000
    320       7.0791      0.00000
    321       7.2338      0.00000
    322       7.3867      0.00000
```

Pattern 1, reversed: 12 cycles, energy −652.1809 eV, root mean square force 0.855 eV/Å.

```
 k-point     2 :      -0.5000    0.0000   -0.5000
  band No.  band energies     occupation
    311       2.7632      2.00000
    312       2.8527      2.00000
    313       2.9763      2.00000
    314       3.0415      2.00000
    315       3.1176      2.00000
    316       3.2060      2.00000
    317       5.8585      0.00000
    318       5.9532      0.00000
    319       6.2775      0.00000
    320       6.6352      0.00000
    321       6.9485      0.00000
    322       7.0294      0.00000
 k-point     3 :       0.0000    0.0000    0.0000
  band No.  band energies     occupation
    311       2.7844      2.00000
    312       2.8690      2.00000
    313       2.9981      2.00000
    314       3.0371      2.00000
    315       3.1262      2.00000
    316       3.2138      2.00000
    317       4.2457      0.00000
    318       6.4978      0.00000
    319       6.5421      0.00000
    320       7.0468      0.00000
    321       7.3133      0.00000
    322       7.4857      0.00000
```

Pattern 2, forward: 12 cycles, energy −652.2394 eV, root mean square force 0.810 eV/Å.

```
 k-point     2 :      -0.5000    0.0000   -0.5000
  band No.  band energies     occupation
    311       2.6930      2.00000
    312       2.7731      2.00000
    313       2.8540      2.00000
    314       2.9016      2.00000
    315       2.9946      2.00000
    316       3.0505      2.00000
    317       5.7670      0.00000
    318       5.9775      0.00000
    319       6.2039      0.00000
    320       6.6279      0.00000
    321       6.8615      0.00000
    322       7.0139      0.00000
 k-point     3 :       0.0000    0.0000    0.0000
  band No.  band energies     occupation
    311       2.6914      2.00000
    312       2.7795      2.00000
    313       2.8624      2.00000
    314       2.8964      2.00000
    315       2.9912      2.00000
    316       3.0859      2.00000
    317       4.2368      0.00000
    318       6.3765      0.00000
    319       6.4704      0.00000
    320       7.0092      0.00000
    321       7.2425      0.00000
    322       7.3925      0.00000
```

Pattern 2, reversed: 12 cycles, energy −652.1591 eV, root mean square force 0.876 eV/Å.

```
 k-point     2 :      -0.5000    0.0000   -0.5000
  band No.  band energies     occupation
    311       2.8421      2.00000
    312       2.9698      2.00000
    313       3.0103      2.00000
    314       3.0916      2.00000
    315       3.2694      2.00000
    316       3.3303      2.00000
    317       5.8592      0.00000
    318       6.0515      0.00000
    319       6.3544      0.00000
    320       6.7253      0.00000
    321       7.0037      0.00000
    322       7.0839      0.00000
 k-point     3 :       0.0000    0.0000    0.0000
  band No.  band energies     occupation
    311       2.8699      2.00000
    312       2.9220      2.00000
    313       3.0230      2.00000
    314       3.1182      2.00000
    315       3.2582      2.00000
    316       3.3278      2.00000
    317       4.2788      0.00000
    318       6.5438      0.00000
    319       6.6627      0.00000
    320       7.1618      0.00000
    321       7.4391      0.00000
    322       7.4802      0.00000
```

| Pattern | Separation, forward (eV) | Reversed (eV) | Their mean (eV) | Less that at rest (meV) | Valence edge's shift (meV) | Conduction edge's shift (meV) |
| --- | --- | --- | --- | --- | --- | --- |
| 1 | 1.1781 | 1.1604 | 1.1692 | −146.6 | +67.4 | −79.2 |
| 2 | 1.2866 | 1.1034 | 1.1950 | −120.9 | +62.4 | −58.5 |

The mean shift of the gap is −133.7 meV, with a standard error of 12.9 meV over the 2 patterns.

### Wider groups of levels

Displacements also make the edge's levels repel those a little further out. That narrows the gap in the real crystal too, but a supercell holds only a few of those levels, and one that happens to lie close can push far too hard. In a flat band the outermost level is also just that of the site which the displacements favour most. The mean of a wider group, cut off at the widest spacing between 0.15 and 0.35 eV from the edge, has none of these effects among its own levels, real or not, though it keeps those with deeper ones, and may take in other bands that move differently. Its difference from the edge's own shift is counted as an error. In the main supercell the wide groups have 18 and 1 of the valence and conduction levels, whose means lie 1.4471 eV apart at rest. In the small supercell the wide groups have 4 and 1 of the valence and conduction levels, whose means lie 1.3159 eV apart at rest.

| Supercell | T (K) | Pattern | Separation, forward (eV) | Reversed (eV) | Their mean less that at rest (meV) |
| --- | --- | --- | --- | --- | --- |
| Main | 0 | 1 | 1.3773 | 1.3843 | −66.3 |
| Main | 0 | 2 | 1.3727 | 1.3801 | −70.7 |
| Main | 0 | 3 | 1.3879 | 1.3566 | −74.8 |
| Main | 300 | 1 | 1.3143 | 1.3416 | −119.1 |
| Main | 300 | 2 | 1.3303 | 1.3230 | −120.4 |
| Main | 300 | 3 | 1.3303 | 1.3041 | −129.9 |
| Main | 600 | 1 | 1.2290 | 1.2515 | −206.8 |
| Main | 600 | 2 | 1.2227 | 1.2154 | −228.0 |
| Main | 600 | 3 | 1.2219 | 1.2047 | −233.7 |
| Small | 300 | 1 | 1.1781 | 1.1604 | −146.6 |
| Small | 300 | 2 | 1.2866 | 1.1034 | −120.9 |

### The amplitudes against DFT's forces

The displaced supercells also test the amplitudes. DFT's forces F do the work W = −F·u against the displacements u, which for harmonic motion is twice the energy E above rest. So 2E − W/2 is the quadratic part of DFT's energy, which should equal the potential's harmonic energy, and W/2 − E is the quartic part.

| T (K) | Pattern | Potential's harmonic energy (eV) | E, mean of the pair (eV) | W, mean of the pair (eV) | Quadratic part (eV) | Quartic part (eV) |
| --- | --- | --- | --- | --- | --- | --- |
| 0 | 1 | 4.470 | 4.466 | 8.970 | 4.447 | 0.019 |
| 0 | 2 | 4.470 | 4.458 | 8.962 | 4.436 | 0.022 |
| 0 | 3 | 4.470 | 4.486 | 9.022 | 4.461 | 0.025 |
| 300 | 1 | 7.161 | 7.343 | 15.017 | 7.177 | 0.166 |
| 300 | 2 | 7.161 | 7.312 | 14.884 | 7.182 | 0.130 |
| 300 | 3 | 7.161 | 7.432 | 15.308 | 7.210 | 0.222 |
| 600 | 1 | 11.987 | 12.711 | 26.847 | 11.998 | 0.713 |
| 600 | 2 | 11.987 | 12.601 | 26.282 | 12.061 | 0.540 |
| 600 | 3 | 11.987 | 12.968 | 27.742 | 12.066 | 0.903 |

The mean work over twice the potential's mean harmonic energy is r = 1.005 at 0 K, r = 1.052 at 300 K and r = 1.124 at 600 K. A ratio above 1, from either part, means that DFT's own amplitudes would be smaller. Their squares, and with them the shift, go as 1/√r at 0 K and nearer to 1/r when warm.

### Polar waves longer than the supercell

A periodic supercell holds no wave longer than itself, and so misses the long-range field of those longitudinal optical phonons, which binds a free electron and a free hole. That part is added by Fröhlich's model, to lowest order, over a sphere of wave vectors with the volume of the supercell's zone. Its radius is q = (6π²/1809)^(1/3) = 0.3199 Å⁻¹. A phonon of energy ħω and strength s moves an edge of mass m into the gap by s (e²k/π) [(n + 1) arctan(q/k) + (n/2) ln|(q − k)/(q + k)|], where k = √(2mω/ħ), n is its Bose occupation and e² = 14.400 eV Å. The second term, for absorption, works against the first, so this part need not grow on warming. Its singularity at q = k is rounded off over a tenth of k.

The phonons and strengths are the poles of the inverse of the direction-averaged permittivity, from this structure's Born charges, modes at Γ and electronic permittivity, ε∞ = 3.934. Those three are taken from the calculation of the permittivity and Born charges, by perturbation theory and finite displacements. The strengths add up to 0.1619, which is 1/ε∞ less the inverse of the static permittivity. The bands' curvatures are second differences of VASP's r²SCAN levels in the relaxed structure, at each edge and 0.05 Å⁻¹ to either side of it:

| Inverse mass (1/mₑ) | Along x | Along y | Along z |
| --- | --- | --- | --- |
| Holes | 0.105 | 0.136 | 0.168 |
| Electrons | 3.633 | 3.528 | 3.286 |

The masses are the inverses of these. The formula is averaged over 400 directions d, along each of which the inverse mass is the sum of d²/m over x, y and z.

| Phonon (meV) | Strength s | Hole at 0 K (meV) | Electron at 0 K (meV) | Hole at 300 K (meV) | Electron at 300 K (meV) | Hole at 600 K (meV) | Electron at 600 K (meV) |
| --- | --- | --- | --- | --- | --- | --- | --- |
| 5.82 | 0.0056 | 3.4 | 0.8 | 13.2 | 3.9 | 24.1 | 7.3 |
| 9.01 | 0.0009 | 0.6 | 0.2 | 1.6 | 0.5 | 2.7 | 0.9 |
| 10.37 | 0.0016 | 1.2 | 0.3 | 2.6 | 0.9 | 4.3 | 1.6 |
| 11.51 | 0.0013 | 1.0 | 0.3 | 2.0 | 0.7 | 3.2 | 1.2 |
| 12.69 | 0.0025 | 2.0 | 0.5 | 3.6 | 1.3 | 5.7 | 2.3 |
| 13.23 | 0.0011 | 0.9 | 0.2 | 1.5 | 0.5 | 2.4 | 1.0 |
| 15.87 | 0.0005 | 0.4 | 0.1 | 0.7 | 0.2 | 1.0 | 0.4 |
| 16.31 | 0.0015 | 1.3 | 0.4 | 1.9 | 0.7 | 2.8 | 1.3 |
| 17.97 | 0.0001 | 0.1 | 0.0 | 0.1 | 0.1 | 0.2 | 0.1 |
| 18.38 | 0.0003 | 0.2 | 0.1 | 0.3 | 0.1 | 0.4 | 0.2 |
| 18.89 | 0.0028 | 2.5 | 0.7 | 3.3 | 1.3 | 4.4 | 2.2 |
| 19.94 | 0.0030 | 2.8 | 0.8 | 3.5 | 1.4 | 4.6 | 2.3 |
| 22.63 | 0.0057 | 5.4 | 1.6 | 6.2 | 2.6 | 7.5 | 4.1 |
| 24.11 | 0.0044 | 4.3 | 1.2 | 4.7 | 2.0 | 5.4 | 3.1 |
| 25.26 | 0.0042 | 4.1 | 1.2 | 4.4 | 1.8 | 4.8 | 2.9 |
| 27.18 | 0.0025 | 2.5 | 0.7 | 2.5 | 1.1 | 2.6 | 1.7 |
| 28.90 | 0.0013 | 1.3 | 0.4 | 1.3 | 0.6 | 1.3 | 0.9 |
| 29.72 | 0.0041 | 4.2 | 1.3 | 4.1 | 1.8 | 3.9 | 2.7 |
| 30.59 | 0.0050 | 5.1 | 1.6 | 4.9 | 2.2 | 4.6 | 3.3 |
| 32.15 | 0.0030 | 3.1 | 1.0 | 2.9 | 1.3 | 2.6 | 1.9 |
| 33.32 | 0.0119 | 12.4 | 3.9 | 11.5 | 5.2 | 9.8 | 7.6 |
| 36.25 | 0.0014 | 1.5 | 0.5 | 1.3 | 0.6 | 1.0 | 0.9 |
| 38.46 | 0.0013 | 1.4 | 0.4 | 1.2 | 0.6 | 0.9 | 0.8 |
| 40.97 | 0.0064 | 7.0 | 2.3 | 6.1 | 2.8 | 4.0 | 3.9 |
| 45.26 | 0.0007 | 0.8 | 0.3 | 0.7 | 0.3 | 0.4 | 0.4 |
| 48.12 | 0.0077 | 8.8 | 3.0 | 7.5 | 3.4 | 4.5 | 4.6 |
| 49.53 | 0.0037 | 4.2 | 1.4 | 3.6 | 1.6 | 2.2 | 2.2 |
| 50.94 | 0.0031 | 3.6 | 1.2 | 3.1 | 1.4 | 1.9 | 1.9 |
| 53.49 | 0.0070 | 8.1 | 2.8 | 7.1 | 3.1 | 4.4 | 4.1 |
| 58.12 | 0.0018 | 2.1 | 0.7 | 1.9 | 0.8 | 1.2 | 1.0 |
| 60.01 | 0.0073 | 8.6 | 3.1 | 7.8 | 3.3 | 5.4 | 4.2 |
| 63.69 | 0.0108 | 12.9 | 4.7 | 11.9 | 5.0 | 8.7 | 6.3 |
| 67.48 | 0.0031 | 3.7 | 1.3 | 3.5 | 1.4 | 2.7 | 1.8 |
| 80.57 | 0.0055 | 6.8 | 2.6 | 6.6 | 2.7 | 5.7 | 3.2 |
| 92.39 | 0.0002 | 0.2 | 0.1 | 0.2 | 0.1 | 0.2 | 0.1 |
| 94.81 | 0.0048 | 6.0 | 2.4 | 5.9 | 2.5 | 5.5 | 2.8 |
| 96.86 | 0.0056 | 7.1 | 2.9 | 7.0 | 2.9 | 6.5 | 3.3 |
| 98.46 | 0.0004 | 0.6 | 0.2 | 0.5 | 0.2 | 0.5 | 0.3 |
| 100.19 | 0.0003 | 0.3 | 0.1 | 0.3 | 0.1 | 0.3 | 0.1 |
| 101.60 | 0.0026 | 3.3 | 1.3 | 3.2 | 1.4 | 3.0 | 1.5 |
| 103.55 | 0.0131 | 16.6 | 6.9 | 16.5 | 7.0 | 15.6 | 7.7 |
| 109.43 | 0.0122 | 15.7 | 6.6 | 15.6 | 6.7 | 14.9 | 7.3 |
| Sum | 0.1619 | 177.7 | 61.9 | 188.5 | 78.2 | 187.7 | 107.4 |

Both edges move into the gap, so its shift is minus their sum. A band isn't parabolic over the whole sphere, so the sum is repeated with every mass halved and doubled, and the larger change is its error bar.

| T (K) | Shift of the gap (meV) | With the masses halved | Doubled | Error bar |
| --- | --- | --- | --- | --- |
| 0 | −239.6 | −198.1 | −280.9 | 41.6 |
| 300 | −266.7 | −236.3 | −287.3 | 30.4 |
| 600 | −295.2 | −290.6 | −287.7 | 7.4 |

Fröhlich's coupling constant, the sum of s e²k/2ħω averaged over directions, is 8.32 for holes and 1.64 for electrons with these masses. The carriers' calculation uses its own bands' thermally averaged masses and one effective phonon, so its constants differ.

### Thermal expansion

The supercells keep the static lattice. In the calculation of compression and biaxial strain, VASP's relaxations under pressure changed this polymorph's gap by dE/d ln V = −1.94 eV. The calculation of thermal expansion and heat capacity works to first order in the phonons' Grüneisen tensors, in the structure search's learned potential, which isn't PET-MAD. It gave the volume's expansion coefficient, in 10⁻⁶/K, as 13.7 at 100 K, 20.6 at 200 K, 24.0 at 300 K, 25.9 at 400 K and 27.7 at 600 K. That is joined by straight lines from zero at 0 K and integrated. This leaves out the expansion by zero-point motion, and takes the cell to swell in the shape in which it shrinks under pressure.

| T (K) | ΔV/V | Shift of the gap (meV) |
| --- | --- | --- |
| 300 | 0.00463 | −1.94 eV × 0.00463 = −9.0 |
| 600 | 0.01248 | −1.94 eV × 0.01248 = −24.2 |

### Error bars and the sum

The sampling error is the standard error over the patterns. The error from the choice of levels is the difference from the wide groups' mean shifts, of −70.6 meV at 0 K, −123.1 meV at 300 K and −222.9 meV at 600 K. The error from the size is the difference between the two supercells' wide groups at 300 K, |−123.1 − (−133.7)| = 10.6 meV, or that difference's standard error of 13.3 meV if it is more. It includes the smaller supercell's sampling noise and its coarser sum over the electrons' wave vectors, and tests no direction in which the two are equally long. At another temperature it is multiplied by the ratio of the wide groups' shifts, capped at 2. The error from the amplitudes is the shift times |1/√r − 1| at 0 K, and times |1/r − 1| above.

| T (K) | Sampling (meV) | Choice of levels (meV) | Supercell's size, by the wider groups (meV) | Amplitudes (meV) | In quadrature (meV) | DFT's restoring work over the harmonic one |
| --- | --- | --- | --- | --- | --- | --- |
| 0 | 7.3 | 25.5 | 7.6 | 0.2 | 27.6 | 1.00 |
| 300 | 9.8 | 51.1 | 13.3 | 8.6 | 54.4 | 1.05 |
| 600 | 12.1 | 70.6 | 24.1 | 32.5 | 82.3 | 1.12 |

The parts add up as follows, and their bars in quadrature.

| T (K) | In the supercell (meV) | By longer polar waves (meV) | By expansion (meV) | In all (meV) |
| --- | --- | --- | --- | --- |
| 0 | −96 ± 28 | −240 ± 42 | 0 | −336 ± 50 |
| 300 | −174 ± 54 | −267 ± 30 | −9 | −450 ± 62 |
| 600 | −293 ± 82 | −295 ± 7 | −24 | −612 ± 83 |

Between 300 and 600 K the slope is (−612 − (−450))/300 = −0.540 meV/K. The patterns' own slopes in the supercell are −0.371, −0.398 and −0.424 meV/K, with a standard error of 0.015. The errors from the levels, the size and the amplitudes change between those temperatures by 0.065, 0.036 and 0.079 meV/K, and all four in quadrature give ±0.110 meV/K.

If one phonon of energy E did it all, the supercell's shift would be A coth(E/2kT). A least-squares fit to the three temperatures gives A = −99.1 meV and E = 35.8 meV, and misses by at most 9.0 meV. Fitted one at a time, the patterns give 36.4, 32.9 and 37.9 meV, a standard error of 1.5. Fitted in the same way, the wider groups of levels give 34.0. The supercell's mean phonon has 41.7 meV.

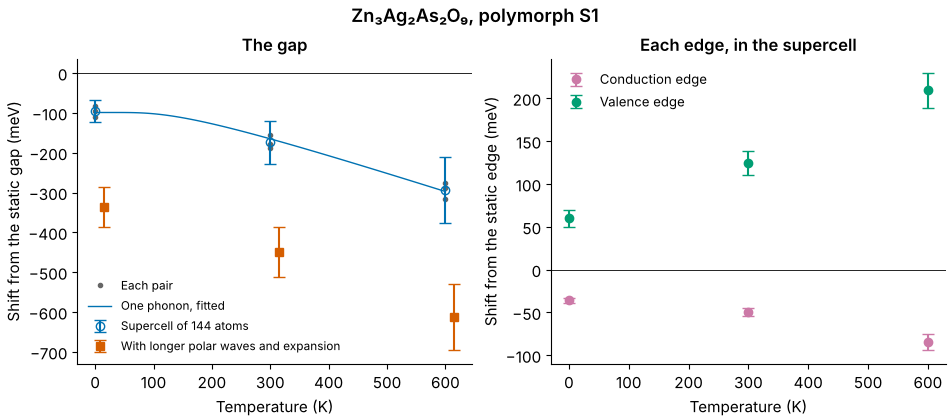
The gap's shift from its value with the atoms at rest, with its error bars (left), and each edge's shift in the main supercell, with its standard error (right). Points of one temperature are set a little apart.

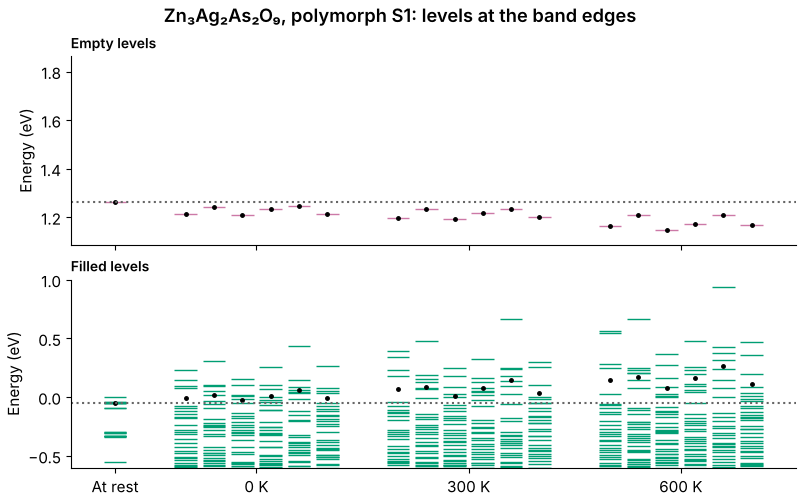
The levels at each band edge's wave vector in the main supercell, at rest and in each displaced arrangement that is used, measured from the highest filled level at rest. Black dots are the means that stand for the edges, and the dotted lines are those at rest.

### Limits

No bar covers the functional's error in the coupling, or the error of the expansion's part. Self-trapping and spin–orbit coupling are left out. Each edge is followed at one wave vector, and another may pass it.

Fröhlich's coupling constant is 8.3 for holes, from the masses at the very edges and summed over all polar phonons (thermally averaged masses and one effective phonon, as used for mobility, give other values). The longer polar waves are taken only to lowest order, which no bar covers.

The longer polar waves' part is for a free electron and a free hole, and would be smaller for a bound pair. Its bar is from halving and doubling the masses.

The expansion by zero-point motion is left out.

### Wall time and hardware

Phonons by finite displacements in PET-MAD, supercells of 144 and 64 atoms: 54 s of wall time on 16 virtual x86-64 CPUs (AMD EPYC), loading included

## Molecular dynamics of Zn3Ag2As2O9, polymorph S1

Classical molecular dynamics in a learned interatomic potential, by velocity Verlet with stochastic rescaling of the velocities and of the cell, which sample the constant-temperature, constant-pressure ensemble. It asks whether the structure survives heat, where it melts, and how its atoms move. The nuclei are classical, which overstates the heat capacity and the expansion of light or stiffly bound atoms near room temperature, and understates their motion. The potential has no explicit electrons. The runs last tens of picoseconds in small boxes, so surviving them shows that nothing happens quickly, and says nothing of slow decomposition.

Polymorph S1 has several orderings. Only S1 was run, and it stands for orderings that have 100% of the weight at 300 K. No run is long enough for the orderings to come to equilibrium, so each keeps the one that it began with unless atoms are seen to move.

### The box

Relaxed again in the learned potential, the cell has 16 atoms, with a = 5.645, b = 5.783 and c = 6.719 Å, α = 104.4°, β = 104.0° and γ = 97.8°. Its volume is 12.606 Å³ per atom, 0.3% more than in r²SCAN+rVV10. This is the smallest cell with its shortest edges, and all directions below refer to it.

| Atom | Element | x | y | z |
| --- | --- | --- | --- | --- |
| 1 | O | 0.5000 | 0.2157 | 0.7079 |
| 2 | O | 0.8369 | 0.3113 | 0.1437 |
| 3 | O | 0.1948 | 0.9531 | 0.2424 |
| 4 | O | 0.0758 | 0.9993 | 0.8419 |
| 5 | O | 0.1056 | 0.5456 | 0.8984 |
| 6 | O | 0.9250 | 0.1816 | 0.5146 |
| 7 | O | 0.7112 | 0.5803 | 0.4742 |
| 8 | O | 0.7077 | 0.7571 | 0.9548 |
| 9 | O | 0.2053 | 0.6170 | 0.5038 |
| 10 | Zn | 0.4996 | 0.5301 | 0.6684 |
| 11 | Zn | 0.8462 | 0.2319 | 0.8253 |
| 12 | Zn | 0.1984 | 0.9800 | 0.5579 |
| 13 | As | 0.0196 | 0.8092 | 0.9900 |
| 14 | As | 0.9233 | 0.4184 | 0.4091 |
| 15 | Ag | 0.5864 | 0.8631 | 0.2721 |
| 16 | Ag | 0.4130 | 0.3422 | 0.0634 |

It was repeated 3×3×2 times, which gives 288 atoms and a box 12.5 Å wide at its narrowest. The time step was 2 fs, set by the lightest atom.

### Heating until it flows

Three independent runs began at 100 K and were heated at 20 K/ps at zero pressure, with the cell free to change size and shape. The first run's table has every element. Each row is a mean over 2 ps. An element's order is the projection of its 20 strongest Bragg amplitudes on those of the crystal at rest, Re Σ F(hkl) F₀(hkl)* / Σ |F₀(hkl)|². Vibration lowers it gently, and melting takes it to 0. Its move is the mean squared shift, in Å², of its atoms' mean positions since two rows before. The order counts as lost from where its mean over the atoms stays under 0.25, which sliding layers or turning groups can bring about too. The box flows from where every element's move stays over 1.5 Å².

| T (K) | Enthalpy (meV/atom) | V (Å³/atom) | O order | Zn order | As order | Ag order | Mean order | O move | Zn move | As move | Ag move |
| --- | --- | --- | --- | --- | --- | --- | --- | --- | --- | --- | --- |
| 120 | 0.0 | 12.640 | 0.99 | 0.99 | 1.00 | 0.98 | 0.99 | 0.00 | 0.00 | 0.00 | 0.00 |
| 160 | 11.7 | 12.677 | 0.98 | 0.99 | 0.99 | 0.97 | 0.98 | 0.00 | 0.00 | 0.00 | 0.00 |
| 200 | 22.7 | 12.694 | 0.98 | 0.98 | 0.99 | 0.96 | 0.98 | 0.00 | 0.00 | 0.00 | 0.00 |
| 240 | 31.3 | 12.691 | 0.97 | 0.98 | 0.99 | 0.96 | 0.98 | 0.00 | 0.00 | 0.00 | 0.00 |
| 280 | 40.4 | 12.702 | 0.97 | 0.98 | 0.99 | 0.96 | 0.97 | 0.00 | 0.00 | 0.00 | 0.00 |
| 320 | 56.5 | 12.715 | 0.96 | 0.97 | 0.99 | 0.95 | 0.97 | 0.00 | 0.00 | 0.00 | 0.00 |
| 360 | 64.8 | 12.731 | 0.96 | 0.97 | 0.98 | 0.94 | 0.96 | 0.00 | 0.00 | 0.00 | 0.00 |
| 400 | 74.5 | 12.767 | 0.96 | 0.97 | 0.98 | 0.93 | 0.96 | 0.00 | 0.00 | 0.00 | 0.00 |
| 440 | 86.0 | 12.775 | 0.95 | 0.96 | 0.98 | 0.90 | 0.95 | 0.00 | 0.00 | 0.00 | 0.01 |
| 480 | 96.5 | 12.798 | 0.95 | 0.96 | 0.98 | 0.90 | 0.95 | 0.00 | 0.00 | 0.00 | 0.01 |
| 520 | 104.7 | 12.814 | 0.94 | 0.95 | 0.98 | 0.88 | 0.94 | 0.00 | 0.00 | 0.00 | 0.01 |
| 560 | 118.8 | 12.832 | 0.94 | 0.95 | 0.97 | 0.89 | 0.94 | 0.00 | 0.00 | 0.00 | 0.01 |
| 600 | 131.4 | 12.865 | 0.93 | 0.95 | 0.97 | 0.87 | 0.93 | 0.00 | 0.00 | 0.00 | 0.01 |
| 640 | 136.7 | 12.857 | 0.93 | 0.94 | 0.97 | 0.88 | 0.93 | 0.00 | 0.00 | 0.00 | 0.01 |
| 680 | 147.3 | 12.822 | 0.92 | 0.93 | 0.97 | 0.87 | 0.92 | 0.00 | 0.00 | 0.00 | 0.01 |
| 720 | 165.3 | 12.984 | 0.91 | 0.92 | 0.96 | 0.83 | 0.91 | 0.00 | 0.00 | 0.00 | 0.02 |
| 760 | 172.5 | 13.017 | 0.91 | 0.92 | 0.97 | 0.83 | 0.91 | 0.00 | 0.00 | 0.00 | 0.02 |
| 800 | 179.9 | 12.980 | 0.90 | 0.92 | 0.96 | 0.82 | 0.90 | 0.00 | 0.01 | 0.00 | 0.03 |
| 840 | 197.0 | 12.972 | 0.90 | 0.90 | 0.96 | 0.80 | 0.89 | 0.00 | 0.01 | 0.00 | 0.03 |
| 880 | 203.0 | 13.072 | 0.89 | 0.90 | 0.95 | 0.80 | 0.89 | 0.00 | 0.01 | 0.00 | 0.03 |
| 920 | 211.7 | 13.125 | 0.89 | 0.90 | 0.95 | 0.76 | 0.88 | 0.01 | 0.01 | 0.00 | 0.03 |
| 960 | 224.1 | 13.173 | 0.88 | 0.87 | 0.95 | 0.74 | 0.87 | 0.01 | 0.02 | 0.00 | 0.07 |
| 1000 | 238.5 | 13.040 | 0.87 | 0.86 | 0.95 | 0.76 | 0.87 | 0.01 | 0.02 | 0.00 | 0.06 |
| 1040 | 252.5 | 13.062 | 0.87 | 0.87 | 0.95 | 0.79 | 0.87 | 0.01 | 0.02 | 0.00 | 0.08 |
| 1080 | 269.9 | 13.125 | 0.86 | 0.86 | 0.94 | 0.74 | 0.85 | 0.01 | 0.01 | 0.00 | 0.05 |
| 1120 | 272.3 | 13.129 | 0.86 | 0.85 | 0.94 | 0.70 | 0.85 | 0.01 | 0.03 | 0.00 | 0.08 |
| 1160 | 283.8 | 13.189 | 0.85 | 0.84 | 0.94 | 0.69 | 0.84 | 0.01 | 0.02 | 0.01 | 0.08 |
| 1200 | 300.5 | 13.163 | 0.85 | 0.85 | 0.94 | 0.71 | 0.84 | 0.01 | 0.02 | 0.00 | 0.06 |
| 1240 | 308.7 | 13.179 | 0.84 | 0.84 | 0.94 | 0.70 | 0.83 | 0.01 | 0.02 | 0.01 | 0.06 |
| 1280 | 329.9 | 13.330 | 0.82 | 0.82 | 0.92 | 0.72 | 0.82 | 0.01 | 0.02 | 0.01 | 0.05 |
| 1320 | 331.2 | 13.296 | 0.82 | 0.80 | 0.93 | 0.67 | 0.81 | 0.02 | 0.03 | 0.01 | 0.07 |
| 1360 | 346.1 | 13.403 | 0.80 | 0.76 | 0.92 | 0.64 | 0.79 | 0.02 | 0.04 | 0.01 | 0.06 |
| 1400 | 357.1 | 13.477 | 0.80 | 0.76 | 0.91 | 0.60 | 0.78 | 0.02 | 0.06 | 0.01 | 0.16 |
| 1440 | 396.1 | 13.732 | 0.73 | 0.69 | 0.88 | 0.55 | 0.72 | 0.05 | 0.24 | 0.02 | 0.53 |
| 1480 | 401.9 | 13.787 | 0.70 | 0.65 | 0.86 | 0.40 | 0.67 | 0.07 | 0.44 | 0.05 | 1.74 |
| 1520 | 434.0 | 14.205 | 0.58 | 0.49 | 0.81 | 0.30 | 0.56 | 0.19 | 0.81 | 0.10 | 4.16 |
| 1560 | 444.1 | 14.566 | 0.48 | 0.31 | 0.72 | 0.11 | 0.43 | 0.63 | 1.89 | 0.24 | 5.82 |
| 1600 | 464.4 | 14.985 | 0.36 | 0.18 | 0.61 | 0.03 | 0.32 | 1.09 | 2.16 | 0.37 | 5.86 |
| 1640 | 480.0 | 14.754 | 0.32 | 0.16 | 0.57 | 0.07 | 0.29 | 1.36 | 2.32 | 0.28 | 5.62 |
| 1680 | 511.7 | 14.909 | 0.24 | 0.14 | 0.52 | 0.00 | 0.23 | 1.34 | 3.17 | 0.33 | 9.21 |
| 1720 | 514.5 | 14.919 | 0.21 | 0.14 | 0.51 | 0.03 | 0.21 | 1.29 | 2.57 | 0.37 | 9.63 |
| 1760 | 543.6 | 14.909 | 0.10 | 0.09 | 0.38 | 0.01 | 0.12 | 1.90 | 2.51 | 0.79 | 8.29 |
| 1800 | 538.6 | 14.772 | 0.10 | 0.07 | 0.29 | -0.02 | 0.10 | 2.58 | 3.60 | 0.99 | 13.00 |
| 1840 | 544.0 | 14.795 | 0.08 | 0.02 | 0.22 | -0.01 | 0.07 | 2.92 | 3.46 | 1.15 | 11.41 |
| 1880 | 579.9 | 15.375 | -0.01 | 0.00 | 0.13 | 0.00 | 0.01 | 3.16 | 4.86 | 1.52 | 10.34 |
| 1920 | 601.7 | 15.562 | 0.01 | 0.03 | 0.09 | -0.01 | 0.02 | 4.51 | 4.94 | 2.13 | 7.49 |
| 1960 | 612.2 | 15.443 | 0.01 | 0.02 | 0.05 | 0.00 | 0.02 | 4.81 | 7.42 | 2.53 | 10.60 |
| 2000 | 612.5 | 16.010 | -0.02 | 0.00 | 0.04 | 0.02 | 0.00 | 4.83 | 5.56 | 2.16 | 15.34 |
| 2040 | 631.7 | 15.917 | -0.02 | 0.02 | 0.03 | 0.00 | 0.00 | 7.17 | 8.37 | 3.90 | 19.43 |

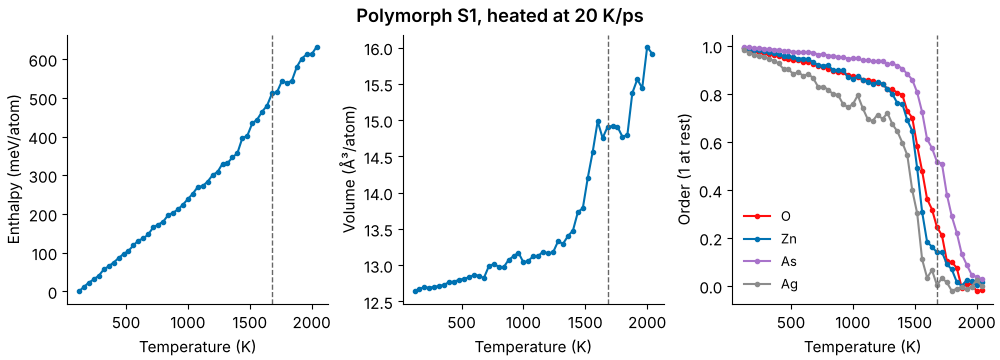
The enthalpy (from the first point), volume and each element's order as polymorph S1 is heated at 20 K/ps in the learned potential. The dashed line, at 1680 K, is where the order's mean over the atoms falls under 0.25 for good.

Heated at 20 K/ps, the crystal lost its order at about 1680 K, and all its atoms flowed from about 1880 K. A perfect crystal with no surface superheats at this rate, so it would melt below where it flowed.

Another run, with the order's mean over the atoms, and the least move among the elements:

| T (K) | Enthalpy (meV/atom) | V (Å³/atom) | Mean order | Move |
| --- | --- | --- | --- | --- |
| 120 | 0.0 | 12.635 | 0.99 | 0.00 |
| 160 | 12.0 | 12.669 | 0.98 | 0.00 |
| 200 | 21.5 | 12.696 | 0.98 | 0.00 |
| 240 | 29.6 | 12.723 | 0.98 | 0.00 |
| 280 | 42.7 | 12.734 | 0.97 | 0.00 |
| 320 | 52.4 | 12.737 | 0.97 | 0.00 |
| 360 | 63.5 | 12.670 | 0.97 | 0.00 |
| 400 | 77.2 | 12.729 | 0.96 | 0.00 |
| 440 | 84.7 | 12.723 | 0.95 | 0.00 |
| 480 | 93.7 | 12.705 | 0.95 | 0.00 |
| 520 | 104.4 | 12.727 | 0.94 | 0.00 |
| 560 | 111.7 | 12.799 | 0.94 | 0.00 |
| 600 | 130.8 | 12.867 | 0.93 | 0.00 |
| 640 | 139.0 | 12.862 | 0.92 | 0.00 |
| 680 | 144.6 | 12.820 | 0.93 | 0.00 |
| 720 | 162.7 | 12.963 | 0.91 | 0.00 |
| 760 | 181.0 | 12.981 | 0.90 | 0.00 |
| 800 | 188.9 | 13.027 | 0.90 | 0.00 |
| 840 | 198.6 | 12.904 | 0.90 | 0.00 |
| 880 | 202.1 | 12.997 | 0.89 | 0.00 |
| 920 | 216.8 | 13.102 | 0.89 | 0.00 |
| 960 | 229.1 | 12.995 | 0.88 | 0.00 |
| 1000 | 249.5 | 13.017 | 0.87 | 0.00 |
| 1040 | 251.9 | 13.057 | 0.87 | 0.00 |
| 1080 | 265.7 | 13.129 | 0.86 | 0.00 |
| 1120 | 272.1 | 13.125 | 0.86 | 0.00 |
| 1160 | 285.4 | 13.155 | 0.86 | 0.00 |
| 1200 | 313.8 | 13.211 | 0.83 | 0.00 |
| 1240 | 307.2 | 13.283 | 0.84 | 0.01 |
| 1280 | 314.6 | 13.199 | 0.83 | 0.00 |
| 1320 | 329.0 | 13.203 | 0.83 | 0.01 |
| 1360 | 342.4 | 13.323 | 0.80 | 0.01 |
| 1400 | 373.7 | 13.377 | 0.78 | 0.01 |
| 1440 | 382.7 | 13.445 | 0.76 | 0.02 |
| 1480 | 381.5 | 13.540 | 0.78 | 0.01 |
| 1520 | 373.8 | 13.522 | 0.76 | 0.02 |
| 1560 | 413.5 | 13.725 | 0.67 | 0.05 |
| 1600 | 465.4 | 14.068 | 0.57 | 0.12 |
| 1640 | 476.9 | 14.622 | 0.41 | 0.30 |
| 1680 | 504.8 | 14.902 | 0.29 | 0.44 |
| 1720 | 527.5 | 15.153 | 0.17 | 0.60 |
| 1760 | 542.8 | 15.316 | 0.09 | 1.31 |
| 1800 | 555.5 | 15.052 | 0.05 | 1.14 |
| 1840 | 561.9 | 15.472 | 0.05 | 1.00 |
| 1880 | 592.1 | 15.878 | 0.05 | 1.61 |
| 1920 | 603.1 | 15.791 | 0.01 | 2.10 |
| 1960 | 595.4 | 15.304 | 0.01 | 2.80 |
| 2000 | 619.5 | 15.326 | 0.02 | 2.82 |
| 2040 | 615.0 | 15.288 | 0.03 | 2.14 |

Another run, with the order's mean over the atoms, and the least move among the elements:

| T (K) | Enthalpy (meV/atom) | V (Å³/atom) | Mean order | Move |
| --- | --- | --- | --- | --- |
| 120 | 0.0 | 12.640 | 0.99 | 0.00 |
| 160 | 11.3 | 12.673 | 0.98 | 0.00 |
| 200 | 19.9 | 12.661 | 0.98 | 0.00 |
| 240 | 29.8 | 12.701 | 0.97 | 0.00 |
| 280 | 41.3 | 12.736 | 0.97 | 0.00 |
| 320 | 53.5 | 12.744 | 0.97 | 0.00 |
| 360 | 66.0 | 12.760 | 0.96 | 0.00 |
| 400 | 68.6 | 12.753 | 0.96 | 0.00 |
| 440 | 83.6 | 12.755 | 0.95 | 0.00 |
| 480 | 97.9 | 12.794 | 0.95 | 0.00 |
| 520 | 104.4 | 12.850 | 0.94 | 0.00 |
| 560 | 122.8 | 12.887 | 0.93 | 0.00 |
| 600 | 126.8 | 12.907 | 0.94 | 0.00 |
| 640 | 140.3 | 12.916 | 0.93 | 0.00 |
| 680 | 155.7 | 12.968 | 0.92 | 0.00 |
| 720 | 160.2 | 12.966 | 0.92 | 0.00 |
| 760 | 174.8 | 12.887 | 0.91 | 0.00 |
| 800 | 186.4 | 13.022 | 0.90 | 0.00 |
| 840 | 198.2 | 13.058 | 0.88 | 0.00 |
| 880 | 216.7 | 13.032 | 0.87 | 0.00 |
| 920 | 212.5 | 13.039 | 0.88 | 0.00 |
| 960 | 221.5 | 12.915 | 0.89 | 0.00 |
| 1000 | 237.8 | 13.032 | 0.88 | 0.00 |
| 1040 | 253.2 | 13.143 | 0.86 | 0.00 |
| 1080 | 269.9 | 13.128 | 0.86 | 0.00 |
| 1120 | 282.8 | 13.233 | 0.84 | 0.00 |
| 1160 | 296.4 | 13.221 | 0.84 | 0.00 |
| 1200 | 298.5 | 13.365 | 0.81 | 0.01 |
| 1240 | 305.2 | 13.371 | 0.83 | 0.01 |
| 1280 | 320.7 | 13.306 | 0.81 | 0.02 |
| 1320 | 329.6 | 13.243 | 0.82 | 0.01 |
| 1360 | 367.5 | 13.389 | 0.80 | 0.01 |
| 1400 | 362.3 | 13.436 | 0.79 | 0.01 |
| 1440 | 384.5 | 13.564 | 0.76 | 0.02 |
| 1480 | 396.9 | 13.784 | 0.69 | 0.04 |
| 1520 | 399.0 | 14.019 | 0.63 | 0.08 |
| 1560 | 443.7 | 14.218 | 0.50 | 0.31 |
| 1600 | 476.1 | 14.377 | 0.33 | 0.37 |
| 1640 | 496.9 | 15.062 | 0.25 | 0.51 |
| 1680 | 492.8 | 15.172 | 0.25 | 0.49 |
| 1720 | 526.0 | 15.189 | 0.17 | 0.54 |
| 1760 | 554.3 | 15.586 | 0.13 | 0.99 |
| 1800 | 540.7 | 15.537 | 0.09 | 1.08 |
| 1840 | 544.5 | 15.072 | 0.03 | 0.85 |
| 1880 | 571.6 | 15.620 | 0.03 | 1.77 |
| 1920 | 579.5 | 15.258 | 0.02 | 2.14 |
| 1960 | 605.3 | 15.263 | 0.01 | 1.56 |
| 2000 | 622.1 | 15.337 | 0.00 | 2.11 |
| 2040 | 621.0 | 15.317 | 0.02 | 1.87 |

Read in the same way, the runs give:

| Run | Order lost (K) | Flows (K) |
| --- | --- | --- |
| 1 | 1680 | 1880 |
| 2 | 1720 | 1880 |
| 3 | 1640 | 1880 |

Over 3 independent heating runs the order was lost at 1680 ± 23 K. That error is the runs' scatter, and leaves out the potential's own. It is the standard error of the mean, or half the step between rows if that is larger.

### The crystal beside its own melt

A second copy of the box was melted, and cooled to 1280 K. That melt and the crystal were each followed there for 8 ps at zero pressure. The enthalpy is from the crystal at rest. Errors are from five blocks, and are doubled, since blocks so short are correlated.

|  | Enthalpy (meV/atom) | V (Å³/atom) |
| --- | --- | --- |
| Crystal | 354.6 ± 6.4 | 13.570 ± 0.161 |
| Melt | 410.0 ± 4.6 | 14.730 ± 0.113 |

So the heat of melting at that temperature is 410.0 − 354.6 = 55 ± 8 meV per atom, and the volume changes by 14.730/13.570 − 1 = 9%. A melt that is thick at that temperature may not have had time to settle, which those errors leave out.

A surface takes away the barrier to melting, so such a melt was stacked on a slab of the crystal 25.5 Å thick, cut across the c axis where that leaves the least dipole. That gave 864 atoms, 40.8 Å long, with two interfaces of 301 Å². Copies settled for 4 ps at each temperature and then ran for 40 ps at zero pressure. Melting takes up heat and freezing gives it out, so the enthalpy shows which side grows. The table has it in meV per atom, from the mean of each run's first three values.

| Time (ps) | 1030 K | 1160 K | 1290 K | 1420 K | 1550 K | 1670 K |
| --- | --- | --- | --- | --- | --- | --- |
| 1 | -2.5 | 2.0 | -1.2 | 2.5 | 6.7 | -2.1 |
| 3 | 1.6 | -0.9 | 3.8 | -2.0 | 1.7 | -5.3 |
| 5 | 0.9 | -1.2 | -2.6 | -0.5 | -8.4 | 7.4 |
| 7 | -3.3 | -10.5 | -3.7 | -2.7 | 3.1 | -8.5 |
| 9 | -8.6 | -8.5 | 5.4 | -0.9 | 4.5 | -0.1 |
| 11 | -16.8 | -4.7 | 11.0 | 7.4 | 8.6 | -6.4 |
| 13 | -12.1 | -4.9 | 0.8 | -14.5 | 6.3 | 7.8 |
| 15 | -6.1 | 0.0 | 2.7 | -1.6 | 6.9 | 10.3 |
| 17 | -9.8 | -7.7 | -4.4 | -4.8 | 8.5 | -3.3 |
| 19 | -6.2 | -11.6 | -4.8 | 2.6 | 14.0 | 3.2 |
| 21 | -8.2 | -3.4 | 4.0 | 7.5 | 18.7 | 2.2 |
| 23 | -10.1 | -12.4 | 5.7 | 15.6 | 10.7 | 2.5 |
| 25 | -3.9 | -15.6 | 4.9 | 14.5 | 16.9 | -3.6 |
| 27 | -10.5 | -8.5 | 9.1 | 7.4 | 1.9 | -4.2 |
| 29 | -11.1 | -9.9 | 0.2 | 1.0 | 3.7 | -2.4 |
| 31 | -6.2 | -14.2 | 11.4 | 8.4 | 4.3 | 2.0 |
| 33 | -6.6 | -7.7 | 2.6 | -1.2 | 7.8 | 1.4 |
| 35 | -7.5 | -11.2 | 7.3 | 7.2 | 6.0 | 1.0 |
| 37 | -5.9 | -11.5 | 6.1 | 13.7 | 0.9 | -1.8 |
| 39 | -3.7 | -15.1 | 7.4 | 8.3 | 3.1 | -3.9 |

The mean of the last three values, over the heat of melting of 55 meV per atom, is the run's rise, which is about the share of the box that melted between those times. It misses what melted sooner, so it can be small in a hot run whose slab has gone. Its error is from the scatter between successive values, taken 1.6 times since they are correlated. The table also gives the share of each element's atoms in the slab that ended within 1.5 Å of where they began, and the share of the melt's atoms within 0.7 Å of the crystal's lattice, carried on beyond its faces, at the start and at the end. A run melts if its rise is over 6% and over twice its error. If instead no element kept 30% of its places, its slab counts as gone, by melting while it settled, provided that a colder run melted. Otherwise it has only left its places, as sliding would do too. It grows if half the melt ends on the lattice, or if the enthalpy fell by 6% and the share on the lattice rose by 10 points, since a cold melt also gives out heat by relaxing.

| T (K) | Rise (%) | O kept (%) | Zn kept (%) | As kept (%) | Ag kept (%) | Melt on the lattice (%) | Verdict |
| --- | --- | --- | --- | --- | --- | --- | --- |
| 1030 | -10 ± 7 | 85 | 76 | 88 | 56 | 6 to 3 | steady |
| 1160 | -23 ± 8 | 73 | 69 | 79 | 38 | 3 to 3 | steady |
| 1290 | 13 ± 10 | 36 | 27 | 36 | 8 | 8 to 3 | steady |
| 1420 | 18 ± 14 | 13 | 15 | 33 | 0 | 5 to 6 | steady |
| 1550 | 6 ± 10 | 8 | 3 | 7 | 1 | 4 to 6 | left its places |
| 1670 | -3 ± 12 | 4 | 2 | 6 | 0 | 3 to 5 | left its places |

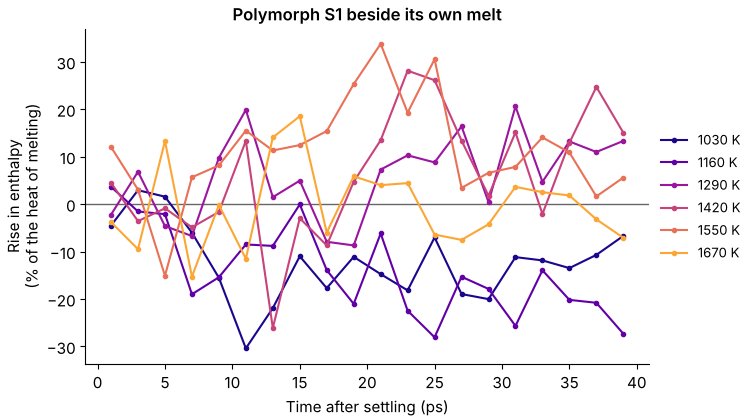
The enthalpy of a box of polymorph S1 and its melt against time, at 6 temperatures, from each run's start and as a share of the heat of melting. A rising line is melting, and a falling one is growth or a relaxing melt. A level line is a slab that neither melts nor grows, or one that has already gone.

Beside its own melt the slab's atoms left their places from 1550 K, but with no clear rise in the enthalpy. That may be melting, sliding or a change of structure, so the test gave no firm bound. A complex crystal grows far more slowly than it melts, and a slab this thin can melt a little below the bulk. This is melting to a liquid of the same composition, and a real sample may first split into other compounds, which takes longer than any of these runs.

### Runs at fixed temperatures

Independent runs began from the crystal at rest. Each settled for 10 ps and was measured for 20 ps at zero pressure, and then ran for 20 ps in its mean cell with a weak thermostat, so that the vibrations are undisturbed. The temperatures were chosen from the runs above. The enthalpy is measured from the crystal at rest, and errors are from five blocks.

| T set (K) | T found (K) | Enthalpy (meV/atom) | V (Å³/atom) | a (Å) | b (Å) | c (Å) | α (°) | β (°) | γ (°) |
| --- | --- | --- | --- | --- | --- | --- | --- | --- | --- |
| 300 | 299 | 78.6 ± 0.5 | 12.709 ± 0.006 | 5.654 ± 0.003 | 5.801 ± 0.005 | 6.739 ± 0.006 | 104.29 ± 0.10 | 103.96 ± 0.09 | 97.75 ± 0.09 |
| 525 | 526 | 139.7 ± 1.9 | 12.811 ± 0.009 | 5.642 ± 0.006 | 5.828 ± 0.009 | 6.767 ± 0.010 | 104.25 ± 0.13 | 103.79 ± 0.17 | 97.71 ± 0.19 |
| 750 | 749 | 201.4 ± 1.7 | 12.937 ± 0.012 | 5.656 ± 0.011 | 5.824 ± 0.010 | 6.825 ± 0.013 | 104.26 ± 0.21 | 103.95 ± 0.17 | 97.59 ± 0.22 |
| 950 | 943 | 256.9 ± 2.8 | 13.117 ± 0.015 | 5.682 ± 0.009 | 5.834 ± 0.004 | 6.890 ± 0.015 | 103.90 ± 0.15 | 104.69 ± 0.21 | 97.53 ± 0.20 |
| 1175 | 1169 | 323.3 ± 3.7 | 13.300 ± 0.022 | 5.711 ± 0.009 | 5.839 ± 0.018 | 6.976 ± 0.028 | 104.08 ± 0.22 | 105.52 ± 0.12 | 97.19 ± 0.31 |

A run that is still changing shows a drift. These are successive tenths of each measured stretch, as the enthalpy in meV per atom and V in Å³ per atom.

| Tenth | 300 K | 525 K | 750 K | 950 K | 1175 K |
| --- | --- | --- | --- | --- | --- |
| 1 | 78.3, 12.748 | 144.9, 12.825 | 198.2, 12.920 | 256.7, 13.012 | 332.5, 13.302 |
| 2 | 77.9, 12.705 | 138.9, 12.814 | 203.4, 12.988 | 263.1, 13.122 | 324.6, 13.296 |
| 3 | 79.4, 12.734 | 144.6, 12.861 | 196.7, 12.946 | 257.3, 13.122 | 320.1, 13.310 |
| 4 | 81.1, 12.712 | 146.7, 12.817 | 199.3, 12.946 | 259.0, 13.155 | 315.8, 13.348 |
| 5 | 79.3, 12.680 | 140.0, 12.794 | 211.4, 12.946 | 259.1, 13.154 | 327.3, 13.217 |
| 6 | 79.2, 12.713 | 139.0, 12.787 | 203.7, 12.975 | 267.2, 13.070 | 333.1, 13.256 |
| 7 | 76.5, 12.701 | 138.0, 12.825 | 197.6, 12.891 | 252.9, 13.068 | 326.5, 13.338 |
| 8 | 77.8, 12.699 | 134.2, 12.799 | 200.8, 12.898 | 240.5, 13.147 | 330.3, 13.386 |
| 9 | 78.1, 12.693 | 131.8, 12.829 | 198.2, 12.867 | 256.8, 13.191 | 312.0, 13.295 |
| 10 | 78.2, 12.706 | 139.3, 12.759 | 204.6, 12.994 | 256.7, 13.126 | 311.0, 13.257 |

Straight lines were put through the runs at 300, 525, 750, 950 and 1175 K. They take the two coldest runs, and further ones for as long as the framework stands, no element diffuses and the relaxed frame stays within 3 meV per atom of the coldest's (below). A line's slope is Σ (T − T̄) y / Σ (T − T̄)², where T is the temperature found and Σ (T − T̄)² = 465569 K². With y = ln V, the volume's expansion is 24.662/465569 = 53 ± 4 × 10⁻⁶/K. The same for a, b and c gives 13 ± 4, 7 ± 3 and 40 ± 4 × 10⁻⁶/K. With y the enthalpy in meV, the heat capacity is 130905/465569 = 0.2812 meV/K per atom, or 3.26 ± 0.04 k. The errors are from the blocks' errors, or from the points' scatter about the line where that is larger. These are means over that range with classical nuclei, and a classical harmonic crystal has exactly 3 k.

### Whether it survives

The last frame of each run was relaxed at 0 K, cell and all. A crystal that only vibrated returns to its starting energy, one that gathered defects ends above it, and an end below it is a lower structure or distortion that this box can hold. The framework counts as standing if the order's mean over the atoms is over 0.2 and some element's is over 0.3.

| T (K) | O order | Zn order | As order | Ag order | Mean order | Relaxed energy (meV/atom) | Relaxed V (Å³/atom) | Atoms off their sites |
| --- | --- | --- | --- | --- | --- | --- | --- | --- |
| 300 | 0.97 | 0.97 | 0.99 | 0.94 | 0.97 | 0.0 | 12.606 | 0 |
| 525 | 0.94 | 0.95 | 0.98 | 0.90 | 0.94 | 0.0 | 12.606 | 0 |
| 750 | 0.91 | 0.90 | 0.96 | 0.81 | 0.90 | 0.0 | 12.607 | 0 |
| 950 | 0.88 | 0.89 | 0.95 | 0.79 | 0.88 | 0.0 | 12.606 | 0 |
| 1175 | 0.84 | 0.83 | 0.94 | 0.68 | 0.83 | 0.0 | 12.606 | 0 |

The framework stood for 50 ps at 300, 525, 750, 950 and 1175 K. Relaxed at 0 K, the last frame from 300, 525, 750, 950 and 1175 K returned to the starting structure. No element's own diffusion was resolved while the framework stood.

### Thermal motion

The atoms' paths were followed over the last 40 ps of each run.

The mean squared displacement of O, in Å²:

| Time (ps) | 300 K | 525 K | 750 K | 950 K | 1175 K |
| --- | --- | --- | --- | --- | --- |
| 0.05 | 0.040 | 0.069 | 0.103 | 0.130 | 0.161 |
| 0.10 | 0.061 | 0.108 | 0.164 | 0.210 | 0.267 |
| 0.15 | 0.066 | 0.118 | 0.181 | 0.236 | 0.307 |
| 0.25 | 0.065 | 0.118 | 0.182 | 0.241 | 0.320 |
| 0.45 | 0.065 | 0.120 | 0.184 | 0.241 | 0.324 |
| 0.75 | 0.060 | 0.107 | 0.168 | 0.222 | 0.305 |
| 1.35 | 0.061 | 0.109 | 0.166 | 0.221 | 0.301 |
| 2.30 | 0.060 | 0.107 | 0.167 | 0.223 | 0.304 |
| 4.00 | 0.059 | 0.109 | 0.169 | 0.228 | 0.309 |
| 6.00 | 0.059 | 0.107 | 0.169 | 0.223 | 0.306 |
| 8.00 | 0.059 | 0.104 | 0.165 | 0.230 | 0.315 |
| 10.00 | 0.060 | 0.110 | 0.168 | 0.225 | 0.310 |
| 12.00 | 0.061 | 0.108 | 0.161 | 0.227 | 0.304 |
| 14.00 | 0.059 | 0.113 | 0.171 | 0.237 | 0.308 |
| 16.00 | 0.057 | 0.108 | 0.174 | 0.226 | 0.309 |

The mean squared displacement of Zn, in Å²:

| Time (ps) | 300 K | 525 K | 750 K | 950 K | 1175 K |
| --- | --- | --- | --- | --- | --- |
| 0.05 | 0.022 | 0.039 | 0.058 | 0.072 | 0.089 |
| 0.10 | 0.052 | 0.092 | 0.142 | 0.180 | 0.228 |
| 0.15 | 0.064 | 0.115 | 0.185 | 0.244 | 0.316 |
| 0.25 | 0.056 | 0.108 | 0.184 | 0.261 | 0.361 |
| 0.45 | 0.059 | 0.115 | 0.192 | 0.266 | 0.379 |
| 0.75 | 0.052 | 0.098 | 0.176 | 0.252 | 0.380 |
| 1.35 | 0.052 | 0.099 | 0.166 | 0.241 | 0.359 |
| 2.30 | 0.052 | 0.096 | 0.171 | 0.240 | 0.368 |
| 4.00 | 0.050 | 0.101 | 0.174 | 0.250 | 0.373 |
| 6.00 | 0.049 | 0.095 | 0.174 | 0.247 | 0.364 |
| 8.00 | 0.051 | 0.098 | 0.174 | 0.235 | 0.360 |
| 10.00 | 0.049 | 0.100 | 0.175 | 0.247 | 0.362 |
| 12.00 | 0.052 | 0.096 | 0.164 | 0.247 | 0.354 |
| 14.00 | 0.052 | 0.099 | 0.180 | 0.264 | 0.365 |
| 16.00 | 0.049 | 0.101 | 0.183 | 0.245 | 0.369 |

The mean squared displacement of As, in Å²:

| Time (ps) | 300 K | 525 K | 750 K | 950 K | 1175 K |
| --- | --- | --- | --- | --- | --- |
| 0.05 | 0.014 | 0.024 | 0.035 | 0.044 | 0.055 |
| 0.10 | 0.029 | 0.051 | 0.077 | 0.098 | 0.124 |
| 0.15 | 0.035 | 0.062 | 0.095 | 0.125 | 0.164 |
| 0.25 | 0.037 | 0.068 | 0.104 | 0.139 | 0.189 |
| 0.45 | 0.035 | 0.065 | 0.099 | 0.133 | 0.185 |
| 0.75 | 0.031 | 0.055 | 0.087 | 0.116 | 0.167 |
| 1.35 | 0.032 | 0.057 | 0.087 | 0.117 | 0.164 |
| 2.30 | 0.031 | 0.056 | 0.086 | 0.120 | 0.166 |
| 4.00 | 0.030 | 0.058 | 0.089 | 0.123 | 0.171 |
| 6.00 | 0.029 | 0.054 | 0.088 | 0.123 | 0.165 |
| 8.00 | 0.030 | 0.052 | 0.089 | 0.118 | 0.175 |
| 10.00 | 0.030 | 0.057 | 0.086 | 0.120 | 0.165 |
| 12.00 | 0.031 | 0.056 | 0.084 | 0.123 | 0.158 |
| 14.00 | 0.030 | 0.061 | 0.088 | 0.123 | 0.167 |
| 16.00 | 0.029 | 0.059 | 0.097 | 0.120 | 0.167 |

The mean squared displacement of Ag, in Å²:

| Time (ps) | 300 K | 525 K | 750 K | 950 K | 1175 K |
| --- | --- | --- | --- | --- | --- |
| 0.05 | 0.016 | 0.029 | 0.042 | 0.052 | 0.066 |
| 0.10 | 0.055 | 0.098 | 0.142 | 0.180 | 0.225 |
| 0.15 | 0.100 | 0.181 | 0.263 | 0.336 | 0.422 |
| 0.25 | 0.168 | 0.312 | 0.462 | 0.604 | 0.773 |
| 0.45 | 0.162 | 0.336 | 0.542 | 0.770 | 1.057 |
| 0.75 | 0.099 | 0.213 | 0.396 | 0.611 | 0.998 |
| 1.35 | 0.131 | 0.257 | 0.412 | 0.601 | 0.924 |
| 2.30 | 0.123 | 0.256 | 0.404 | 0.592 | 0.942 |
| 4.00 | 0.122 | 0.246 | 0.418 | 0.607 | 0.957 |
| 6.00 | 0.116 | 0.249 | 0.389 | 0.588 | 0.940 |
| 8.00 | 0.112 | 0.242 | 0.416 | 0.608 | 0.944 |
| 10.00 | 0.125 | 0.251 | 0.428 | 0.622 | 0.939 |
| 12.00 | 0.132 | 0.253 | 0.410 | 0.606 | 0.866 |
| 14.00 | 0.122 | 0.254 | 0.418 | 0.636 | 0.859 |
| 16.00 | 0.119 | 0.241 | 0.414 | 0.593 | 0.879 |

U is the variance of an atom's position along one direction, for the atoms that kept to one site, with their mean position over each picosecond within 1 Å of it, and B = 8π²U is the thermal factor that diffraction would measure. Their errors are from the scatter among copies of one site, and from how far the run was off its temperature, and are doubled, since the copies don't move independently. The counts and the furthest move compare an atom's mean position in the last picosecond with that in the first, so they leave out vibration and fast turning. D is a sixth of the slope of the mean squared displacement, between a tenth and four tenths of the run. It is resolved if it's over three times its error, from resampling the atoms, and ten atoms went beyond 2 Å, or if it's over twice its error and five went beyond 6 Å. The element then diffuses if two went beyond 6 Å, and otherwise D is an upper limit. Short of that, it changes place if any atom went beyond 2 Å, and strays if over a quarter of its atoms didn't keep to one site. Otherwise it vibrates, off its site if half its atoms ended over 0.5 Å from any.

| T (K) | Element | Atoms | Kept one site | Median from a site (Å) | U (Å²) | B (Å²) | Over 2 Å | Over 6 Å | Furthest (Å) | D (cm²/s) | Verdict |
| --- | --- | --- | --- | --- | --- | --- | --- | --- | --- | --- | --- |
| 300 | O | 162 | 162 | 0.02 | 0.0099 ± 0.0001 | 0.78 ± 0.01 | 0 | 0 | 0.1 | not resolved | vibrates |
| 300 | Zn | 54 | 54 | 0.02 | 0.0086 ± 0.0001 | 0.68 ± 0.01 | 0 | 0 | 0.1 | not resolved | vibrates |
| 300 | As | 36 | 36 | 0.01 | 0.0052 ± 0.0001 | 0.41 ± 0.01 | 0 | 0 | 0.0 | not resolved | vibrates |
| 300 | Ag | 36 | 36 | 0.05 | 0.0203 ± 0.0008 | 1.60 ± 0.06 | 0 | 0 | 0.2 | not resolved | vibrates |
| 525 | O | 162 | 162 | 0.04 | 0.0182 ± 0.0001 | 1.43 ± 0.01 | 0 | 0 | 0.2 | not resolved | vibrates |
| 525 | Zn | 54 | 54 | 0.03 | 0.0165 ± 0.0003 | 1.30 ± 0.02 | 0 | 0 | 0.4 | not resolved | vibrates |
| 525 | As | 36 | 36 | 0.02 | 0.0095 ± 0.0002 | 0.75 ± 0.01 | 0 | 0 | 0.1 | not resolved | vibrates |
| 525 | Ag | 36 | 36 | 0.09 | 0.0414 ± 0.0014 | 3.27 ± 0.11 | 0 | 0 | 0.3 | not resolved | vibrates |
| 750 | O | 162 | 162 | 0.06 | 0.0282 ± 0.0002 | 2.22 ± 0.02 | 0 | 0 | 0.2 | not resolved | vibrates |
| 750 | Zn | 54 | 54 | 0.06 | 0.0288 ± 0.0006 | 2.27 ± 0.05 | 0 | 0 | 0.3 | not resolved | vibrates |
| 750 | As | 36 | 36 | 0.05 | 0.0148 ± 0.0002 | 1.17 ± 0.02 | 0 | 0 | 0.1 | not resolved | vibrates |
| 750 | Ag | 36 | 36 | 0.16 | 0.0687 ± 0.0030 | 5.42 ± 0.24 | 0 | 0 | 0.5 | not resolved | vibrates |
| 950 | O | 162 | 162 | 0.09 | 0.0376 ± 0.0007 | 2.97 ± 0.05 | 0 | 0 | 0.3 | not resolved | vibrates |
| 950 | Zn | 54 | 54 | 0.08 | 0.0414 ± 0.0011 | 3.27 ± 0.09 | 0 | 0 | 0.5 | not resolved | vibrates |
| 950 | As | 36 | 36 | 0.06 | 0.0200 ± 0.0004 | 1.58 ± 0.04 | 0 | 0 | 0.2 | not resolved | vibrates |
| 950 | Ag | 36 | 36 | 0.17 | 0.1006 ± 0.0033 | 7.94 ± 0.26 | 0 | 0 | 0.9 | not resolved | vibrates |
| 1175 | O | 162 | 162 | 0.13 | 0.0513 ± 0.0008 | 4.05 ± 0.06 | 0 | 0 | 0.8 | not resolved | vibrates |
| 1175 | Zn | 54 | 54 | 0.14 | 0.0618 ± 0.0018 | 4.88 ± 0.14 | 0 | 0 | 0.7 | not resolved | vibrates |
| 1175 | As | 36 | 36 | 0.10 | 0.0282 ± 0.0006 | 2.23 ± 0.05 | 0 | 0 | 0.3 | not resolved | vibrates |
| 1175 | Ag | 36 | 21 | 0.29 | 0.1501 ± 0.0084 | 11.85 ± 0.67 | 0 | 0 | 1.7 | not resolved | strays |

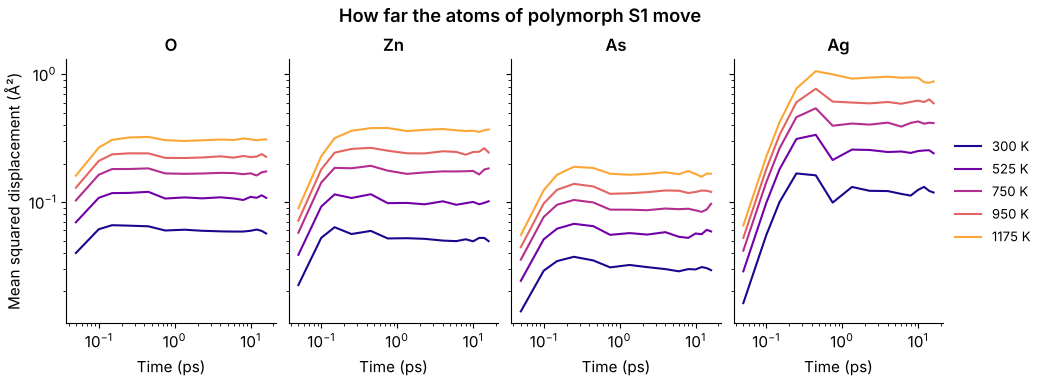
Each element's mean squared displacement against time in polymorph S1, with no defects put in. A level line is bounded motion, such as vibration or a group's turning, and one that keeps rising is hopping, diffusion or the sliding of layers or chains.

### Radial distributions

g(r) is the density of one element's atoms at a distance r from another's, over their mean density. It was gathered in the mean cell in steps of 0.05 Å, and is printed in steps of 0.1 Å from the first that isn't empty.

At 300 K:

| r (Å) | O–O | O–Zn | O–As | O–Ag | Zn–Zn | Zn–As | Zn–Ag | As–As | As–Ag | Ag–Ag |
| --- | --- | --- | --- | --- | --- | --- | --- | --- | --- | --- |
| 1.55 | 0 | 0 | 0.04 | 0 | 0 | 0 | 0 | 0 | 0 | 0 |
| 1.65 | 0 | 0 | 15.71 | 0 | 0 | 0 | 0 | 0 | 0 | 0 |
| 1.75 | 0 | 0.04 | 9.41 | 0 | 0 | 0 | 0 | 0 | 0 | 0 |
| 1.85 | 0 | 2.56 | 0.02 | 0 | 0 | 0 | 0 | 0 | 0 | 0 |
| 1.95 | 0 | 6.61 | 0 | 0 | 0 | 0 | 0 | 0 | 0 | 0 |
| 2.05 | 0 | 6.26 | 0 | 0 | 0 | 0 | 0 | 0 | 0 | 0 |
| 2.15 | 0 | 3.25 | 0 | 0.33 | 0 | 0 | 0 | 0 | 0 | 0 |
| 2.25 | 0 | 1.17 | 0 | 1.92 | 0 | 0 | 0 | 0 | 0 | 0 |
| 2.35 | 0 | 0.37 | 0 | 3.67 | 0 | 0 | 0 | 0 | 0 | 0 |
| 2.45 | 0.01 | 0.10 | 0 | 3.31 | 0 | 0 | 0 | 0 | 0 | 0 |
| 2.55 | 0.22 | 0.03 | 0 | 1.99 | 0 | 0 | 0 | 0 | 0 | 0.03 |
| 2.65 | 1.85 | 0.03 | 0 | 1.10 | 0.01 | 0 | 0 | 0 | 0 | 0.20 |
| 2.75 | 3.86 | 0.08 | 0.02 | 0.73 | 0.13 | 0 | 0.01 | 0 | 0.01 | 1.11 |
| 2.85 | 2.77 | 0.15 | 0.08 | 0.67 | 0.72 | 0.01 | 0.10 | 0 | 0.03 | 2.40 |
| 2.95 | 2.16 | 0.30 | 0.28 | 0.75 | 1.91 | 0.42 | 0.43 | 0 | 0.35 | 2.58 |
| 3.05 | 2.26 | 0.49 | 0.48 | 0.97 | 1.74 | 2.74 | 1.41 | 0 | 2.01 | 1.98 |
| 3.15 | 1.84 | 0.67 | 0.67 | 1.06 | 2.08 | 5.89 | 2.68 | 0 | 3.65 | 1.17 |
| 3.25 | 1.24 | 0.74 | 0.78 | 1.28 | 2.94 | 5.53 | 3.50 | 0 | 4.27 | 1.10 |
| 3.35 | 1.05 | 0.75 | 0.91 | 1.12 | 2.27 | 3.66 | 3.21 | 0 | 4.00 | 1.11 |
| 3.45 | 1.00 | 0.65 | 0.72 | 1.04 | 2.05 | 2.61 | 2.61 | 0 | 3.30 | 1.01 |
| 3.55 | 0.69 | 0.69 | 0.72 | 0.88 | 1.80 | 2.35 | 1.92 | 0 | 2.50 | 1.18 |
| 3.65 | 0.58 | 0.83 | 0.91 | 0.77 | 1.01 | 2.02 | 1.64 | 0.15 | 1.79 | 0.88 |
| 3.75 | 0.60 | 1.04 | 1.25 | 0.86 | 0.27 | 1.21 | 1.58 | 1.11 | 1.50 | 0.70 |
| 3.85 | 0.68 | 1.23 | 1.49 | 1.00 | 0.25 | 0.43 | 1.45 | 2.47 | 1.26 | 0.29 |
| 3.95 | 0.71 | 1.28 | 1.51 | 1.08 | 0.56 | 0.27 | 1.11 | 2.08 | 1.06 | 0.11 |
| 4.05 | 0.70 | 1.21 | 1.26 | 0.90 | 0.72 | 0.38 | 0.80 | 3.21 | 0.95 | 0.06 |
| 4.15 | 0.61 | 1.17 | 1.27 | 0.67 | 0.76 | 0.40 | 0.64 | 3.80 | 0.79 | 0.03 |
| 4.25 | 0.53 | 1.19 | 1.66 | 0.55 | 0.56 | 0.29 | 0.59 | 1.77 | 0.73 | 0 |
| 4.35 | 0.46 | 1.50 | 1.68 | 0.70 | 0.53 | 0.11 | 0.66 | 0.29 | 0.67 | 0 |
| 4.45 | 0.46 | 1.69 | 1.38 | 1.04 | 0.43 | 0.02 | 0.75 | 0.02 | 0.59 | 0 |
| 4.55 | 0.58 | 1.67 | 0.96 | 1.39 | 0.33 | 0.01 | 0.86 | 0 | 0.67 | 0 |
| 4.65 | 0.78 | 1.50 | 0.70 | 1.47 | 0.40 | 0.02 | 0.98 | 0 | 0.91 | 0 |
| 4.75 | 1.00 | 1.33 | 0.77 | 1.56 | 0.45 | 0.12 | 1.12 | 0 | 1.21 | 0 |
| 4.85 | 1.18 | 1.02 | 0.93 | 1.44 | 0.39 | 0.39 | 1.31 | 0 | 1.35 | 0 |
| 4.95 | 1.34 | 0.73 | 0.91 | 1.35 | 0.17 | 0.77 | 1.27 | 0 | 1.20 | 0.01 |
| 5.05 | 1.24 | 0.61 | 0.72 | 1.29 | 0.06 | 1.02 | 1.00 | 0 | 0.87 | 0.01 |
| 5.15 | 1.10 | 0.53 | 0.70 | 1.27 | 0.11 | 1.26 | 0.97 | 0 | 0.61 | 0.05 |
| 5.25 | 1.08 | 0.54 | 0.78 | 1.15 | 0.45 | 1.42 | 0.80 | 0.13 | 0.46 | 0.15 |
| 5.35 | 1.17 | 0.63 | 0.88 | 1.10 | 1.15 | 1.31 | 0.73 | 0.55 | 0.45 | 0.54 |
| 5.45 | 1.26 | 0.74 | 0.95 | 1.05 | 1.94 | 0.97 | 0.82 | 1.30 | 0.34 | 1.31 |
| 5.55 | 1.39 | 0.78 | 0.91 | 1.03 | 2.31 | 0.86 | 1.00 | 2.02 | 0.24 | 2.13 |
| 5.65 | 1.54 | 0.71 | 0.86 | 1.05 | 2.31 | 1.06 | 1.09 | 2.90 | 0.39 | 2.86 |
| 5.75 | 1.39 | 0.65 | 0.97 | 0.96 | 2.26 | 1.37 | 1.13 | 3.37 | 0.79 | 3.28 |
| 5.85 | 1.10 | 0.67 | 1.03 | 0.87 | 1.80 | 1.52 | 1.16 | 3.05 | 1.25 | 2.79 |
| 5.95 | 0.91 | 0.80 | 0.97 | 0.70 | 1.14 | 1.56 | 1.29 | 1.45 | 1.57 | 2.23 |

At 525 K:

| r (Å) | O–O | O–Zn | O–As | O–Ag | Zn–Zn | Zn–As | Zn–Ag | As–As | As–Ag | Ag–Ag |
| --- | --- | --- | --- | --- | --- | --- | --- | --- | --- | --- |
| 1.55 | 0 | 0 | 0.22 | 0 | 0 | 0 | 0 | 0 | 0 | 0 |
| 1.65 | 0 | 0 | 14.61 | 0 | 0 | 0 | 0 | 0 | 0 | 0 |
| 1.75 | 0 | 0.19 | 10.22 | 0 | 0 | 0 | 0 | 0 | 0 | 0 |
| 1.85 | 0 | 2.92 | 0.24 | 0 | 0 | 0 | 0 | 0 | 0 | 0 |
| 1.95 | 0 | 6.13 | 0 | 0 | 0 | 0 | 0 | 0 | 0 | 0 |
| 2.05 | 0 | 5.49 | 0 | 0.06 | 0 | 0 | 0 | 0 | 0 | 0 |
| 2.15 | 0 | 3.22 | 0 | 0.63 | 0 | 0 | 0 | 0 | 0 | 0 |
| 2.25 | 0 | 1.43 | 0 | 2.09 | 0 | 0 | 0 | 0 | 0 | 0 |
| 2.35 | 0 | 0.63 | 0 | 3.00 | 0 | 0 | 0 | 0 | 0 | 0 |
| 2.45 | 0.03 | 0.27 | 0 | 2.79 | 0 | 0 | 0 | 0 | 0 | 0 |
| 2.55 | 0.44 | 0.11 | 0 | 2.09 | 0 | 0 | 0 | 0 | 0 | 0.03 |
| 2.65 | 1.95 | 0.11 | 0.01 | 1.33 | 0.03 | 0 | 0 | 0 | 0 | 0.29 |
| 2.75 | 3.38 | 0.12 | 0.03 | 1.02 | 0.19 | 0 | 0.04 | 0 | 0.02 | 1.02 |
| 2.85 | 2.93 | 0.20 | 0.14 | 0.88 | 0.78 | 0.11 | 0.33 | 0 | 0.09 | 1.88 |
| 2.95 | 2.16 | 0.30 | 0.27 | 0.83 | 1.69 | 0.76 | 0.79 | 0 | 0.88 | 2.21 |
| 3.05 | 1.94 | 0.43 | 0.46 | 0.89 | 2.07 | 2.82 | 1.60 | 0 | 2.11 | 1.95 |
| 3.15 | 1.74 | 0.55 | 0.59 | 1.02 | 2.34 | 4.84 | 2.36 | 0 | 3.32 | 1.75 |
| 3.25 | 1.44 | 0.68 | 0.74 | 1.15 | 2.23 | 5.27 | 2.98 | 0 | 3.91 | 1.25 |
| 3.35 | 1.10 | 0.75 | 0.77 | 1.08 | 2.11 | 3.55 | 2.88 | 0 | 3.89 | 1.28 |
| 3.45 | 0.99 | 0.69 | 0.79 | 1.03 | 2.05 | 2.85 | 2.45 | 0 | 3.23 | 1.04 |
| 3.55 | 0.81 | 0.68 | 0.85 | 0.94 | 1.91 | 2.62 | 2.03 | 0.04 | 2.61 | 0.87 |
| 3.65 | 0.67 | 0.84 | 0.96 | 0.87 | 1.11 | 1.99 | 1.76 | 0.30 | 2.01 | 0.76 |
| 3.75 | 0.63 | 1.03 | 1.13 | 0.86 | 0.48 | 1.24 | 1.62 | 1.14 | 1.50 | 0.53 |
| 3.85 | 0.64 | 1.23 | 1.40 | 0.95 | 0.36 | 0.83 | 1.36 | 2.10 | 1.15 | 0.45 |
| 3.95 | 0.66 | 1.29 | 1.45 | 0.96 | 0.50 | 0.41 | 1.11 | 2.32 | 1.06 | 0.30 |
| 4.05 | 0.63 | 1.19 | 1.34 | 0.84 | 0.68 | 0.39 | 0.94 | 2.67 | 0.84 | 0.11 |
| 4.15 | 0.62 | 1.20 | 1.32 | 0.78 | 0.79 | 0.28 | 0.84 | 3.06 | 0.79 | 0.05 |
| 4.25 | 0.56 | 1.26 | 1.59 | 0.72 | 0.62 | 0.23 | 0.76 | 2.09 | 0.73 | 0.03 |
| 4.35 | 0.53 | 1.39 | 1.61 | 0.83 | 0.51 | 0.11 | 0.76 | 0.94 | 0.72 | 0.01 |
| 4.45 | 0.54 | 1.57 | 1.31 | 1.06 | 0.39 | 0.07 | 0.79 | 0.21 | 0.67 | 0 |
| 4.55 | 0.64 | 1.61 | 1.05 | 1.26 | 0.29 | 0.05 | 0.89 | 0.03 | 0.85 | 0 |
| 4.65 | 0.80 | 1.53 | 0.84 | 1.36 | 0.32 | 0.06 | 0.93 | 0 | 0.88 | 0 |
| 4.75 | 0.96 | 1.31 | 0.80 | 1.44 | 0.35 | 0.20 | 0.98 | 0 | 1.09 | 0.01 |
| 4.85 | 1.10 | 1.08 | 0.86 | 1.41 | 0.34 | 0.44 | 1.04 | 0 | 1.13 | 0.03 |
| 4.95 | 1.20 | 0.85 | 0.86 | 1.36 | 0.25 | 0.66 | 1.01 | 0 | 1.05 | 0.05 |
| 5.05 | 1.18 | 0.69 | 0.74 | 1.29 | 0.18 | 0.93 | 0.99 | 0 | 0.94 | 0.11 |
| 5.15 | 1.12 | 0.58 | 0.77 | 1.20 | 0.28 | 1.25 | 1.01 | 0.04 | 0.71 | 0.26 |
| 5.25 | 1.11 | 0.59 | 0.80 | 1.17 | 0.62 | 1.27 | 0.99 | 0.19 | 0.54 | 0.57 |
| 5.35 | 1.20 | 0.65 | 0.92 | 1.11 | 1.13 | 1.19 | 0.98 | 0.73 | 0.53 | 0.91 |
| 5.45 | 1.29 | 0.68 | 0.97 | 1.06 | 1.62 | 1.10 | 0.95 | 1.33 | 0.35 | 1.45 |
| 5.55 | 1.39 | 0.69 | 0.92 | 1.05 | 2.05 | 1.03 | 0.96 | 2.03 | 0.36 | 1.92 |
| 5.65 | 1.40 | 0.69 | 0.90 | 1.04 | 2.21 | 1.17 | 1.00 | 2.43 | 0.45 | 2.33 |
| 5.75 | 1.38 | 0.68 | 0.95 | 0.94 | 2.06 | 1.30 | 1.06 | 2.91 | 0.74 | 2.54 |
| 5.85 | 1.18 | 0.70 | 0.95 | 0.85 | 1.86 | 1.37 | 1.16 | 2.76 | 1.06 | 2.30 |
| 5.95 | 1.01 | 0.79 | 0.92 | 0.78 | 1.36 | 1.49 | 1.25 | 1.91 | 1.30 | 2.22 |

At 750 K:

| r (Å) | O–O | O–Zn | O–As | O–Ag | Zn–Zn | Zn–As | Zn–Ag | As–As | As–Ag | Ag–Ag |
| --- | --- | --- | --- | --- | --- | --- | --- | --- | --- | --- |
| 1.55 | 0 | 0 | 0.46 | 0 | 0 | 0 | 0 | 0 | 0 | 0 |
| 1.65 | 0 | 0 | 13.55 | 0 | 0 | 0 | 0 | 0 | 0 | 0 |
| 1.75 | 0 | 0.37 | 10.79 | 0 | 0 | 0 | 0 | 0 | 0 | 0 |
| 1.85 | 0 | 3.19 | 0.62 | 0 | 0 | 0 | 0 | 0 | 0 | 0 |
| 1.95 | 0 | 5.77 | 0.01 | 0.01 | 0 | 0 | 0 | 0 | 0 | 0 |
| 2.05 | 0 | 4.87 | 0 | 0.17 | 0 | 0 | 0 | 0 | 0 | 0 |
| 2.15 | 0 | 3.03 | 0 | 0.95 | 0 | 0 | 0 | 0 | 0 | 0 |
| 2.25 | 0 | 1.54 | 0 | 2.04 | 0 | 0 | 0 | 0 | 0 | 0 |
| 2.35 | 0.01 | 0.80 | 0 | 2.62 | 0 | 0 | 0 | 0 | 0 | 0 |
| 2.45 | 0.10 | 0.44 | 0 | 2.53 | 0 | 0 | 0 | 0 | 0 | 0.01 |
| 2.55 | 0.63 | 0.26 | 0.01 | 1.98 | 0.01 | 0 | 0.01 | 0 | 0 | 0.32 |
| 2.65 | 1.92 | 0.20 | 0.02 | 1.45 | 0.07 | 0.01 | 0.05 | 0 | 0.03 | 0.76 |
| 2.75 | 3.10 | 0.20 | 0.07 | 1.14 | 0.39 | 0.04 | 0.16 | 0 | 0.06 | 1.55 |
| 2.85 | 2.90 | 0.22 | 0.15 | 1.00 | 0.85 | 0.33 | 0.40 | 0 | 0.27 | 1.52 |
| 2.95 | 2.16 | 0.33 | 0.29 | 0.92 | 1.57 | 1.14 | 0.87 | 0 | 1.06 | 2.41 |
| 3.05 | 1.84 | 0.44 | 0.41 | 0.96 | 1.79 | 2.79 | 1.52 | 0 | 2.36 | 1.65 |
| 3.15 | 1.70 | 0.54 | 0.60 | 0.99 | 2.21 | 4.53 | 2.11 | 0 | 3.29 | 1.40 |
| 3.25 | 1.44 | 0.58 | 0.70 | 0.99 | 2.33 | 4.44 | 2.38 | 0 | 3.73 | 1.20 |
| 3.35 | 1.23 | 0.69 | 0.74 | 1.01 | 2.18 | 3.65 | 2.51 | 0 | 3.50 | 1.27 |
| 3.45 | 1.05 | 0.72 | 0.82 | 0.97 | 2.05 | 2.91 | 2.47 | 0 | 3.13 | 0.96 |
| 3.55 | 0.84 | 0.77 | 0.80 | 0.96 | 1.69 | 2.44 | 2.22 | 0.12 | 2.59 | 0.73 |
| 3.65 | 0.70 | 0.89 | 0.98 | 0.91 | 1.34 | 2.04 | 1.85 | 0.33 | 2.05 | 0.68 |
| 3.75 | 0.66 | 1.00 | 1.13 | 0.92 | 0.74 | 1.31 | 1.67 | 0.92 | 1.63 | 0.40 |
| 3.85 | 0.60 | 1.12 | 1.29 | 0.93 | 0.48 | 0.93 | 1.43 | 1.88 | 1.25 | 0.39 |
| 3.95 | 0.63 | 1.17 | 1.37 | 0.90 | 0.57 | 0.60 | 1.25 | 2.32 | 0.93 | 0.30 |
| 4.05 | 0.59 | 1.25 | 1.35 | 0.86 | 0.52 | 0.40 | 1.06 | 2.78 | 0.88 | 0.26 |
| 4.15 | 0.60 | 1.25 | 1.37 | 0.85 | 0.61 | 0.31 | 0.87 | 2.81 | 0.75 | 0.11 |
| 4.25 | 0.57 | 1.28 | 1.51 | 0.86 | 0.50 | 0.24 | 0.84 | 1.97 | 0.71 | 0.10 |
| 4.35 | 0.55 | 1.38 | 1.50 | 0.95 | 0.51 | 0.17 | 0.88 | 1.14 | 0.71 | 0.07 |
| 4.45 | 0.58 | 1.50 | 1.36 | 1.05 | 0.41 | 0.15 | 0.89 | 0.53 | 0.77 | 0.03 |
| 4.55 | 0.67 | 1.54 | 1.12 | 1.15 | 0.34 | 0.10 | 0.88 | 0.08 | 0.85 | 0.03 |
| 4.65 | 0.81 | 1.46 | 0.94 | 1.28 | 0.37 | 0.17 | 0.89 | 0.02 | 0.84 | 0.03 |
| 4.75 | 0.95 | 1.30 | 0.92 | 1.34 | 0.36 | 0.24 | 0.91 | 0.01 | 0.94 | 0.08 |
| 4.85 | 1.06 | 1.12 | 0.87 | 1.40 | 0.29 | 0.40 | 0.97 | 0 | 1.03 | 0.08 |
| 4.95 | 1.15 | 0.92 | 0.82 | 1.33 | 0.28 | 0.62 | 0.96 | 0.01 | 0.92 | 0.21 |
| 5.05 | 1.17 | 0.76 | 0.75 | 1.27 | 0.28 | 0.91 | 0.97 | 0.02 | 0.96 | 0.29 |
| 5.15 | 1.17 | 0.67 | 0.74 | 1.23 | 0.45 | 1.10 | 1.00 | 0.12 | 0.82 | 0.53 |
| 5.25 | 1.15 | 0.62 | 0.82 | 1.19 | 0.78 | 1.20 | 0.98 | 0.28 | 0.63 | 0.70 |
| 5.35 | 1.21 | 0.64 | 0.88 | 1.12 | 1.03 | 1.16 | 1.03 | 0.69 | 0.57 | 1.11 |
| 5.45 | 1.28 | 0.66 | 0.92 | 1.09 | 1.49 | 1.11 | 0.99 | 1.24 | 0.50 | 1.25 |
| 5.55 | 1.34 | 0.67 | 0.96 | 1.06 | 1.85 | 1.14 | 1.04 | 2.01 | 0.50 | 1.75 |
| 5.65 | 1.35 | 0.68 | 0.95 | 0.96 | 1.97 | 1.22 | 1.12 | 2.36 | 0.62 | 1.81 |
| 5.75 | 1.32 | 0.70 | 0.95 | 0.92 | 1.98 | 1.26 | 1.06 | 2.64 | 0.74 | 2.08 |
| 5.85 | 1.18 | 0.75 | 0.93 | 0.86 | 1.80 | 1.39 | 1.12 | 2.43 | 0.98 | 1.82 |
| 5.95 | 1.06 | 0.82 | 0.92 | 0.79 | 1.41 | 1.38 | 1.24 | 2.02 | 1.02 | 1.89 |

At 950 K:

| r (Å) | O–O | O–Zn | O–As | O–Ag | Zn–Zn | Zn–As | Zn–Ag | As–As | As–Ag | Ag–Ag |
| --- | --- | --- | --- | --- | --- | --- | --- | --- | --- | --- |
| 1.55 | 0 | 0 | 0.77 | 0 | 0 | 0 | 0 | 0 | 0 | 0 |
| 1.65 | 0 | 0.01 | 13.23 | 0 | 0 | 0 | 0 | 0 | 0 | 0 |
| 1.75 | 0 | 0.59 | 10.49 | 0 | 0 | 0 | 0 | 0 | 0 | 0 |
| 1.85 | 0 | 3.37 | 1.19 | 0 | 0 | 0 | 0 | 0 | 0 | 0 |
| 1.95 | 0 | 5.53 | 0.03 | 0.02 | 0 | 0 | 0 | 0 | 0 | 0 |
| 2.05 | 0 | 4.59 | 0 | 0.28 | 0 | 0 | 0 | 0 | 0 | 0 |
| 2.15 | 0 | 2.84 | 0 | 1.02 | 0 | 0 | 0 | 0 | 0 | 0 |
| 2.25 | 0 | 1.52 | 0 | 1.93 | 0 | 0 | 0 | 0 | 0 | 0 |
| 2.35 | 0.02 | 0.84 | 0 | 2.54 | 0 | 0 | 0 | 0 | 0 | 0 |
| 2.45 | 0.15 | 0.54 | 0.01 | 2.25 | 0 | 0 | 0 | 0 | 0 | 0.02 |
| 2.55 | 0.71 | 0.36 | 0.01 | 1.86 | 0.03 | 0 | 0.01 | 0 | 0 | 0.21 |
| 2.65 | 1.94 | 0.26 | 0.03 | 1.52 | 0.12 | 0.01 | 0.11 | 0 | 0.03 | 0.86 |
| 2.75 | 2.93 | 0.27 | 0.09 | 1.30 | 0.31 | 0.07 | 0.23 | 0 | 0.16 | 1.28 |
| 2.85 | 2.71 | 0.30 | 0.17 | 1.10 | 0.83 | 0.46 | 0.43 | 0 | 0.49 | 1.53 |
| 2.95 | 2.20 | 0.34 | 0.29 | 0.99 | 1.54 | 1.37 | 0.92 | 0 | 1.15 | 1.92 |
| 3.05 | 1.83 | 0.45 | 0.41 | 0.93 | 1.93 | 2.80 | 1.57 | 0 | 2.42 | 1.97 |
| 3.15 | 1.62 | 0.48 | 0.54 | 0.96 | 2.19 | 4.20 | 2.00 | 0 | 3.15 | 1.55 |
| 3.25 | 1.48 | 0.59 | 0.63 | 0.96 | 2.16 | 4.18 | 2.20 | 0 | 3.53 | 1.52 |
| 3.35 | 1.30 | 0.67 | 0.66 | 0.92 | 2.04 | 3.62 | 2.39 | 0.02 | 3.31 | 1.19 |
| 3.45 | 1.12 | 0.72 | 0.74 | 1.01 | 2.00 | 2.86 | 2.29 | 0.03 | 3.01 | 0.85 |
| 3.55 | 0.89 | 0.78 | 0.87 | 0.98 | 1.74 | 2.38 | 2.24 | 0.08 | 2.52 | 0.68 |
| 3.65 | 0.76 | 0.90 | 0.98 | 0.96 | 1.36 | 1.95 | 1.79 | 0.30 | 2.02 | 0.63 |
| 3.75 | 0.62 | 0.99 | 1.12 | 0.92 | 0.91 | 1.36 | 1.60 | 0.93 | 1.59 | 0.62 |
| 3.85 | 0.61 | 1.08 | 1.24 | 0.94 | 0.59 | 0.94 | 1.48 | 1.74 | 1.24 | 0.37 |
| 3.95 | 0.60 | 1.19 | 1.32 | 0.93 | 0.48 | 0.63 | 1.25 | 1.91 | 1.16 | 0.31 |
| 4.05 | 0.60 | 1.21 | 1.33 | 0.91 | 0.57 | 0.51 | 1.08 | 2.60 | 0.93 | 0.23 |
| 4.15 | 0.57 | 1.27 | 1.41 | 0.88 | 0.53 | 0.45 | 1.06 | 2.51 | 0.72 | 0.14 |
| 4.25 | 0.57 | 1.29 | 1.44 | 0.88 | 0.58 | 0.27 | 0.97 | 2.11 | 0.79 | 0.15 |
| 4.35 | 0.57 | 1.41 | 1.46 | 0.94 | 0.47 | 0.25 | 0.85 | 1.37 | 0.74 | 0.08 |
| 4.45 | 0.63 | 1.46 | 1.42 | 1.06 | 0.40 | 0.18 | 0.83 | 0.78 | 0.78 | 0.05 |
| 4.55 | 0.69 | 1.48 | 1.20 | 1.12 | 0.38 | 0.17 | 0.86 | 0.37 | 0.83 | 0.08 |
| 4.65 | 0.80 | 1.41 | 1.04 | 1.24 | 0.33 | 0.19 | 0.86 | 0.10 | 0.87 | 0.05 |
| 4.75 | 0.92 | 1.30 | 0.97 | 1.32 | 0.37 | 0.27 | 0.87 | 0.03 | 0.94 | 0.10 |
| 4.85 | 1.00 | 1.11 | 0.86 | 1.34 | 0.31 | 0.41 | 0.97 | 0.01 | 0.96 | 0.17 |
| 4.95 | 1.09 | 0.95 | 0.84 | 1.32 | 0.29 | 0.68 | 0.99 | 0.01 | 0.90 | 0.23 |
| 5.05 | 1.16 | 0.83 | 0.79 | 1.30 | 0.38 | 0.79 | 0.98 | 0.04 | 0.90 | 0.35 |
| 5.15 | 1.17 | 0.74 | 0.76 | 1.25 | 0.50 | 0.97 | 1.06 | 0.13 | 0.83 | 0.61 |
| 5.25 | 1.19 | 0.67 | 0.80 | 1.13 | 0.72 | 1.18 | 1.04 | 0.30 | 0.72 | 0.77 |
| 5.35 | 1.22 | 0.64 | 0.83 | 1.13 | 1.05 | 1.21 | 1.01 | 0.63 | 0.66 | 0.98 |
| 5.45 | 1.28 | 0.65 | 0.88 | 1.08 | 1.41 | 1.08 | 1.10 | 1.13 | 0.54 | 1.22 |
| 5.55 | 1.31 | 0.65 | 0.92 | 1.04 | 1.66 | 1.14 | 1.10 | 1.70 | 0.55 | 1.54 |
| 5.65 | 1.33 | 0.66 | 0.94 | 0.95 | 1.84 | 1.21 | 1.08 | 2.44 | 0.63 | 1.72 |
| 5.75 | 1.32 | 0.69 | 0.96 | 0.91 | 1.94 | 1.31 | 1.11 | 2.62 | 0.74 | 1.73 |
| 5.85 | 1.22 | 0.76 | 0.93 | 0.87 | 1.71 | 1.34 | 1.13 | 2.59 | 0.94 | 1.78 |
| 5.95 | 1.09 | 0.82 | 0.93 | 0.83 | 1.53 | 1.35 | 1.19 | 2.11 | 0.96 | 1.76 |

At 1175 K:

| r (Å) | O–O | O–Zn | O–As | O–Ag | Zn–Zn | Zn–As | Zn–Ag | As–As | As–Ag | Ag–Ag |
| --- | --- | --- | --- | --- | --- | --- | --- | --- | --- | --- |
| 1.55 | 0 | 0 | 1.03 | 0 | 0 | 0 | 0 | 0 | 0 | 0 |
| 1.65 | 0 | 0.02 | 12.79 | 0 | 0 | 0 | 0 | 0 | 0 | 0 |
| 1.75 | 0 | 0.75 | 10.43 | 0 | 0 | 0 | 0 | 0 | 0 | 0 |
| 1.85 | 0 | 3.54 | 1.64 | 0 | 0 | 0 | 0 | 0 | 0 | 0 |
| 1.95 | 0 | 5.23 | 0.10 | 0.07 | 0 | 0 | 0 | 0 | 0 | 0 |
| 2.05 | 0 | 4.21 | 0 | 0.42 | 0 | 0 | 0 | 0 | 0 | 0 |
| 2.15 | 0 | 2.73 | 0 | 1.36 | 0 | 0 | 0 | 0 | 0 | 0 |
| 2.25 | 0.01 | 1.54 | 0 | 1.97 | 0 | 0 | 0 | 0 | 0 | 0 |
| 2.35 | 0.04 | 0.92 | 0 | 2.26 | 0 | 0 | 0.01 | 0 | 0 | 0 |
| 2.45 | 0.23 | 0.60 | 0.01 | 2.12 | 0.01 | 0 | 0.01 | 0 | 0 | 0.08 |
| 2.55 | 0.86 | 0.44 | 0.02 | 1.71 | 0.04 | 0.01 | 0.02 | 0 | 0.02 | 0.45 |
| 2.65 | 1.86 | 0.37 | 0.04 | 1.56 | 0.15 | 0.03 | 0.17 | 0 | 0.11 | 1.18 |
| 2.75 | 2.69 | 0.33 | 0.10 | 1.23 | 0.39 | 0.25 | 0.39 | 0 | 0.29 | 1.26 |
| 2.85 | 2.67 | 0.36 | 0.16 | 1.05 | 1.05 | 0.60 | 0.63 | 0 | 0.66 | 1.60 |
| 2.95 | 2.15 | 0.38 | 0.30 | 0.97 | 1.42 | 1.50 | 1.07 | 0 | 1.41 | 1.63 |
| 3.05 | 1.75 | 0.43 | 0.40 | 1.01 | 1.80 | 2.70 | 1.40 | 0 | 2.37 | 1.74 |
| 3.15 | 1.64 | 0.49 | 0.52 | 0.89 | 2.06 | 3.80 | 1.85 | 0 | 3.01 | 1.35 |
| 3.25 | 1.51 | 0.58 | 0.63 | 0.94 | 2.13 | 3.86 | 2.18 | 0 | 3.32 | 1.07 |
| 3.35 | 1.35 | 0.66 | 0.65 | 0.97 | 2.11 | 3.43 | 2.16 | 0.02 | 3.28 | 1.17 |
| 3.45 | 1.12 | 0.74 | 0.74 | 0.96 | 1.92 | 3.07 | 2.15 | 0.02 | 2.79 | 0.90 |
| 3.55 | 0.97 | 0.76 | 0.79 | 1.00 | 1.76 | 2.44 | 1.93 | 0.16 | 2.35 | 0.90 |
| 3.65 | 0.79 | 0.90 | 0.93 | 0.95 | 1.42 | 1.68 | 1.74 | 0.35 | 1.98 | 0.68 |
| 3.75 | 0.67 | 1.00 | 1.07 | 0.95 | 1.02 | 1.39 | 1.60 | 0.67 | 1.54 | 0.46 |
| 3.85 | 0.65 | 1.08 | 1.19 | 0.94 | 0.70 | 0.94 | 1.51 | 1.33 | 1.24 | 0.50 |
| 3.95 | 0.56 | 1.15 | 1.32 | 0.94 | 0.53 | 0.79 | 1.35 | 1.96 | 1.17 | 0.39 |
| 4.05 | 0.56 | 1.19 | 1.33 | 0.97 | 0.49 | 0.61 | 1.13 | 2.42 | 0.97 | 0.27 |
| 4.15 | 0.55 | 1.23 | 1.37 | 0.93 | 0.43 | 0.42 | 1.14 | 2.35 | 0.86 | 0.21 |
| 4.25 | 0.58 | 1.32 | 1.43 | 0.91 | 0.55 | 0.36 | 0.96 | 2.03 | 0.83 | 0.13 |
| 4.35 | 0.61 | 1.34 | 1.45 | 0.97 | 0.42 | 0.29 | 0.90 | 1.61 | 0.80 | 0.18 |
| 4.45 | 0.63 | 1.42 | 1.34 | 1.02 | 0.43 | 0.26 | 0.90 | 1.11 | 0.75 | 0.15 |
| 4.55 | 0.69 | 1.46 | 1.25 | 1.18 | 0.40 | 0.26 | 0.85 | 0.51 | 0.92 | 0.15 |
| 4.65 | 0.81 | 1.41 | 1.15 | 1.27 | 0.34 | 0.28 | 0.87 | 0.23 | 0.81 | 0.20 |
| 4.75 | 0.90 | 1.26 | 1.03 | 1.26 | 0.35 | 0.37 | 0.88 | 0.07 | 0.84 | 0.19 |
| 4.85 | 0.99 | 1.13 | 0.94 | 1.33 | 0.31 | 0.50 | 0.95 | 0.04 | 0.92 | 0.28 |
| 4.95 | 1.07 | 0.98 | 0.89 | 1.29 | 0.34 | 0.62 | 0.92 | 0.03 | 0.92 | 0.35 |
| 5.05 | 1.13 | 0.87 | 0.81 | 1.28 | 0.46 | 0.73 | 1.00 | 0.06 | 0.90 | 0.49 |
| 5.15 | 1.15 | 0.80 | 0.81 | 1.19 | 0.57 | 0.93 | 1.08 | 0.20 | 0.81 | 0.72 |
| 5.25 | 1.21 | 0.71 | 0.79 | 1.18 | 0.78 | 1.02 | 1.10 | 0.44 | 0.78 | 0.80 |
| 5.35 | 1.25 | 0.69 | 0.82 | 1.12 | 1.10 | 1.13 | 1.04 | 0.73 | 0.68 | 0.91 |
| 5.45 | 1.25 | 0.66 | 0.86 | 1.00 | 1.34 | 1.12 | 1.10 | 1.23 | 0.69 | 1.20 |
| 5.55 | 1.26 | 0.64 | 0.92 | 0.98 | 1.47 | 1.24 | 1.14 | 1.46 | 0.68 | 1.25 |
| 5.65 | 1.32 | 0.67 | 0.89 | 0.96 | 1.67 | 1.33 | 1.12 | 2.08 | 0.74 | 1.33 |
| 5.75 | 1.27 | 0.71 | 0.90 | 0.92 | 1.72 | 1.27 | 1.15 | 2.36 | 0.75 | 1.50 |
| 5.85 | 1.22 | 0.75 | 0.93 | 0.88 | 1.68 | 1.35 | 1.15 | 2.45 | 0.86 | 1.63 |
| 5.95 | 1.15 | 0.82 | 0.93 | 0.87 | 1.43 | 1.36 | 1.22 | 2.21 | 0.96 | 1.47 |

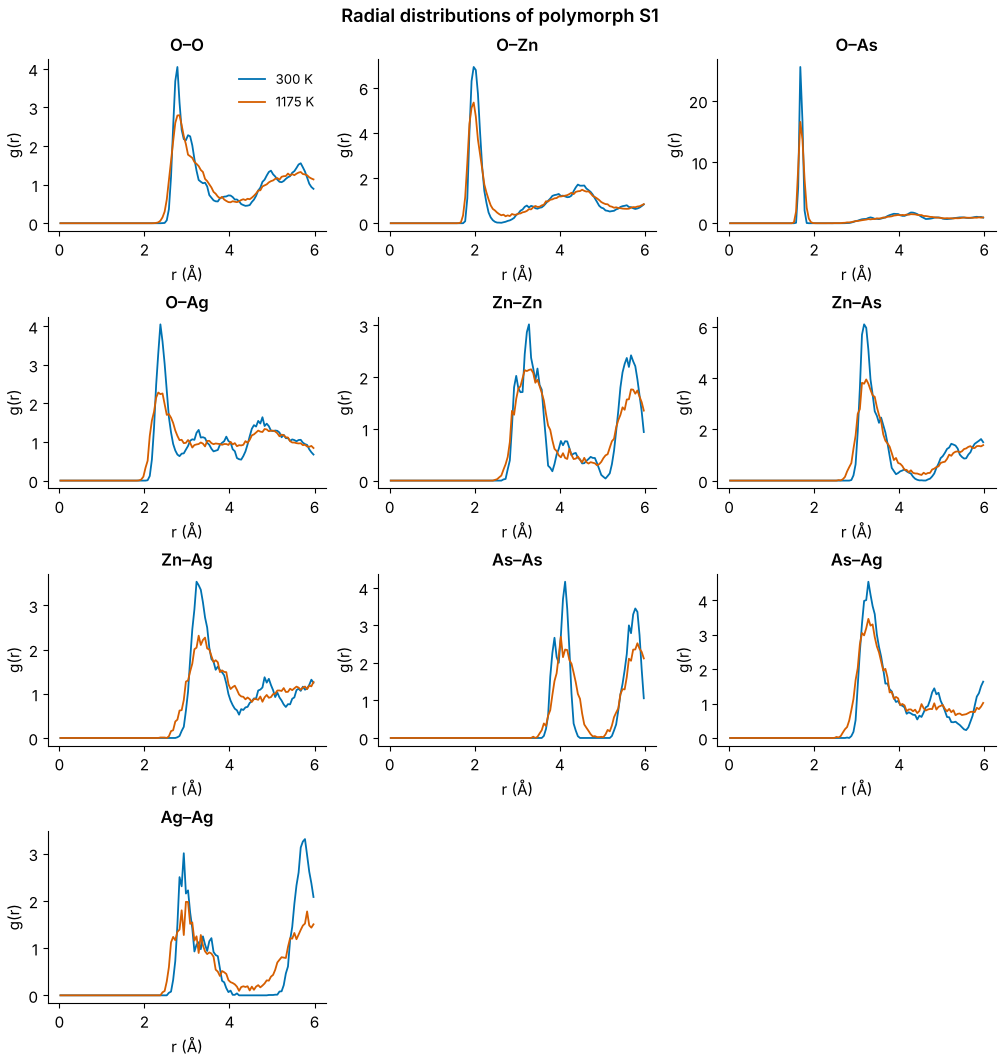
The radial distribution of each pair of elements in polymorph S1, at 300 and 1175 K.

The number of neighbours is the integral of 4πr²ρ g(r) out to the minimum after the first peak, on the finer steps. A peak under 0.8 doesn't count, and a pair is left out unless g(r), smoothed, then falls to under 1 and under 0.6 of the peak within the range gathered.

| T (K) | Pair | Peak (Å) | Height | Minimum (Å) | Of the second round the first | Of the first round the second |
| --- | --- | --- | --- | --- | --- | --- |
| 300 | O–O | 2.78 | 4.0 | 4.40 | 13.76 | 13.76 |
| 525 | O–O | 2.78 | 3.5 | 4.40 | 13.69 | 13.69 |
| 750 | O–O | 2.78 | 3.2 | 4.35 | 13.27 | 13.27 |
| 950 | O–O | 2.78 | 3.0 | 4.25 | 12.51 | 12.51 |
| 1175 | O–O | 2.83 | 2.8 | 4.05 | 11.31 | 11.31 |
| 300 | O–Zn | 1.98 | 6.9 | 2.60 | 1.56 | 4.67 |
| 525 | O–Zn | 1.98 | 6.4 | 2.65 | 1.57 | 4.70 |
| 750 | O–Zn | 1.98 | 5.8 | 2.80 | 1.60 | 4.80 |
| 950 | O–Zn | 1.98 | 5.6 | 2.75 | 1.57 | 4.72 |
| 1175 | O–Zn | 1.98 | 5.3 | 2.75 | 1.55 | 4.66 |
| 300 | O–As | 1.68 | 25.5 | 2.00 | 0.89 | 4.00 |
| 525 | O–As | 1.68 | 21.7 | 2.05 | 0.89 | 4.00 |
| 750 | O–As | 1.68 | 18.7 | 2.10 | 0.89 | 4.00 |
| 950 | O–As | 1.68 | 17.8 | 2.10 | 0.89 | 4.00 |
| 1175 | O–As | 1.68 | 16.5 | 2.20 | 0.89 | 4.00 |
| 300 | O–Ag | 2.38 | 4.0 | 2.85 | 0.99 | 4.46 |
| 525 | O–Ag | 2.38 | 3.1 | 4.25 | 3.00 | 13.51 |
| 750 | O–Ag | 2.33 | 2.7 | 4.20 | 2.90 | 13.04 |
| 950 | O–Ag | 2.38 | 2.6 | 4.20 | 2.88 | 12.98 |
| 1175 | O–Ag | 2.33 | 2.3 | 4.25 | 2.95 | 13.27 |
| 300 | Zn–Zn | 3.28 | 3.0 | 3.85 | 3.38 | 3.38 |
| 525 | Zn–Zn | 3.18 | 2.4 | 3.85 | 3.40 | 3.40 |
| 750 | Zn–Zn | 3.28 | 2.4 | 4.95 | 5.10 | 5.10 |
| 950 | Zn–Zn | 3.18 | 2.3 | 4.90 | 5.00 | 5.00 |
| 1175 | Zn–Zn | 3.33 | 2.1 | 4.90 | 4.93 | 4.93 |
| 300 | Zn–As | 3.18 | 6.1 | 4.60 | 4.00 | 6.00 |
| 525 | Zn–As | 3.23 | 5.6 | 4.60 | 4.01 | 6.01 |
| 750 | Zn–As | 3.18 | 4.8 | 4.55 | 4.00 | 5.99 |
| 950 | Zn–As | 3.18 | 4.6 | 4.55 | 3.98 | 5.97 |
| 1175 | Zn–As | 3.23 | 3.9 | 4.55 | 3.95 | 5.92 |
| 300 | Zn–Ag | 3.23 | 3.5 | 4.25 | 3.52 | 5.27 |
| 525 | Zn–Ag | 3.28 | 3.1 | 4.35 | 3.69 | 5.53 |
| 750 | Zn–Ag | 3.43 | 2.6 | 4.30 | 3.58 | 5.37 |
| 950 | Zn–Ag | 3.33 | 2.5 | 4.45 | 3.83 | 5.74 |
| 1175 | Zn–Ag | 3.28 | 2.3 | 4.55 | 3.96 | 5.94 |
| 300 | As–As | 4.12 | 4.2 | 4.60 | 3.00 | 3.00 |
| 525 | As–As | 4.12 | 3.1 | 4.80 | 3.00 | 3.00 |
| 750 | As–As | 4.08 | 2.9 | 4.90 | 3.00 | 3.00 |
| 950 | As–As | 4.08 | 2.8 | 4.90 | 3.00 | 3.00 |
| 1175 | As–As | 4.03 | 2.7 | 4.95 | 3.00 | 3.00 |
| 300 | As–Ag | 3.28 | 4.5 | 4.45 | 4.44 | 4.44 |
| 525 | As–Ag | 3.33 | 4.0 | 4.40 | 4.33 | 4.33 |
| 750 | As–Ag | 3.23 | 3.8 | 5.50 | 6.86 | 6.86 |
| 950 | As–Ag | 3.28 | 3.6 | 5.50 | 6.83 | 6.83 |
| 1175 | As–Ag | 3.28 | 3.5 | 5.50 | 6.77 | 6.77 |
| 300 | Ag–Ag | 2.93 | 3.0 | 4.35 | 2.00 | 2.00 |
| 525 | Ag–Ag | 2.93 | 2.3 | 4.55 | 2.00 | 2.00 |
| 750 | Ag–Ag | 2.98 | 2.4 | 4.55 | 2.00 | 2.00 |
| 950 | Ag–Ag | 2.93 | 2.2 | 4.50 | 2.00 | 2.00 |
| 1175 | Ag–Ag | 2.98 | 2.0 | 4.50 | 2.01 | 2.01 |

### Vibrational spectra

Each element's spectrum is the power of the Fourier transform of its velocities, in overlapping windows of 4 ps, with the frequencies corrected for the time step. For comparison the 864 harmonic modes of the same box were found at 0 K by finite displacements, up to 28.1 THz, and none is imaginary beyond 0.3i THz. The difference between the two is from expansion and anharmonic motion.

The spectrum of O in 1/THz, smoothed by a Gaussian of σ = 0.30 THz, up to 32.2 THz and without the empty rows:

| THz | Harmonic | 300 K | 525 K | 750 K | 950 K | 1175 K |
| --- | --- | --- | --- | --- | --- | --- |
| 0.25 | 0.001 | 0.000 | 0.001 | 0.001 | 0.001 | 0.001 |
| 0.75 | 0.003 | 0.003 | 0.004 | 0.004 | 0.004 | 0.005 |
| 1.25 | 0.010 | 0.009 | 0.010 | 0.011 | 0.012 | 0.014 |
| 1.75 | 0.017 | 0.017 | 0.016 | 0.018 | 0.019 | 0.022 |
| 2.25 | 0.019 | 0.022 | 0.022 | 0.024 | 0.025 | 0.029 |
| 2.75 | 0.025 | 0.029 | 0.029 | 0.032 | 0.034 | 0.036 |
| 3.25 | 0.036 | 0.036 | 0.037 | 0.041 | 0.042 | 0.043 |
| 3.75 | 0.039 | 0.043 | 0.045 | 0.050 | 0.048 | 0.052 |
| 4.25 | 0.045 | 0.049 | 0.050 | 0.053 | 0.052 | 0.056 |
| 4.75 | 0.051 | 0.052 | 0.052 | 0.052 | 0.054 | 0.056 |
| 5.25 | 0.047 | 0.049 | 0.052 | 0.052 | 0.052 | 0.053 |
| 5.75 | 0.051 | 0.051 | 0.052 | 0.051 | 0.048 | 0.050 |
| 6.25 | 0.049 | 0.049 | 0.046 | 0.049 | 0.048 | 0.049 |
| 6.75 | 0.044 | 0.050 | 0.047 | 0.048 | 0.050 | 0.048 |
| 7.25 | 0.051 | 0.048 | 0.046 | 0.049 | 0.048 | 0.048 |
| 7.75 | 0.046 | 0.045 | 0.046 | 0.047 | 0.047 | 0.046 |
| 8.25 | 0.039 | 0.046 | 0.050 | 0.046 | 0.046 | 0.044 |
| 8.75 | 0.043 | 0.053 | 0.052 | 0.045 | 0.044 | 0.043 |
| 9.25 | 0.072 | 0.053 | 0.048 | 0.044 | 0.043 | 0.043 |
| 9.75 | 0.055 | 0.043 | 0.045 | 0.043 | 0.043 | 0.044 |
| 10.25 | 0.037 | 0.037 | 0.041 | 0.043 | 0.045 | 0.045 |
| 10.75 | 0.018 | 0.038 | 0.041 | 0.049 | 0.053 | 0.051 |
| 11.25 | 0.055 | 0.055 | 0.056 | 0.058 | 0.061 | 0.058 |
| 11.75 | 0.063 | 0.062 | 0.070 | 0.063 | 0.064 | 0.062 |
| 12.25 | 0.072 | 0.070 | 0.069 | 0.063 | 0.062 | 0.061 |
| 12.75 | 0.073 | 0.063 | 0.060 | 0.057 | 0.057 | 0.054 |
| 13.25 | 0.050 | 0.051 | 0.052 | 0.050 | 0.052 | 0.048 |
| 13.75 | 0.047 | 0.047 | 0.048 | 0.045 | 0.047 | 0.043 |
| 14.25 | 0.047 | 0.045 | 0.044 | 0.043 | 0.042 | 0.039 |
| 14.75 | 0.042 | 0.043 | 0.041 | 0.040 | 0.038 | 0.038 |
| 15.25 | 0.041 | 0.038 | 0.038 | 0.039 | 0.037 | 0.036 |
| 15.75 | 0.034 | 0.039 | 0.041 | 0.040 | 0.035 | 0.033 |
| 16.25 | 0.047 | 0.044 | 0.041 | 0.033 | 0.030 | 0.027 |
| 16.75 | 0.045 | 0.028 | 0.022 | 0.020 | 0.020 | 0.020 |
| 17.25 | 0.007 | 0.008 | 0.010 | 0.012 | 0.015 | 0.016 |
| 17.75 | 0.000 | 0.004 | 0.007 | 0.011 | 0.014 | 0.015 |
| 18.25 | 0.000 | 0.004 | 0.008 | 0.012 | 0.016 | 0.016 |
| 18.75 | 0.000 | 0.008 | 0.016 | 0.018 | 0.018 | 0.016 |
| 19.25 | 0.014 | 0.024 | 0.023 | 0.018 | 0.016 | 0.015 |
| 19.75 | 0.039 | 0.022 | 0.015 | 0.013 | 0.012 | 0.013 |
| 20.25 | 0.013 | 0.007 | 0.007 | 0.009 | 0.010 | 0.012 |
| 20.75 | 0.001 | 0.003 | 0.005 | 0.008 | 0.010 | 0.013 |
| 21.25 | 0.000 | 0.003 | 0.005 | 0.009 | 0.012 | 0.016 |
| 21.75 | 0.000 | 0.004 | 0.007 | 0.014 | 0.019 | 0.024 |
| 22.25 | 0.000 | 0.007 | 0.015 | 0.025 | 0.031 | 0.033 |
| 22.75 | 0.005 | 0.024 | 0.033 | 0.037 | 0.040 | 0.041 |
| 23.25 | 0.043 | 0.048 | 0.046 | 0.046 | 0.047 | 0.047 |
| 23.75 | 0.054 | 0.057 | 0.053 | 0.056 | 0.056 | 0.054 |
| 24.25 | 0.066 | 0.067 | 0.066 | 0.066 | 0.061 | 0.058 |
| 24.75 | 0.078 | 0.078 | 0.076 | 0.069 | 0.058 | 0.054 |
| 25.25 | 0.089 | 0.073 | 0.065 | 0.054 | 0.048 | 0.043 |
| 25.75 | 0.066 | 0.050 | 0.041 | 0.034 | 0.035 | 0.032 |
| 26.25 | 0.037 | 0.026 | 0.023 | 0.027 | 0.024 | 0.024 |
| 26.75 | 0.011 | 0.023 | 0.024 | 0.020 | 0.016 | 0.016 |
| 27.25 | 0.030 | 0.029 | 0.017 | 0.011 | 0.009 | 0.009 |
| 27.75 | 0.025 | 0.012 | 0.007 | 0.006 | 0.006 | 0.006 |
| 28.25 | 0.005 | 0.004 | 0.003 | 0.004 | 0.004 | 0.004 |
| 28.75 | 0.000 | 0.002 | 0.002 | 0.003 | 0.003 | 0.003 |
| 29.25 | 0.000 | 0.001 | 0.001 | 0.002 | 0.002 | 0.002 |
| 29.75 | 0.000 | 0.001 | 0.001 | 0.002 | 0.002 | 0.002 |
| 30.25 | 0.000 | 0.001 | 0.001 | 0.001 | 0.001 | 0.002 |
| 30.75 | 0.000 | 0.001 | 0.001 | 0.001 | 0.001 | 0.001 |
| 31.25 | 0.000 | 0.001 | 0.001 | 0.001 | 0.001 | 0.001 |
| 31.75 | 0.000 | 0.000 | 0.001 | 0.001 | 0.001 | 0.001 |
| 32.25 | 0.000 | 0.000 | 0.001 | 0.001 | 0.001 | 0.001 |

The spectrum of Zn in 1/THz, smoothed by a Gaussian of σ = 0.30 THz, up to 32.2 THz and without the empty rows:

| THz | Harmonic | 300 K | 525 K | 750 K | 950 K | 1175 K |
| --- | --- | --- | --- | --- | --- | --- |
| 0.25 | 0.006 | 0.002 | 0.003 | 0.005 | 0.006 | 0.009 |
| 0.75 | 0.012 | 0.015 | 0.019 | 0.024 | 0.028 | 0.036 |
| 1.25 | 0.038 | 0.039 | 0.046 | 0.055 | 0.063 | 0.075 |
| 1.75 | 0.064 | 0.066 | 0.074 | 0.090 | 0.105 | 0.120 |
| 2.25 | 0.077 | 0.099 | 0.111 | 0.133 | 0.149 | 0.161 |
| 2.75 | 0.130 | 0.156 | 0.166 | 0.184 | 0.193 | 0.191 |
| 3.25 | 0.215 | 0.212 | 0.206 | 0.220 | 0.205 | 0.195 |
| 3.75 | 0.216 | 0.215 | 0.207 | 0.213 | 0.187 | 0.184 |
| 4.25 | 0.188 | 0.193 | 0.188 | 0.178 | 0.163 | 0.160 |
| 4.75 | 0.172 | 0.169 | 0.160 | 0.147 | 0.139 | 0.137 |
| 5.25 | 0.139 | 0.136 | 0.130 | 0.115 | 0.111 | 0.107 |
| 5.75 | 0.124 | 0.106 | 0.101 | 0.088 | 0.085 | 0.082 |
| 6.25 | 0.088 | 0.082 | 0.077 | 0.074 | 0.075 | 0.071 |
| 6.75 | 0.073 | 0.077 | 0.075 | 0.070 | 0.074 | 0.071 |
| 7.25 | 0.085 | 0.074 | 0.076 | 0.071 | 0.076 | 0.072 |
| 7.75 | 0.067 | 0.069 | 0.071 | 0.066 | 0.070 | 0.062 |
| 8.25 | 0.055 | 0.066 | 0.063 | 0.052 | 0.051 | 0.048 |
| 8.75 | 0.062 | 0.051 | 0.045 | 0.035 | 0.033 | 0.033 |
| 9.25 | 0.034 | 0.026 | 0.024 | 0.022 | 0.021 | 0.021 |
| 9.75 | 0.016 | 0.014 | 0.014 | 0.014 | 0.015 | 0.015 |
| 10.25 | 0.008 | 0.009 | 0.010 | 0.011 | 0.012 | 0.012 |
| 10.75 | 0.004 | 0.008 | 0.009 | 0.010 | 0.011 | 0.010 |
| 11.25 | 0.010 | 0.009 | 0.009 | 0.010 | 0.010 | 0.010 |
| 11.75 | 0.009 | 0.009 | 0.010 | 0.009 | 0.009 | 0.009 |
| 12.25 | 0.010 | 0.009 | 0.009 | 0.008 | 0.008 | 0.009 |
| 12.75 | 0.009 | 0.007 | 0.008 | 0.007 | 0.008 | 0.008 |
| 13.25 | 0.005 | 0.006 | 0.007 | 0.006 | 0.007 | 0.007 |
| 13.75 | 0.005 | 0.006 | 0.006 | 0.006 | 0.007 | 0.007 |
| 14.25 | 0.006 | 0.006 | 0.007 | 0.007 | 0.007 | 0.007 |
| 14.75 | 0.007 | 0.007 | 0.008 | 0.008 | 0.008 | 0.008 |
| 15.25 | 0.008 | 0.008 | 0.008 | 0.008 | 0.008 | 0.008 |
| 15.75 | 0.008 | 0.009 | 0.010 | 0.009 | 0.009 | 0.008 |
| 16.25 | 0.011 | 0.012 | 0.010 | 0.008 | 0.007 | 0.007 |
| 16.75 | 0.013 | 0.008 | 0.006 | 0.005 | 0.005 | 0.005 |
| 17.25 | 0.002 | 0.002 | 0.003 | 0.003 | 0.004 | 0.004 |
| 17.75 | 0.000 | 0.001 | 0.002 | 0.003 | 0.003 | 0.004 |
| 18.25 | 0.000 | 0.001 | 0.002 | 0.003 | 0.004 | 0.004 |
| 18.75 | 0.000 | 0.002 | 0.004 | 0.004 | 0.004 | 0.004 |
| 19.25 | 0.003 | 0.006 | 0.006 | 0.004 | 0.004 | 0.003 |
| 19.75 | 0.010 | 0.005 | 0.004 | 0.003 | 0.003 | 0.002 |
| 20.25 | 0.003 | 0.002 | 0.002 | 0.002 | 0.002 | 0.002 |
| 20.75 | 0.000 | 0.001 | 0.001 | 0.001 | 0.001 | 0.001 |
| 21.25 | 0.000 | 0.000 | 0.001 | 0.001 | 0.001 | 0.001 |
| 21.75 | 0.000 | 0.000 | 0.001 | 0.001 | 0.001 | 0.001 |
| 22.25 | 0.000 | 0.000 | 0.000 | 0.001 | 0.001 | 0.001 |
| 22.75 | 0.000 | 0.000 | 0.000 | 0.001 | 0.001 | 0.001 |
| 23.25 | 0.000 | 0.000 | 0.000 | 0.001 | 0.001 | 0.001 |
| 23.75 | 0.000 | 0.000 | 0.001 | 0.001 | 0.001 | 0.001 |
| 24.25 | 0.000 | 0.001 | 0.001 | 0.001 | 0.001 | 0.001 |
| 24.75 | 0.000 | 0.001 | 0.001 | 0.001 | 0.001 | 0.001 |
| 25.25 | 0.001 | 0.001 | 0.001 | 0.001 | 0.001 | 0.001 |
| 25.75 | 0.000 | 0.000 | 0.000 | 0.000 | 0.001 | 0.001 |

The spectrum of As in 1/THz, smoothed by a Gaussian of σ = 0.30 THz, up to 32.2 THz and without the empty rows:

| THz | Harmonic | 300 K | 525 K | 750 K | 950 K | 1175 K |
| --- | --- | --- | --- | --- | --- | --- |
| 0.25 | 0.006 | 0.001 | 0.002 | 0.002 | 0.003 | 0.003 |
| 0.75 | 0.010 | 0.012 | 0.013 | 0.014 | 0.016 | 0.019 |
| 1.25 | 0.033 | 0.032 | 0.034 | 0.039 | 0.042 | 0.049 |
| 1.75 | 0.051 | 0.056 | 0.057 | 0.063 | 0.067 | 0.075 |
| 2.25 | 0.062 | 0.073 | 0.076 | 0.079 | 0.082 | 0.091 |
| 2.75 | 0.087 | 0.087 | 0.089 | 0.089 | 0.096 | 0.100 |
| 3.25 | 0.099 | 0.092 | 0.094 | 0.100 | 0.101 | 0.107 |
| 3.75 | 0.089 | 0.098 | 0.103 | 0.111 | 0.110 | 0.115 |
| 4.25 | 0.102 | 0.111 | 0.113 | 0.117 | 0.113 | 0.112 |
| 4.75 | 0.107 | 0.113 | 0.109 | 0.106 | 0.107 | 0.102 |
| 5.25 | 0.101 | 0.103 | 0.104 | 0.097 | 0.096 | 0.090 |
| 5.75 | 0.118 | 0.102 | 0.100 | 0.091 | 0.080 | 0.076 |
| 6.25 | 0.096 | 0.084 | 0.079 | 0.077 | 0.066 | 0.065 |
| 6.75 | 0.068 | 0.073 | 0.066 | 0.065 | 0.061 | 0.057 |
| 7.25 | 0.077 | 0.064 | 0.059 | 0.059 | 0.055 | 0.051 |
| 7.75 | 0.062 | 0.053 | 0.049 | 0.048 | 0.047 | 0.044 |
| 8.25 | 0.037 | 0.040 | 0.041 | 0.038 | 0.037 | 0.037 |
| 8.75 | 0.027 | 0.032 | 0.033 | 0.032 | 0.032 | 0.033 |
| 9.25 | 0.028 | 0.026 | 0.028 | 0.030 | 0.030 | 0.032 |
| 9.75 | 0.025 | 0.026 | 0.031 | 0.031 | 0.031 | 0.033 |
| 10.25 | 0.020 | 0.024 | 0.029 | 0.031 | 0.035 | 0.035 |
| 10.75 | 0.015 | 0.029 | 0.032 | 0.037 | 0.042 | 0.039 |
| 11.25 | 0.047 | 0.044 | 0.045 | 0.045 | 0.047 | 0.045 |
| 11.75 | 0.045 | 0.046 | 0.052 | 0.045 | 0.047 | 0.044 |
| 12.25 | 0.052 | 0.049 | 0.047 | 0.040 | 0.041 | 0.040 |
| 12.75 | 0.044 | 0.039 | 0.035 | 0.033 | 0.033 | 0.032 |
| 13.25 | 0.024 | 0.025 | 0.025 | 0.025 | 0.026 | 0.025 |
| 13.75 | 0.017 | 0.018 | 0.020 | 0.019 | 0.021 | 0.019 |
| 14.25 | 0.015 | 0.017 | 0.017 | 0.016 | 0.016 | 0.015 |
| 14.75 | 0.015 | 0.016 | 0.015 | 0.014 | 0.013 | 0.012 |
| 15.25 | 0.016 | 0.013 | 0.012 | 0.011 | 0.010 | 0.010 |
| 15.75 | 0.011 | 0.010 | 0.009 | 0.008 | 0.008 | 0.008 |
| 16.25 | 0.009 | 0.006 | 0.006 | 0.005 | 0.005 | 0.006 |
| 16.75 | 0.002 | 0.003 | 0.003 | 0.004 | 0.004 | 0.005 |
| 17.25 | 0.000 | 0.001 | 0.002 | 0.003 | 0.003 | 0.004 |
| 17.75 | 0.000 | 0.001 | 0.002 | 0.002 | 0.003 | 0.004 |
| 18.25 | 0.000 | 0.001 | 0.002 | 0.002 | 0.003 | 0.004 |
| 18.75 | 0.000 | 0.001 | 0.002 | 0.003 | 0.003 | 0.004 |
| 19.25 | 0.000 | 0.001 | 0.002 | 0.003 | 0.004 | 0.004 |
| 19.75 | 0.001 | 0.001 | 0.002 | 0.003 | 0.004 | 0.005 |
| 20.25 | 0.000 | 0.001 | 0.002 | 0.003 | 0.005 | 0.006 |
| 20.75 | 0.000 | 0.001 | 0.003 | 0.004 | 0.006 | 0.008 |
| 21.25 | 0.000 | 0.002 | 0.003 | 0.006 | 0.009 | 0.012 |
| 21.75 | 0.000 | 0.003 | 0.006 | 0.011 | 0.016 | 0.019 |
| 22.25 | 0.000 | 0.006 | 0.014 | 0.022 | 0.026 | 0.026 |
| 22.75 | 0.005 | 0.023 | 0.030 | 0.032 | 0.032 | 0.031 |
| 23.25 | 0.042 | 0.043 | 0.039 | 0.036 | 0.035 | 0.033 |
| 23.75 | 0.046 | 0.043 | 0.040 | 0.040 | 0.038 | 0.035 |
| 24.25 | 0.047 | 0.047 | 0.046 | 0.043 | 0.040 | 0.036 |
| 24.75 | 0.053 | 0.050 | 0.048 | 0.043 | 0.038 | 0.034 |
| 25.25 | 0.054 | 0.046 | 0.042 | 0.036 | 0.033 | 0.029 |
| 25.75 | 0.044 | 0.035 | 0.030 | 0.025 | 0.025 | 0.023 |
| 26.25 | 0.031 | 0.020 | 0.017 | 0.019 | 0.017 | 0.017 |
| 26.75 | 0.009 | 0.017 | 0.017 | 0.014 | 0.012 | 0.011 |
| 27.25 | 0.020 | 0.020 | 0.012 | 0.008 | 0.007 | 0.006 |
| 27.75 | 0.018 | 0.009 | 0.005 | 0.004 | 0.004 | 0.004 |
| 28.25 | 0.004 | 0.003 | 0.002 | 0.002 | 0.002 | 0.002 |
| 28.75 | 0.000 | 0.001 | 0.001 | 0.001 | 0.002 | 0.002 |
| 29.25 | 0.000 | 0.001 | 0.001 | 0.001 | 0.001 | 0.001 |
| 29.75 | 0.000 | 0.000 | 0.001 | 0.001 | 0.001 | 0.001 |
| 30.25 | 0.000 | 0.000 | 0.001 | 0.001 | 0.001 | 0.001 |
| 30.75 | 0.000 | 0.000 | 0.000 | 0.001 | 0.001 | 0.001 |
| 31.25 | 0.000 | 0.000 | 0.000 | 0.000 | 0.001 | 0.001 |

The spectrum of Ag in 1/THz, smoothed by a Gaussian of σ = 0.30 THz, up to 32.2 THz and without the empty rows:

| THz | Harmonic | 300 K | 525 K | 750 K | 950 K | 1175 K |
| --- | --- | --- | --- | --- | --- | --- |
| 0.25 | 0.012 | 0.013 | 0.023 | 0.035 | 0.047 | 0.064 |
| 0.75 | 0.085 | 0.127 | 0.172 | 0.196 | 0.233 | 0.243 |
| 1.25 | 0.347 | 0.377 | 0.403 | 0.406 | 0.406 | 0.401 |
| 1.75 | 0.489 | 0.450 | 0.417 | 0.411 | 0.376 | 0.375 |
| 2.25 | 0.335 | 0.323 | 0.313 | 0.296 | 0.285 | 0.281 |
| 2.75 | 0.240 | 0.227 | 0.214 | 0.198 | 0.203 | 0.188 |
| 3.25 | 0.169 | 0.149 | 0.134 | 0.130 | 0.126 | 0.118 |
| 3.75 | 0.082 | 0.087 | 0.083 | 0.084 | 0.078 | 0.078 |
| 4.25 | 0.056 | 0.063 | 0.058 | 0.059 | 0.055 | 0.055 |
| 4.75 | 0.046 | 0.046 | 0.042 | 0.041 | 0.041 | 0.042 |
| 5.25 | 0.028 | 0.030 | 0.032 | 0.031 | 0.031 | 0.031 |
| 5.75 | 0.025 | 0.024 | 0.025 | 0.024 | 0.024 | 0.023 |
| 6.25 | 0.020 | 0.019 | 0.018 | 0.018 | 0.018 | 0.018 |
| 6.75 | 0.014 | 0.014 | 0.013 | 0.013 | 0.014 | 0.014 |
| 7.25 | 0.011 | 0.011 | 0.010 | 0.010 | 0.011 | 0.011 |
| 7.75 | 0.007 | 0.008 | 0.008 | 0.008 | 0.009 | 0.008 |
| 8.25 | 0.004 | 0.006 | 0.007 | 0.007 | 0.007 | 0.007 |
| 8.75 | 0.004 | 0.006 | 0.006 | 0.005 | 0.006 | 0.005 |
| 9.25 | 0.005 | 0.005 | 0.004 | 0.004 | 0.004 | 0.004 |
| 9.75 | 0.003 | 0.003 | 0.003 | 0.003 | 0.003 | 0.004 |
| 10.25 | 0.001 | 0.002 | 0.002 | 0.002 | 0.003 | 0.003 |
| 10.75 | 0.000 | 0.001 | 0.002 | 0.002 | 0.002 | 0.002 |
| 11.25 | 0.001 | 0.001 | 0.001 | 0.002 | 0.002 | 0.002 |
| 11.75 | 0.001 | 0.001 | 0.001 | 0.002 | 0.002 | 0.002 |
| 12.25 | 0.001 | 0.001 | 0.001 | 0.001 | 0.002 | 0.002 |
| 12.75 | 0.001 | 0.001 | 0.001 | 0.001 | 0.002 | 0.002 |
| 13.25 | 0.001 | 0.001 | 0.001 | 0.001 | 0.001 | 0.001 |
| 13.75 | 0.000 | 0.001 | 0.001 | 0.001 | 0.001 | 0.001 |
| 14.25 | 0.000 | 0.001 | 0.001 | 0.001 | 0.001 | 0.001 |
| 14.75 | 0.000 | 0.001 | 0.001 | 0.001 | 0.001 | 0.001 |
| 15.25 | 0.000 | 0.000 | 0.000 | 0.001 | 0.001 | 0.001 |
| 15.75 | 0.000 | 0.000 | 0.000 | 0.000 | 0.001 | 0.001 |

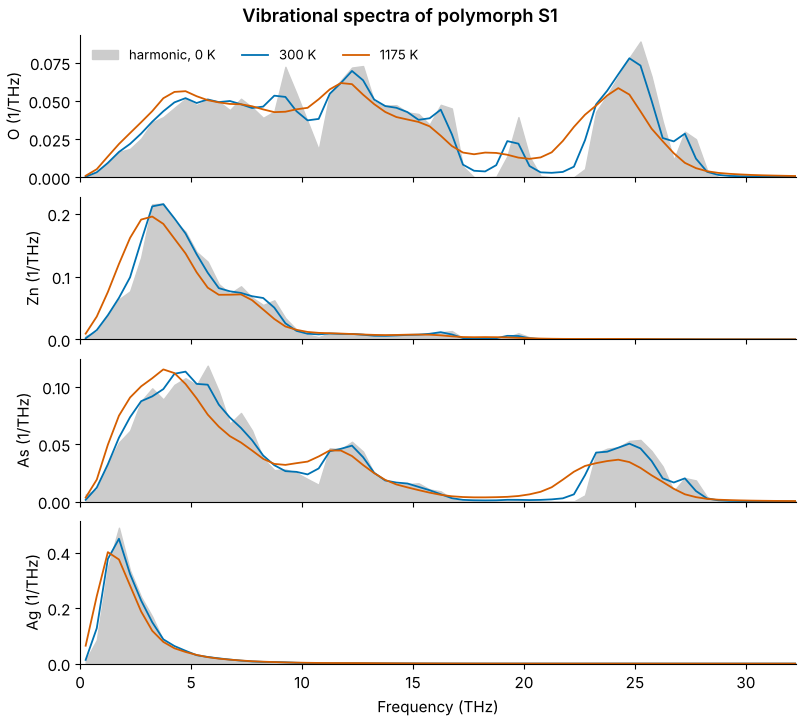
Each element's vibrational spectrum in polymorph S1, from its velocities at 300 and 1175 K, over the harmonic spectrum of the same box at 0 K (grey). Each curve has an area of 1.

Each element's mean frequency is the first moment of its spectrum before smoothing, from 0.2 THz to a quarter above the highest harmonic mode. Broad tails count in it, so it can rise while the peaks fall. The table has it in THz, with the error from the scatter between parts of the run, and its change from the harmonic one.

| Element | Harmonic | 300 K | 525 K | 750 K | 950 K | 1175 K |
| --- | --- | --- | --- | --- | --- | --- |
| O | 13.95 | 13.80 ± 0.07 (−1.1%) | 13.62 ± 0.09 (−2.4%) | 13.49 ± 0.09 (−3.3%) | 13.40 ± 0.05 (−4.0%) | 13.25 ± 0.08 (−5.0%) |
| Zn | 5.45 | 5.37 ± 0.02 (−1.5%) | 5.34 ± 0.02 (−2.2%) | 5.15 ± 0.02 (−5.5%) | 5.15 ± 0.02 (−5.6%) | 5.03 ± 0.05 (−7.8%) |
| As | 10.04 | 10.00 ± 0.05 (−0.4%) | 9.86 ± 0.08 (−1.8%) | 9.71 ± 0.09 (−3.3%) | 9.69 ± 0.11 (−3.5%) | 9.47 ± 0.08 (−5.6%) |
| Ag | 2.49 | 2.49 ± 0.02 (+0.2%) | 2.43 ± 0.02 (−2.2%) | 2.41 ± 0.02 (−3.1%) | 2.39 ± 0.04 (−3.8%) | 2.37 ± 0.02 (−4.7%) |

## NMR shieldings of Zn3Ag2As2O9, polymorph S1

A magnetic field drives currents in the electrons, whose own field at a nucleus is −σB. The shielding tensor σ has principal values σ₁₁ ≤ σ₂₂ ≤ σ₃₃. Their mean is the isotropic shielding, which places a line under fast spinning. The span σ₃₃ − σ₁₁ and the skew, 3(mean − σ₂₂)/span, give the shape of a powder's line at rest. A spectrum shows shifts and not shieldings, δ = σ(reference) − σ, so each reference here is calculated too.

VASP finds the currents by linear response with gauge-including projectors (GIPAW), at a cutoff of 600 eV and with scalar relativity. It has that response neither for hybrids nor with the kinetic-energy density, so the functional is r²SCAN-L, the form of r²SCAN that takes the density's Laplacian in its place, on the structures as r²SCAN+rVV10 relaxed them. Its gaps are too narrow, which tends to stretch the differences between sites. The k-meshes are moved off Γ, which makes them converge faster, and each crystal is run on two. Their difference is the error bar, which leaves out the functional's error, vibrations and spin–orbit coupling. That last omission matters at and beside As.

VASP lists each atom's tensor without and with the field of the sample's own magnetisation. The first is used here, and that field is added for a sphere from the valence electrons' susceptibility, since spherical cores add nothing to another nucleus's isotropic shielding. VASP has two approximations to that susceptibility, and this is the one called vGv, whereas its own second column takes pGv. The tensors are then averaged over the crystal's symmetry, of which VASP may use only a part.

Ordering of polymorph S1: S1, P1, 16 atoms, standing for orderings with 100% of the polymorph's weight at 300 K. Taken as metals: Ag3AsO4.

For reference, Zn4As2O9, Ag3AsO4 and Zn7As2O12 are relaxed in the same way and put through the same calculation. They made up the lowest mixture of competing phases at 0 K in the learned potential of the structure search. DFT may favour another mixture, so a sample that split could hold other phases, with other spectra.

### Zn3Ag2As2O9, polymorph S1

Within 0.02 Å its space group is P1, and its cell of 16 atoms has these vectors in Å, which fix x, y and z: a₁ = (5.6438, 0.0000, 0.0000); a₂ = (-0.7670, 5.7079, 0.0000); a₃ = (-1.5674, -1.9308, 6.2405). Each atom's number in VASP's tables for this cell (a supercell has its own), its site and its fractional coordinates are:

```
  1 O1    0.50011 0.21299 0.70723
  2 O2    0.83171 0.31372 0.14095
  3 O3    0.19385 0.95923 0.24210
  4 O4    0.07906 0.00050 0.83997
  5 O5    0.10705 0.54293 0.89797
  6 O6    0.92382 0.17774 0.51272
  7 O7    0.71864 0.58778 0.48365
  8 O8    0.70552 0.76085 0.95434
  9 O9    0.21041 0.61429 0.49907
 10 Zn1   0.49864 0.52922 0.67105
 11 Zn2   0.84439 0.22865 0.82231
 12 Zn3   0.19962 0.97747 0.55603
 13 As1   0.01886 0.80988 0.98903
 14 As2   0.92407 0.41763 0.40809
 15 Ag1   0.58189 0.85612 0.27511
 16 Ag2   0.41120 0.34710 0.06838
```

| Site | Atoms in the cell | Neighbours (within 1.2 times either atom's nearest, as they are or scaled by covalent radii, with no atom but hydrogen between; a cation among anions lists only those) |
| --- | --- | --- |
| O1 | 1 | 3 Zn at 1.90–1.91 Å; 1 Ag at 2.54 Å |
| O2 | 1 | 1 As at 1.67 Å; 1 Zn at 2.09 Å; 1 Ag at 2.35 Å |
| O3 | 1 | 1 As at 1.69 Å; 1 Zn at 2.08 Å; 1 Ag at 2.32 Å |
| O4 | 1 | 1 As at 1.71 Å; 2 Zn at 1.99–2.15 Å; 1 Ag at 2.44 Å |
| O5 | 1 | 1 As at 1.69 Å; 1 Zn at 2.05 Å; 1 Ag at 2.40 Å |
| O6 | 1 | 1 As at 1.70 Å; 2 Zn at 2.07–2.18 Å; 1 Ag at 2.41 Å |
| O7 | 1 | 1 As at 1.70 Å; 1 Zn at 2.02 Å; 1 Ag at 2.42 Å; 1 Ag at 2.80 Å |
| O8 | 1 | 1 As at 1.70 Å; 1 Zn at 2.01 Å; 1 Ag at 2.37 Å |
| O9 | 1 | 1 As at 1.72 Å; 2 Zn at 1.96–2.04 Å |
| Zn1 | 1 | 4 O at 1.90–2.02 Å |
| Zn2 | 1 | 5 O at 1.90–2.18 Å |
| Zn3 | 1 | 5 O at 1.91–2.15 Å |
| As1 | 1 | 4 O at 1.69–1.71 Å |
| As2 | 1 | 4 O at 1.67–1.72 Å |
| Ag1 | 1 | 4 O at 2.32–2.42 Å |
| Ag2 | 1 | 5 O at 2.35–2.80 Å |

The main mesh makes the crystal repeat after at least 22.6 Å, with 64 k-points. On it r²SCAN-L's least direct gap is 1.67 eV. VASP's susceptibility, in 10⁻⁶ cm³ per mole of cells, and its tensors, in ppm, are:

```
Approximate magnetic susceptibility, vGv (10^-6 cm^3/mole)
     1       -127.839561         -1.676375          2.221108
     2         -1.699569       -127.191650         -0.238170
     3          2.345109         -0.046580       -129.557624

CSA tensor (J. Mason, Solid State Nucl. Magn. Reson. 2, 285 (1993))
  for chemical shielding  (including the isotropic core contribution)
  BDIR labels direction of applied magnetic field (i.e. B0)
  For BDIR==1, B0 along x-axis, etc.
  Induced field listed along cartesian directions for each BDIR
 ------------------------------------------------------------------------------------------
                 EXCLUDING G=0 CONTRIBUTION              INCLUDING G=0 CONTRIBUTION
 ------------------------------------------------------------------------------------------
  ion  BDIR            X           Y           Z                X           Y           Z
          (   iso_shield        span        skew ) (   iso_shield        span        skew )
 ------------------------------------------------------------------------------------------
    1     1     301.2152      1.2870     -9.0867         312.9156      1.4135     -9.2495
          2      -0.8752    268.0109     10.6226          -0.7496    279.6654     10.6793
          3     -14.9721      1.0628    320.7573         -15.1251      1.0788    332.5209
          (     296.6611     59.6440      0.0462 ) (     308.3673     59.8793      0.0505 )
    2     1      89.9293      4.3350    -12.1995         101.6297      4.4615    -12.3623
          2       3.6437     88.4576      9.3527           3.7693    100.1121      9.4094
          3       1.0038      5.9371    218.5882           0.8507      5.9531    230.3518
          (     132.3250    134.7880      0.8698 ) (     144.0312    135.0356      0.8659 )
    3     1      89.7136     16.2521     29.3395         101.4139     16.3786     29.1767
          2      16.4107    121.8419     32.7226          16.5362    133.4964     32.7792
          3      33.4507     30.5814    205.2128          33.2977     30.5974    216.9765
          (     138.9227    145.1466      0.5552 ) (     150.6289    145.1651      0.5552 )
    4     1     119.5732     40.7521    -10.7960         131.2736     40.8786    -10.9588
          2      49.3989    184.5980    -55.8750          49.5244    196.2525    -55.8183
          3     -21.0382    -53.0927    157.2859         -21.1913    -53.0767    169.0496
          (     153.8191    150.4660      0.5913 ) (     165.5252    150.5940      0.5916 )
    5     1     118.6761    -37.2641    -20.9579         130.3764    -37.1376    -21.1207
          2     -43.9658    129.7863     38.7969         -43.8403    141.4408     38.8536
          3     -27.7828     50.3484    119.8546         -27.9358     50.3644    131.6182
          (     122.7723    121.4708      0.6860 ) (     134.4785    121.3907      0.6895 )
    6     1      93.0324      8.4340     -7.6023         104.7327      8.5605     -7.7651
          2      13.0488    180.8278    -36.3943          13.1743    192.4823    -36.3377
          3     -14.2431    -56.3471    123.6388         -14.3962    -56.3311    135.4024
          (     132.4997    119.5201      0.8195 ) (     144.2058    119.5996      0.8166 )
    7     1     192.5524    -55.0993    -25.4776         204.2527    -54.9728    -25.6404
          2     -62.2094    105.6771     34.8022         -62.0839    117.3316     34.8588
          3     -33.1951     32.4460    128.8639         -33.3482     32.4620    140.6276
          (     142.3644    167.8462      0.4189 ) (     154.0706    167.7947      0.4201 )
    8     1     222.8860     20.0806      8.7210         234.5863     20.2072      8.5583
          2      27.9636    148.6758    -10.5735          28.0892    160.3303    -10.5168
          3      18.3478     -8.3996     94.5292          18.1948     -8.3836    106.2929
          (     155.3637    140.2759      0.2254 ) (     167.0698    140.2106      0.2284 )
    9     1     186.8615     63.2406      5.7120         198.5618     63.3671      5.5492
          2      49.2764    161.6646      6.3849          49.4019    173.3191      6.4416
          3       3.8946      8.8667    127.9853           3.7415      8.8827    139.7489
          (     158.8371    116.7538      0.7911 ) (     170.5433    117.0403      0.7861 )
   10     1    1438.7415    -48.4682     98.3163        1450.4418    -48.3417     98.1535
          2     -56.5592   1689.0945    -36.9646         -56.4337   1700.7490    -36.9080
          3      91.0251    -49.7616   1468.5358          90.8720    -49.7456   1480.2995
          (    1532.1239    359.0769      0.0797 ) (    1543.8301    358.7536      0.0801 )
   11     1    1799.2816    -74.1745    133.3411        1810.9819    -74.0480    133.1783
          2     -69.0795   1540.8599      3.5378         -68.9540   1552.5145      3.5945
          3     146.7186      3.0904   1444.0843         146.5655      3.1064   1455.8479
          (    1594.7419    471.2396      0.3994 ) (    1606.4481    470.9440      0.3997 )
   12     1    1654.4956     67.7445    102.0757        1666.1959     67.8711    101.9129
          2      42.7607   1678.4121     94.8063          42.8862   1690.0666     94.8629
          3      95.1965     96.7996   1567.8051          95.0434     96.8156   1579.5687
          (    1633.5709    316.0560      0.2120 ) (    1645.2771    315.9148      0.2138 )
   13     1     990.1574    -18.1397     15.5394        1001.8578    -18.0132     15.3766
          2     -19.1899    951.7314     43.9845         -19.0643    963.3859     44.0411
          3      41.7810     54.4327    994.1131          41.6280     54.4487   1005.8768
          (     978.6673    124.8644     -0.4312 ) (     990.3735    124.7731     -0.4295 )
   14     1     951.6135    -44.5222    -12.1715         963.3138    -44.3957    -12.3343
          2       2.4845    960.5447     -1.6803           2.6100    972.1992     -1.6237
          3      -1.0749      3.2745   1066.0229          -1.2280      3.2905   1077.7865
          (     992.7270    132.0180      0.3503 ) (    1004.4332    132.0038      0.3542 )
   15     1    3569.1565    -89.2921     81.4693        3580.8569    -89.1655     81.3065
          2     -65.7990   3459.3664      7.9965         -65.6735   3471.0210      8.0532
          3      87.9789      1.2122   3400.7950          87.8259      1.2282   3412.5586
          (    3476.4393    280.8509      0.3485 ) (    3488.1455    280.5014      0.3488 )
   16     1    3697.7825    -75.3269    249.9694        3709.4829    -75.2004    249.8066
          2     -69.2722   3665.0266     38.9753         -69.1467   3676.6811     39.0320
          3     227.4747     33.2965   3500.7042         227.3216     33.3125   3512.4679
          (    3621.1711    539.5706     -0.2791 ) (    3632.8773    539.2017     -0.2792 )
```

The susceptibility's mean is -128.2. For a cell of 201.0 Å³ that is -1.059×10⁻⁶ by volume, so the sample's own field adds −(8π/3) × (-1.059) = 8.87 ppm. Atom 1's tensor without that term has the diagonal 301.22, 268.01, 320.76, whose mean is 296.66. With the term, and averaged over like atoms, O1 has 305.53 ppm. Like atoms differ by at most 0.00 ppm before they are averaged.

| Site | σ₁₁ | σ₂₂ | σ₃₃ | Isotropic |
| --- | --- | --- | --- | --- |
| O1 | 276.1 | 304.5 | 336.0 | 305.5 |
| O2 | 93.2 | 102.2 | 228.2 | 141.2 |
| O3 | 88.6 | 120.9 | 233.8 | 147.8 |
| O4 | 102.2 | 133.0 | 252.9 | 162.7 |
| O5 | 84.9 | 103.7 | 206.3 | 131.6 |
| O6 | 97.8 | 108.8 | 217.5 | 141.4 |
| O7 | 79.1 | 127.8 | 246.9 | 151.2 |
| O8 | 99.5 | 153.6 | 239.7 | 164.2 |
| O9 | 124.5 | 137.1 | 241.5 | 167.7 |
| Zn1 | 1366.4 | 1531.4 | 1725.2 | 1541.0 |
| Zn2 | 1399.5 | 1540.8 | 1870.4 | 1603.6 |
| Zn3 | 1495.8 | 1619.9 | 1811.6 | 1642.4 |
| As1 | 916.2 | 1005.4 | 1041.0 | 987.5 |
| As2 | 943.4 | 986.0 | 1075.4 | 1001.6 |
| Ag1 | 3361.4 | 3452.7 | 3641.9 | 3485.3 |
| Ag2 | 3335.4 | 3680.2 | 3874.6 | 3630.0 |

The coarser mesh makes the crystal repeat after at least 16.9 Å, with 27 k-points. On it r²SCAN-L's least direct gap is 1.98 eV. VASP's susceptibility, in 10⁻⁶ cm³ per mole of cells, and its tensors, in ppm, are:

```
Approximate magnetic susceptibility, vGv (10^-6 cm^3/mole)
     1       -126.267864         -3.389437          2.992683
     2         -3.240602       -126.454756         -0.647476
     3          2.843103         -0.322009       -129.929965

CSA tensor (J. Mason, Solid State Nucl. Magn. Reson. 2, 285 (1993))
  for chemical shielding  (including the isotropic core contribution)
  BDIR labels direction of applied magnetic field (i.e. B0)
  For BDIR==1, B0 along x-axis, etc.
  Induced field listed along cartesian directions for each BDIR
 ------------------------------------------------------------------------------------------
                 EXCLUDING G=0 CONTRIBUTION              INCLUDING G=0 CONTRIBUTION
 ------------------------------------------------------------------------------------------
  ion  BDIR            X           Y           Z                X           Y           Z
          (   iso_shield        span        skew ) (   iso_shield        span        skew )
 ------------------------------------------------------------------------------------------
    1     1     309.9175      0.1817     -9.4390         321.4008      0.5018     -9.6437
          2      -3.3678    281.3083     12.6462          -3.0896    292.8098     12.7551
          3     -10.1166      1.4338    348.3905         -10.2808      1.4877    360.0621
          (     313.2054     70.9097      0.2382 ) (     324.7576     71.1581      0.2431 )
    2     1      94.6442      5.8457    -12.0291         106.1275      6.1658    -12.2338
          2       3.8387     94.3326      5.6073           4.1169    105.8341      5.7162
          3       1.6170      5.0772    227.0728           1.4528      5.1311    238.7444
          (     138.6832    138.2365      0.8540 ) (     150.2354    138.7524      0.8456 )
    3     1      96.8433     16.7758     32.2054         108.3267     17.0958     32.0008
          2      17.4726    127.9375     31.1740          17.7508    139.4390     31.2829
          3      35.8973     29.7557    214.5766          35.7330     29.8095    226.2482
          (     146.4525    149.0094      0.5463 ) (     158.0046    149.2321      0.5448 )
    4     1     128.6184     41.0641     -8.6402         140.1017     41.3842     -8.8449
          2      49.0055    188.9426    -56.3942          49.2837    200.4441    -56.2852
          3     -18.6528    -52.7139    166.9851         -18.8171    -52.6601    178.6568
          (     161.5154    149.5888      0.5324 ) (     173.0675    149.9355      0.5305 )
    5     1     126.1195    -36.2410    -18.9509         137.6028    -35.9209    -19.1556
          2     -45.3700    132.5905     38.7586         -45.0918    144.0920     38.8675
          3     -26.8625     50.5504    128.9917         -27.0267     50.6042    140.6633
          (     129.2339    122.3086      0.6038 ) (     140.7860    122.0728      0.6089 )
    6     1      99.4593      8.0093     -6.5999         110.9426      8.3293     -6.8046
          2      15.5489    186.3369    -37.2702          15.8271    197.8384    -37.1613
          3     -11.3790    -58.8326    133.2055         -11.5432    -58.7788    144.8771
          (     139.6672    119.3145      0.8651 ) (     151.2194    119.4679      0.8606 )
    7     1     197.3569    -55.4851    -24.5229         208.8402    -55.1651    -24.7276
          2     -62.4333    111.3929     34.3488         -62.1551    122.8944     34.4577
          3     -32.7850     33.7233    140.4247         -32.9493     33.7771    152.0963
          (     149.7248    168.0704      0.3606 ) (     161.2770    167.8048      0.3617 )
    8     1     228.2551     21.1228     10.0635         239.7384     21.4428      9.8588
          2      29.6129    155.0417    -10.6075          29.8911    166.5432    -10.4986
          3      17.8687    -10.7568    105.6459          17.7044    -10.7030    117.3175
          (     162.9809    136.5175      0.2524 ) (     174.5331    136.4173      0.2581 )
    9     1     191.1932     63.0700      6.9939         202.6766     63.3900      6.7892
          2      50.9140    165.9882      5.5357          51.1922    177.4897      5.6446
          3       3.4214      7.9598    139.5616           3.2571      8.0137    151.2332
          (     165.5810    117.6486      0.6760 ) (     177.1331    118.2445      0.6683 )
   10     1    1435.7213    -48.7226     98.1376        1447.2046    -48.4025     97.9329
          2     -56.5579   1694.9428    -33.9649         -56.2797   1706.4444    -33.8560
          3      91.3524    -47.1935   1463.5390          91.1881    -47.1397   1475.2107
          (    1531.4010    366.4326      0.0840 ) (    1542.9532    365.9840      0.0838 )
   11     1    1800.5527    -73.7139    133.0636        1812.0360    -73.3939    132.8589
          2     -68.3559   1540.7548      3.2833         -68.0777   1552.2563      3.3922
          3     150.1785      5.8196   1440.8327         150.0143      5.8735   1452.5043
          (    1594.0467    476.5188      0.3871 ) (    1605.5989    476.0220      0.3871 )
   12     1    1653.2680     69.0375    103.1452        1664.7514     69.3576    102.9405
          2      43.8892   1676.1908     95.4855          44.1674   1687.6923     95.5944
          3      99.2391    100.3614   1562.7494          99.0748    100.4153   1574.4210
          (    1630.7361    323.9697      0.2073 ) (    1642.2882    323.8927      0.2109 )
   13     1     991.1318    -17.8961     16.3282        1002.6152    -17.5760     16.1235
          2     -19.6389    952.0733     43.7776         -19.3607    963.5748     43.8865
          3      42.5838     55.0472    994.2387          42.4195     55.1011   1005.9104
          (     979.1480    125.9465     -0.4332 ) (     990.7001    125.8748     -0.4272 )
   14     1     951.1096    -44.6377    -11.6773         962.5930    -44.3177    -11.8820
          2       1.8997    961.2248     -2.6289           2.1779    972.7263     -2.5200
          3      -1.1156      2.3695   1065.8992          -1.2799      2.4233   1077.5708
          (     992.7445    132.2552      0.3354 ) (    1004.2967    132.1759      0.3438 )
   15     1    3568.9588    -89.5729     80.6920        3580.4422    -89.2529     80.4873
          2     -71.1162   3460.9461      6.9263         -70.8380   3472.4476      7.0352
          3      91.6025      3.4296   3403.5365          91.4382      3.4834   3415.2081
          (    3477.8138    284.0522      0.3420 ) (    3489.3660    283.4375      0.3415 )
   16     1    3699.2356    -73.9500    246.3221        3710.7190    -73.6299    246.1174
          2     -71.5980   3664.9639     44.9206         -71.3198   3676.4654     45.0295
          3     221.3299     29.4989   3507.4640         221.1656     29.5528   3519.1356
          (    3623.8878    529.3781     -0.2741 ) (    3635.4400    528.8217     -0.2746 )
```

The susceptibility's mean is -127.6. For a cell of 201.0 Å³ that is -1.054×10⁻⁶ by volume, so the sample's own field adds −(8π/3) × (-1.054) = 8.83 ppm. Atom 1's tensor without that term has the diagonal 309.92, 281.31, 348.39, whose mean is 313.21. With the term, and averaged over like atoms, O1 has 322.03 ppm. Like atoms differ by at most 0.00 ppm before they are averaged.

| Site | σ₁₁ | σ₂₂ | σ₃₃ | Isotropic |
| --- | --- | --- | --- | --- |
| O1 | 289.3 | 316.2 | 360.5 | 322.0 |
| O2 | 97.7 | 108.3 | 236.5 | 147.5 |
| O3 | 94.2 | 128.2 | 243.4 | 155.3 |
| O4 | 108.7 | 143.8 | 258.6 | 170.3 |
| O5 | 89.4 | 113.3 | 211.5 | 138.1 |
| O6 | 105.9 | 114.2 | 225.4 | 148.5 |
| O7 | 84.7 | 138.3 | 252.6 | 158.6 |
| O8 | 109.5 | 160.1 | 245.8 | 171.8 |
| O9 | 128.5 | 148.1 | 246.6 | 174.4 |
| Zn1 | 1362.4 | 1530.0 | 1728.4 | 1540.2 |
| Zn2 | 1395.6 | 1541.4 | 1871.6 | 1602.9 |
| Zn3 | 1489.1 | 1616.8 | 1812.8 | 1639.6 |
| As1 | 916.1 | 1005.9 | 1041.9 | 988.0 |
| As2 | 943.0 | 986.5 | 1075.3 | 1001.6 |
| Ag1 | 3361.1 | 3454.3 | 3644.5 | 3486.6 |
| Ag2 | 3344.1 | 3681.1 | 3872.9 | 3632.7 |

| Site | Atoms | Isotropic shielding (ppm) | Span (ppm) | Skew |
| --- | --- | --- | --- | --- |
| O1 | 1 | 305.5 ± 16.5 | 59.9 ± 11.3 | +0.05 |
| O2 | 1 | 141.2 ± 6.3 | 135.1 ± 3.7 | +0.87 |
| O3 | 1 | 147.8 ± 7.5 | 145.2 ± 4.0 | +0.56 |
| O4 | 1 | 162.7 ± 7.7 | 150.6 ± 0.7 | +0.59 |
| O5 | 1 | 131.6 ± 6.4 | 121.4 ± 0.7 | +0.69 |
| O6 | 1 | 141.4 ± 7.1 | 119.6 ± 0.1 | +0.82 |
| O7 | 1 | 151.2 ± 7.3 | 167.8 ± 0.1 | +0.42 |
| O8 | 1 | 164.2 ± 7.6 | 140.2 ± 3.8 | +0.23 |
| O9 | 1 | 167.7 ± 6.7 | 117.0 ± 1.1 | +0.79 |
| Zn1 | 1 | 1541.0 ± 0.8 | 358.8 ± 7.2 | +0.08 |
| Zn2 | 1 | 1603.6 ± 0.7 | 470.9 ± 5.1 | +0.40 |
| Zn3 | 1 | 1642.4 ± 2.9 | 315.9 ± 7.9 | +0.21 |
| As1 | 1 | 987.5 ± 0.4 | 124.8 ± 1.1 | -0.43 |
| As2 | 1 | 1001.6 ± <0.1 | 132.1 ± 0.2 | +0.35 |
| Ag1 | 1 | 3485.3 ± 1.3 | 280.5 ± 3.0 | +0.35 |
| Ag2 | 1 | 3630.0 ± 2.7 | 539.2 ± 10.4 | -0.28 |

### Zn4As2O9, a competing phase

Within 0.02 Å its space group is P21/c, and its cell of 120 atoms has these vectors in Å, which fix x, y and z: a₁ = (0.0000, -8.1218, 0.0000); a₂ = (-9.7115, 0.0000, 0.0000); a₃ = (-0.4273, 0.0000, -17.9239). Each atom's number in VASP's tables for this cell (a supercell has its own), its site and its fractional coordinates are:

```
  1 O1    0.25291 0.06699 0.55440
  2 O1    0.75291 0.43301 0.94560
  3 O1    0.74709 0.93301 0.44560
  4 O1    0.24709 0.56699 0.05440
  5 O2    0.75240 0.27450 0.21194
  6 O2    0.25240 0.22550 0.28806
  7 O2    0.24760 0.72550 0.78806
  8 O2    0.74760 0.77450 0.71194
  9 O3    0.25005 0.66104 0.19156
 10 O3    0.75005 0.83896 0.30844
 11 O3    0.74995 0.33896 0.80844
 12 O3    0.24995 0.16104 0.69156
 13 O4    0.58800 0.66520 0.43176
 14 O4    0.08800 0.83480 0.06824
 15 O4    0.41200 0.33480 0.56824
 16 O4    0.91200 0.16520 0.93176
 17 O5    0.42610 0.02124 0.41934
 18 O5    0.92610 0.47876 0.08066
 19 O5    0.57390 0.97876 0.58066
 20 O5    0.07390 0.52124 0.91934
 21 O6    0.28332 0.49282 0.32250
 22 O6    0.78332 0.00718 0.17750
 23 O6    0.71668 0.50718 0.67750
 24 O6    0.21668 0.99282 0.82250
 25 O7    0.08832 0.01484 0.42122
 26 O7    0.58832 0.48516 0.07878
 27 O7    0.91168 0.98516 0.57878
 28 O7    0.41168 0.51484 0.92122
 29 O8    0.42234 0.75134 0.31318
 30 O8    0.92234 0.74866 0.18682
 31 O8    0.57766 0.24866 0.68682
 32 O8    0.07766 0.25134 0.81318
 33 O9    0.76055 0.47807 0.52046
 34 O9    0.26055 0.02193 0.97954
 35 O9    0.23945 0.52193 0.47954
 36 O9    0.73945 0.97807 0.02046
 37 O10   0.93079 0.68454 0.44691
 38 O10   0.43079 0.81546 0.05309
 39 O10   0.06921 0.31546 0.55309
 40 O10   0.56921 0.18454 0.94691
 41 O11   0.73011 0.74046 0.56573
 42 O11   0.23011 0.75954 0.93427
 43 O11   0.26989 0.25954 0.43427
 44 O11   0.76989 0.24046 0.06573
 45 O12   0.08767 0.72741 0.32707
 46 O12   0.58767 0.77259 0.17293
 47 O12   0.91233 0.27259 0.67294
 48 O12   0.41233 0.22741 0.82706
 49 O13   0.20094 0.92622 0.23396
 50 O13   0.70094 0.57378 0.26604
 51 O13   0.79906 0.07378 0.76604
 52 O13   0.29906 0.42622 0.73396
 53 O14   0.95924 0.38088 0.37856
 54 O14   0.45924 0.11912 0.12144
 55 O14   0.04076 0.61912 0.62143
 56 O14   0.54077 0.88088 0.87856
 57 O15   0.61124 0.36000 0.36281
 58 O15   0.11124 0.14000 0.13719
 59 O15   0.38876 0.64000 0.63719
 60 O15   0.88876 0.86000 0.86281
 61 O16   0.88968 0.09937 0.31592
 62 O16   0.38968 0.40063 0.18408
 63 O16   0.11032 0.90063 0.68408
 64 O16   0.61032 0.59937 0.81592
 65 O17   0.54865 0.08288 0.28182
 66 O17   0.04865 0.41712 0.21818
 67 O17   0.45135 0.91712 0.71818
 68 O17   0.95135 0.58288 0.78182
 69 O18   0.27485 0.81098 0.48673
 70 O18   0.77485 0.68902 0.01327
 71 O18   0.72515 0.18902 0.51327
 72 O18   0.22515 0.31098 0.98673
 73 Zn1   0.94264 0.86831 0.38032
 74 Zn1   0.44264 0.63169 0.11968
 75 Zn1   0.05736 0.13169 0.61968
 76 Zn1   0.55736 0.36831 0.88032
 77 Zn2   0.08679 0.55334 0.39181
 78 Zn2   0.58679 0.94666 0.10819
 79 Zn2   0.91321 0.44666 0.60819
 80 Zn2   0.41321 0.05334 0.89181
 81 Zn3   0.07024 0.20073 0.36913
 82 Zn3   0.57024 0.29927 0.13087
 83 Zn3   0.92976 0.79927 0.63087
 84 Zn3   0.42976 0.70073 0.86913
 85 Zn4   0.55515 0.86371 0.38193
 86 Zn4   0.05515 0.63629 0.11807
 87 Zn4   0.44485 0.13629 0.61807
 88 Zn4   0.94485 0.36371 0.88193
 89 Zn5   0.76902 0.33499 0.44413
 90 Zn5   0.26902 0.16501 0.05587
 91 Zn5   0.23098 0.66501 0.55587
 92 Zn5   0.73098 0.83499 0.94414
 93 Zn6   0.46150 0.20720 0.36692
 94 Zn6   0.96150 0.29280 0.13308
 95 Zn6   0.53850 0.79280 0.63308
 96 Zn6   0.03851 0.70721 0.86692
 97 Zn7   0.82274 0.40569 0.28978
 98 Zn7   0.32274 0.09432 0.21022
 99 Zn7   0.17726 0.59432 0.71022
100 Zn7   0.67726 0.90568 0.78978
101 Zn8   0.51508 0.54655 0.34741
102 Zn8   0.01509 0.95345 0.15259
103 Zn8   0.48492 0.45345 0.65259
104 Zn8   0.98492 0.04655 0.84741
105 As1   0.25953 0.98056 0.47408
106 As1   0.75953 0.51944 0.02592
107 As1   0.74047 0.01944 0.52592
108 As1   0.24047 0.48056 0.97408
109 As2   0.74345 0.10791 0.25092
110 As2   0.24345 0.39209 0.24908
111 As2   0.25655 0.89209 0.74908
112 As2   0.75655 0.60791 0.75092
113 As3   0.24297 0.76415 0.26661
114 As3   0.74297 0.73585 0.23339
115 As3   0.75703 0.23585 0.73339
116 As3   0.25703 0.26415 0.76661
117 As4   0.75092 0.64499 0.48968
118 As4   0.25092 0.85501 0.01032
119 As4   0.24909 0.35501 0.51032
120 As4   0.74908 0.14499 0.98968
```

| Site | Atoms in the cell | Neighbours (within 1.2 times either atom's nearest, as they are or scaled by covalent radii, with no atom but hydrogen between; a cation among anions lists only those) |
| --- | --- | --- |
| O1 | 4 | 1 As at 1.68 Å; 2 Zn at 2.05–2.08 Å |
| O2 | 4 | 1 As at 1.75 Å; 3 Zn at 2.00–2.21 Å |
| O3 | 4 | 1 As at 1.70 Å; 2 Zn at 2.05–2.08 Å |
| O4 | 4 | 1 As at 1.69 Å; 2 Zn at 2.01–2.12 Å |
| O5 | 4 | 1 As at 1.71 Å; 2 Zn at 1.98–2.04 Å |
| O6 | 4 | 1 As at 1.69 Å; 2 Zn at 2.01–2.11 Å |
| O7 | 4 | 1 As at 1.71 Å; 2 Zn at 2.00–2.02 Å |
| O8 | 4 | 1 As at 1.68 Å; 2 Zn at 1.98–2.20 Å |
| O9 | 4 | 1 As at 1.70 Å; 2 Zn at 1.97–2.02 Å |
| O10 | 4 | 1 As at 1.69 Å; 2 Zn at 2.07–2.13 Å |
| O11 | 4 | 1 As at 1.68 Å; 2 Zn at 2.04–2.09 Å |
| O12 | 4 | 1 As at 1.70 Å; 2 Zn at 2.03–2.06 Å |
| O13 | 4 | 1 As at 1.70 Å; 2 Zn at 1.95–2.11 Å |
| O14 | 4 | 4 Zn at 1.95–1.99 Å |
| O15 | 4 | 4 Zn at 1.92–2.20 Å |
| O16 | 4 | 1 As at 1.66 Å; 1 Zn at 2.02 Å |
| O17 | 4 | 1 As at 1.69 Å; 2 Zn at 2.09–2.24 Å |
| O18 | 4 | 1 As at 1.66 Å; 1 Zn at 1.89 Å |
| Zn1 | 4 | 5 O at 2.00–2.13 Å |
| Zn2 | 4 | 5 O at 1.99–2.11 Å |
| Zn3 | 4 | 5 O at 1.98–2.09 Å |
| Zn4 | 4 | 5 O at 1.98–2.12 Å |
| Zn5 | 4 | 4 O at 1.89–1.99 Å |
| Zn6 | 4 | 5 O at 1.92–2.21 Å |
| Zn7 | 4 | 5 O at 1.95–2.24 Å |
| Zn8 | 4 | 5 O at 1.99–2.20 Å |
| As1 | 4 | 4 O at 1.66–1.71 Å |
| As2 | 4 | 4 O at 1.66–1.75 Å |
| As3 | 4 | 4 O at 1.68–1.70 Å |
| As4 | 4 | 4 O at 1.68–1.70 Å |

The main mesh makes the crystal repeat after at least 16.2 Å, with 4 k-points. On it r²SCAN-L's least direct gap is 3.13 eV. VASP's susceptibility, in 10⁻⁶ cm³ per mole of cells, and its tensors, in ppm, are:

```
Approximate magnetic susceptibility, vGv (10^-6 cm^3/mole)
     1       -865.634290          0.000000          8.540205
     2          0.000000       -882.301307          0.000000
     3          5.086221          0.000000       -860.893538

CSA tensor (J. Mason, Solid State Nucl. Magn. Reson. 2, 285 (1993))
  for chemical shielding  (including the isotropic core contribution)
  BDIR labels direction of applied magnetic field (i.e. B0)
  For BDIR==1, B0 along x-axis, etc.
  Induced field listed along cartesian directions for each BDIR
 ------------------------------------------------------------------------------------------
                 EXCLUDING G=0 CONTRIBUTION              INCLUDING G=0 CONTRIBUTION
 ------------------------------------------------------------------------------------------
  ion  BDIR            X           Y           Z                X           Y           Z
          (   iso_shield        span        skew ) (   iso_shield        span        skew )
 ------------------------------------------------------------------------------------------
    1     1     143.0817     -6.1423     51.0481         154.1496     -6.1423     50.9149
          2      -9.4064     90.6691     -2.1910          -9.4064    101.9153     -2.1910
          3      42.0567      0.7709    166.5802          42.0105      0.7709    177.5574
          (     133.4437    114.4624      0.6512 ) (     144.5408    114.1529      0.6520 )
    2     1     143.0817      6.1423     51.0481         154.1496      6.1423     50.9149
          2       9.4064     90.6691      2.1910           9.4064    101.9153      2.1910
          3      42.0567     -0.7709    166.5802          42.0105     -0.7709    177.5574
          (     133.4437    114.4624      0.6512 ) (     144.5408    114.1529      0.6520 )
    3     1     143.0817     -6.1423     51.0481         154.1496     -6.1423     50.9149
          2      -9.4064     90.6691     -2.1910          -9.4064    101.9153     -2.1910
          3      42.0567      0.7709    166.5802          42.0105      0.7709    177.5574
          (     133.4437    114.4624      0.6512 ) (     144.5408    114.1529      0.6520 )
    4     1     143.0817      6.1423     51.0481         154.1496      6.1423     50.9149
          2       9.4064     90.6691      2.1910           9.4064    101.9153      2.1910
          3      42.0567     -0.7709    166.5802          42.0105     -0.7709    177.5574
          (     133.4437    114.4624      0.6512 ) (     144.5408    114.1529      0.6520 )
    5     1     162.9710      8.2608    -33.0351         174.0389      8.2608    -33.1683
          2      16.9241     94.7192    -15.2466          16.9241    105.9653    -15.2466
          3     -30.5375    -11.0595    114.7881         -30.5836    -11.0595    125.7653
          (     124.1594     94.1256      0.6958 ) (     135.2565     94.0832      0.6994 )
    6     1     162.9710     -8.2608    -33.0351         174.0389     -8.2608    -33.1683
          2     -16.9241     94.7192     15.2466         -16.9241    105.9653     15.2466
          3     -30.5375     11.0595    114.7881         -30.5836     11.0595    125.7653
          (     124.1594     94.1256      0.6958 ) (     135.2565     94.0832      0.6994 )
    7     1     162.9710      8.2608    -33.0351         174.0389      8.2608    -33.1683
          2      16.9241     94.7192    -15.2466          16.9241    105.9653    -15.2466
          3     -30.5375    -11.0595    114.7881         -30.5836    -11.0595    125.7653
          (     124.1594     94.1256      0.6958 ) (     135.2565     94.0832      0.6994 )
    8     1     162.9710     -8.2608    -33.0351         174.0389     -8.2608    -33.1683
          2     -16.9241     94.7192     15.2466         -16.9241    105.9653     15.2466
          3     -30.5375     11.0595    114.7881         -30.5836     11.0595    125.7653
          (     124.1594     94.1256      0.6958 ) (     135.2565     94.0832      0.6994 )
    9     1     153.8961     -9.2722     47.7701         164.9640     -9.2722     47.6369
          2      -7.8770     81.0196      1.5806          -7.8770     92.2657      1.5806
          3      42.9933      3.5694    147.5785          42.9472      3.5694    158.5556
          (     127.4981    117.8038      0.5097 ) (     138.5951    117.5047      0.5104 )
   10     1     153.8961      9.2722     47.7701         164.9640      9.2722     47.6369
          2       7.8770     81.0196     -1.5806           7.8770     92.2657     -1.5806
          3      42.9933     -3.5694    147.5785          42.9472     -3.5694    158.5556
          (     127.4981    117.8038      0.5097 ) (     138.5951    117.5047      0.5104 )
   11     1     153.8961     -9.2722     47.7701         164.9640     -9.2722     47.6369
          2      -7.8770     81.0196      1.5806          -7.8770     92.2657      1.5806
          3      42.9933      3.5694    147.5785          42.9472      3.5694    158.5556
          (     127.4981    117.8038      0.5097 ) (     138.5951    117.5047      0.5104 )
   12     1     153.8961      9.2722     47.7701         164.9640      9.2722     47.6369
          2       7.8770     81.0196     -1.5806           7.8770     92.2657     -1.5806
          3      42.9933     -3.5694    147.5785          42.9472     -3.5694    158.5556
          (     127.4981    117.8038      0.5097 ) (     138.5951    117.5047      0.5104 )
   13     1     125.8355    -17.0096    -15.5170         136.9033    -17.0096    -15.6502
          2     -12.7508    182.5877     57.2946         -12.7508    193.8338     57.2946
          3     -17.5520     55.7394    136.4395         -17.5982     55.7394    147.4167
          (     148.2876    127.9716      0.6085 ) (     159.3846    128.1289      0.6078 )
   14     1     125.8355     17.0096    -15.5170         136.9033     17.0096    -15.6502
          2      12.7508    182.5877    -57.2946          12.7508    193.8338    -57.2946
          3     -17.5520    -55.7394    136.4395         -17.5982    -55.7394    147.4167
          (     148.2876    127.9716      0.6085 ) (     159.3846    128.1289      0.6078 )
   15     1     125.8355    -17.0096    -15.5170         136.9033    -17.0096    -15.6502
          2     -12.7508    182.5877     57.2946         -12.7508    193.8338     57.2946
          3     -17.5520     55.7394    136.4395         -17.5982     55.7394    147.4167
          (     148.2876    127.9716      0.6085 ) (     159.3846    128.1289      0.6078 )
   16     1     125.8355     17.0096    -15.5170         136.9033     17.0096    -15.6502
          2      12.7508    182.5877    -57.2946          12.7508    193.8338    -57.2946
          3     -17.5520    -55.7394    136.4395         -17.5982    -55.7394    147.4167
          (     148.2876    127.9716      0.6085 ) (     159.3846    128.1289      0.6078 )
   17     1     110.1657      5.0394    -10.7998         121.2336      5.0394    -10.9330
          2       9.8042    178.8524    -65.5127           9.8042    190.0986    -65.5127
          3     -15.4883    -67.8728    139.1575         -15.5345    -67.8728    150.1347
          (     142.7252    142.5179      0.6819 ) (     153.8223    142.6512      0.6811 )
   18     1     110.1657     -5.0394    -10.7998         121.2336     -5.0394    -10.9330
          2      -9.8042    178.8524     65.5127          -9.8042    190.0986     65.5127
          3     -15.4883     67.8728    139.1575         -15.5345     67.8728    150.1347
          (     142.7252    142.5179      0.6819 ) (     153.8223    142.6512      0.6811 )
   19     1     110.1657      5.0394    -10.7998         121.2336      5.0394    -10.9330
          2       9.8042    178.8524    -65.5127           9.8042    190.0986    -65.5127
          3     -15.4883    -67.8728    139.1575         -15.5345    -67.8728    150.1347
          (     142.7252    142.5179      0.6819 ) (     153.8223    142.6512      0.6811 )
   20     1     110.1657     -5.0394    -10.7998         121.2336     -5.0394    -10.9330
          2      -9.8042    178.8524     65.5127          -9.8042    190.0986     65.5127
          3     -15.4883     67.8728    139.1575         -15.5345     67.8728    150.1347
          (     142.7252    142.5179      0.6819 ) (     153.8223    142.6512      0.6811 )
   21     1     148.4085      4.8551     30.9324         159.4763      4.8551     30.7992
          2       0.4299     72.0425     10.5469           0.4299     83.2886     10.5469
          3      26.8308     19.9592    151.3023          26.7846     19.9592    162.2795
          (     123.9178    111.2162      0.0429 ) (     135.0148    110.9132      0.0424 )
   22     1     148.4085     -4.8551     30.9324         159.4763     -4.8551     30.7992
          2      -0.4299     72.0425    -10.5469          -0.4299     83.2886    -10.5469
          3      26.8308    -19.9592    151.3023          26.7846    -19.9592    162.2795
          (     123.9178    111.2162      0.0429 ) (     135.0148    110.9132      0.0424 )
   23     1     148.4085      4.8551     30.9324         159.4763      4.8551     30.7992
          2       0.4299     72.0425     10.5469           0.4299     83.2886     10.5469
          3      26.8308     19.9592    151.3023          26.7846     19.9592    162.2795
          (     123.9178    111.2162      0.0429 ) (     135.0148    110.9132      0.0424 )
   24     1     148.4085     -4.8551     30.9324         159.4763     -4.8551     30.7992
          2      -0.4299     72.0425    -10.5469          -0.4299     83.2886    -10.5469
          3      26.8308    -19.9592    151.3023          26.7846    -19.9592    162.2795
          (     123.9178    111.2162      0.0429 ) (     135.0148    110.9132      0.0424 )
   25     1     113.5855    -15.7347     -8.6209         124.6534    -15.7347     -8.7541
          2     -14.3820    203.2359     71.1032         -14.3820    214.4821     71.1032
          3      -9.7660     71.9450    151.3399          -9.8121     71.9450    162.3171
          (     156.0538    154.4737      0.8649 ) (     167.1508    154.5593      0.8655 )
   26     1     113.5855     15.7347     -8.6209         124.6534     15.7347     -8.7541
          2      14.3820    203.2359    -71.1032          14.3820    214.4821    -71.1032
          3      -9.7660    -71.9450    151.3399          -9.8121    -71.9450    162.3171
          (     156.0538    154.4737      0.8649 ) (     167.1508    154.5593      0.8655 )
   27     1     113.5855    -15.7347     -8.6209         124.6534    -15.7347     -8.7541
          2     -14.3820    203.2359     71.1032         -14.3820    214.4821     71.1032
          3      -9.7660     71.9450    151.3399          -9.8121     71.9450    162.3171
          (     156.0538    154.4737      0.8649 ) (     167.1508    154.5593      0.8655 )
   28     1     113.5855     15.7347     -8.6209         124.6534     15.7347     -8.7541
          2      14.3820    203.2359    -71.1032          14.3820    214.4821    -71.1032
          3      -9.7660    -71.9450    151.3399          -9.8121    -71.9450    162.3171
          (     156.0538    154.4737      0.8649 ) (     167.1508    154.5593      0.8655 )
   29     1     102.2778     -7.3148     -8.2855         113.3457     -7.3148     -8.4187
          2      -9.2805    192.3534     41.3049          -9.2805    203.5996     41.3049
          3      -9.5318     38.4912    129.2647          -9.5780     38.4912    140.2418
          (     141.2986    113.5286      0.7809 ) (     152.3957    113.7375      0.7794 )
   30     1     102.2778      7.3148     -8.2855         113.3457      7.3148     -8.4187
          2       9.2805    192.3534    -41.3049           9.2805    203.5996    -41.3049
          3      -9.5318    -38.4912    129.2647          -9.5780    -38.4912    140.2418
          (     141.2986    113.5286      0.7809 ) (     152.3957    113.7375      0.7794 )
   31     1     102.2778     -7.3148     -8.2855         113.3457     -7.3148     -8.4187
          2      -9.2805    192.3534     41.3049          -9.2805    203.5996     41.3049
          3      -9.5318     38.4912    129.2647          -9.5780     38.4912    140.2418
          (     141.2986    113.5286      0.7809 ) (     152.3957    113.7375      0.7794 )
   32     1     102.2778      7.3148     -8.2855         113.3457      7.3148     -8.4187
          2       9.2805    192.3534    -41.3049           9.2805    203.5996    -41.3049
          3      -9.5318    -38.4912    129.2647          -9.5780    -38.4912    140.2418
          (     141.2986    113.5286      0.7809 ) (     152.3957    113.7375      0.7794 )
   33     1     213.7582     -6.0260    -35.6935         224.8260     -6.0260    -35.8267
          2      -8.3377    127.5427     -0.5813          -8.3377    138.7889     -0.5813
          3     -29.7303     -3.9071    134.6298         -29.7765     -3.9071    145.6069
          (     158.6435    105.9026      0.8103 ) (     169.7406    106.0013      0.8077 )
   34     1     213.7582      6.0260    -35.6935         224.8260      6.0260    -35.8267
          2       8.3377    127.5427      0.5813           8.3377    138.7889      0.5813
          3     -29.7303      3.9071    134.6298         -29.7765      3.9071    145.6069
          (     158.6435    105.9026      0.8103 ) (     169.7406    106.0013      0.8077 )
   35     1     213.7582     -6.0260    -35.6935         224.8260     -6.0260    -35.8267
          2      -8.3377    127.5427     -0.5813          -8.3377    138.7889     -0.5813
          3     -29.7303     -3.9071    134.6298         -29.7765     -3.9071    145.6069
          (     158.6435    105.9026      0.8103 ) (     169.7406    106.0013      0.8077 )
   36     1     213.7582      6.0260    -35.6935         224.8260      6.0260    -35.8267
          2       8.3377    127.5427      0.5813           8.3377    138.7889      0.5813
          3     -29.7303      3.9071    134.6298         -29.7765      3.9071    145.6069
          (     158.6435    105.9026      0.8103 ) (     169.7406    106.0013      0.8077 )
   37     1     109.1838     22.9480    -15.3443         120.2517     22.9480    -15.4775
          2      26.7372    176.6430    -49.1615          26.7372    187.8891    -49.1615
          3     -21.1803    -51.5257    109.4099         -21.2265    -51.5257    120.3871
          (     131.7456    131.0544      0.7009 ) (     142.8426    131.2600      0.6998 )
   38     1     109.1838    -22.9480    -15.3443         120.2517    -22.9480    -15.4775
          2     -26.7372    176.6430     49.1615         -26.7372    187.8891     49.1615
          3     -21.1803     51.5257    109.4099         -21.2265     51.5257    120.3871
          (     131.7456    131.0544      0.7009 ) (     142.8426    131.2600      0.6998 )
   39     1     109.1838     22.9480    -15.3443         120.2517     22.9480    -15.4775
          2      26.7372    176.6430    -49.1615          26.7372    187.8891    -49.1615
          3     -21.1803    -51.5257    109.4099         -21.2265    -51.5257    120.3871
          (     131.7456    131.0544      0.7009 ) (     142.8426    131.2600      0.6998 )
   40     1     109.1838    -22.9480    -15.3443         120.2517    -22.9480    -15.4775
          2     -26.7372    176.6430     49.1615         -26.7372    187.8891     49.1615
          3     -21.1803     51.5257    109.4099         -21.2265     51.5257    120.3871
          (     131.7456    131.0544      0.7009 ) (     142.8426    131.2600      0.6998 )
   41     1     145.3050     -3.8475     28.0670         156.3728     -3.8475     27.9338
          2      -5.8342     83.7036     -3.3028          -5.8342     94.9497     -3.3028
          3      28.4602     -0.5943    161.7138          28.4140     -0.5943    172.6909
          (     130.2408     99.8160      0.1798 ) (     141.3378     99.4954      0.1797 )
   42     1     145.3050      3.8475     28.0670         156.3728      3.8475     27.9338
          2       5.8342     83.7036      3.3028           5.8342     94.9497      3.3028
          3      28.4602      0.5943    161.7138          28.4140      0.5943    172.6909
          (     130.2408     99.8160      0.1798 ) (     141.3378     99.4954      0.1797 )
   43     1     145.3050     -3.8475     28.0670         156.3728     -3.8475     27.9338
          2      -5.8342     83.7036     -3.3028          -5.8342     94.9497     -3.3028
          3      28.4602     -0.5943    161.7138          28.4140     -0.5943    172.6909
          (     130.2408     99.8160      0.1798 ) (     141.3378     99.4954      0.1797 )
   44     1     145.3050      3.8475     28.0670         156.3728      3.8475     27.9338
          2       5.8342     83.7036      3.3028           5.8342     94.9497      3.3028
          3      28.4602      0.5943    161.7138          28.4140      0.5943    172.6909
          (     130.2408     99.8160      0.1798 ) (     141.3378     99.4954      0.1797 )
   45     1      98.2729     -1.4302    -19.4471         109.3407     -1.4302    -19.5804
          2       5.1357    166.3408    -73.3483           5.1357    177.5869    -73.3483
          3     -20.7358    -74.3838    152.9101         -20.7820    -74.3838    163.8872
          (     139.1746    159.0108      0.6321 ) (     150.2716    159.1311      0.6308 )
   46     1      98.2729      1.4302    -19.4471         109.3407      1.4302    -19.5804
          2      -5.1357    166.3408     73.3483          -5.1357    177.5869     73.3483
          3     -20.7358     74.3838    152.9101         -20.7820     74.3838    163.8872
          (     139.1746    159.0108      0.6321 ) (     150.2716    159.1311      0.6308 )
   47     1      98.2729     -1.4302    -19.4471         109.3407     -1.4302    -19.5804
          2       5.1357    166.3408    -73.3483           5.1357    177.5869    -73.3483
          3     -20.7358    -74.3838    152.9101         -20.7820    -74.3838    163.8872
          (     139.1746    159.0108      0.6321 ) (     150.2716    159.1311      0.6308 )
   48     1      98.2729      1.4302    -19.4471         109.3407      1.4302    -19.5804
          2      -5.1357    166.3408     73.3483          -5.1357    177.5869     73.3483
          3     -20.7358     74.3838    152.9101         -20.7820     74.3838    163.8872
          (     139.1746    159.0108      0.6321 ) (     150.2716    159.1311      0.6308 )
   49     1     226.8821    -28.7529    -36.1039         237.9500    -28.7529    -36.2371
          2     -34.2954    135.6537     17.6665         -34.2954    146.8998     17.6665
          3     -44.7240     15.2293    152.8169         -44.7702     15.2293    163.7940
          (     171.7842    130.5660      0.8332 ) (     182.8813    130.4711      0.8375 )
   50     1     226.8821     28.7529    -36.1039         237.9500     28.7529    -36.2371
          2      34.2954    135.6537    -17.6665          34.2954    146.8998    -17.6665
          3     -44.7240    -15.2293    152.8169         -44.7702    -15.2293    163.7940
          (     171.7842    130.5660      0.8332 ) (     182.8813    130.4711      0.8375 )
   51     1     226.8821    -28.7529    -36.1039         237.9500    -28.7529    -36.2371
          2     -34.2954    135.6537     17.6665         -34.2954    146.8998     17.6665
          3     -44.7240     15.2293    152.8169         -44.7702     15.2293    163.7940
          (     171.7842    130.5660      0.8332 ) (     182.8813    130.4711      0.8375 )
   52     1     226.8821     28.7529    -36.1039         237.9500     28.7529    -36.2371
          2      34.2954    135.6537    -17.6665          34.2954    146.8998    -17.6665
          3     -44.7240    -15.2293    152.8169         -44.7702    -15.2293    163.7940
          (     171.7842    130.5660      0.8332 ) (     182.8813    130.4711      0.8375 )
   53     1     246.7826      7.5776     12.6284         257.8505      7.5776     12.4952
          2       5.4995    292.8522      7.3680           5.4995    304.0984      7.3680
          3      10.2098      0.5076    283.5669          10.1637      0.5076    294.5441
          (     274.4006     53.5868     -0.5187 ) (     285.4977     53.6446     -0.5137 )
   54     1     246.7826     -7.5776     12.6284         257.8505     -7.5776     12.4952
          2      -5.4995    292.8522     -7.3680          -5.4995    304.0984     -7.3680
          3      10.2098     -0.5076    283.5669          10.1637     -0.5076    294.5441
          (     274.4006     53.5868     -0.5187 ) (     285.4977     53.6446     -0.5137 )
   55     1     246.7826      7.5776     12.6284         257.8505      7.5776     12.4952
          2       5.4995    292.8522      7.3680           5.4995    304.0984      7.3680
          3      10.2098      0.5076    283.5669          10.1637      0.5076    294.5441
          (     274.4006     53.5868     -0.5187 ) (     285.4977     53.6446     -0.5137 )
   56     1     246.7826     -7.5776     12.6284         257.8505     -7.5776     12.4952
          2      -5.4995    292.8522     -7.3680          -5.4995    304.0984     -7.3680
          3      10.2098     -0.5076    283.5669          10.1637     -0.5076    294.5441
          (     274.4006     53.5868     -0.5187 ) (     285.4977     53.6446     -0.5137 )
   57     1     242.3445     -9.1133      5.8539         253.4123     -9.1133      5.7207
          2      -4.5684    285.6515    -19.7659          -4.5684    296.8977    -19.7659
          3      10.0352    -20.3516    261.3108           9.9890    -20.3516    272.2879
          (     263.1023     59.2266      0.6039 ) (     274.1993     59.2709      0.6076 )
   58     1     242.3445      9.1133      5.8539         253.4123      9.1133      5.7207
          2       4.5684    285.6515     19.7659           4.5684    296.8977     19.7659
          3      10.0352     20.3516    261.3108           9.9890     20.3516    272.2879
          (     263.1023     59.2266      0.6039 ) (     274.1993     59.2709      0.6076 )
   59     1     242.3445     -9.1133      5.8539         253.4123     -9.1133      5.7207
          2      -4.5684    285.6515    -19.7659          -4.5684    296.8977    -19.7659
          3      10.0352    -20.3516    261.3108           9.9890    -20.3516    272.2879
          (     263.1023     59.2266      0.6039 ) (     274.1993     59.2709      0.6076 )
   60     1     242.3445      9.1133      5.8539         253.4123      9.1133      5.7207
          2       4.5684    285.6515     19.7659           4.5684    296.8977     19.7659
          3      10.0352     20.3516    261.3108           9.9890     20.3516    272.2879
          (     263.1023     59.2266      0.6039 ) (     274.1993     59.2709      0.6076 )
   61     1     118.5145    -11.4284    -23.0126         129.5823    -11.4284    -23.1458
          2     -12.0757    139.2169     64.9323         -12.0757    150.4631     64.9323
          3     -24.5503     57.8194    128.2569         -24.5964     57.8194    139.2341
          (     128.6628    132.6823      0.3471 ) (     139.7598    132.7720      0.3472 )
   62     1     118.5145     11.4284    -23.0126         129.5823     11.4284    -23.1458
          2      12.0757    139.2169    -64.9323          12.0757    150.4631    -64.9323
          3     -24.5503    -57.8194    128.2569         -24.5964    -57.8194    139.2341
          (     128.6628    132.6823      0.3471 ) (     139.7598    132.7720      0.3472 )
   63     1     118.5145    -11.4284    -23.0126         129.5823    -11.4284    -23.1458
          2     -12.0757    139.2169     64.9323         -12.0757    150.4631     64.9323
          3     -24.5503     57.8194    128.2569         -24.5964     57.8194    139.2341
          (     128.6628    132.6823      0.3471 ) (     139.7598    132.7720      0.3472 )
   64     1     118.5145     11.4284    -23.0126         129.5823     11.4284    -23.1458
          2      12.0757    139.2169    -64.9323          12.0757    150.4631    -64.9323
          3     -24.5503    -57.8194    128.2569         -24.5964    -57.8194    139.2341
          (     128.6628    132.6823      0.3471 ) (     139.7598    132.7720      0.3472 )
   65     1      85.6897      4.8974    -10.8602          96.7576      4.8974    -10.9934
          2      13.0289    172.0981    -39.1488          13.0289    183.3442    -39.1488
          3     -16.7846    -36.5285     93.2652         -16.8308    -36.5285    104.2424
          (     117.0177    117.9600      0.6660 ) (     128.1147    118.2310      0.6634 )
   66     1      85.6897     -4.8974    -10.8602          96.7576     -4.8974    -10.9934
          2     -13.0289    172.0981     39.1488         -13.0289    183.3442     39.1488
          3     -16.7846     36.5285     93.2652         -16.8308     36.5285    104.2424
          (     117.0177    117.9600      0.6660 ) (     128.1147    118.2310      0.6634 )
   67     1      85.6897      4.8974    -10.8602          96.7576      4.8974    -10.9934
          2      13.0289    172.0981    -39.1488          13.0289    183.3442    -39.1488
          3     -16.7846    -36.5285     93.2652         -16.8308    -36.5285    104.2424
          (     117.0177    117.9600      0.6660 ) (     128.1147    118.2310      0.6634 )
   68     1      85.6897     -4.8974    -10.8602          96.7576     -4.8974    -10.9934
          2     -13.0289    172.0981     39.1488         -13.0289    183.3442     39.1488
          3     -16.7846     36.5285     93.2652         -16.8308     36.5285    104.2424
          (     117.0177    117.9600      0.6660 ) (     128.1147    118.2310      0.6634 )
   69     1     222.5683    -13.3335     15.6426         233.6362    -13.3335     15.5094
          2     -11.2763    140.8723      0.4725         -11.2763    152.1185      0.4725
          3      18.6887      0.3346    132.5939          18.6425      0.3346    143.5711
          (     165.3449     98.6261      0.7755 ) (     176.4419     98.6329      0.7716 )
   70     1     222.5683     13.3335     15.6426         233.6362     13.3335     15.5094
          2      11.2763    140.8723     -0.4725          11.2763    152.1185     -0.4725
          3      18.6887     -0.3346    132.5939          18.6425     -0.3346    143.5711
          (     165.3449     98.6261      0.7755 ) (     176.4419     98.6329      0.7716 )
   71     1     222.5683    -13.3335     15.6426         233.6362    -13.3335     15.5094
          2     -11.2763    140.8723      0.4725         -11.2763    152.1185      0.4725
          3      18.6887      0.3346    132.5939          18.6425      0.3346    143.5711
          (     165.3449     98.6261      0.7755 ) (     176.4419     98.6329      0.7716 )
   72     1     222.5683     13.3335     15.6426         233.6362     13.3335     15.5094
          2      11.2763    140.8723     -0.4725          11.2763    152.1185     -0.4725
          3      18.6887     -0.3346    132.5939          18.6425     -0.3346    143.5711
          (     165.3449     98.6261      0.7755 ) (     176.4419     98.6329      0.7716 )
   73     1    1752.5045     36.6174     60.7126        1763.5723     36.6174     60.5794
          2      34.3455   1756.7598     27.9178          34.3455   1768.0059     27.9178
          3      71.8260     29.6844   1690.2143          71.7798     29.6844   1701.1915
          (    1733.1595    177.0529      0.1087 ) (    1744.2566    177.0175      0.1076 )
   74     1    1752.5045    -36.6174     60.7126        1763.5723    -36.6174     60.5794
          2     -34.3455   1756.7598    -27.9178         -34.3455   1768.0059    -27.9178
          3      71.8260    -29.6844   1690.2143          71.7798    -29.6844   1701.1915
          (    1733.1595    177.0529      0.1087 ) (    1744.2566    177.0175      0.1076 )
   75     1    1752.5045     36.6174     60.7126        1763.5723     36.6174     60.5794
          2      34.3455   1756.7598     27.9178          34.3455   1768.0059     27.9178
          3      71.8260     29.6844   1690.2143          71.7798     29.6844   1701.1915
          (    1733.1595    177.0529      0.1087 ) (    1744.2566    177.0175      0.1076 )
   76     1    1752.5045    -36.6174     60.7126        1763.5723    -36.6174     60.5794
          2     -34.3455   1756.7598    -27.9178         -34.3455   1768.0059    -27.9178
          3      71.8260    -29.6844   1690.2143          71.7798    -29.6844   1701.1915
          (    1733.1595    177.0529      0.1087 ) (    1744.2566    177.0175      0.1076 )
   77     1    1725.1368     65.2694    -28.6234        1736.2047     65.2694    -28.7566
          2      73.9843   1590.4105     66.4116          73.9843   1601.6566     66.4116
          3     -20.6659     77.7814   1586.1324         -20.7121     77.7814   1597.1096
          (    1633.8932    258.4398     -0.1914 ) (    1644.9903    258.4444     -0.1916 )
   78     1    1725.1368    -65.2694    -28.6234        1736.2047    -65.2694    -28.7566
          2     -73.9843   1590.4105    -66.4116         -73.9843   1601.6566    -66.4116
          3     -20.6659    -77.7814   1586.1324         -20.7121    -77.7814   1597.1096
          (    1633.8932    258.4398     -0.1914 ) (    1644.9903    258.4444     -0.1916 )
   79     1    1725.1368     65.2694    -28.6234        1736.2047     65.2694    -28.7566
          2      73.9843   1590.4105     66.4116          73.9843   1601.6566     66.4116
          3     -20.6659     77.7814   1586.1324         -20.7121     77.7814   1597.1096
          (    1633.8932    258.4398     -0.1914 ) (    1644.9903    258.4444     -0.1916 )
   80     1    1725.1368    -65.2694    -28.6234        1736.2047    -65.2694    -28.7566
          2     -73.9843   1590.4105    -66.4116         -73.9843   1601.6566    -66.4116
          3     -20.6659    -77.7814   1586.1324         -20.7121    -77.7814   1597.1096
          (    1633.8932    258.4398     -0.1914 ) (    1644.9903    258.4444     -0.1916 )
   81     1    1737.4451    -54.6607    -38.5373        1748.5130    -54.6607    -38.6705
          2     -62.8934   1596.1492    -45.1869         -62.8934   1607.3953    -45.1869
          3     -24.3548    -45.8826   1535.8826         -24.4009    -45.8826   1546.8598
          (    1623.1590    261.7331      0.1290 ) (    1634.2560    261.8100      0.1281 )
   82     1    1737.4451     54.6607    -38.5373        1748.5130     54.6607    -38.6705
          2      62.8934   1596.1492     45.1869          62.8934   1607.3953     45.1869
          3     -24.3548     45.8826   1535.8826         -24.4009     45.8826   1546.8598
          (    1623.1590    261.7331      0.1290 ) (    1634.2560    261.8100      0.1281 )
   83     1    1737.4451    -54.6607    -38.5373        1748.5130    -54.6607    -38.6705
          2     -62.8934   1596.1492    -45.1869         -62.8934   1607.3953    -45.1869
          3     -24.3548    -45.8826   1535.8826         -24.4009    -45.8826   1546.8598
          (    1623.1590    261.7331      0.1290 ) (    1634.2560    261.8100      0.1281 )
   84     1    1737.4451     54.6607    -38.5373        1748.5130     54.6607    -38.6705
          2      62.8934   1596.1492     45.1869          62.8934   1607.3953     45.1869
          3     -24.3548     45.8826   1535.8826         -24.4009     45.8826   1546.8598
          (    1623.1590    261.7331      0.1290 ) (    1634.2560    261.8100      0.1281 )
   85     1    1744.5972    -27.8498     90.9196        1755.6651    -27.8498     90.7864
          2     -29.2441   1693.1001     12.9532         -29.2441   1704.3462     12.9532
          3      99.8766      8.7648   1656.1233          99.8304      8.7648   1667.1005
          (    1697.9402    219.1382      0.0261 ) (    1709.0373    219.0122      0.0244 )
   86     1    1744.5972     27.8498     90.9196        1755.6651     27.8498     90.7864
          2      29.2441   1693.1001    -12.9532          29.2441   1704.3462    -12.9532
          3      99.8766     -8.7648   1656.1233          99.8304     -8.7648   1667.1005
          (    1697.9402    219.1382      0.0261 ) (    1709.0373    219.0122      0.0244 )
   87     1    1744.5972    -27.8498     90.9196        1755.6651    -27.8498     90.7864
          2     -29.2441   1693.1001     12.9532         -29.2441   1704.3462     12.9532
          3      99.8766      8.7648   1656.1233          99.8304      8.7648   1667.1005
          (    1697.9402    219.1382      0.0261 ) (    1709.0373    219.0122      0.0244 )
   88     1    1744.5972     27.8498     90.9196        1755.6651     27.8498     90.7864
          2      29.2441   1693.1001    -12.9532          29.2441   1704.3462    -12.9532
          3      99.8766     -8.7648   1656.1233          99.8304     -8.7648   1667.1005
          (    1697.9402    219.1382      0.0261 ) (    1709.0373    219.0122      0.0244 )
   89     1    1493.4243     19.3782    -99.6470        1504.4922     19.3782    -99.7802
          2      20.3746   1409.0431    -18.8049          20.3746   1420.2892    -18.8049
          3    -100.0051    -19.7081   1573.0256        -100.0512    -19.7081   1584.0027
          (    1491.8310    239.3811      0.8096 ) (    1502.9281    239.2432      0.8116 )
   90     1    1493.4243    -19.3782    -99.6470        1504.4922    -19.3782    -99.7802
          2     -20.3746   1409.0431     18.8049         -20.3746   1420.2892     18.8049
          3    -100.0051     19.7081   1573.0256        -100.0512     19.7081   1584.0027
          (    1491.8310    239.3811      0.8096 ) (    1502.9281    239.2432      0.8116 )
   91     1    1493.4243     19.3782    -99.6470        1504.4922     19.3782    -99.7802
          2      20.3746   1409.0431    -18.8049          20.3746   1420.2892    -18.8049
          3    -100.0051    -19.7081   1573.0256        -100.0512    -19.7081   1584.0027
          (    1491.8310    239.3811      0.8096 ) (    1502.9281    239.2432      0.8116 )
   92     1    1493.4243    -19.3782    -99.6470        1504.4922    -19.3782    -99.7802
          2     -20.3746   1409.0431     18.8049         -20.3746   1420.2892     18.8049
          3    -100.0051     19.7081   1573.0256        -100.0512     19.7081   1584.0027
          (    1491.8310    239.3811      0.8096 ) (    1502.9281    239.2432      0.8116 )
   93     1    1725.5547    169.3943    -25.3596        1736.6225    169.3943    -25.4928
          2     182.3993   1652.4036     -7.9199         182.3993   1663.6497     -7.9199
          3     -29.2568     -5.1076   1515.7984         -29.3030     -5.1076   1526.7755
          (    1631.2522    371.1602      0.8667 ) (    1642.3493    371.2782      0.8663 )
   94     1    1725.5547   -169.3943    -25.3596        1736.6225   -169.3943    -25.4928
          2    -182.3993   1652.4036      7.9199        -182.3993   1663.6497      7.9199
          3     -29.2568      5.1076   1515.7984         -29.3030      5.1076   1526.7755
          (    1631.2522    371.1602      0.8667 ) (    1642.3493    371.2782      0.8663 )
   95     1    1725.5547    169.3943    -25.3596        1736.6225    169.3943    -25.4928
          2     182.3993   1652.4036     -7.9199         182.3993   1663.6497     -7.9199
          3     -29.2568     -5.1076   1515.7984         -29.3030     -5.1076   1526.7755
          (    1631.2522    371.1602      0.8667 ) (    1642.3493    371.2782      0.8663 )
   96     1    1725.5547   -169.3943    -25.3596        1736.6225   -169.3943    -25.4928
          2    -182.3993   1652.4036      7.9199        -182.3993   1663.6497      7.9199
          3     -29.2568      5.1076   1515.7984         -29.3030      5.1076   1526.7755
          (    1631.2522    371.1602      0.8667 ) (    1642.3493    371.2782      0.8663 )
   97     1    1623.2510    -79.7065     11.6494        1634.3189    -79.7065     11.5162
          2     -79.2982   1527.4973    146.4656         -79.2982   1538.7434    146.4656
          3       6.9986    158.2248   1641.6892           6.9525    158.2248   1652.6664
          (    1597.4792    359.7855     -0.3065 ) (    1608.5762    359.7190     -0.3056 )
   98     1    1623.2510     79.7065     11.6494        1634.3189     79.7065     11.5162
          2      79.2982   1527.4973   -146.4656          79.2982   1538.7434   -146.4656
          3       6.9986   -158.2248   1641.6892           6.9525   -158.2248   1652.6664
          (    1597.4792    359.7855     -0.3065 ) (    1608.5762    359.7190     -0.3056 )
   99     1    1623.2510    -79.7065     11.6494        1634.3189    -79.7065     11.5162
          2     -79.2982   1527.4973    146.4656         -79.2982   1538.7434    146.4656
          3       6.9986    158.2248   1641.6892           6.9525    158.2248   1652.6664
          (    1597.4792    359.7855     -0.3065 ) (    1608.5762    359.7190     -0.3056 )
  100     1    1623.2510     79.7065     11.6494        1634.3189     79.7065     11.5162
          2      79.2982   1527.4973   -146.4656          79.2982   1538.7434   -146.4656
          3       6.9986   -158.2248   1641.6892           6.9525   -158.2248   1652.6664
          (    1597.4792    359.7855     -0.3065 ) (    1608.5762    359.7190     -0.3056 )
  101     1    1694.0616    -13.1995     55.3656        1705.1295    -13.1995     55.2324
          2     -14.5919   1676.6256     31.4496         -14.5919   1687.8718     31.4496
          3      62.6428     38.3917   1613.9913          62.5967     38.3917   1624.9685
          (    1661.5595    156.0935     -0.5325 ) (    1672.6566    155.9768     -0.5355 )
  102     1    1694.0616     13.1995     55.3656        1705.1295     13.1995     55.2324
          2      14.5919   1676.6256    -31.4496          14.5919   1687.8718    -31.4496
          3      62.6428    -38.3917   1613.9913          62.5967    -38.3917   1624.9685
          (    1661.5595    156.0935     -0.5325 ) (    1672.6566    155.9768     -0.5355 )
  103     1    1694.0616    -13.1995     55.3656        1705.1295    -13.1995     55.2324
          2     -14.5919   1676.6256     31.4496         -14.5919   1687.8718     31.4496
          3      62.6428     38.3917   1613.9913          62.5967     38.3917   1624.9685
          (    1661.5595    156.0935     -0.5325 ) (    1672.6566    155.9768     -0.5355 )
  104     1    1694.0616     13.1995     55.3656        1705.1295     13.1995     55.2324
          2      14.5919   1676.6256    -31.4496          14.5919   1687.8718    -31.4496
          3      62.6428    -38.3917   1613.9913          62.5967    -38.3917   1624.9685
          (    1661.5595    156.0935     -0.5325 ) (    1672.6566    155.9768     -0.5355 )
  105     1    1065.6842    -17.4814     37.4520        1076.7520    -17.4814     37.3188
          2      -5.5285    958.3590     -0.6619          -5.5285    969.6051     -0.6619
          3      10.8571      3.6496   1007.7917          10.8110      3.6496   1018.7689
          (    1010.6116    118.5646      0.2761 ) (    1021.7087    118.3244      0.2780 )
  106     1    1065.6842     17.4814     37.4520        1076.7520     17.4814     37.3188
          2       5.5285    958.3590      0.6619           5.5285    969.6051      0.6619
          3      10.8571     -3.6496   1007.7917          10.8110     -3.6496   1018.7689
          (    1010.6116    118.5646      0.2761 ) (    1021.7087    118.3244      0.2780 )
  107     1    1065.6842    -17.4814     37.4520        1076.7520    -17.4814     37.3188
          2      -5.5285    958.3590     -0.6619          -5.5285    969.6051     -0.6619
          3      10.8571      3.6496   1007.7917          10.8110      3.6496   1018.7689
          (    1010.6116    118.5646      0.2761 ) (    1021.7087    118.3244      0.2780 )
  108     1    1065.6842     17.4814     37.4520        1076.7520     17.4814     37.3188
          2       5.5285    958.3590      0.6619           5.5285    969.6051      0.6619
          3      10.8571     -3.6496   1007.7917          10.8110     -3.6496   1018.7689
          (    1010.6116    118.5646      0.2761 ) (    1021.7087    118.3244      0.2780 )
  109     1     876.1800    -12.3668     47.3038         887.2478    -12.3668     47.1706
          2      -5.1237   1098.8722     30.9562          -5.1237   1110.1183     30.9562
          3      27.4088     38.1294   1034.4648          27.3627     38.1294   1045.4420
          (    1003.1723    247.4430     -0.3101 ) (    1014.2694    247.5376     -0.3086 )
  110     1     876.1800     12.3668     47.3038         887.2478     12.3668     47.1706
          2       5.1237   1098.8722    -30.9562           5.1237   1110.1183    -30.9562
          3      27.4088    -38.1294   1034.4648          27.3627    -38.1294   1045.4420
          (    1003.1723    247.4430     -0.3101 ) (    1014.2694    247.5376     -0.3086 )
  111     1     876.1800    -12.3668     47.3038         887.2478    -12.3668     47.1706
          2      -5.1237   1098.8722     30.9562          -5.1237   1110.1183     30.9562
          3      27.4088     38.1294   1034.4648          27.3627     38.1294   1045.4420
          (    1003.1723    247.4430     -0.3101 ) (    1014.2694    247.5376     -0.3086 )
  112     1     876.1800     12.3668     47.3038         887.2478     12.3668     47.1706
          2       5.1237   1098.8722    -30.9562           5.1237   1110.1183    -30.9562
          3      27.4088    -38.1294   1034.4648          27.3627    -38.1294   1045.4420
          (    1003.1723    247.4430     -0.3101 ) (    1014.2694    247.5376     -0.3086 )
  113     1     974.9594      3.5044     17.3278         986.0273      3.5044     17.1946
          2       3.4700   1035.8439     -3.8322           3.4700   1047.0900     -3.8322
          3      13.6993      8.5964   1025.7200          13.6531      8.5964   1036.6971
          (    1012.1744     66.9084     -0.7389 ) (    1023.2715     66.9957     -0.7330 )
  114     1     974.9594     -3.5044     17.3278         986.0273     -3.5044     17.1946
          2      -3.4700   1035.8439      3.8322          -3.4700   1047.0900      3.8322
          3      13.6993     -8.5964   1025.7200          13.6531     -8.5964   1036.6971
          (    1012.1744     66.9084     -0.7389 ) (    1023.2715     66.9957     -0.7330 )
  115     1     974.9594      3.5044     17.3278         986.0273      3.5044     17.1946
          2       3.4700   1035.8439     -3.8322           3.4700   1047.0900     -3.8322
          3      13.6993      8.5964   1025.7200          13.6531      8.5964   1036.6971
          (    1012.1744     66.9084     -0.7389 ) (    1023.2715     66.9957     -0.7330 )
  116     1     974.9594     -3.5044     17.3278         986.0273     -3.5044     17.1946
          2      -3.4700   1035.8439      3.8322          -3.4700   1047.0900      3.8322
          3      13.6993     -8.5964   1025.7200          13.6531     -8.5964   1036.6971
          (    1012.1744     66.9084     -0.7389 ) (    1023.2715     66.9957     -0.7330 )
  117     1     950.9415      9.9911     10.0476         962.0094      9.9911      9.9144
          2      -1.8286   1035.8327     -1.5753          -1.8286   1047.0789     -1.5753
          3       5.2752      7.7064   1003.9483           5.2290      7.7064   1014.9255
          (     996.9075     86.6938     -0.2669 ) (    1008.0046     86.8444     -0.2616 )
  118     1     950.9415     -9.9911     10.0476         962.0094     -9.9911      9.9144
          2       1.8286   1035.8327      1.5753           1.8286   1047.0789      1.5753
          3       5.2752     -7.7064   1003.9483           5.2290     -7.7064   1014.9255
          (     996.9075     86.6938     -0.2669 ) (    1008.0046     86.8444     -0.2616 )
  119     1     950.9415      9.9911     10.0476         962.0094      9.9911      9.9144
          2      -1.8286   1035.8327     -1.5753          -1.8286   1047.0789     -1.5753
          3       5.2752      7.7064   1003.9483           5.2290      7.7064   1014.9255
          (     996.9075     86.6938     -0.2669 ) (    1008.0046     86.8444     -0.2616 )
  120     1     950.9415     -9.9911     10.0476         962.0094     -9.9911      9.9144
          2       1.8286   1035.8327      1.5753           1.8286   1047.0789      1.5753
          3       5.2752     -7.7064   1003.9483           5.2290     -7.7064   1014.9255
          (     996.9075     86.6938     -0.2669 ) (    1008.0046     86.8444     -0.2616 )
```

The susceptibility's mean is -869.6. For a cell of 1413.7 Å³ that is -1.021×10⁻⁶ by volume, so the sample's own field adds −(8π/3) × (-1.021) = 8.56 ppm. Atom 1's tensor without that term has the diagonal 143.08, 90.67, 166.58, whose mean is 133.44. With the term, and averaged over like atoms, O1 has 142.00 ppm. Like atoms differ by at most 0.00 ppm before they are averaged.

| Site | σ₁₁ | σ₂₂ | σ₃₃ | Isotropic |
| --- | --- | --- | --- | --- |
| O1 | 97.3 | 117.2 | 211.5 | 142.0 |
| O2 | 96.6 | 110.8 | 190.7 | 132.7 |
| O3 | 87.3 | 116.1 | 204.8 | 136.1 |
| O4 | 105.8 | 130.9 | 233.9 | 156.8 |
| O5 | 96.2 | 118.9 | 238.8 | 151.3 |
| O6 | 77.8 | 130.9 | 188.8 | 132.5 |
| O7 | 109.6 | 120.0 | 264.2 | 164.6 |
| O8 | 107.8 | 120.3 | 221.5 | 149.9 |
| O9 | 128.5 | 138.7 | 234.5 | 167.2 |
| O10 | 90.0 | 109.7 | 221.2 | 140.3 |
| O11 | 92.0 | 132.8 | 191.6 | 138.8 |
| O12 | 84.9 | 114.3 | 244.0 | 147.7 |
| O13 | 133.3 | 144.0 | 263.8 | 180.3 |
| O14 | 251.5 | 292.2 | 305.2 | 283.0 |
| O15 | 248.0 | 259.7 | 307.3 | 271.7 |
| O16 | 78.5 | 121.8 | 211.3 | 137.2 |
| O17 | 79.6 | 99.4 | 197.7 | 125.6 |
| O18 | 137.3 | 148.5 | 235.9 | 173.9 |
| Zn1 | 1656.4 | 1735.4 | 1833.4 | 1741.7 |
| Zn2 | 1505.0 | 1659.0 | 1763.4 | 1642.5 |
| Zn3 | 1506.4 | 1620.5 | 1768.2 | 1631.7 |
| Zn4 | 1597.9 | 1704.7 | 1816.9 | 1706.5 |
| Zn5 | 1413.1 | 1435.7 | 1652.4 | 1500.4 |
| Zn6 | 1507.8 | 1532.6 | 1879.0 | 1639.8 |
| Zn7 | 1407.8 | 1642.7 | 1767.6 | 1606.0 |
| Zn8 | 1578.2 | 1697.9 | 1734.2 | 1670.1 |
| As1 | 965.5 | 1008.2 | 1083.8 | 1019.2 |
| As2 | 875.2 | 1037.2 | 1122.8 | 1011.7 |
| As3 | 979.0 | 1037.1 | 1046.0 | 1020.7 |
| As4 | 958.2 | 1013.1 | 1045.1 | 1005.5 |

The coarser mesh makes the crystal repeat after at least 9.7 Å, with 2 k-points. On it r²SCAN-L's least direct gap is 3.59 eV. VASP's susceptibility, in 10⁻⁶ cm³ per mole of cells, and its tensors, in ppm, are:

```
Approximate magnetic susceptibility, vGv (10^-6 cm^3/mole)
     1       -886.641868          0.000000         10.219490
     2          0.000000       -873.337826          0.000000
     3          5.731608          0.000000       -883.203225

CSA tensor (J. Mason, Solid State Nucl. Magn. Reson. 2, 285 (1993))
  for chemical shielding  (including the isotropic core contribution)
  BDIR labels direction of applied magnetic field (i.e. B0)
  For BDIR==1, B0 along x-axis, etc.
  Induced field listed along cartesian directions for each BDIR
 ------------------------------------------------------------------------------------------
                 EXCLUDING G=0 CONTRIBUTION              INCLUDING G=0 CONTRIBUTION
 ------------------------------------------------------------------------------------------
  ion  BDIR            X           Y           Z                X           Y           Z
          (   iso_shield        span        skew ) (   iso_shield        span        skew )
 ------------------------------------------------------------------------------------------
    1     1     134.4057     -6.7792     50.9913         145.7370     -6.7792     50.8474
          2      -5.0347    135.6948     -2.4950          -5.0347    146.4174     -2.4950
          3      48.0211      1.4723    195.7750          47.9296      1.4723    206.6158
          (     155.2918    117.4308      0.4830 ) (     166.2567    116.9878      0.4907 )
    2     1     134.4057      6.7792     50.9913         145.7370      6.7792     50.8474
          2       5.0347    135.6948      2.4950           5.0347    146.4174      2.4950
          3      48.0211     -1.4723    195.7750          47.9296     -1.4723    206.6158
          (     155.2918    117.4308      0.4830 ) (     166.2567    116.9878      0.4907 )
    3     1     134.4057     -6.7792     50.9913         145.7370     -6.7792     50.8474
          2      -5.0347    135.6948     -2.4950          -5.0347    146.4174     -2.4950
          3      48.0211      1.4723    195.7750          47.9296      1.4723    206.6158
          (     155.2918    117.4308      0.4830 ) (     166.2567    116.9878      0.4907 )
    4     1     134.4057      6.7792     50.9913         145.7370      6.7792     50.8474
          2       5.0347    135.6948      2.4950           5.0347    146.4174      2.4950
          3      48.0211     -1.4723    195.7750          47.9296     -1.4723    206.6158
          (     155.2918    117.4308      0.4830 ) (     166.2567    116.9878      0.4907 )
    5     1     154.0118      6.5493    -32.3178         165.3432      6.5493    -32.4617
          2      21.7581    127.0161    -19.5874          21.7581    137.7386    -19.5874
          3     -28.5698    -10.9447    136.8839         -28.6613    -10.9447    147.7247
          (     139.3039     72.1781      0.7503 ) (     150.2688     72.5411      0.7508 )
    6     1     154.0118     -6.5493    -32.3178         165.3432     -6.5493    -32.4617
          2     -21.7581    127.0161     19.5874         -21.7581    137.7386     19.5874
          3     -28.5698     10.9447    136.8839         -28.6613     10.9447    147.7247
          (     139.3039     72.1781      0.7503 ) (     150.2688     72.5411      0.7508 )
    7     1     154.0118      6.5493    -32.3178         165.3432      6.5493    -32.4617
          2      21.7581    127.0161    -19.5874          21.7581    137.7386    -19.5874
          3     -28.5698    -10.9447    136.8839         -28.6613    -10.9447    147.7247
          (     139.3039     72.1781      0.7503 ) (     150.2688     72.5411      0.7508 )
    8     1     154.0118     -6.5493    -32.3178         165.3432     -6.5493    -32.4617
          2     -21.7581    127.0161     19.5874         -21.7581    137.7386     19.5874
          3     -28.5698     10.9447    136.8839         -28.6613     10.9447    147.7247
          (     139.3039     72.1781      0.7503 ) (     150.2688     72.5411      0.7508 )
    9     1     145.7112     -9.9676     46.8520         157.0426     -9.9676     46.7081
          2      -1.0373    123.0659      0.9486          -1.0373    133.7885      0.9486
          3      53.2244      6.4866    175.0233          53.1329      6.4866    185.8641
          (     147.9335    106.8146      0.6273 ) (     158.8984    106.5223      0.6339 )
   10     1     145.7112      9.9676     46.8520         157.0426      9.9676     46.7081
          2       1.0373    123.0659     -0.9486           1.0373    133.7885     -0.9486
          3      53.2244     -6.4866    175.0233          53.1329     -6.4866    185.8641
          (     147.9335    106.8146      0.6273 ) (     158.8984    106.5223      0.6339 )
   11     1     145.7112     -9.9676     46.8520         157.0426     -9.9676     46.7081
          2      -1.0373    123.0659      0.9486          -1.0373    133.7885      0.9486
          3      53.2244      6.4866    175.0233          53.1329      6.4866    185.8641
          (     147.9335    106.8146      0.6273 ) (     158.8984    106.5223      0.6339 )
   12     1     145.7112      9.9676     46.8520         157.0426      9.9676     46.7081
          2       1.0373    123.0659     -0.9486           1.0373    133.7885     -0.9486
          3      53.2244     -6.4866    175.0233          53.1329     -6.4866    185.8641
          (     147.9335    106.8146      0.6273 ) (     158.8984    106.5223      0.6339 )
   13     1     117.1215    -16.3694    -16.6236         128.4528    -16.3694    -16.7675
          2     -20.2361    215.7919     47.3433         -20.2361    226.5145     47.3433
          3      -8.5845     48.7483    174.0701          -8.6760     48.7483    184.9109
          (     168.9945    137.5711      0.5765 ) (     179.9594    137.0743      0.5820 )
   14     1     117.1215     16.3694    -16.6236         128.4528     16.3694    -16.7675
          2      20.2361    215.7919    -47.3433          20.2361    226.5145    -47.3433
          3      -8.5845    -48.7483    174.0701          -8.6760    -48.7483    184.9109
          (     168.9945    137.5711      0.5765 ) (     179.9594    137.0743      0.5820 )
   15     1     117.1215    -16.3694    -16.6236         128.4528    -16.3694    -16.7675
          2     -20.2361    215.7919     47.3433         -20.2361    226.5145     47.3433
          3      -8.5845     48.7483    174.0701          -8.6760     48.7483    184.9109
          (     168.9945    137.5711      0.5765 ) (     179.9594    137.0743      0.5820 )
   16     1     117.1215     16.3694    -16.6236         128.4528     16.3694    -16.7675
          2      20.2361    215.7919    -47.3433          20.2361    226.5145    -47.3433
          3      -8.5845    -48.7483    174.0701          -8.6760    -48.7483    184.9109
          (     168.9945    137.5711      0.5765 ) (     179.9594    137.0743      0.5820 )
   17     1     100.4945      1.9180    -15.9702         111.8258      1.9180    -16.1140
          2      26.6159    231.9399    -25.9709          26.6159    242.6625    -25.9709
          3       4.8167    -35.5850    219.5906           4.7252    -35.5850    230.4314
          (     184.0084    159.5842     -0.1992 ) (     194.9732    159.0520     -0.1965 )
   18     1     100.4945     -1.9180    -15.9702         111.8258     -1.9180    -16.1140
          2     -26.6159    231.9399     25.9709         -26.6159    242.6625     25.9709
          3       4.8167     35.5850    219.5906           4.7252     35.5850    230.4314
          (     184.0084    159.5842     -0.1992 ) (     194.9732    159.0520     -0.1965 )
   19     1     100.4945      1.9180    -15.9702         111.8258      1.9180    -16.1140
          2      26.6159    231.9399    -25.9709          26.6159    242.6625    -25.9709
          3       4.8167    -35.5850    219.5906           4.7252    -35.5850    230.4314
          (     184.0084    159.5842     -0.1992 ) (     194.9732    159.0520     -0.1965 )
   20     1     100.4945     -1.9180    -15.9702         111.8258     -1.9180    -16.1140
          2     -26.6159    231.9399     25.9709         -26.6159    242.6625     25.9709
          3       4.8167     35.5850    219.5906           4.7252     35.5850    230.4314
          (     184.0084    159.5842     -0.1992 ) (     194.9732    159.0520     -0.1965 )
   21     1     137.7790      5.8697     31.8500         149.1103      5.8697     31.7061
          2       4.0329    112.4508      8.3536           4.0329    123.1733      8.3536
          3      32.2198     18.0858    189.0759          32.1283     18.0858    199.9167
          (     146.4352     96.3434      0.7448 ) (     157.4001     96.4536      0.7326 )
   22     1     137.7790     -5.8697     31.8500         149.1103     -5.8697     31.7061
          2      -4.0329    112.4508     -8.3536          -4.0329    123.1733     -8.3536
          3      32.2198    -18.0858    189.0759          32.1283    -18.0858    199.9167
          (     146.4352     96.3434      0.7448 ) (     157.4001     96.4536      0.7326 )
   23     1     137.7790      5.8697     31.8500         149.1103      5.8697     31.7061
          2       4.0329    112.4508      8.3536           4.0329    123.1733      8.3536
          3      32.2198     18.0858    189.0759          32.1283     18.0858    199.9167
          (     146.4352     96.3434      0.7448 ) (     157.4001     96.4536      0.7326 )
   24     1     137.7790     -5.8697     31.8500         149.1103     -5.8697     31.7061
          2      -4.0329    112.4508     -8.3536          -4.0329    123.1733     -8.3536
          3      32.2198    -18.0858    189.0759          32.1283    -18.0858    199.9167
          (     146.4352     96.3434      0.7448 ) (     157.4001     96.4536      0.7326 )
   25     1     105.1191    -15.4056    -10.8574         116.4504    -15.4056    -11.0013
          2     -18.4287    243.5032     48.8347         -18.4287    254.2258     48.8347
          3      -3.8258     61.2053    202.4883          -3.9173     61.2053    213.3291
          (     183.7036    180.4725      0.3194 ) (     194.6684    179.9317      0.3232 )
   26     1     105.1191     15.4056    -10.8574         116.4504     15.4056    -11.0013
          2      18.4287    243.5032    -48.8347          18.4287    254.2258    -48.8347
          3      -3.8258    -61.2053    202.4883          -3.9173    -61.2053    213.3291
          (     183.7036    180.4725      0.3194 ) (     194.6684    179.9317      0.3232 )
   27     1     105.1191    -15.4056    -10.8574         116.4504    -15.4056    -11.0013
          2     -18.4287    243.5032     48.8347         -18.4287    254.2258     48.8347
          3      -3.8258     61.2053    202.4883          -3.9173     61.2053    213.3291
          (     183.7036    180.4725      0.3194 ) (     194.6684    179.9317      0.3232 )
   28     1     105.1191     15.4056    -10.8574         116.4504     15.4056    -11.0013
          2      18.4287    243.5032    -48.8347          18.4287    254.2258    -48.8347
          3      -3.8258    -61.2053    202.4883          -3.9173    -61.2053    213.3291
          (     183.7036    180.4725      0.3194 ) (     194.6684    179.9317      0.3232 )
   29     1      93.4739     -6.1753     -9.9821         104.8052     -6.1753    -10.1260
          2     -16.9973    210.5403     35.8246         -16.9973    221.2629     35.8246
          3      -3.3013     34.8818    156.5414          -3.3928     34.8818    167.3822
          (     153.5186    137.1808      0.3160 ) (     164.4834    136.6310      0.3204 )
   30     1      93.4739      6.1753     -9.9821         104.8052      6.1753    -10.1260
          2      16.9973    210.5403    -35.8246          16.9973    221.2629    -35.8246
          3      -3.3013    -34.8818    156.5414          -3.3928    -34.8818    167.3822
          (     153.5186    137.1808      0.3160 ) (     164.4834    136.6310      0.3204 )
   31     1      93.4739     -6.1753     -9.9821         104.8052     -6.1753    -10.1260
          2     -16.9973    210.5403     35.8246         -16.9973    221.2629     35.8246
          3      -3.3013     34.8818    156.5414          -3.3928     34.8818    167.3822
          (     153.5186    137.1808      0.3160 ) (     164.4834    136.6310      0.3204 )
   32     1      93.4739      6.1753     -9.9821         104.8052      6.1753    -10.1260
          2      16.9973    210.5403    -35.8246          16.9973    221.2629    -35.8246
          3      -3.3013    -34.8818    156.5414          -3.3928    -34.8818    167.3822
          (     153.5186    137.1808      0.3160 ) (     164.4834    136.6310      0.3204 )
   33     1     204.6946     -6.6221    -35.3039         216.0259     -6.6221    -35.4477
          2      -8.2234    151.9756      0.5349          -8.2234    162.6982      0.5349
          3     -27.6278     -5.6866    157.5728         -27.7194     -5.6866    168.4135
          (     171.4143     81.6213      0.6364 ) (     182.3792     82.1161      0.6408 )
   34     1     204.6946      6.6221    -35.3039         216.0259      6.6221    -35.4477
          2       8.2234    151.9756     -0.5349           8.2234    162.6982     -0.5349
          3     -27.6278      5.6866    157.5728         -27.7194      5.6866    168.4135
          (     171.4143     81.6213      0.6364 ) (     182.3792     82.1161      0.6408 )
   35     1     204.6946     -6.6221    -35.3039         216.0259     -6.6221    -35.4477
          2      -8.2234    151.9756      0.5349          -8.2234    162.6982      0.5349
          3     -27.6278     -5.6866    157.5728         -27.7194     -5.6866    168.4135
          (     171.4143     81.6213      0.6364 ) (     182.3792     82.1161      0.6408 )
   36     1     204.6946      6.6221    -35.3039         216.0259      6.6221    -35.4477
          2       8.2234    151.9756     -0.5349           8.2234    162.6982     -0.5349
          3     -27.6278      5.6866    157.5728         -27.7194      5.6866    168.4135
          (     171.4143     81.6213      0.6364 ) (     182.3792     82.1161      0.6408 )
   37     1     100.1486     22.8320    -17.8082         111.4800     22.8320    -17.9520
          2      35.3775    208.8157    -34.1008          35.3775    219.5383    -34.1008
          3      -6.6455    -40.3042    166.3970          -6.7371    -40.3042    177.2378
          (     158.4538    144.8556      0.2771 ) (     169.4187    144.3735      0.2814 )
   38     1     100.1486    -22.8320    -17.8082         111.4800    -22.8320    -17.9520
          2     -35.3775    208.8157     34.1008         -35.3775    219.5383     34.1008
          3      -6.6455     40.3042    166.3970          -6.7371     40.3042    177.2378
          (     158.4538    144.8556      0.2771 ) (     169.4187    144.3735      0.2814 )
   39     1     100.1486     22.8320    -17.8082         111.4800     22.8320    -17.9520
          2      35.3775    208.8157    -34.1008          35.3775    219.5383    -34.1008
          3      -6.6455    -40.3042    166.3970          -6.7371    -40.3042    177.2378
          (     158.4538    144.8556      0.2771 ) (     169.4187    144.3735      0.2814 )
   40     1     100.1486    -22.8320    -17.8082         111.4800    -22.8320    -17.9520
          2     -35.3775    208.8157     34.1008         -35.3775    219.5383     34.1008
          3      -6.6455     40.3042    166.3970          -6.7371     40.3042    177.2378
          (     158.4538    144.8556      0.2771 ) (     169.4187    144.3735      0.2814 )
   41     1     136.0857     -4.1142     28.6382         147.4170     -4.1142     28.4943
          2      -1.7323    114.7999     -9.0679          -1.7323    125.5225     -9.0679
          3      31.7744      0.2991    205.2904          31.6829      0.2991    216.1311
          (     152.0587    102.4742      0.7953 ) (     163.0235    102.5665      0.7836 )
   42     1     136.0857      4.1142     28.6382         147.4170      4.1142     28.4943
          2       1.7323    114.7999      9.0679           1.7323    125.5225      9.0679
          3      31.7744     -0.2991    205.2904          31.6829     -0.2991    216.1311
          (     152.0587    102.4742      0.7953 ) (     163.0235    102.5665      0.7836 )
   43     1     136.0857     -4.1142     28.6382         147.4170     -4.1142     28.4943
          2      -1.7323    114.7999     -9.0679          -1.7323    125.5225     -9.0679
          3      31.7744      0.2991    205.2904          31.6829      0.2991    216.1311
          (     152.0587    102.4742      0.7953 ) (     163.0235    102.5665      0.7836 )
   44     1     136.0857      4.1142     28.6382         147.4170      4.1142     28.4943
          2       1.7323    114.7999      9.0679           1.7323    125.5225      9.0679
          3      31.7744     -0.2991    205.2904          31.6829     -0.2991    216.1311
          (     152.0587    102.4742      0.7953 ) (     163.0235    102.5665      0.7836 )
   45     1      86.3969     -2.9560    -22.1628          97.7282     -2.9560    -22.3067
          2      15.7201    206.4138    -62.1238          15.7201    217.1364    -62.1238
          3      -5.6203    -62.2466    185.5911          -5.7118    -62.2466    196.4319
          (     159.4673    175.7251      0.4380 ) (     170.4322    175.2293      0.4417 )
   46     1      86.3969      2.9560    -22.1628          97.7282      2.9560    -22.3067
          2     -15.7201    206.4138     62.1238         -15.7201    217.1364     62.1238
          3      -5.6203     62.2466    185.5911          -5.7118     62.2466    196.4319
          (     159.4673    175.7251      0.4380 ) (     170.4322    175.2293      0.4417 )
   47     1      86.3969     -2.9560    -22.1628          97.7282     -2.9560    -22.3067
          2      15.7201    206.4138    -62.1238          15.7201    217.1364    -62.1238
          3      -5.6203    -62.2466    185.5911          -5.7118    -62.2466    196.4319
          (     159.4673    175.7251      0.4380 ) (     170.4322    175.2293      0.4417 )
   48     1      86.3969      2.9560    -22.1628          97.7282      2.9560    -22.3067
          2     -15.7201    206.4138     62.1238         -15.7201    217.1364     62.1238
          3      -5.6203     62.2466    185.5911          -5.7118     62.2466    196.4319
          (     159.4673    175.7251      0.4380 ) (     170.4322    175.2293      0.4417 )
   49     1     219.1395    -28.9886    -34.8780         230.4708    -28.9886    -35.0218
          2     -35.8916    178.2959     12.4647         -35.8916    189.0184     12.4647
          3     -44.6245     12.8600    185.4494         -44.7160     12.8600    196.2902
          (     194.2949    105.4620      0.7256 ) (     205.2598    105.7656      0.7291 )
   50     1     219.1395     28.9886    -34.8780         230.4708     28.9886    -35.0218
          2      35.8916    178.2959    -12.4647          35.8916    189.0184    -12.4647
          3     -44.6245    -12.8600    185.4494         -44.7160    -12.8600    196.2902
          (     194.2949    105.4620      0.7256 ) (     205.2598    105.7656      0.7291 )
   51     1     219.1395    -28.9886    -34.8780         230.4708    -28.9886    -35.0218
          2     -35.8916    178.2959     12.4647         -35.8916    189.0184     12.4647
          3     -44.6245     12.8600    185.4494         -44.7160     12.8600    196.2902
          (     194.2949    105.4620      0.7256 ) (     205.2598    105.7656      0.7291 )
   52     1     219.1395     28.9886    -34.8780         230.4708     28.9886    -35.0218
          2      35.8916    178.2959    -12.4647          35.8916    189.0184    -12.4647
          3     -44.6245    -12.8600    185.4494         -44.7160    -12.8600    196.2902
          (     194.2949    105.4620      0.7256 ) (     205.2598    105.7656      0.7291 )
   53     1     228.9962      7.9726     15.3984         240.3275      7.9726     15.2546
          2       9.0286    350.2722     -3.6848           9.0286    360.9947     -3.6848
          3       8.2177     -3.5448    327.7615           8.1262     -3.5448    338.6023
          (     302.3433    124.2469     -0.6400 ) (     313.3082    123.6260     -0.6397 )
   54     1     228.9962     -7.9726     15.3984         240.3275     -7.9726     15.2546
          2      -9.0286    350.2722      3.6848          -9.0286    360.9947      3.6848
          3       8.2177      3.5448    327.7615           8.1262      3.5448    338.6023
          (     302.3433    124.2469     -0.6400 ) (     313.3082    123.6260     -0.6397 )
   55     1     228.9962      7.9726     15.3984         240.3275      7.9726     15.2546
          2       9.0286    350.2722     -3.6848           9.0286    360.9947     -3.6848
          3       8.2177     -3.5448    327.7615           8.1262     -3.5448    338.6023
          (     302.3433    124.2469     -0.6400 ) (     313.3082    123.6260     -0.6397 )
   56     1     228.9962     -7.9726     15.3984         240.3275     -7.9726     15.2546
          2      -9.0286    350.2722      3.6848          -9.0286    360.9947      3.6848
          3       8.2177      3.5448    327.7615           8.1262      3.5448    338.6023
          (     302.3433    124.2469     -0.6400 ) (     313.3082    123.6260     -0.6397 )
   57     1     222.6476     -7.1768      4.1488         233.9789     -7.1768      4.0049
          2       2.2119    368.2250    -14.6002           2.2119    378.9476    -14.6002
          3      17.7161    -13.4619    298.5954          17.6246    -13.4619    309.4361
          (     296.4893    149.9815     -0.0158 ) (     307.4542    149.3534     -0.0128 )
   58     1     222.6476      7.1768      4.1488         233.9789      7.1768      4.0049
          2      -2.2119    368.2250     14.6002          -2.2119    378.9476     14.6002
          3      17.7161     13.4619    298.5954          17.6246     13.4619    309.4361
          (     296.4893    149.9815     -0.0158 ) (     307.4542    149.3534     -0.0128 )
   59     1     222.6476     -7.1768      4.1488         233.9789     -7.1768      4.0049
          2       2.2119    368.2250    -14.6002           2.2119    378.9476    -14.6002
          3      17.7161    -13.4619    298.5954          17.6246    -13.4619    309.4361
          (     296.4893    149.9815     -0.0158 ) (     307.4542    149.3534     -0.0128 )
   60     1     222.6476      7.1768      4.1488         233.9789      7.1768      4.0049
          2      -2.2119    368.2250     14.6002          -2.2119    378.9476     14.6002
          3      17.7161     13.4619    298.5954          17.6246     13.4619    309.4361
          (     296.4893    149.9815     -0.0158 ) (     307.4542    149.3534     -0.0128 )
   61     1     110.2927    -10.1595    -23.1244         121.6240    -10.1595    -23.2683
          2     -18.8060    177.5631     64.0553         -18.8060    188.2857     64.0553
          3     -16.8013     48.9742    159.8987         -16.8928     48.9742    170.7395
          (     149.2515    128.5892      0.8013 ) (     160.2164    128.3348      0.8023 )
   62     1     110.2927     10.1595    -23.1244         121.6240     10.1595    -23.2683
          2      18.8060    177.5631    -64.0553          18.8060    188.2857    -64.0553
          3     -16.8013    -48.9742    159.8987         -16.8928    -48.9742    170.7395
          (     149.2515    128.5892      0.8013 ) (     160.2164    128.3348      0.8023 )
   63     1     110.2927    -10.1595    -23.1244         121.6240    -10.1595    -23.2683
          2     -18.8060    177.5631     64.0553         -18.8060    188.2857     64.0553
          3     -16.8013     48.9742    159.8987         -16.8928     48.9742    170.7395
          (     149.2515    128.5892      0.8013 ) (     160.2164    128.3348      0.8023 )
   64     1     110.2927     10.1595    -23.1244         121.6240     10.1595    -23.2683
          2      18.8060    177.5631    -64.0553          18.8060    188.2857    -64.0553
          3     -16.8013    -48.9742    159.8987         -16.8928    -48.9742    170.7395
          (     149.2515    128.5892      0.8013 ) (     160.2164    128.3348      0.8023 )
   65     1      76.4952      5.8015    -11.8276          87.8265      5.8015    -11.9715
          2      19.0741    183.6662    -35.4765          19.0741    194.3887    -35.4765
          3      -8.2529    -40.5234    136.5925          -8.3444    -40.5234    147.4333
          (     132.2513    132.3219      0.3774 ) (     143.2162    131.8010      0.3820 )
   66     1      76.4952     -5.8015    -11.8276          87.8265     -5.8015    -11.9715
          2     -19.0741    183.6662     35.4765         -19.0741    194.3887     35.4765
          3      -8.2529     40.5234    136.5925          -8.3444     40.5234    147.4333
          (     132.2513    132.3219      0.3774 ) (     143.2162    131.8010      0.3820 )
   67     1      76.4952      5.8015    -11.8276          87.8265      5.8015    -11.9715
          2      19.0741    183.6662    -35.4765          19.0741    194.3887    -35.4765
          3      -8.2529    -40.5234    136.5925          -8.3444    -40.5234    147.4333
          (     132.2513    132.3219      0.3774 ) (     143.2162    131.8010      0.3820 )
   68     1      76.4952     -5.8015    -11.8276          87.8265     -5.8015    -11.9715
          2     -19.0741    183.6662     35.4765         -19.0741    194.3887     35.4765
          3      -8.2529     40.5234    136.5925          -8.3444     40.5234    147.4333
          (     132.2513    132.3219      0.3774 ) (     143.2162    131.8010      0.3820 )
   69     1     214.9699    -13.8333     16.1918         226.3012    -13.8333     16.0480
          2     -11.0943    182.0673      4.9751         -11.0943    192.7899      4.9751
          3      21.7558      4.4784    167.8167          21.6642      4.4784    178.6575
          (     188.2846     66.3342      0.2476 ) (     199.2495     66.5626      0.2569 )
   70     1     214.9699     13.8333     16.1918         226.3012     13.8333     16.0480
          2      11.0943    182.0673     -4.9751          11.0943    192.7899     -4.9751
          3      21.7558     -4.4784    167.8167          21.6642     -4.4784    178.6575
          (     188.2846     66.3342      0.2476 ) (     199.2495     66.5626      0.2569 )
   71     1     214.9699    -13.8333     16.1918         226.3012    -13.8333     16.0480
          2     -11.0943    182.0673      4.9751         -11.0943    192.7899      4.9751
          3      21.7558      4.4784    167.8167          21.6642      4.4784    178.6575
          (     188.2846     66.3342      0.2476 ) (     199.2495     66.5626      0.2569 )
   72     1     214.9699     13.8333     16.1918         226.3012     13.8333     16.0480
          2      11.0943    182.0673     -4.9751          11.0943    192.7899     -4.9751
          3      21.7558     -4.4784    167.8167          21.6642     -4.4784    178.6575
          (     188.2846     66.3342      0.2476 ) (     199.2495     66.5626      0.2569 )
   73     1    1750.0058     34.9592     58.8933        1761.3371     34.9592     58.7494
          2      41.4402   1764.9641     36.3172          41.4402   1775.6866     36.3172
          3      80.6602     35.2978   1695.9464          80.5687     35.2978   1706.7871
          (    1736.9721    188.2838      0.1492 ) (    1747.9370    188.1292      0.1508 )
   74     1    1750.0058    -34.9592     58.8933        1761.3371    -34.9592     58.7494
          2     -41.4402   1764.9641    -36.3172         -41.4402   1775.6866    -36.3172
          3      80.6602    -35.2978   1695.9464          80.5687    -35.2978   1706.7871
          (    1736.9721    188.2838      0.1492 ) (    1747.9370    188.1292      0.1508 )
   75     1    1750.0058     34.9592     58.8933        1761.3371     34.9592     58.7494
          2      41.4402   1764.9641     36.3172          41.4402   1775.6866     36.3172
          3      80.6602     35.2978   1695.9464          80.5687     35.2978   1706.7871
          (    1736.9721    188.2838      0.1492 ) (    1747.9370    188.1292      0.1508 )
   76     1    1750.0058    -34.9592     58.8933        1761.3371    -34.9592     58.7494
          2     -41.4402   1764.9641    -36.3172         -41.4402   1775.6866    -36.3172
          3      80.6602    -35.2978   1695.9464          80.5687    -35.2978   1706.7871
          (    1736.9721    188.2838      0.1492 ) (    1747.9370    188.1292      0.1508 )
   77     1    1724.7091     61.2187    -30.5876        1736.0404     61.2187    -30.7315
          2      80.0997   1594.8130     79.2919          80.0997   1605.5356     79.2919
          3     -16.3881     75.9958   1590.7430         -16.4796     75.9958   1601.5838
          (    1636.7550    260.9906     -0.2483 ) (    1647.7199    261.4146     -0.2473 )
   78     1    1724.7091    -61.2187    -30.5876        1736.0404    -61.2187    -30.7315
          2     -80.0997   1594.8130    -79.2919         -80.0997   1605.5356    -79.2919
          3     -16.3881    -75.9958   1590.7430         -16.4796    -75.9958   1601.5838
          (    1636.7550    260.9906     -0.2483 ) (    1647.7199    261.4146     -0.2473 )
   79     1    1724.7091     61.2187    -30.5876        1736.0404     61.2187    -30.7315
          2      80.0997   1594.8130     79.2919          80.0997   1605.5356     79.2919
          3     -16.3881     75.9958   1590.7430         -16.4796     75.9958   1601.5838
          (    1636.7550    260.9906     -0.2483 ) (    1647.7199    261.4146     -0.2473 )
   80     1    1724.7091    -61.2187    -30.5876        1736.0404    -61.2187    -30.7315
          2     -80.0997   1594.8130    -79.2919         -80.0997   1605.5356    -79.2919
          3     -16.3881    -75.9958   1590.7430         -16.4796    -75.9958   1601.5838
          (    1636.7550    260.9906     -0.2483 ) (    1647.7199    261.4146     -0.2473 )
   81     1    1736.9738    -53.0853    -38.8716        1748.3052    -53.0853    -39.0154
          2     -63.8316   1590.5672    -51.5691         -63.8316   1601.2897    -51.5691
          3     -22.5635    -43.5069   1539.4656         -22.6550    -43.5069   1550.3064
          (    1622.3355    261.0842      0.1251 ) (    1633.3004    261.5816      0.1265 )
   82     1    1736.9738     53.0853    -38.8716        1748.3052     53.0853    -39.0154
          2      63.8316   1590.5672     51.5691          63.8316   1601.2897     51.5691
          3     -22.5635     43.5069   1539.4656         -22.6550     43.5069   1550.3064
          (    1622.3355    261.0842      0.1251 ) (    1633.3004    261.5816      0.1265 )
   83     1    1736.9738    -53.0853    -38.8716        1748.3052    -53.0853    -39.0154
          2     -63.8316   1590.5672    -51.5691         -63.8316   1601.2897    -51.5691
          3     -22.5635    -43.5069   1539.4656         -22.6550    -43.5069   1550.3064
          (    1622.3355    261.0842      0.1251 ) (    1633.3004    261.5816      0.1265 )
   84     1    1736.9738     53.0853    -38.8716        1748.3052     53.0853    -39.0154
          2      63.8316   1590.5672     51.5691          63.8316   1601.2897     51.5691
          3     -22.5635     43.5069   1539.4656         -22.6550     43.5069   1550.3064
          (    1622.3355    261.0842      0.1251 ) (    1633.3004    261.5816      0.1265 )
   85     1    1743.3802    -26.7051     90.1202        1754.7115    -26.7051     89.9763
          2     -30.7118   1695.7391      6.4024         -30.7118   1706.4616      6.4024
          3     105.3117      0.0983   1655.6408         105.2201      0.0983   1666.4816
          (    1698.2534    221.8313      0.0498 ) (    1709.2182    221.8151      0.0530 )
   86     1    1743.3802     26.7051     90.1202        1754.7115     26.7051     89.9763
          2      30.7118   1695.7391     -6.4024          30.7118   1706.4616     -6.4024
          3     105.3117     -0.0983   1655.6408         105.2201     -0.0983   1666.4816
          (    1698.2534    221.8313      0.0498 ) (    1709.2182    221.8151      0.0530 )
   87     1    1743.3802    -26.7051     90.1202        1754.7115    -26.7051     89.9763
          2     -30.7118   1695.7391      6.4024         -30.7118   1706.4616      6.4024
          3     105.3117      0.0983   1655.6408         105.2201      0.0983   1666.4816
          (    1698.2534    221.8313      0.0498 ) (    1709.2182    221.8151      0.0530 )
   88     1    1743.3802     26.7051     90.1202        1754.7115     26.7051     89.9763
          2      30.7118   1695.7391     -6.4024          30.7118   1706.4616     -6.4024
          3     105.3117     -0.0983   1655.6408         105.2201     -0.0983   1666.4816
          (    1698.2534    221.8313      0.0498 ) (    1709.2182    221.8151      0.0530 )
   89     1    1497.9254     20.4489    -99.4638        1509.2567     20.4489    -99.6076
          2      22.7615   1420.5437    -13.5747          22.7615   1431.2663    -13.5747
          3     -99.9114     -9.3034   1568.1308        -100.0030     -9.3034   1578.9715
          (    1495.5333    229.8699      0.7939 ) (    1506.4982    230.1332      0.7934 )
   90     1    1497.9254    -20.4489    -99.4638        1509.2567    -20.4489    -99.6076
          2     -22.7615   1420.5437     13.5747         -22.7615   1431.2663     13.5747
          3     -99.9114      9.3034   1568.1308        -100.0030      9.3034   1578.9715
          (    1495.5333    229.8699      0.7939 ) (    1506.4982    230.1332      0.7934 )
   91     1    1497.9254     20.4489    -99.4638        1509.2567     20.4489    -99.6076
          2      22.7615   1420.5437    -13.5747          22.7615   1431.2663    -13.5747
          3     -99.9114     -9.3034   1568.1308        -100.0030     -9.3034   1578.9715
          (    1495.5333    229.8699      0.7939 ) (    1506.4982    230.1332      0.7934 )
   92     1    1497.9254    -20.4489    -99.4638        1509.2567    -20.4489    -99.6076
          2     -22.7615   1420.5437     13.5747         -22.7615   1431.2663     13.5747
          3     -99.9114      9.3034   1568.1308        -100.0030      9.3034   1578.9715
          (    1495.5333    229.8699      0.7939 ) (    1506.4982    230.1332      0.7934 )
   93     1    1723.7316    165.3468    -25.2180        1735.0629    165.3468    -25.3618
          2     194.3283   1663.7336     10.3507         194.3283   1674.4562     10.3507
          3     -18.2088      2.8447   1527.2121         -18.3003      2.8447   1538.0528
          (    1638.2258    377.9436      0.7825 ) (    1649.1906    378.1573      0.7823 )
   94     1    1723.7316   -165.3468    -25.2180        1735.0629   -165.3468    -25.3618
          2    -194.3283   1663.7336    -10.3507        -194.3283   1674.4562    -10.3507
          3     -18.2088     -2.8447   1527.2121         -18.3003     -2.8447   1538.0528
          (    1638.2258    377.9436      0.7825 ) (    1649.1906    378.1573      0.7823 )
   95     1    1723.7316    165.3468    -25.2180        1735.0629    165.3468    -25.3618
          2     194.3283   1663.7336     10.3507         194.3283   1674.4562     10.3507
          3     -18.2088      2.8447   1527.2121         -18.3003      2.8447   1538.0528
          (    1638.2258    377.9436      0.7825 ) (    1649.1906    378.1573      0.7823 )
   96     1    1723.7316   -165.3468    -25.2180        1735.0629   -165.3468    -25.3618
          2    -194.3283   1663.7336    -10.3507        -194.3283   1674.4562    -10.3507
          3     -18.2088     -2.8447   1527.2121         -18.3003     -2.8447   1538.0528
          (    1638.2258    377.9436      0.7825 ) (    1649.1906    378.1573      0.7823 )
   97     1    1622.1196    -80.9701     11.5715        1633.4509    -80.9701     11.4276
          2     -84.2074   1520.5489    151.8626         -84.2074   1531.2714    151.8626
          3       8.7446    160.6079   1630.3856           8.6531    160.6079   1641.2263
          (    1591.0180    367.7767     -0.3344 ) (    1601.9829    367.8327     -0.3358 )
   98     1    1622.1196     80.9701     11.5715        1633.4509     80.9701     11.4276
          2      84.2074   1520.5489   -151.8626          84.2074   1531.2714   -151.8626
          3       8.7446   -160.6079   1630.3856           8.6531   -160.6079   1641.2263
          (    1591.0180    367.7767     -0.3344 ) (    1601.9829    367.8327     -0.3358 )
   99     1    1622.1196    -80.9701     11.5715        1633.4509    -80.9701     11.4276
          2     -84.2074   1520.5489    151.8626         -84.2074   1531.2714    151.8626
          3       8.7446    160.6079   1630.3856           8.6531    160.6079   1641.2263
          (    1591.0180    367.7767     -0.3344 ) (    1601.9829    367.8327     -0.3358 )
  100     1    1622.1196     80.9701     11.5715        1633.4509     80.9701     11.4276
          2      84.2074   1520.5489   -151.8626          84.2074   1531.2714   -151.8626
          3       8.7446   -160.6079   1630.3856           8.6531   -160.6079   1641.2263
          (    1591.0180    367.7767     -0.3344 ) (    1601.9829    367.8327     -0.3358 )
  101     1    1695.5185    -15.3382     53.0452        1706.8498    -15.3382     52.9013
          2     -16.2097   1670.0680     26.7876         -16.2097   1680.7905     26.7876
          3      68.9940     37.3590   1619.8697          68.9025     37.3590   1630.7105
          (    1661.8187    156.7519     -0.4074 ) (    1672.7836    156.8478     -0.4034 )
  102     1    1695.5185     15.3382     53.0452        1706.8498     15.3382     52.9013
          2      16.2097   1670.0680    -26.7876          16.2097   1680.7905    -26.7876
          3      68.9940    -37.3590   1619.8697          68.9025    -37.3590   1630.7105
          (    1661.8187    156.7519     -0.4074 ) (    1672.7836    156.8478     -0.4034 )
  103     1    1695.5185    -15.3382     53.0452        1706.8498    -15.3382     52.9013
          2     -16.2097   1670.0680     26.7876         -16.2097   1680.7905     26.7876
          3      68.9940     37.3590   1619.8697          68.9025     37.3590   1630.7105
          (    1661.8187    156.7519     -0.4074 ) (    1672.7836    156.8478     -0.4034 )
  104     1    1695.5185     15.3382     53.0452        1706.8498     15.3382     52.9013
          2      16.2097   1670.0680    -26.7876          16.2097   1680.7905    -26.7876
          3      68.9940    -37.3590   1619.8697          68.9025    -37.3590   1630.7105
          (    1661.8187    156.7519     -0.4074 ) (    1672.7836    156.8478     -0.4034 )
  105     1    1066.5860    -17.3029     36.2290        1077.9173    -17.3029     36.0851
          2      -6.8919    979.2852      1.1063          -6.8919    990.0077      1.1063
          3       9.2729      6.8813   1011.1800           9.1814      6.8813   1022.0208
          (    1019.0170     99.7931      0.4132 ) (    1029.9819    100.2360      0.4123 )
  106     1    1066.5860     17.3029     36.2290        1077.9173     17.3029     36.0851
          2       6.8919    979.2852     -1.1063           6.8919    990.0077     -1.1063
          3       9.2729     -6.8813   1011.1800           9.1814     -6.8813   1022.0208
          (    1019.0170     99.7931      0.4132 ) (    1029.9819    100.2360      0.4123 )
  107     1    1066.5860    -17.3029     36.2290        1077.9173    -17.3029     36.0851
          2      -6.8919    979.2852      1.1063          -6.8919    990.0077      1.1063
          3       9.2729      6.8813   1011.1800           9.1814      6.8813   1022.0208
          (    1019.0170     99.7931      0.4132 ) (    1029.9819    100.2360      0.4123 )
  108     1    1066.5860     17.3029     36.2290        1077.9173     17.3029     36.0851
          2       6.8919    979.2852     -1.1063           6.8919    990.0077     -1.1063
          3       9.2729     -6.8813   1011.1800           9.1814     -6.8813   1022.0208
          (    1019.0170     99.7931      0.4132 ) (    1029.9819    100.2360      0.4123 )
  109     1     877.0872    -12.7034     45.3433         888.4185    -12.7034     45.1994
          2      -4.2387   1102.1527     34.7379          -4.2387   1112.8753     34.7379
          3      26.6901     39.2507   1031.6184          26.5986     39.2507   1042.4592
          (    1003.6194    250.2358     -0.2532 ) (    1014.5843    249.6205     -0.2519 )
  110     1     877.0872     12.7034     45.3433         888.4185     12.7034     45.1994
          2       4.2387   1102.1527    -34.7379           4.2387   1112.8753    -34.7379
          3      26.6901    -39.2507   1031.6184          26.5986    -39.2507   1042.4592
          (    1003.6194    250.2358     -0.2532 ) (    1014.5843    249.6205     -0.2519 )
  111     1     877.0872    -12.7034     45.3433         888.4185    -12.7034     45.1994
          2      -4.2387   1102.1527     34.7379          -4.2387   1112.8753     34.7379
          3      26.6901     39.2507   1031.6184          26.5986     39.2507   1042.4592
          (    1003.6194    250.2358     -0.2532 ) (    1014.5843    249.6205     -0.2519 )
  112     1     877.0872     12.7034     45.3433         888.4185     12.7034     45.1994
          2       4.2387   1102.1527    -34.7379           4.2387   1112.8753    -34.7379
          3      26.6901    -39.2507   1031.6184          26.5986    -39.2507   1042.4592
          (    1003.6194    250.2358     -0.2532 ) (    1014.5843    249.6205     -0.2519 )
  113     1     975.2193      1.8832     18.0605         986.5506      1.8832     17.9167
          2       5.2213   1028.7574     -3.4594           5.2213   1039.4800     -3.4594
          3      12.8035      5.3502   1022.9920          12.7119      5.3502   1033.8328
          (    1008.9895     59.7669     -0.8641 ) (    1019.9544     59.1695     -0.8637 )
  114     1     975.2193     -1.8832     18.0605         986.5506     -1.8832     17.9167
          2      -5.2213   1028.7574      3.4594          -5.2213   1039.4800      3.4594
          3      12.8035     -5.3502   1022.9920          12.7119     -5.3502   1033.8328
          (    1008.9895     59.7669     -0.8641 ) (    1019.9544     59.1695     -0.8637 )
  115     1     975.2193      1.8832     18.0605         986.5506      1.8832     17.9167
          2       5.2213   1028.7574     -3.4594           5.2213   1039.4800     -3.4594
          3      12.8035      5.3502   1022.9920          12.7119      5.3502   1033.8328
          (    1008.9895     59.7669     -0.8641 ) (    1019.9544     59.1695     -0.8637 )
  116     1     975.2193     -1.8832     18.0605         986.5506     -1.8832     17.9167
          2      -5.2213   1028.7574      3.4594          -5.2213   1039.4800      3.4594
          3      12.8035     -5.3502   1022.9920          12.7119     -5.3502   1033.8328
          (    1008.9895     59.7669     -0.8641 ) (    1019.9544     59.1695     -0.8637 )
  117     1     951.4864     11.1642      8.2588         962.8177     11.1642      8.1149
          2      -0.6075   1049.3930      2.2851          -0.6075   1060.1156      2.2851
          3       3.6662     11.7415   1004.7960           3.5746     11.7415   1015.6368
          (    1001.8918    100.2266     -0.0692 ) (    1012.8567     99.6033     -0.0653 )
  118     1     951.4864    -11.1642      8.2588         962.8177    -11.1642      8.1149
          2       0.6075   1049.3930     -2.2851           0.6075   1060.1156     -2.2851
          3       3.6662    -11.7415   1004.7960           3.5746    -11.7415   1015.6368
          (    1001.8918    100.2266     -0.0692 ) (    1012.8567     99.6033     -0.0653 )
  119     1     951.4864     11.1642      8.2588         962.8177     11.1642      8.1149
          2      -0.6075   1049.3930      2.2851          -0.6075   1060.1156      2.2851
          3       3.6662     11.7415   1004.7960           3.5746     11.7415   1015.6368
          (    1001.8918    100.2266     -0.0692 ) (    1012.8567     99.6033     -0.0653 )
  120     1     951.4864    -11.1642      8.2588         962.8177    -11.1642      8.1149
          2       0.6075   1049.3930     -2.2851           0.6075   1060.1156     -2.2851
          3       3.6662    -11.7415   1004.7960           3.5746    -11.7415   1015.6368
          (    1001.8918    100.2266     -0.0692 ) (    1012.8567     99.6033     -0.0653 )
```

The susceptibility's mean is -881.1. For a cell of 1413.7 Å³ that is -1.035×10⁻⁶ by volume, so the sample's own field adds −(8π/3) × (-1.035) = 8.67 ppm. Atom 1's tensor without that term has the diagonal 134.41, 135.69, 195.78, whose mean is 155.29. With the term, and averaged over like atoms, O1 has 163.96 ppm. Like atoms differ by at most 0.00 ppm before they are averaged.

| Site | σ₁₁ | σ₂₂ | σ₃₃ | Isotropic |
| --- | --- | --- | --- | --- |
| O1 | 114.8 | 145.0 | 232.1 | 164.0 |
| O2 | 120.9 | 129.9 | 193.2 | 148.0 |
| O3 | 114.5 | 134.2 | 221.1 | 156.6 |
| O4 | 122.1 | 151.2 | 259.6 | 177.7 |
| O5 | 107.6 | 203.3 | 267.1 | 192.7 |
| O6 | 118.8 | 131.3 | 215.2 | 155.1 |
| O7 | 111.8 | 173.1 | 292.2 | 192.4 |
| O8 | 100.9 | 147.7 | 238.0 | 162.2 |
| O9 | 147.9 | 162.7 | 229.7 | 180.1 |
| O10 | 101.4 | 153.7 | 246.2 | 167.1 |
| O11 | 123.0 | 133.7 | 225.5 | 160.7 |
| O12 | 93.1 | 142.5 | 268.8 | 168.1 |
| O13 | 162.9 | 177.4 | 268.5 | 203.0 |
| O14 | 235.7 | 337.5 | 359.8 | 311.0 |
| O15 | 229.8 | 305.9 | 379.7 | 305.2 |
| O16 | 110.8 | 123.6 | 239.4 | 157.9 |
| O17 | 83.1 | 124.3 | 215.4 | 140.9 |
| O18 | 166.6 | 191.4 | 232.9 | 197.0 |
| Zn1 | 1656.3 | 1736.2 | 1844.4 | 1745.6 |
| Zn2 | 1504.1 | 1667.1 | 1765.1 | 1645.4 |
| Zn3 | 1505.9 | 1620.1 | 1767.0 | 1631.0 |
| Zn4 | 1597.9 | 1703.2 | 1819.7 | 1706.9 |
| Zn5 | 1419.6 | 1443.3 | 1649.7 | 1504.2 |
| Zn6 | 1507.2 | 1548.4 | 1885.2 | 1646.9 |
| Zn7 | 1395.3 | 1640.7 | 1763.1 | 1599.7 |
| Zn8 | 1581.5 | 1691.7 | 1738.2 | 1670.5 |
| As1 | 984.6 | 1014.0 | 1084.5 | 1027.7 |
| As2 | 876.7 | 1033.4 | 1126.8 | 1012.3 |
| As3 | 979.3 | 1034.8 | 1038.9 | 1017.7 |
| As4 | 959.4 | 1012.9 | 1059.4 | 1010.6 |

| Site | Atoms | Isotropic shielding (ppm) | Span (ppm) | Skew |
| --- | --- | --- | --- | --- |
| O1 | 4 | 142.0 ± 22.0 | 114.2 ± 3.1 | +0.65 |
| O2 | 4 | 132.7 ± 15.3 | 94.1 ± 21.8 | +0.70 |
| O3 | 4 | 136.1 ± 20.5 | 117.6 ± 10.9 | +0.51 |
| O4 | 4 | 156.8 ± 20.8 | 128.1 ± 9.4 | +0.61 |
| O5 | 4 | 151.3 ± 41.4 | 142.6 ± 16.9 | +0.68 |
| O6 | 4 | 132.5 ± 22.6 | 111.0 ± 14.6 | +0.04 |
| O7 | 4 | 164.6 ± 27.8 | 154.5 ± 25.8 | +0.87 |
| O8 | 4 | 149.9 ± 12.3 | 113.7 ± 23.4 | +0.78 |
| O9 | 4 | 167.2 ± 12.9 | 106.0 ± 24.2 | +0.81 |
| O10 | 4 | 140.3 ± 26.8 | 131.2 ± 13.6 | +0.70 |
| O11 | 4 | 138.8 ± 21.9 | 99.6 ± 3.0 | +0.18 |
| O12 | 4 | 147.7 ± 20.4 | 159.1 ± 16.6 | +0.63 |
| O13 | 4 | 180.3 ± 22.6 | 130.5 ± 24.9 | +0.84 |
| O14 | 4 | 283.0 ± 28.1 | 53.7 ± 70.4 | -0.52 |
| O15 | 4 | 271.7 ± 33.5 | 59.3 ± 90.5 | +0.61 |
| O16 | 4 | 137.2 ± 20.7 | 132.7 ± 4.1 | +0.35 |
| O17 | 4 | 125.6 ± 15.3 | 118.2 ± 14.1 | +0.66 |
| O18 | 4 | 173.9 ± 23.1 | 98.6 ± 32.3 | +0.77 |
| Zn1 | 4 | 1741.7 ± 3.9 | 177.0 ± 11.1 | +0.11 |
| Zn2 | 4 | 1642.5 ± 3.0 | 258.4 ± 2.6 | -0.19 |
| Zn3 | 4 | 1631.7 ± 0.7 | 261.8 ± 0.6 | +0.13 |
| Zn4 | 4 | 1706.5 ± 0.4 | 219.0 ± 2.7 | +0.02 |
| Zn5 | 4 | 1500.4 ± 3.8 | 239.3 ± 9.2 | +0.81 |
| Zn6 | 4 | 1639.8 ± 7.1 | 371.2 ± 6.8 | +0.87 |
| Zn7 | 4 | 1606.0 ± 6.3 | 359.7 ± 8.1 | -0.31 |
| Zn8 | 4 | 1670.1 ± 0.4 | 156.0 ± 0.7 | -0.53 |
| As1 | 4 | 1019.2 ± 8.5 | 118.4 ± 18.5 | +0.28 |
| As2 | 4 | 1011.7 ± 0.6 | 247.5 ± 2.5 | -0.31 |
| As3 | 4 | 1020.7 ± 3.1 | 67.0 ± 7.4 | -0.73 |
| As4 | 4 | 1005.5 ± 5.1 | 86.8 ± 13.2 | -0.26 |

### Ag3AsO4, a competing phase

It has no shieldings, since it has next to no gap in r²SCAN.

### Zn7As2O12, a competing phase

Within 0.02 Å its space group is Imma, and its cell of 42 atoms has these vectors in Å, which fix x, y and z: a₁ = (-5.8254, 0.0000, 0.0000); a₂ = (0.0000, 0.0000, -8.4488); a₃ = (2.9127, -9.0456, -4.2244). Each atom's number in VASP's tables for this cell (a supercell has its own), its site and its fractional coordinates are:

```
  1 O1    0.29529 0.93026 0.14769
  2 O2    0.50885 0.75989 0.50000
  3 O2    0.99115 0.75989 0.50000
  4 O3    0.49150 0.29135 0.98300
  5 O1    0.35241 0.42205 0.14769
  6 O3    0.00850 0.77436 0.01700
  7 O2    0.49115 0.24011 0.50000
  8 O1    0.79528 0.42205 0.14769
  9 O1    0.85241 0.93026 0.14769
 10 O4    0.82992 0.39176 0.65984
 11 O4    0.32992 0.44841 0.65984
 12 O1    0.64759 0.57795 0.85231
 13 O1    0.70472 0.06975 0.85231
 14 O3    0.50850 0.70865 0.01700
 15 O5    0.17228 0.09211 0.34457
 16 O5    0.67228 0.06332 0.34457
 17 O2    0.00885 0.24011 0.50000
 18 O5    0.82772 0.90789 0.65543
 19 O5    0.32772 0.93668 0.65543
 20 O1    0.14759 0.06975 0.85231
 21 O4    0.17008 0.60824 0.34016
 22 O3    0.99150 0.22564 0.98300
 23 O1    0.20471 0.57795 0.85231
 24 O4    0.67008 0.55159 0.34016
 25 Zn1   0.57106 0.06065 0.14211
 26 Zn2   0.84057 0.65943 0.18114
 27 Zn2   0.34057 0.65943 0.18114
 28 Zn3   0.16397 0.85669 0.32793
 29 Zn2   0.65943 0.34057 0.81886
 30 Zn3   0.83604 0.14331 0.67207
 31 Zn1   0.42894 0.93935 0.85789
 32 Zn3   0.33604 0.68462 0.67207
 33 Zn4   0.50000 0.50000 0.50000
 34 Zn2   0.15943 0.34057 0.81886
 35 Zn3   0.66396 0.31538 0.32793
 36 Zn1   0.92894 0.70276 0.85789
 37 Zn1   0.07105 0.29724 0.14211
 38 Zn4   0.00000 0.50000 0.50000
 39 As1   0.25000 0.12666 0.50000
 40 As1   0.75000 0.87334 0.50000
 41 As2   0.00000 0.00000 0.00000
 42 As2   0.50000 0.50000 0.00000
```

| Site | Atoms in the cell | Neighbours (within 1.2 times either atom's nearest, as they are or scaled by covalent radii, with no atom but hydrogen between; a cation among anions lists only those) |
| --- | --- | --- |
| O1 | 8 | 1 As at 1.86 Å; 3 Zn at 1.95–2.17 Å |
| O2 | 4 | 1 As at 1.70 Å; 3 Zn at 2.17–2.20 Å |
| O3 | 4 | 1 As at 1.84 Å; 3 Zn at 1.92–2.10 Å |
| O4 | 4 | 5 Zn at 2.05–2.07 Å |
| O5 | 4 | 1 As at 1.70 Å; 2 Zn at 2.03–2.06 Å |
| Zn1 | 4 | 4 O at 1.92–2.03 Å |
| Zn2 | 4 | 6 O at 2.06–2.17 Å |
| Zn3 | 4 | 6 O at 2.05–2.17 Å |
| Zn4 | 2 | 6 O at 2.07–2.20 Å |
| As1 | 2 | 4 O at 1.70 Å |
| As2 | 2 | 6 O at 1.84–1.86 Å |

The main mesh makes the crystal repeat after at least 25.3 Å, with 60 k-points. On it r²SCAN-L's least direct gap is 1.60 eV. VASP's susceptibility, in 10⁻⁶ cm³ per mole of cells, and its tensors, in ppm, are:

```
Approximate magnetic susceptibility, vGv (10^-6 cm^3/mole)
     1       -282.773737         -0.000000          0.000000
     2         -0.000000       -281.118018          0.000000
     3          0.000000          0.000000       -279.175615

CSA tensor (J. Mason, Solid State Nucl. Magn. Reson. 2, 285 (1993))
  for chemical shielding  (including the isotropic core contribution)
  BDIR labels direction of applied magnetic field (i.e. B0)
  For BDIR==1, B0 along x-axis, etc.
  Induced field listed along cartesian directions for each BDIR
 ------------------------------------------------------------------------------------------
                 EXCLUDING G=0 CONTRIBUTION              INCLUDING G=0 CONTRIBUTION
 ------------------------------------------------------------------------------------------
  ion  BDIR            X           Y           Z                X           Y           Z
          (   iso_shield        span        skew ) (   iso_shield        span        skew )
 ------------------------------------------------------------------------------------------
    1     1      84.3183    103.4326     -8.6234          96.0499    103.4326     -8.6234
          2     110.9075    121.5393      2.5288         110.9075    133.1927      2.5288
          3     -12.0078      8.6485     -0.9114         -12.0078      8.6485     10.6976
          (      68.3154    226.8703      0.7928 ) (      79.9801    226.8924      0.7930 )
    2     1     137.4231     -0.0000     42.6013         149.1546     -0.0000     42.6013
          2      -0.0000     84.7915      0.0000          -0.0000     96.4450      0.0000
          3      57.1412      0.0000    128.9800          57.1412      0.0000    140.5889
          (     117.0649    100.0991      0.9672 ) (     128.7295    100.1095      0.9675 )
    3     1     137.4231     -0.0000    -42.6013         149.1546     -0.0000    -42.6013
          2      -0.0000     84.7915      0.0000          -0.0000     96.4450      0.0000
          3     -57.1412      0.0000    128.9800         -57.1412      0.0000    140.5889
          (     117.0649    100.0991      0.9672 ) (     128.7295    100.1095      0.9675 )
    4     1      16.2361     -0.0000      0.0000          27.9677     -0.0000      0.0000
          2      -0.0000      4.0483     40.5675          -0.0000     15.7017     40.5675
          3      -0.0000     34.3166    206.0028          -0.0000     34.3166    217.6117
          (      75.4291    215.3910      0.8244 ) (      87.0937    215.3492      0.8237 )
    5     1      84.3183   -103.4326     -8.6234          96.0499   -103.4326     -8.6234
          2    -110.9075    121.5393     -2.5288        -110.9075    133.1927     -2.5288
          3     -12.0078     -8.6485     -0.9114         -12.0078     -8.6485     10.6976
          (      68.3154    226.8703      0.7928 ) (      79.9801    226.8924      0.7930 )
    6     1      16.2361     -0.0000      0.0000          27.9677     -0.0000      0.0000
          2      -0.0000      4.0483    -40.5675          -0.0000     15.7017    -40.5675
          3      -0.0000    -34.3166    206.0028          -0.0000    -34.3166    217.6117
          (      75.4291    215.3910      0.8244 ) (      87.0937    215.3492      0.8237 )
    7     1     137.4231     -0.0000     42.6013         149.1546     -0.0000     42.6013
          2      -0.0000     84.7915      0.0000          -0.0000     96.4450      0.0000
          3      57.1412      0.0000    128.9800          57.1412      0.0000    140.5889
          (     117.0649    100.0991      0.9672 ) (     128.7295    100.1095      0.9675 )
    8     1      84.3183    103.4326      8.6234          96.0499    103.4326      8.6234
          2     110.9075    121.5393     -2.5288         110.9075    133.1927     -2.5288
          3      12.0078     -8.6485     -0.9114          12.0078     -8.6485     10.6976
          (      68.3154    226.8703      0.7928 ) (      79.9801    226.8924      0.7930 )
    9     1      84.3183   -103.4326      8.6234          96.0499   -103.4326      8.6234
          2    -110.9075    121.5393      2.5288        -110.9075    133.1927      2.5288
          3      12.0078      8.6485     -0.9114          12.0078      8.6485     10.6976
          (      68.3154    226.8703      0.7928 ) (      79.9801    226.8924      0.7930 )
   10     1     216.9466      0.0000      0.0000         228.6781      0.0000      0.0000
          2       0.0000    228.1369     -2.5284           0.0000    239.7904     -2.5284
          3      -0.0000     -2.3517    190.2704          -0.0000     -2.3517    201.8793
          (     211.7846     38.1797     -0.4056 ) (     223.4493     38.2238     -0.4104 )
   11     1     216.9466      0.0000      0.0000         228.6781      0.0000      0.0000
          2       0.0000    228.1369      2.5284           0.0000    239.7904      2.5284
          3       0.0000      2.3517    190.2704           0.0000      2.3517    201.8793
          (     211.7846     38.1797     -0.4056 ) (     223.4493     38.2238     -0.4104 )
   12     1      84.3183   -103.4326     -8.6234          96.0499   -103.4326     -8.6234
          2    -110.9075    121.5393     -2.5288        -110.9075    133.1927     -2.5288
          3     -12.0078     -8.6485     -0.9114         -12.0078     -8.6485     10.6976
          (      68.3154    226.8703      0.7928 ) (      79.9801    226.8924      0.7930 )
   13     1      84.3183    103.4326     -8.6234          96.0499    103.4326     -8.6234
          2     110.9075    121.5393      2.5288         110.9075    133.1927      2.5288
          3     -12.0078      8.6485     -0.9114         -12.0078      8.6485     10.6976
          (      68.3154    226.8703      0.7928 ) (      79.9801    226.8924      0.7930 )
   14     1      16.2361     -0.0000      0.0000          27.9677     -0.0000      0.0000
          2      -0.0000      4.0483     40.5675          -0.0000     15.7017     40.5675
          3      -0.0000     34.3166    206.0028          -0.0000     34.3166    217.6117
          (      75.4291    215.3910      0.8244 ) (      87.0937    215.3492      0.8237 )
   15     1     121.3376     -0.0000     -0.0000         133.0691     -0.0000     -0.0000
          2      -0.0000    154.2702     49.9843          -0.0000    165.9237     49.9843
          3       0.0000     54.2817    118.3177           0.0000     54.2817    129.9267
          (     131.3085    110.2904      0.2712 ) (     142.9731    110.3050      0.2694 )
   16     1     121.3376     -0.0000      0.0000         133.0691     -0.0000      0.0000
          2      -0.0000    154.2702    -49.9843          -0.0000    165.9237    -49.9843
          3       0.0000    -54.2817    118.3177           0.0000    -54.2817    129.9267
          (     131.3085    110.2904      0.2712 ) (     142.9731    110.3050      0.2694 )
   17     1     137.4231     -0.0000    -42.6013         149.1546     -0.0000    -42.6013
          2      -0.0000     84.7915      0.0000          -0.0000     96.4450      0.0000
          3     -57.1412      0.0000    128.9800         -57.1412      0.0000    140.5889
          (     117.0649    100.0991      0.9672 ) (     128.7295    100.1095      0.9675 )
   18     1     121.3376     -0.0000     -0.0000         133.0691     -0.0000     -0.0000
          2      -0.0000    154.2702     49.9843          -0.0000    165.9237     49.9843
          3       0.0000     54.2817    118.3177           0.0000     54.2817    129.9267
          (     131.3085    110.2904      0.2712 ) (     142.9731    110.3050      0.2694 )
   19     1     121.3376     -0.0000      0.0000         133.0691     -0.0000      0.0000
          2      -0.0000    154.2702    -49.9843          -0.0000    165.9237    -49.9843
          3       0.0000    -54.2817    118.3177           0.0000    -54.2817    129.9267
          (     131.3085    110.2904      0.2712 ) (     142.9731    110.3050      0.2694 )
   20     1      84.3183   -103.4326      8.6234          96.0499   -103.4326      8.6234
          2    -110.9075    121.5393      2.5288        -110.9075    133.1927      2.5288
          3      12.0078      8.6485     -0.9114          12.0078      8.6485     10.6976
          (      68.3154    226.8703      0.7928 ) (      79.9801    226.8924      0.7930 )
   21     1     216.9466      0.0000      0.0000         228.6781      0.0000      0.0000
          2       0.0000    228.1369     -2.5284           0.0000    239.7904     -2.5284
          3      -0.0000     -2.3517    190.2704          -0.0000     -2.3517    201.8793
          (     211.7846     38.1797     -0.4056 ) (     223.4493     38.2238     -0.4104 )
   22     1      16.2361     -0.0000      0.0000          27.9677     -0.0000      0.0000
          2      -0.0000      4.0483    -40.5675          -0.0000     15.7017    -40.5675
          3      -0.0000    -34.3166    206.0028          -0.0000    -34.3166    217.6117
          (      75.4291    215.3910      0.8244 ) (      87.0937    215.3492      0.8237 )
   23     1      84.3183    103.4326      8.6234          96.0499    103.4326      8.6234
          2     110.9075    121.5393     -2.5288         110.9075    133.1927     -2.5288
          3      12.0078     -8.6485     -0.9114          12.0078     -8.6485     10.6976
          (      68.3154    226.8703      0.7928 ) (      79.9801    226.8924      0.7930 )
   24     1     216.9466      0.0000      0.0000         228.6781      0.0000      0.0000
          2       0.0000    228.1369      2.5284           0.0000    239.7904      2.5284
          3       0.0000      2.3517    190.2704           0.0000      2.3517    201.8793
          (     211.7846     38.1797     -0.4056 ) (     223.4493     38.2238     -0.4104 )
   25     1    1554.6079     -0.0000     -0.0000        1566.3395     -0.0000     -0.0000
          2      -0.0000   1509.6860    -45.1282          -0.0000   1521.3395    -45.1282
          3      -0.0000   -104.6146   1559.6159          -0.0000   -104.6146   1571.2248
          (    1541.3033    157.8477     -0.2529 ) (    1552.9679    157.8336     -0.2542 )
   26     1    1677.6159     -0.0000     56.8710        1689.3474     -0.0000     56.8710
          2      -0.0000   1649.1783      0.0000          -0.0000   1660.8318      0.0000
          3      52.7640      0.0000   1583.9844          52.7640      0.0000   1595.5934
          (    1636.9262    144.1758     -0.2549 ) (    1648.5909    144.2555     -0.2546 )
   27     1    1677.6159     -0.0000    -56.8710        1689.3474     -0.0000    -56.8710
          2      -0.0000   1649.1783      0.0000          -0.0000   1660.8318      0.0000
          3     -52.7640      0.0000   1583.9844         -52.7640      0.0000   1595.5934
          (    1636.9262    144.1758     -0.2549 ) (    1648.5909    144.2555     -0.2546 )
   28     1    1589.9924     -0.0000      0.0000        1601.7239     -0.0000      0.0000
          2      -0.0000   1674.8636     -3.4409          -0.0000   1686.5170     -3.4409
          3       0.0000      2.7950   1737.2719           0.0000      2.7950   1748.8808
          (    1667.3759    147.2812     -0.1525 ) (    1679.0406    147.1586     -0.1524 )
   29     1    1677.6159     -0.0000    -56.8710        1689.3474     -0.0000    -56.8710
          2      -0.0000   1649.1783      0.0000          -0.0000   1660.8318      0.0000
          3     -52.7640      0.0000   1583.9844         -52.7640      0.0000   1595.5934
          (    1636.9262    144.1758     -0.2549 ) (    1648.5909    144.2555     -0.2546 )
   30     1    1589.9924     -0.0000      0.0000        1601.7239     -0.0000      0.0000
          2      -0.0000   1674.8636     -3.4409          -0.0000   1686.5170     -3.4409
          3       0.0000      2.7950   1737.2719           0.0000      2.7950   1748.8808
          (    1667.3759    147.2812     -0.1525 ) (    1679.0406    147.1586     -0.1524 )
   31     1    1554.6079     -0.0000     -0.0000        1566.3395     -0.0000     -0.0000
          2      -0.0000   1509.6860    -45.1282          -0.0000   1521.3395    -45.1282
          3      -0.0000   -104.6146   1559.6159          -0.0000   -104.6146   1571.2248
          (    1541.3033    157.8477     -0.2529 ) (    1552.9679    157.8336     -0.2542 )
   32     1    1589.9924     -0.0000      0.0000        1601.7239     -0.0000      0.0000
          2      -0.0000   1674.8636      3.4409          -0.0000   1686.5170      3.4409
          3      -0.0000     -2.7950   1737.2719          -0.0000     -2.7950   1748.8808
          (    1667.3759    147.2812     -0.1525 ) (    1679.0406    147.1586     -0.1524 )
   33     1    1685.9940     -0.0000    -49.7813        1697.7255     -0.0000    -49.7813
          2      -0.0000   1675.3505      0.0000          -0.0000   1687.0040      0.0000
          3     -50.8817      0.0000   1575.0025         -50.8817      0.0000   1586.6114
          (    1645.4490    149.8404     -0.5987 ) (    1657.1136    149.9313     -0.5981 )
   34     1    1677.6159     -0.0000     56.8710        1689.3474     -0.0000     56.8710
          2      -0.0000   1649.1783      0.0000          -0.0000   1660.8318      0.0000
          3      52.7640      0.0000   1583.9844          52.7640      0.0000   1595.5934
          (    1636.9262    144.1758     -0.2549 ) (    1648.5909    144.2555     -0.2546 )
   35     1    1589.9924     -0.0000      0.0000        1601.7239     -0.0000      0.0000
          2      -0.0000   1674.8636      3.4409          -0.0000   1686.5170      3.4409
          3      -0.0000     -2.7950   1737.2719          -0.0000     -2.7950   1748.8808
          (    1667.3759    147.2812     -0.1525 ) (    1679.0406    147.1586     -0.1524 )
   36     1    1554.6079     -0.0000      0.0000        1566.3395     -0.0000      0.0000
          2      -0.0000   1509.6860     45.1282          -0.0000   1521.3395     45.1282
          3       0.0000    104.6146   1559.6159           0.0000    104.6146   1571.2248
          (    1541.3033    157.8477     -0.2529 ) (    1552.9679    157.8336     -0.2542 )
   37     1    1554.6079     -0.0000      0.0000        1566.3395     -0.0000      0.0000
          2      -0.0000   1509.6860     45.1282          -0.0000   1521.3395     45.1282
          3       0.0000    104.6146   1559.6159           0.0000    104.6146   1571.2248
          (    1541.3033    157.8477     -0.2529 ) (    1552.9679    157.8336     -0.2542 )
   38     1    1685.9940     -0.0000     49.7813        1697.7255     -0.0000     49.7813
          2      -0.0000   1675.3505      0.0000          -0.0000   1687.0040      0.0000
          3      50.8817      0.0000   1575.0025          50.8817      0.0000   1586.6114
          (    1645.4490    149.8404     -0.5987 ) (    1657.1136    149.9313     -0.5981 )
   39     1     987.5844     -0.0000     -0.0000         999.3159     -0.0000     -0.0000
          2      -0.0000   1015.9828      0.0000          -0.0000   1027.6363      0.0000
          3      -0.0000      0.0000    975.2672          -0.0000      0.0000    986.8761
          (     992.9448     40.7156      0.3950 ) (    1004.6094     40.7601      0.3896 )
   40     1     987.5844     -0.0000     -0.0000         999.3159     -0.0000     -0.0000
          2      -0.0000   1015.9828      0.0000          -0.0000   1027.6363      0.0000
          3      -0.0000      0.0000    975.2672          -0.0000      0.0000    986.8761
          (     992.9448     40.7156      0.3950 ) (    1004.6094     40.7601      0.3896 )
   41     1    1193.4702     -0.0000      0.0000        1205.2018     -0.0000      0.0000
          2      -0.0000   1204.4053     -4.3784          -0.0000   1216.0588     -4.3784
          3       0.0000     -7.3586   1199.7460           0.0000     -7.3586   1211.3549
          (    1199.2072     14.9194      0.6928 ) (    1210.8718     14.8273      0.7056 )
   42     1    1193.4702     -0.0000      0.0000        1205.2018     -0.0000      0.0000
          2      -0.0000   1204.4053      4.3784          -0.0000   1216.0588      4.3784
          3       0.0000      7.3586   1199.7460           0.0000      7.3586   1211.3549
          (    1199.2072     14.9194      0.6928 ) (    1210.8718     14.8273      0.7056 )
```

The susceptibility's mean is -281.0. For a cell of 445.2 Å³ that is -1.048×10⁻⁶ by volume, so the sample's own field adds −(8π/3) × (-1.048) = 8.78 ppm. Atom 1's tensor without that term has the diagonal 84.32, 121.54, -0.91, whose mean is 68.32. With the term, and averaged over like atoms, O1 has 77.10 ppm. Like atoms differ by at most 0.00 ppm before they are averaged.

| Site | σ₁₁ | σ₂₂ | σ₃₃ | Isotropic |
| --- | --- | --- | --- | --- |
| O1 | -6.4 | 17.1 | 220.5 | 77.1 |
| O2 | 91.9 | 93.6 | 192.0 | 125.8 |
| O3 | 6.1 | 25.1 | 221.4 | 84.2 |
| O4 | 198.8 | 225.8 | 237.1 | 220.6 |
| O5 | 89.9 | 130.2 | 200.2 | 140.1 |
| Zn1 | 1464.5 | 1563.4 | 1622.3 | 1550.1 |
| Zn2 | 1567.5 | 1658.0 | 1711.7 | 1645.7 |
| Zn3 | 1598.8 | 1683.6 | 1746.0 | 1676.2 |
| Zn4 | 1564.3 | 1684.1 | 1714.2 | 1654.2 |
| As1 | 984.0 | 996.4 | 1024.8 | 1001.7 |
| As2 | 1202.3 | 1204.5 | 1217.2 | 1208.0 |

The coarser mesh makes the crystal repeat after at least 18.1 Å, with 24 k-points. On it r²SCAN-L's least direct gap is 1.93 eV. VASP's susceptibility, in 10⁻⁶ cm³ per mole of cells, and its tensors, in ppm, are:

```
Approximate magnetic susceptibility, vGv (10^-6 cm^3/mole)
     1       -282.586711          0.000000          0.000000
     2          0.000000       -286.269791         -0.000000
     3          0.000000          0.000000       -281.577932

CSA tensor (J. Mason, Solid State Nucl. Magn. Reson. 2, 285 (1993))
  for chemical shielding  (including the isotropic core contribution)
  BDIR labels direction of applied magnetic field (i.e. B0)
  For BDIR==1, B0 along x-axis, etc.
  Induced field listed along cartesian directions for each BDIR
 ------------------------------------------------------------------------------------------
                 EXCLUDING G=0 CONTRIBUTION              INCLUDING G=0 CONTRIBUTION
 ------------------------------------------------------------------------------------------
  ion  BDIR            X           Y           Z                X           Y           Z
          (   iso_shield        span        skew ) (   iso_shield        span        skew )
 ------------------------------------------------------------------------------------------
    1     1      93.4774    103.6741     -8.9406         104.9069    103.6741     -8.9406
          2     111.0207    122.6651      2.7374         111.0207    134.3142      2.7374
          3     -12.8982      8.9022      4.2599         -12.8982      8.9022     15.6515
          (      73.4675    226.7223      0.7837 ) (      84.9575    226.8076      0.7840 )
    2     1     143.1182      0.0000     41.9709         154.5476      0.0000     41.9709
          2      -0.0000     85.4301      0.0000          -0.0000     97.0792      0.0000
          3      55.8881      0.0000    132.5877          55.8881      0.0000    143.9793
          (     120.3786    101.6348      0.9368 ) (     131.8687    101.3983      0.9414 )
    3     1     143.1182      0.0000    -41.9709         154.5476      0.0000    -41.9709
          2       0.0000     85.4301     -0.0000           0.0000     97.0792     -0.0000
          3     -55.8881     -0.0000    132.5877         -55.8881     -0.0000    143.9793
          (     120.3786    101.6348      0.9368 ) (     131.8687    101.3983      0.9414 )
    4     1      26.1583      0.0000      0.0000          37.5878      0.0000      0.0000
          2       0.0000      4.8527     40.1225           0.0000     16.5018     40.1225
          3       0.0000     35.0566    211.3115           0.0000     35.0566    222.7031
          (      80.7742    219.7206      0.7457 ) (      92.2642    219.4787      0.7474 )
    5     1      93.4774   -103.6741     -8.9406         104.9069   -103.6741     -8.9406
          2    -111.0207    122.6651     -2.7374        -111.0207    134.3142     -2.7374
          3     -12.8982     -8.9022      4.2599         -12.8982     -8.9022     15.6515
          (      73.4675    226.7223      0.7837 ) (      84.9575    226.8076      0.7840 )
    6     1      26.1583      0.0000      0.0000          37.5878      0.0000      0.0000
          2      -0.0000      4.8527    -40.1225          -0.0000     16.5018    -40.1225
          3       0.0000    -35.0566    211.3115           0.0000    -35.0566    222.7031
          (      80.7742    219.7206      0.7457 ) (      92.2642    219.4787      0.7474 )
    7     1     143.1182      0.0000     41.9709         154.5476      0.0000     41.9709
          2      -0.0000     85.4301     -0.0000          -0.0000     97.0792     -0.0000
          3      55.8881      0.0000    132.5877          55.8881      0.0000    143.9793
          (     120.3786    101.6348      0.9368 ) (     131.8687    101.3983      0.9414 )
    8     1      93.4774    103.6741      8.9406         104.9069    103.6741      8.9406
          2     111.0207    122.6651     -2.7374         111.0207    134.3142     -2.7374
          3      12.8982     -8.9022      4.2599          12.8982     -8.9022     15.6515
          (      73.4675    226.7223      0.7837 ) (      84.9575    226.8076      0.7840 )
    9     1      93.4774   -103.6741      8.9406         104.9069   -103.6741      8.9406
          2    -111.0207    122.6651      2.7374        -111.0207    134.3142      2.7374
          3      12.8982      8.9022      4.2599          12.8982      8.9022     15.6515
          (      73.4675    226.7223      0.7837 ) (      84.9575    226.8076      0.7840 )
   10     1     229.5824      0.0000      0.0000         241.0119      0.0000      0.0000
          2       0.0000    230.1403     -2.3446           0.0000    241.7894     -2.3446
          3      -0.0000     -1.9669    198.2937          -0.0000     -1.9669    209.6853
          (     219.3388     32.1371     -0.9562 ) (     230.8288     32.3923     -0.9431 )
   11     1     229.5824     -0.0000      0.0000         241.0119     -0.0000      0.0000
          2       0.0000    230.1403      2.3446           0.0000    241.7894      2.3446
          3       0.0000      1.9669    198.2937           0.0000      1.9669    209.6853
          (     219.3388     32.1371     -0.9562 ) (     230.8288     32.3923     -0.9431 )
   12     1      93.4774   -103.6741     -8.9406         104.9069   -103.6741     -8.9406
          2    -111.0207    122.6651     -2.7374        -111.0207    134.3142     -2.7374
          3     -12.8982     -8.9022      4.2599         -12.8982     -8.9022     15.6515
          (      73.4675    226.7223      0.7837 ) (      84.9575    226.8076      0.7840 )
   13     1      93.4774    103.6741     -8.9406         104.9069    103.6741     -8.9406
          2     111.0207    122.6651      2.7374         111.0207    134.3142      2.7374
          3     -12.8982      8.9022      4.2599         -12.8982      8.9022     15.6515
          (      73.4675    226.7223      0.7837 ) (      84.9575    226.8076      0.7840 )
   14     1      26.1583     -0.0000      0.0000          37.5878     -0.0000      0.0000
          2       0.0000      4.8527     40.1225           0.0000     16.5018     40.1225
          3       0.0000     35.0566    211.3115           0.0000     35.0566    222.7031
          (      80.7742    219.7206      0.7457 ) (      92.2642    219.4787      0.7474 )
   15     1     127.8023     -0.0000      0.0000         139.2317     -0.0000      0.0000
          2       0.0000    154.9238     50.0375           0.0000    166.5729     50.0375
          3      -0.0000     54.0774    122.9285          -0.0000     54.0774    134.3201
          (     135.2182    108.9202      0.2043 ) (     146.7082    108.9961      0.2058 )
   16     1     127.8023      0.0000      0.0000         139.2317      0.0000      0.0000
          2      -0.0000    154.9238    -50.0375          -0.0000    166.5729    -50.0375
          3      -0.0000    -54.0774    122.9285          -0.0000    -54.0774    134.3201
          (     135.2182    108.9202      0.2043 ) (     146.7082    108.9961      0.2058 )
   17     1     143.1182      0.0000    -41.9709         154.5476      0.0000    -41.9709
          2       0.0000     85.4301      0.0000           0.0000     97.0792      0.0000
          3     -55.8881     -0.0000    132.5877         -55.8881     -0.0000    143.9793
          (     120.3786    101.6348      0.9368 ) (     131.8687    101.3983      0.9414 )
   18     1     127.8023     -0.0000      0.0000         139.2317     -0.0000      0.0000
          2      -0.0000    154.9238     50.0375          -0.0000    166.5729     50.0375
          3       0.0000     54.0774    122.9285           0.0000     54.0774    134.3201
          (     135.2182    108.9202      0.2043 ) (     146.7082    108.9961      0.2058 )
   19     1     127.8023      0.0000      0.0000         139.2317      0.0000      0.0000
          2      -0.0000    154.9238    -50.0375          -0.0000    166.5729    -50.0375
          3      -0.0000    -54.0774    122.9285          -0.0000    -54.0774    134.3201
          (     135.2182    108.9202      0.2043 ) (     146.7082    108.9961      0.2058 )
   20     1      93.4774   -103.6741      8.9406         104.9069   -103.6741      8.9406
          2    -111.0207    122.6651      2.7374        -111.0207    134.3142      2.7374
          3      12.8982      8.9022      4.2599          12.8982      8.9022     15.6515
          (      73.4675    226.7223      0.7837 ) (      84.9575    226.8076      0.7840 )
   21     1     229.5824      0.0000      0.0000         241.0119      0.0000      0.0000
          2       0.0000    230.1403     -2.3446           0.0000    241.7894     -2.3446
          3      -0.0000     -1.9669    198.2937          -0.0000     -1.9669    209.6853
          (     219.3388     32.1371     -0.9562 ) (     230.8288     32.3923     -0.9431 )
   22     1      26.1583      0.0000      0.0000          37.5878      0.0000      0.0000
          2      -0.0000      4.8527    -40.1225          -0.0000     16.5018    -40.1225
          3       0.0000    -35.0566    211.3115           0.0000    -35.0566    222.7031
          (      80.7742    219.7206      0.7457 ) (      92.2642    219.4787      0.7474 )
   23     1      93.4774    103.6741      8.9406         104.9069    103.6741      8.9406
          2     111.0207    122.6651     -2.7374         111.0207    134.3142     -2.7374
          3      12.8982     -8.9022      4.2599          12.8982     -8.9022     15.6515
          (      73.4675    226.7223      0.7837 ) (      84.9575    226.8076      0.7840 )
   24     1     229.5824     -0.0000      0.0000         241.0119     -0.0000      0.0000
          2       0.0000    230.1403      2.3446           0.0000    241.7894      2.3446
          3       0.0000      1.9669    198.2937           0.0000      1.9669    209.6853
          (     219.3388     32.1371     -0.9562 ) (     230.8288     32.3923     -0.9431 )
   25     1    1556.1288      0.0000      0.0000        1567.5582      0.0000      0.0000
          2      -0.0000   1510.1947    -45.3569          -0.0000   1521.8438    -45.3569
          3       0.0000   -105.4977   1559.5306           0.0000   -105.4977   1570.9221
          (    1541.9514    158.7171     -0.2680 ) (    1553.4414    158.6372     -0.2670 )
   26     1    1676.4636      0.0000     54.8021        1687.8930      0.0000     54.8021
          2       0.0000   1648.4745      0.0000           0.0000   1660.1236      0.0000
          3      53.0371      0.0000   1591.4492          53.0371     -0.0000   1602.8407
          (    1638.7958    137.3199     -0.2114 ) (    1650.2858    137.3434     -0.2149 )
   27     1    1676.4636      0.0000    -54.8021        1687.8930      0.0000    -54.8021
          2       0.0000   1648.4745      0.0000           0.0000   1660.1236      0.0000
          3     -53.0371     -0.0000   1591.4492         -53.0371     -0.0000   1602.8407
          (    1638.7958    137.3199     -0.2114 ) (    1650.2858    137.3434     -0.2149 )
   28     1    1590.0073      0.0000      0.0000        1601.4368      0.0000      0.0000
          2       0.0000   1674.5710     -3.4589           0.0000   1686.2200     -3.4589
          3      -0.0000      2.5821   1740.0165          -0.0000      2.5821   1751.4080
          (    1668.1983    150.0121     -0.1274 ) (    1679.6883    149.9742     -0.1306 )
   29     1    1676.4636      0.0000    -54.8021        1687.8930      0.0000    -54.8021
          2       0.0000   1648.4745      0.0000           0.0000   1660.1236      0.0000
          3     -53.0371     -0.0000   1591.4492         -53.0371     -0.0000   1602.8407
          (    1638.7958    137.3199     -0.2114 ) (    1650.2858    137.3434     -0.2149 )
   30     1    1590.0073      0.0000      0.0000        1601.4368      0.0000      0.0000
          2       0.0000   1674.5710     -3.4589           0.0000   1686.2200     -3.4589
          3      -0.0000      2.5821   1740.0165          -0.0000      2.5821   1751.4080
          (    1668.1983    150.0121     -0.1274 ) (    1679.6883    149.9742     -0.1306 )
   31     1    1556.1288      0.0000      0.0000        1567.5582      0.0000      0.0000
          2      -0.0000   1510.1947    -45.3569          -0.0000   1521.8438    -45.3569
          3       0.0000   -105.4977   1559.5306           0.0000   -105.4977   1570.9221
          (    1541.9514    158.7171     -0.2680 ) (    1553.4414    158.6372     -0.2670 )
   32     1    1590.0073      0.0000      0.0000        1601.4368      0.0000      0.0000
          2       0.0000   1674.5710      3.4589           0.0000   1686.2200      3.4589
          3      -0.0000     -2.5821   1740.0165          -0.0000     -2.5821   1751.4080
          (    1668.1983    150.0121     -0.1274 ) (    1679.6883    149.9742     -0.1306 )
   33     1    1683.9391      0.0000    -46.2821        1695.3685      0.0000    -46.2821
          2       0.0000   1674.3029      0.0000           0.0000   1685.9520      0.0000
          3     -50.6625      0.0000   1583.9078         -50.6625     -0.0000   1595.2993
          (    1647.3833    139.3001     -0.5797 ) (    1658.8733    139.3273     -0.5831 )
   34     1    1676.4636      0.0000     54.8021        1687.8930      0.0000     54.8021
          2       0.0000   1648.4745      0.0000           0.0000   1660.1236      0.0000
          3      53.0371      0.0000   1591.4492          53.0371     -0.0000   1602.8407
          (    1638.7958    137.3199     -0.2114 ) (    1650.2858    137.3434     -0.2149 )
   35     1    1590.0073      0.0000      0.0000        1601.4368      0.0000      0.0000
          2       0.0000   1674.5710      3.4589           0.0000   1686.2200      3.4589
          3      -0.0000     -2.5821   1740.0165          -0.0000     -2.5821   1751.4080
          (    1668.1983    150.0121     -0.1274 ) (    1679.6883    149.9742     -0.1306 )
   36     1    1556.1288      0.0000      0.0000        1567.5582      0.0000      0.0000
          2       0.0000   1510.1947     45.3569           0.0000   1521.8438     45.3569
          3      -0.0000    105.4977   1559.5306          -0.0000    105.4977   1570.9221
          (    1541.9514    158.7171     -0.2680 ) (    1553.4414    158.6372     -0.2670 )
   37     1    1556.1288      0.0000      0.0000        1567.5582      0.0000      0.0000
          2       0.0000   1510.1947     45.3569           0.0000   1521.8438     45.3569
          3      -0.0000    105.4977   1559.5306          -0.0000    105.4977   1570.9221
          (    1541.9514    158.7171     -0.2680 ) (    1553.4414    158.6372     -0.2670 )
   38     1    1683.9391      0.0000     46.2821        1695.3685      0.0000     46.2821
          2       0.0000   1674.3029     -0.0000           0.0000   1685.9520     -0.0000
          3      50.6625     -0.0000   1583.9078          50.6625     -0.0000   1595.2993
          (    1647.3833    139.3001     -0.5797 ) (    1658.8733    139.3273     -0.5831 )
   39     1     991.1557      0.0000      0.0000        1002.5851      0.0000      0.0000
          2       0.0000   1016.5472      0.0000           0.0000   1028.1963      0.0000
          3       0.0000      0.0000    975.6394           0.0000      0.0000    987.0310
          (     994.4474     40.9078      0.2414 ) (    1005.9374     41.1653      0.2443 )
   40     1     991.1557      0.0000      0.0000        1002.5851      0.0000      0.0000
          2       0.0000   1016.5472      0.0000           0.0000   1028.1963      0.0000
          3       0.0000      0.0000    975.6394           0.0000      0.0000    987.0310
          (     994.4474     40.9078      0.2414 ) (    1005.9374     41.1653      0.2443 )
   41     1    1194.7693      0.0000      0.0000        1206.1987      0.0000      0.0000
          2       0.0000   1204.7249     -4.3537           0.0000   1216.3740     -4.3537
          3       0.0000     -7.6546   1204.1243           0.0000     -7.6546   1215.5159
          (    1201.2062     15.6670      0.5349 ) (    1212.6962     15.7657      0.5272 )
   42     1    1194.7693      0.0000      0.0000        1206.1987      0.0000      0.0000
          2       0.0000   1204.7249      4.3537           0.0000   1216.3740      4.3537
          3       0.0000      7.6546   1204.1243           0.0000      7.6546   1215.5159
          (    1201.2062     15.6670      0.5349 ) (    1212.6962     15.7657      0.5272 )
```

The susceptibility's mean is -283.5. For a cell of 445.2 Å³ that is -1.057×10⁻⁶ by volume, so the sample's own field adds −(8π/3) × (-1.057) = 8.86 ppm. Atom 1's tensor without that term has the diagonal 93.48, 122.67, 4.26, whose mean is 73.47. With the term, and averaged over like atoms, O1 has 82.33 ppm. Like atoms differ by at most 0.00 ppm before they are averaged.

| Site | σ₁₁ | σ₂₂ | σ₃₃ | Isotropic |
| --- | --- | --- | --- | --- |
| O1 | -1.4 | 23.1 | 225.3 | 82.3 |
| O2 | 94.4 | 97.5 | 195.9 | 129.2 |
| O3 | 7.2 | 35.0 | 226.7 | 89.6 |
| O4 | 206.9 | 238.4 | 239.2 | 228.2 |
| O5 | 93.3 | 136.6 | 202.3 | 144.1 |
| Zn1 | 1464.4 | 1565.0 | 1623.1 | 1550.8 |
| Zn2 | 1574.1 | 1657.4 | 1711.4 | 1647.7 |
| Zn3 | 1598.8 | 1683.5 | 1748.8 | 1677.1 |
| Zn4 | 1573.1 | 1683.2 | 1712.4 | 1656.2 |
| As1 | 984.4 | 1000.0 | 1025.5 | 1003.3 |
| As2 | 1203.6 | 1207.3 | 1219.3 | 1210.1 |

| Site | Atoms | Isotropic shielding (ppm) | Span (ppm) | Skew |
| --- | --- | --- | --- | --- |
| O1 | 8 | 77.1 ± 5.2 | 226.9 ± 0.1 | +0.79 |
| O2 | 4 | 125.8 ± 3.4 | 100.1 ± 1.4 | +0.97 |
| O3 | 4 | 84.2 ± 5.4 | 215.3 ± 4.2 | +0.82 |
| O4 | 4 | 220.6 ± 7.6 | 38.2 ± 6.0 | -0.41 |
| O5 | 4 | 140.1 ± 4.0 | 110.3 ± 1.3 | +0.27 |
| Zn1 | 4 | 1550.1 ± 0.7 | 157.8 ± 0.8 | -0.25 |
| Zn2 | 4 | 1645.7 ± 1.9 | 144.2 ± 6.9 | -0.25 |
| Zn3 | 4 | 1676.2 ± 0.9 | 147.2 ± 2.8 | -0.15 |
| Zn4 | 2 | 1654.2 ± 2.0 | 149.9 ± 10.6 | -0.60 |
| As1 | 2 | 1001.7 ± 1.6 | 40.8 ± 0.3 | +0.39 |
| As2 | 2 | 1208.0 ± 2.1 | 14.8 ± 0.9 | +0.70 |

### Shifts

O's mean shielding in Zn4As2O9 is 162.9 ppm, so O1 has a shift of 162.9 − (305.5) = -142.7 ppm. The others follow in the same way.

| Element | Reference | Its mean shielding (ppm) |
| --- | --- | --- |
| O | Zn4As2O9 | 162.9 |
| Zn | Zn4As2O9 | 1642.3 |
| As | Zn4As2O9 | 1014.3 |

| Phase | Site | Reference | Shift (ppm) |
| --- | --- | --- | --- |
| S1 | O1 | Zn4As2O9 | -142.7 ± 6.2 |
| S1 | O2 | Zn4As2O9 | +21.7 ± 16.4 |
| S1 | O3 | Zn4As2O9 | +15.1 ± 15.2 |
| S1 | O4 | Zn4As2O9 | +0.2 ± 15.0 |
| S1 | O5 | Zn4As2O9 | +31.2 ± 16.3 |
| S1 | O6 | Zn4As2O9 | +21.5 ± 15.5 |
| S1 | O7 | Zn4As2O9 | +11.6 ± 15.4 |
| S1 | O8 | Zn4As2O9 | -1.4 ± 15.1 |
| S1 | O9 | Zn4As2O9 | -4.8 ± 16.0 |
| Zn4As2O9 | O1 | Zn4As2O9 | +20.9 ± 0.7 |
| Zn4As2O9 | O2 | Zn4As2O9 | +30.1 ± 7.4 |
| Zn4As2O9 | O3 | Zn4As2O9 | +26.8 ± 2.1 |
| Zn4As2O9 | O4 | Zn4As2O9 | +6.0 ± 1.8 |
| Zn4As2O9 | O5 | Zn4As2O9 | +11.6 ± 18.7 |
| Zn4As2O9 | O6 | Zn4As2O9 | +30.4 ± <0.1 |
| Zn4As2O9 | O7 | Zn4As2O9 | -1.7 ± 5.1 |
| Zn4As2O9 | O8 | Zn4As2O9 | +13.0 ± 10.3 |
| Zn4As2O9 | O9 | Zn4As2O9 | -4.3 ± 9.8 |
| Zn4As2O9 | O10 | Zn4As2O9 | +22.6 ± 4.2 |
| Zn4As2O9 | O11 | Zn4As2O9 | +24.1 ± 0.7 |
| Zn4As2O9 | O12 | Zn4As2O9 | +15.1 ± 2.3 |
| Zn4As2O9 | O13 | Zn4As2O9 | -17.5 ± <0.1 |
| Zn4As2O9 | O14 | Zn4As2O9 | -120.1 ± 5.4 |
| Zn4As2O9 | O15 | Zn4As2O9 | -108.8 ± 10.8 |
| Zn4As2O9 | O16 | Zn4As2O9 | +25.6 ± 2.0 |
| Zn4As2O9 | O17 | Zn4As2O9 | +37.3 ± 7.3 |
| Zn4As2O9 | O18 | Zn4As2O9 | -11.0 ± 0.4 |
| Zn7As2O12 | O1 | Zn4As2O9 | +85.8 ± 17.4 |
| Zn7As2O12 | O2 | Zn4As2O9 | +37.0 ± 19.3 |
| Zn7As2O12 | O3 | Zn4As2O9 | +78.7 ± 17.2 |
| Zn7As2O12 | O4 | Zn4As2O9 | -57.7 ± 15.0 |
| Zn7As2O12 | O5 | Zn4As2O9 | +22.8 ± 18.7 |
| S1 | Zn1 | Zn4As2O9 | +101.3 ± 2.2 |
| S1 | Zn2 | Zn4As2O9 | +38.7 ± 2.2 |
| S1 | Zn3 | Zn4As2O9 | -0.1 ± 4.3 |
| Zn4As2O9 | Zn1 | Zn4As2O9 | -99.4 ± 2.5 |
| Zn4As2O9 | Zn2 | Zn4As2O9 | -0.1 ± 1.5 |
| Zn4As2O9 | Zn3 | Zn4As2O9 | +10.6 ± 2.2 |
| Zn4As2O9 | Zn4 | Zn4As2O9 | -64.2 ± 1.0 |
| Zn4As2O9 | Zn5 | Zn4As2O9 | +142.0 ± 2.4 |
| Zn4As2O9 | Zn6 | Zn4As2O9 | +2.5 ± 5.6 |
| Zn4As2O9 | Zn7 | Zn4As2O9 | +36.3 ± 7.8 |
| Zn4As2O9 | Zn8 | Zn4As2O9 | -27.8 ± 1.1 |
| Zn7As2O12 | Zn1 | Zn4As2O9 | +92.3 ± 0.7 |
| Zn7As2O12 | Zn2 | Zn4As2O9 | -3.4 ± 0.5 |
| Zn7As2O12 | Zn3 | Zn4As2O9 | -33.8 ± 0.5 |
| Zn7As2O12 | Zn4 | Zn4As2O9 | -11.9 ± 0.6 |
| S1 | As1 | Zn4As2O9 | +26.7 ± 2.3 |
| S1 | As2 | Zn4As2O9 | +12.7 ± 2.8 |
| Zn4As2O9 | As1 | Zn4As2O9 | -4.9 ± 5.7 |
| Zn4As2O9 | As2 | Zn4As2O9 | +2.5 ± 2.2 |
| Zn4As2O9 | As3 | Zn4As2O9 | -6.5 ± 5.8 |
| Zn4As2O9 | As4 | Zn4As2O9 | +8.8 ± 2.3 |
| Zn7As2O12 | As1 | Zn4As2O9 | +12.5 ± 1.2 |
| Zn7As2O12 | As2 | Zn4As2O9 | -193.7 ± 0.7 |

### Pictures

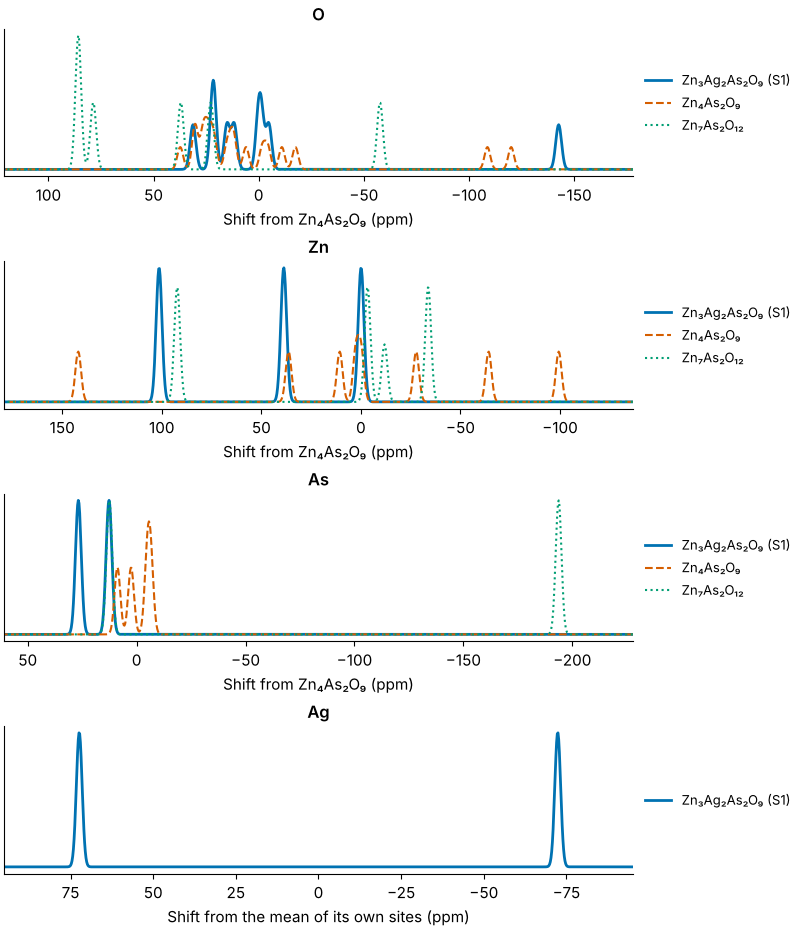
The isotropic NMR lines of Zn3Ag2As2O9 (S1) and of its competing phases, as fast spinning would leave them, in r²SCAN-L. Areas follow the numbers of atoms. The widths are only for drawing, and quadrupolar shifts and broadening are left out.

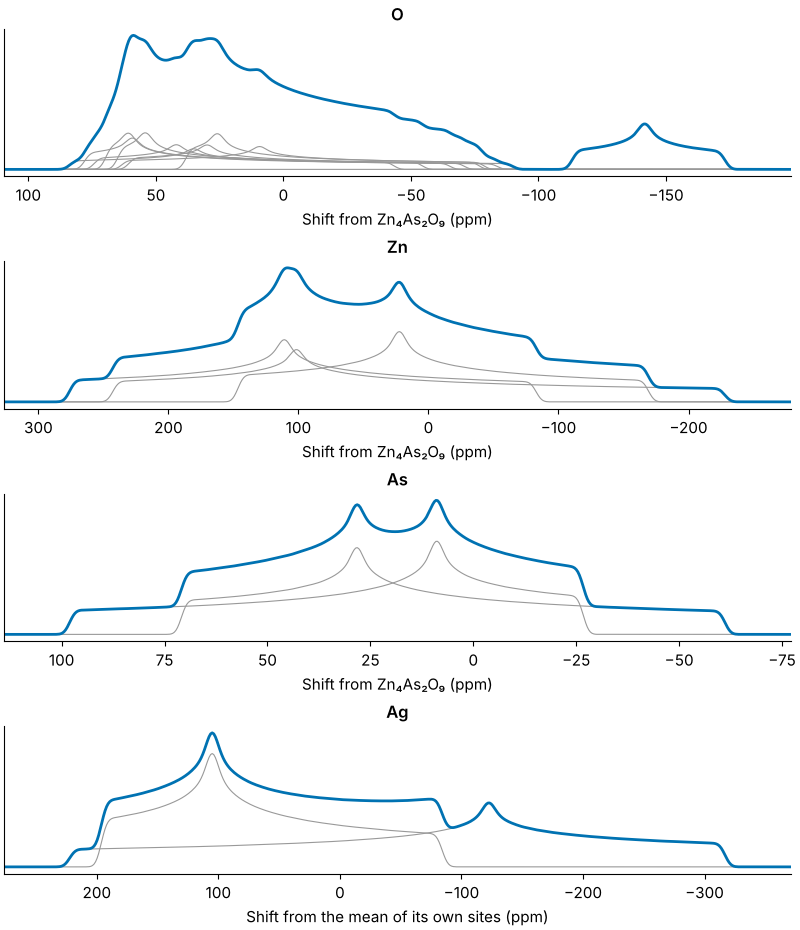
The lines of a powder of Zn3Ag2As2O9 (S1) at rest, from the shieldings' anisotropy alone. Thick lines are the sums, and thin ones single sites. Quadrupolar and dipolar broadening are left out.


Each is the whole time from the start to the converged result. Like runs can differ several times over from one machine to another.

```
```

## Core-level photoemission of Zn3Ag2As2O9, polymorph S1

A core electron's binding energy is the cost of taking it out, and has two parts. The first is the depth of its level in the ground state, which follows the electrostatic potential at the atom. The second is the energy that the other electrons gain as they screen the hole. The second's change between crystals can outweigh the first's, so both are calculated. What the hole adds to the depth is E(hole) − E(ground) + the level in that supercell + the images' correction, or in a metal less the Fermi level in place of that correction. Softer PAW files move the zero of all levels, so a supercell's level differs from that in the crystal's own cell.

The depths come from the crystal's own cell, in r²SCAN at a cutoff of 500 eV, on the structure that r²SCAN+rVV10 relaxed. They are repeated in LAK, a meta-GGA of another design, for an error bar. A level includes exchange and correlation, and feels the potential over its own shell, so its shifts differ from shell to shell, and from those of the electrostatic potential at the core. The holes are made one at a time in supercells, in the same functional at 450 eV with the atoms held, and with softer PAW files for the atoms that only screen. They are made on sites that are picked to differ in depth and in neighbours, and each other site takes the screening of the one that is most like it in both.

Every energy with a hole holds a constant of that atom's PAW file, so the sums below aren't binding energies, and only their differences between crystals or sites have meaning. Each crystal's energies are counted from its own valence top, or from its Fermi level if it has no gap. A spectrometer counts from the Fermi level, whose place in a gap depends on the sample, so a measurement would shift all of one insulator's lines together, and their spacings are the safer test. Spin–orbit partners, multiplets and satellites aren't calculated.

Ordering of polymorph S1: S1, P1, 16 atoms, standing for orderings with 100% of the polymorph's weight at 300 K. Taken as metals: Ag3AsO4. Ag3AsO4 is taken as a metal, but on this k-mesh has 0.35 eV between its filled and empty levels. Its zero, and any shift between it and another phase, is unsure by about that much, which ± leaves out.

For reference, Zn4As2O9, Ag3AsO4 and Zn7As2O12 are relaxed in the same way and put through the same calculation. They made up the lowest mixture of competing phases at 0 K in the learned potential of the structure search. DFT may favour another mixture, so a sample that split could hold other phases, with other spectra.

### Zn3Ag2As2O9, polymorph S1

Within 0.02 Å its space group is P1, and its cell of 16 atoms has these vectors in Å, which fix x, y and z: a₁ = (5.6437, 0.0082, 0.0279); a₂ = (-0.7752, 5.7068, -0.0205); a₃ = (-1.5955, -1.9149, 6.2382). Each atom's number in VASP's tables for this cell (a supercell has its own), its site and its fractional coordinates are:

(This output is printed above, under “Field gradients at the nuclei of Zn3Ag2As2O9, polymorph S1”.)

(This table is printed above, under “NMR shieldings of Zn3Ag2As2O9, polymorph S1”.)

The ground state in r²SCAN, on a 4×4×4 mesh, where the highest filled level is at 3.4336 and the lowest empty one at 4.7730 eV. Its core levels, by atom, are:

```
       N       E                     dE             d eps       ncg     rms          rms(c)
DAV:   9    -0.168758655700E+03   -0.19226E-05   -0.25894E-06  4760   0.492E-02
   1 F= -.16875866E+03 E0= -.16875866E+03  d E =-.974954E-66

the core state eigenenergies are
   1-  1s   -513.8087
   2-  1s   -514.5502
   3-  1s   -514.7830
   4-  1s   -514.9696
   5-  1s   -514.6946
   6-  1s   -515.0134
   7-  1s   -514.8854
   8-  1s   -514.8898
   9-  1s   -515.3469
  10-  1s  -9579.3713  2s  -1169.4813  2p  -1016.3923  3s   -128.5724  3p    -81.9830
  11-  1s  -9579.1367  2s  -1169.2282  2p  -1016.1401  3s   -128.3529  3p    -81.7656
  12-  1s  -9579.2689  2s  -1169.3437  2p  -1016.2568  3s   -128.4803  3p    -81.8932
  13-  1s -11781.8827  2s  -1502.3316  2p  -1320.6348  3s   -192.7239  3p   -135.3207
       3d    -40.2866
  14-  1s -11782.0519  2s  -1502.4957  2p  -1320.7992  3s   -192.8886  3p   -135.4852
       3d    -40.4497
  15-  1s -25425.9640  2s  -3759.3436  2p  -3377.0145  3s   -692.0990  3p   -565.2666
       3d   -365.2010
  16-  1s -25425.8163  2s  -3759.1872  2p  -3376.8586  3s   -691.9419  3p   -565.1094
       3d   -365.0435
```

The ground state in LAK, on a 4×4×4 mesh, where the highest filled level is at 3.5941 and the lowest empty one at 5.1549 eV. Its core levels, by atom, are:

```
       N       E                     dE             d eps       ncg     rms          rms(c)
DAV:   9     0.640829902832E+02   -0.20830E-05   -0.29544E-05  7752   0.644E-02
   1 F= 0.64082990E+02 E0= 0.64082990E+02  d E =-.506325E-28

the core state eigenenergies are
   1-  1s   -514.1691
   2-  1s   -514.9860
   3-  1s   -515.2114
   4-  1s   -515.3880
   5-  1s   -515.1320
   6-  1s   -515.4264
   7-  1s   -515.3175
   8-  1s   -515.3342
   9-  1s   -515.8133
  10-  1s  -9590.9560  2s  -1174.8900  2p  -1022.5172  3s   -131.0665  3p    -84.1102
  11-  1s  -9590.7270  2s  -1174.6421  2p  -1022.2702  3s   -130.8407  3p    -83.8867
  12-  1s  -9590.8754  2s  -1174.7731  2p  -1022.4025  3s   -130.9662  3p    -84.0115
  13-  1s -11795.5308  2s  -1509.2003  2p  -1328.3016  3s   -196.0045  3p   -138.2773
       3d    -42.3909
  14-  1s -11795.7032  2s  -1509.3682  2p  -1328.4697  3s   -196.1730  3p   -138.4456
       3d    -42.5575
  15-  1s -25447.1336  2s  -3770.8907  2p  -3389.6153  3s   -696.6414  3p   -569.8229
       3d   -370.0134
  16-  1s -25447.0014  2s  -3770.7502  2p  -3389.4751  3s   -696.4987  3p   -569.6802
       3d   -369.8706
```

A level's depth is the highest filled level less its own energy:

| Site | Shell | Depth in r²SCAN (eV) | Depth in LAK (eV) |
| --- | --- | --- | --- |
| O1 | 1s | 517.242 | 517.763 |
| O2 | 1s | 517.984 | 518.580 |
| O3 | 1s | 518.217 | 518.806 |
| O4 | 1s | 518.403 | 518.982 |
| O5 | 1s | 518.128 | 518.726 |
| O6 | 1s | 518.447 | 519.020 |
| O7 | 1s | 518.319 | 518.912 |
| O8 | 1s | 518.323 | 518.928 |
| O9 | 1s | 518.780 | 519.407 |
| Zn1 | 2p | 1019.826 | 1026.111 |
| Zn2 | 2p | 1019.574 | 1025.864 |
| Zn3 | 2p | 1019.690 | 1025.997 |
| As1 | 3d | 43.720 | 45.985 |
| As2 | 3d | 43.883 | 46.152 |
| Ag1 | 3d | 368.635 | 373.608 |
| Ag2 | 3d | 368.477 | 373.465 |

Its holes are made in a supercell of 64 atoms, in which a hole's images lie at least 8.6 Å away. The electron leaves the cell, whose charge a uniform background cancels.

The charge's images are screened by the electrons' permittivity, which r²SCAN gives, for independent particles and at zero frequency, as:

```
  frequency dependent      REAL DIELECTRIC FUNCTION (independent particle, no local field effects) density-density
     E(ev)        X           Y           Z
  ------------------------------------------------
    0.000000    3.978163    3.983443    4.038336
```

Only the diagonal is shown and used.

With it, Ewald's sum for a point charge in this supercell gives 0.545 eV, which the images have taken off the hole's energy and is added back.

A hole in O1's 1s shell, on a 3×3×2 mesh. The settings with the hole are below, and then the last cycles without it and with it.

```
ENCUT = 450
LREAL = Auto
NBANDS = 254
ISMEAR = 0
SIGMA = 0.03
METAGGA = R2SCAN
ICORELEVEL = 2
CLNT = 1
CLN = 1
CLL = 0
CLZ = 1
NELECT = 488.0

       N       E                     dE             d eps       ncg     rms          rms(c)
DAV:   7    -0.690535418281E+03    0.24406E-04   -0.73866E-03  6952   0.248E-01    0.693E-02
DAV:   8    -0.690535443131E+03   -0.24850E-04   -0.57043E-04  5120   0.134E-01
   1 F= -.69053544E+03 E0= -.69053544E+03  d E =-.336829E-16
the core state eigenenergies are
   1-  1s   -514.9319

       N       E                     dE             d eps       ncg     rms          rms(c)
DAV:  17    -0.821249775247E+03   -0.37942E-04   -0.18061E-03  8232   0.196E-01    0.547E-02
DAV:  18    -0.821249762440E+03    0.12807E-04   -0.31733E-04  4192   0.117E-01
   1 F= -.82124976E+03 E0= -.82124976E+03  d E =-.927807E-26
```

VASP's list of core levels for the supercell without the hole has it at -514.9319 eV. So the hole adds (-821.250) − (-690.535) + (-514.932) + 0.545 = -645.101 eV to the level's depth.

A hole in O2's 1s shell, on a 3×3×2 mesh. The settings with the hole are below, and then the last cycles without it and with it.

```
ENCUT = 450
LREAL = Auto
NBANDS = 254
ISMEAR = 0
SIGMA = 0.03
METAGGA = R2SCAN
ICORELEVEL = 2
CLNT = 1
CLN = 1
CLL = 0
CLZ = 1
NELECT = 488.0

       N       E                     dE             d eps       ncg     rms          rms(c)
DAV:   8    -0.690560228549E+03   -0.25388E-04   -0.67812E-04  5464   0.136E-01    0.506E-02
DAV:   9    -0.690560215354E+03    0.13195E-04   -0.29537E-04  4080   0.567E-02
   1 F= -.69056022E+03 E0= -.69056022E+03  d E =-.125364E-15
the core state eigenenergies are
   1-  1s   -515.6883

       N       E                     dE             d eps       ncg     rms          rms(c)
DAV:  14    -0.820294122744E+03   -0.60316E-04   -0.24609E-03  7352   0.175E-01    0.757E-02
DAV:  15    -0.820294106541E+03    0.16202E-04   -0.40364E-04  5112   0.114E-01
   1 F= -.82029411E+03 E0= -.82029411E+03  d E =-.863249E-19
```

VASP's list of core levels for the supercell without the hole has it at -515.6883 eV. So the hole adds (-820.294) − (-690.560) + (-515.688) + 0.545 = -644.877 eV to the level's depth.

A hole in O3's 1s shell, on a 3×3×2 mesh. The settings with the hole are below, and then the last cycles without it and with it.

```
ENCUT = 450
LREAL = Auto
NBANDS = 254
ISMEAR = 0
SIGMA = 0.03
METAGGA = R2SCAN
ICORELEVEL = 2
CLNT = 1
CLN = 1
CLL = 0
CLZ = 1
NELECT = 488.0

       N       E                     dE             d eps       ncg     rms          rms(c)
DAV:   8    -0.690558139528E+03   -0.26818E-04   -0.68302E-04  5368   0.138E-01    0.514E-02
DAV:   9    -0.690558125434E+03    0.14094E-04   -0.34775E-04  4488   0.553E-02
   1 F= -.69055813E+03 E0= -.69055813E+03  d E =-.176227E-15
the core state eigenenergies are
   1-  1s   -515.9221

       N       E                     dE             d eps       ncg     rms          rms(c)
DAV:  14    -0.820133352796E+03   -0.26275E-06   -0.36329E-03  7424   0.211E-01    0.774E-02
DAV:  15    -0.820133328514E+03    0.24282E-04   -0.45614E-04  4872   0.156E-01
   1 F= -.82013333E+03 E0= -.82013333E+03  d E =-.770849E-17
```

VASP's list of core levels for the supercell without the hole has it at -515.9221 eV. So the hole adds (-820.133) − (-690.558) + (-515.922) + 0.545 = -644.952 eV to the level's depth.

A hole in O6's 1s shell, on a 3×3×2 mesh. The settings with the hole are below, and then the last cycles without it and with it.

```
ENCUT = 450
LREAL = Auto
NBANDS = 254
ISMEAR = 0
SIGMA = 0.03
METAGGA = R2SCAN
ICORELEVEL = 2
CLNT = 1
CLN = 1
CLL = 0
CLZ = 1
NELECT = 488.0

       N       E                     dE             d eps       ncg     rms          rms(c)
DAV:   8    -0.690554936732E+03   -0.26774E-04   -0.68654E-04  5408   0.138E-01    0.507E-02
DAV:   9    -0.690554922930E+03    0.13803E-04   -0.31345E-04  4264   0.546E-02
   1 F= -.69055492E+03 E0= -.69055492E+03  d E =-.408115E-16
the core state eigenenergies are
   1-  1s   -516.1484

       N       E                     dE             d eps       ncg     rms          rms(c)
DAV:  14    -0.819866912689E+03    0.36619E-03   -0.35247E-03  7424   0.200E-01    0.739E-02
DAV:  15    -0.819866951006E+03   -0.38317E-04   -0.53079E-04  5016   0.128E-01
   1 F= -.81986695E+03 E0= -.81986695E+03  d E =-.803846E-11
```

VASP's list of core levels for the supercell without the hole has it at -516.1484 eV. So the hole adds (-819.867) − (-690.555) + (-516.148) + 0.545 = -644.915 eV to the level's depth.

A hole in O7's 1s shell, on a 3×3×2 mesh. The settings with the hole are below, and then the last cycles without it and with it.

```
ENCUT = 450
LREAL = Auto
NBANDS = 254
ISMEAR = 0
SIGMA = 0.03
METAGGA = R2SCAN
ICORELEVEL = 2
CLNT = 1
CLN = 1
CLL = 0
CLZ = 1
NELECT = 488.0

       N       E                     dE             d eps       ncg     rms          rms(c)
DAV:   8    -0.690554765008E+03   -0.19331E-04   -0.66953E-04  5304   0.137E-01    0.507E-02
DAV:   9    -0.690554750631E+03    0.14377E-04   -0.33858E-04  4440   0.552E-02
   1 F= -.69055475E+03 E0= -.69055475E+03  d E =-.139489E-15
the core state eigenenergies are
   1-  1s   -516.0253

       N       E                     dE             d eps       ncg     rms          rms(c)
DAV:  15    -0.820026851447E+03   -0.32350E-04   -0.12391E-03  6744   0.128E-01    0.471E-02
DAV:  16    -0.820026856550E+03   -0.51033E-05   -0.42179E-04  5176   0.742E-02
   1 F= -.82002686E+03 E0= -.82002686E+03  d E =-.541098E-20
```

VASP's list of core levels for the supercell without the hole has it at -516.0253 eV. So the hole adds (-820.027) − (-690.555) + (-516.025) + 0.545 = -644.952 eV to the level's depth.

A hole in O9's 1s shell, on a 3×3×2 mesh. The settings with the hole are below, and then the last cycles without it and with it.

```
ENCUT = 450
LREAL = Auto
NBANDS = 254
ISMEAR = 0
SIGMA = 0.03
METAGGA = R2SCAN
ICORELEVEL = 2
CLNT = 1
CLN = 1
CLL = 0
CLZ = 1
NELECT = 488.0

       N       E                     dE             d eps       ncg     rms          rms(c)
DAV:   8    -0.690550867214E+03   -0.27809E-04   -0.68969E-04  5408   0.138E-01    0.494E-02
DAV:   9    -0.690550853653E+03    0.13562E-04   -0.25741E-04  3816   0.544E-02
   1 F= -.69055085E+03 E0= -.69055085E+03  d E =-.276871E-16
the core state eigenenergies are
   1-  1s   -516.4840

       N       E                     dE             d eps       ncg     rms          rms(c)
DAV:  15    -0.819455306043E+03   -0.60649E-04   -0.66645E-04  6152   0.170E-01    0.504E-02
DAV:  16    -0.819455298143E+03    0.79002E-05   -0.17084E-04  3616   0.121E-01
   1 F= -.81945530E+03 E0= -.81945530E+03  d E =-.117860E-24
```

VASP's list of core levels for the supercell without the hole has it at -516.4840 eV. So the hole adds (-819.455) − (-690.551) + (-516.484) + 0.545 = -644.843 eV to the level's depth.

A hole in Zn1's 2p shell, on a 3×3×2 mesh. The settings with the hole are below, and then the last cycles without it and with it.

```
ENCUT = 450
LREAL = Auto
NBANDS = 254
ISMEAR = 0
SIGMA = 0.03
METAGGA = R2SCAN
ICORELEVEL = 2
CLNT = 2
CLN = 2
CLL = 1
CLZ = 1
NELECT = 488.0

       N       E                     dE             d eps       ncg     rms          rms(c)
DAV:   8    -0.690574221623E+03   -0.84822E-04   -0.92615E-04  6640   0.141E-01    0.379E-02
DAV:   9    -0.690574191771E+03    0.29852E-04   -0.75780E-05  2872   0.628E-02
   1 F= -.69057419E+03 E0= -.69057419E+03  d E =-.707025E-16
the core state eigenenergies are
  37-  1s  -9580.3688  2s  -1170.4716  2p  -1017.3844  3s   -129.5275  3p    -82.9373

       N       E                     dE             d eps       ncg     rms          rms(c)
DAV:  17    -0.100667486033E+04   -0.22275E-06   -0.10070E-03  7392   0.113E-01    0.325E-02
DAV:  18    -0.100667485696E+04    0.33740E-05   -0.13358E-04  3072   0.536E-02
   1 F= -.10066749E+04 E0= -.10066749E+04  d E =-.216503E-12
```

VASP's list of core levels for the supercell without the hole has it at -1017.3844 eV. So the hole adds (-1006.675) − (-690.574) + (-1017.384) + 0.545 = -1332.940 eV to the level's depth.

A hole in Zn2's 2p shell, on a 3×3×2 mesh. The settings with the hole are below, and then the last cycles without it and with it.

```
ENCUT = 450
LREAL = Auto
NBANDS = 254
ISMEAR = 0
SIGMA = 0.03
METAGGA = R2SCAN
ICORELEVEL = 2
CLNT = 2
CLN = 2
CLL = 1
CLZ = 1
NELECT = 488.0

       N       E                     dE             d eps       ncg     rms          rms(c)
DAV:   8    -0.690577845233E+03   -0.90480E-04   -0.10121E-03  6496   0.135E-01    0.417E-02
DAV:   9    -0.690577811408E+03    0.33825E-04   -0.90221E-05  2888   0.615E-02
   1 F= -.69057781E+03 E0= -.69057781E+03  d E =-.594266E-15
the core state eigenenergies are
  37-  1s  -9580.1315  2s  -1170.2158  2p  -1017.1296  3s   -129.3052  3p    -82.7170

       N       E                     dE             d eps       ncg     rms          rms(c)
DAV:  16    -0.100688625691E+04   -0.26094E-04   -0.83986E-04  6880   0.117E-01    0.303E-02
DAV:  17    -0.100688624850E+04    0.84082E-05   -0.10886E-04  3056   0.754E-02
   1 F= -.10068862E+04 E0= -.10068862E+04  d E =-.109664E-17
```

VASP's list of core levels for the supercell without the hole has it at -1017.1296 eV. So the hole adds (-1006.886) − (-690.578) + (-1017.130) + 0.545 = -1332.893 eV to the level's depth.

A hole in Zn3's 2p shell, on a 3×3×2 mesh. The settings with the hole are below, and then the last cycles without it and with it.

```
ENCUT = 450
LREAL = Auto
NBANDS = 254
ISMEAR = 0
SIGMA = 0.03
METAGGA = R2SCAN
ICORELEVEL = 2
CLNT = 2
CLN = 2
CLL = 1
CLZ = 1
NELECT = 488.0

       N       E                     dE             d eps       ncg     rms          rms(c)
DAV:   8    -0.690576186827E+03   -0.66218E-04   -0.81872E-04  6840   0.179E-01    0.359E-02
DAV:   9    -0.690576168446E+03    0.18381E-04   -0.59586E-05  2896   0.661E-02
   1 F= -.69057617E+03 E0= -.69057617E+03  d E =-.405654E-16
the core state eigenenergies are
  37-  1s  -9580.2611  2s  -1170.3286  2p  -1017.2435  3s   -129.4291  3p    -82.8412

       N       E                     dE             d eps       ncg     rms          rms(c)
DAV:  14    -0.100673781057E+04    0.16901E-03   -0.10543E-03  7336   0.289E-01    0.587E-02
DAV:  15    -0.100673781580E+04   -0.52380E-05   -0.54101E-04  4792   0.776E-02
   1 F= -.10067378E+04 E0= -.10067378E+04  d E =-.169332E-12
```

VASP's list of core levels for the supercell without the hole has it at -1017.2435 eV. So the hole adds (-1006.738) − (-690.576) + (-1017.244) + 0.545 = -1332.860 eV to the level's depth.

A hole in As1's 3d shell, on a 3×3×2 mesh. The settings with the hole are below, and then the last cycles without it and with it.

```
ENCUT = 450
LREAL = Auto
NBANDS = 254
ISMEAR = 0
SIGMA = 0.03
METAGGA = R2SCAN
ICORELEVEL = 2
CLNT = 3
CLN = 3
CLL = 2
CLZ = 1
NELECT = 488.0

       N       E                     dE             d eps       ncg     rms          rms(c)
DAV:   8    -0.690580387747E+03   -0.15597E-04   -0.71015E-04  5608   0.144E-01    0.505E-02
DAV:   9    -0.690580371072E+03    0.16675E-04   -0.32232E-04  4344   0.504E-02
   1 F= -.69058037E+03 E0= -.69058037E+03  d E =-.177750E-14
the core state eigenenergies are
  49-  1s -11782.9106  2s  -1503.3628  2p  -1321.6654  3s   -193.7626  3p   -136.3598
       3d    -41.3268

       N       E                     dE             d eps       ncg     rms          rms(c)
DAV:  13    -0.719375479104E+03   -0.68857E-04   -0.10922E-03  7112   0.142E-01    0.613E-02
DAV:  14    -0.719375460585E+03    0.18519E-04   -0.43102E-04  4728   0.141E-01
   1 F= -.71937546E+03 E0= -.71937546E+03  d E =-.707938E-18
```

VASP's list of core levels for the supercell without the hole has it at -41.3268 eV. So the hole adds (-719.375) − (-690.580) + (-41.327) + 0.545 = -69.577 eV to the level's depth.

A hole in As2's 3d shell, on a 3×3×2 mesh. The settings with the hole are below, and then the last cycles without it and with it.

```
ENCUT = 450
LREAL = Auto
NBANDS = 254
ISMEAR = 0
SIGMA = 0.03
METAGGA = R2SCAN
ICORELEVEL = 2
CLNT = 3
CLN = 3
CLL = 2
CLZ = 1
NELECT = 488.0

       N       E                     dE             d eps       ncg     rms          rms(c)
DAV:   8    -0.690578558512E+03   -0.15924E-04   -0.70500E-04  5584   0.143E-01    0.502E-02
DAV:   9    -0.690578542497E+03    0.16014E-04   -0.31813E-04  4320   0.500E-02
   1 F= -.69057854E+03 E0= -.69057854E+03  d E =-.161335E-14
the core state eigenenergies are
  49-  1s -11783.0803  2s  -1503.5272  2p  -1321.8303  3s   -193.9276  3p   -136.5246
       3d    -41.4902

       N       E                     dE             d eps       ncg     rms          rms(c)
DAV:  17    -0.719207350731E+03    0.23717E-03   -0.43611E-04  4688   0.355E-01    0.105E-01
DAV:  18    -0.719207301800E+03    0.48931E-04   -0.35768E-04  4240   0.294E-01
   1 F= -.71920730E+03 E0= -.71920730E+03  d E =-.197972E-11
```

VASP's list of core levels for the supercell without the hole has it at -41.4902 eV. So the hole adds (-719.207) − (-690.579) + (-41.490) + 0.545 = -69.574 eV to the level's depth.

A hole in Ag1's 3d shell, on a 3×3×2 mesh. The settings with the hole are below, and then the last cycles without it and with it.

```
ENCUT = 450
LREAL = Auto
NBANDS = 258
ISMEAR = 0
SIGMA = 0.03
NELECT = 496.0
METAGGA = R2SCAN
ICORELEVEL = 2
CLNT = 4
CLN = 3
CLL = 2
CLZ = 1

       N       E                     dE             d eps       ncg     rms          rms(c)
DAV:   7    -0.688447958299E+03   -0.17732E-03   -0.26838E-03  7000   0.244E-01    0.745E-02
DAV:   8    -0.688447982650E+03   -0.24350E-04   -0.59615E-04  4528   0.228E-01
   1 F= -.68844798E+03 E0= -.68844798E+03  d E =-.742759E-51
the core state eigenenergies are
  57-  1s -25426.8439  2s  -3760.2557  2p  -3377.9218  3s   -693.0670  3p   -566.2345
       3d   -366.1646

       N       E                     dE             d eps       ncg     rms          rms(c)
DAV:  11    -0.111599093325E+04   -0.25380E-03   -0.55324E-03  5544   0.254E-01    0.255E-01
DAV:  12    -0.111599090920E+04    0.24054E-04   -0.32393E-04  4128   0.828E-02
   1 F= -.11159909E+04 E0= -.11159909E+04  d E =-.207715E-49
```

VASP's list of core levels for the supercell without the hole has it at -366.1646 eV. So the hole adds (-1115.991) − (-688.448) + (-366.165) + 0.545 = -793.162 eV to the level's depth.

A hole in Ag2's 3d shell, on a 3×3×2 mesh. The settings with the hole are below, and then the last cycles without it and with it.

```
ENCUT = 450
LREAL = Auto
NBANDS = 258
ISMEAR = 0
SIGMA = 0.03
NELECT = 496.0
METAGGA = R2SCAN
ICORELEVEL = 2
CLNT = 4
CLN = 3
CLL = 2
CLZ = 1

       N       E                     dE             d eps       ncg     rms          rms(c)
DAV:   8    -0.688450953352E+03   -0.53960E-04   -0.90365E-04  6120   0.220E-01    0.472E-02
DAV:   9    -0.688450955758E+03   -0.24064E-05   -0.16550E-04  3088   0.737E-02
   1 F= -.68845096E+03 E0= -.68845096E+03  d E =-.221262E-54
the core state eigenenergies are
  57-  1s -25426.6890  2s  -3760.0920  2p  -3377.7585  3s   -692.9036  3p   -566.0711
       3d   -366.0007

       N       E                     dE             d eps       ncg     rms          rms(c)
DAV:  12    -0.111610330943E+04    0.50277E-04   -0.85243E-04  5000   0.960E-02    0.257E-01
DAV:  13    -0.111610334307E+04   -0.33644E-04   -0.85893E-05  2936   0.760E-02
   1 F= -.11161033E+04 E0= -.11161033E+04  d E =-.491385E-37
```

VASP's list of core levels for the supercell without the hole has it at -366.0007 eV. So the hole adds (-1116.103) − (-688.451) + (-366.001) + 0.545 = -793.108 eV to the level's depth.

| Site | Depth (eV) | Hole taken from | What it adds (eV) | Sum (eV) |
| --- | --- | --- | --- | --- |
| O1 | 517.242 | O1 | -645.101 | -127.859 |
| O2 | 517.984 | O2 | -644.877 | -126.893 |
| O3 | 518.217 | O3 | -644.952 | -126.735 |
| O4 | 518.403 | O6 | -644.915 | -126.512 |
| O5 | 518.128 | O3 | -644.952 | -126.824 |
| O6 | 518.447 | O6 | -644.915 | -126.468 |
| O7 | 518.319 | O7 | -644.952 | -126.633 |
| O8 | 518.323 | O7 | -644.952 | -126.629 |
| O9 | 518.780 | O9 | -644.843 | -126.063 |
| Zn1 | 1019.826 | Zn1 | -1332.940 | -313.114 |
| Zn2 | 1019.574 | Zn2 | -1332.893 | -313.319 |
| Zn3 | 1019.690 | Zn3 | -1332.860 | -313.170 |
| As1 | 43.720 | As1 | -69.577 | -25.856 |
| As2 | 43.883 | As2 | -69.574 | -25.690 |
| Ag1 | 368.635 | Ag1 | -793.162 | -424.528 |
| Ag2 | 368.477 | Ag2 | -793.108 | -424.631 |

### Zn4As2O9, a competing phase

Within 0.02 Å its space group is P21/c, and its cell of 120 atoms has these vectors in Å, which fix x, y and z: a₁ = (0.0000, -8.1218, 0.0000); a₂ = (-9.7115, 0.0000, 0.0036); a₃ = (-0.4340, 0.0000, -17.9238). Each atom's number in VASP's tables for this cell (a supercell has its own), its site and its fractional coordinates are:

(This output is printed above, under “Field gradients at the nuclei of Zn3Ag2As2O9, polymorph S1”.)

(This table is printed above, under “NMR shieldings of Zn3Ag2As2O9, polymorph S1”.)

The ground state in r²SCAN, on a 3×3×2 mesh, where the highest filled level is at 3.0238 and the lowest empty one at 5.4683 eV. Its core levels, by atom, are:

```
       N       E                     dE             d eps       ncg     rms          rms(c)
DAV:  11    -0.113809794423E+04    0.20493E-04   -0.87664E-06  6136   0.318E-02
   1 F= -.11380979E+04 E0= -.11380979E+04  d E =-.265013E-18

the core state eigenenergies are
   1-  1s   -514.6722
   2-  1s   -514.6722
   3-  1s   -514.6722
   4-  1s   -514.6722
   5-  1s   -515.3562
   6-  1s   -515.3562
   7-  1s   -515.3562
   8-  1s   -515.3562
   9-  1s   -514.7645
  10-  1s   -514.7645
  11-  1s   -514.7645
  12-  1s   -514.7645
  13-  1s   -514.9145
  14-  1s   -514.9145
  15-  1s   -514.9145
  16-  1s   -514.9145
  17-  1s   -514.8761
  18-  1s   -514.8761
  19-  1s   -514.8761
  20-  1s   -514.8761
  21-  1s   -514.8899
  22-  1s   -514.8899
  23-  1s   -514.8899
  24-  1s   -514.8899
  25-  1s   -514.9643
  26-  1s   -514.9643
  27-  1s   -514.9643
  28-  1s   -514.9643
  29-  1s   -514.6561
  30-  1s   -514.6561
  31-  1s   -514.6561
  32-  1s   -514.6561
  33-  1s   -515.0080
  34-  1s   -515.0080
  35-  1s   -515.0080
  36-  1s   -515.0080
  37-  1s   -514.7431
  38-  1s   -514.7431
  39-  1s   -514.7431
  40-  1s   -514.7431
  41-  1s   -514.6676
  42-  1s   -514.6676
  43-  1s   -514.6676
  44-  1s   -514.6676
  45-  1s   -514.7645
  46-  1s   -514.7645
  47-  1s   -514.7645
  48-  1s   -514.7645
  49-  1s   -514.9854
  50-  1s   -514.9854
  51-  1s   -514.9854
  52-  1s   -514.9854
  53-  1s   -514.3539
  54-  1s   -514.3539
  55-  1s   -514.3539
  56-  1s   -514.3539
  57-  1s   -513.9429
  58-  1s   -513.9429
  59-  1s   -513.9429
  60-  1s   -513.9429
  61-  1s   -514.6392
  62-  1s   -514.6392
  63-  1s   -514.6392
  64-  1s   -514.6392
  65-  1s   -514.9395
  66-  1s   -514.9395
  67-  1s   -514.9395
  68-  1s   -514.9395
  69-  1s   -514.4346
  70-  1s   -514.4346
  71-  1s   -514.4346
  72-  1s   -514.4346
  73-  1s  -9579.2837  2s  -1169.3291  2p  -1016.2441  3s   -128.4975  3p    -81.9121
  74-  1s  -9579.2837  2s  -1169.3291  2p  -1016.2441  3s   -128.4975  3p    -81.9121
  75-  1s  -9579.2837  2s  -1169.3291  2p  -1016.2441  3s   -128.4975  3p    -81.9121
  76-  1s  -9579.2837  2s  -1169.3291  2p  -1016.2441  3s   -128.4975  3p    -81.9121
  77-  1s  -9579.2296  2s  -1169.3041  2p  -1016.2171  3s   -128.4462  3p    -81.8597
  78-  1s  -9579.2296  2s  -1169.3041  2p  -1016.2171  3s   -128.4462  3p    -81.8597
  79-  1s  -9579.2296  2s  -1169.3041  2p  -1016.2171  3s   -128.4462  3p    -81.8597
  80-  1s  -9579.2296  2s  -1169.3041  2p  -1016.2171  3s   -128.4462  3p    -81.8597
  81-  1s  -9579.3673  2s  -1169.4455  2p  -1016.3582  3s   -128.5884  3p    -82.0019
  82-  1s  -9579.3673  2s  -1169.4455  2p  -1016.3582  3s   -128.5884  3p    -82.0019
  83-  1s  -9579.3673  2s  -1169.4455  2p  -1016.3582  3s   -128.5884  3p    -82.0019
  84-  1s  -9579.3673  2s  -1169.4455  2p  -1016.3582  3s   -128.5884  3p    -82.0019
  85-  1s  -9579.2483  2s  -1169.3093  2p  -1016.2229  3s   -128.4773  3p    -81.8922
  86-  1s  -9579.2483  2s  -1169.3093  2p  -1016.2229  3s   -128.4773  3p    -81.8922
  87-  1s  -9579.2483  2s  -1169.3093  2p  -1016.2229  3s   -128.4773  3p    -81.8922
  88-  1s  -9579.2483  2s  -1169.3093  2p  -1016.2229  3s   -128.4773  3p    -81.8922
  89-  1s  -9579.0740  2s  -1169.1982  2p  -1016.1077  3s   -128.2986  3p    -81.7099
  90-  1s  -9579.0740  2s  -1169.1982  2p  -1016.1077  3s   -128.2986  3p    -81.7099
  91-  1s  -9579.0740  2s  -1169.1982  2p  -1016.1077  3s   -128.2986  3p    -81.7099
  92-  1s  -9579.0740  2s  -1169.1982  2p  -1016.1077  3s   -128.2986  3p    -81.7099
  93-  1s  -9579.3382  2s  -1169.4169  2p  -1016.3302  3s   -128.5316  3p    -81.9437
  94-  1s  -9579.3382  2s  -1169.4169  2p  -1016.3302  3s   -128.5316  3p    -81.9437
  95-  1s  -9579.3382  2s  -1169.4169  2p  -1016.3302  3s   -128.5316  3p    -81.9437
  96-  1s  -9579.3382  2s  -1169.4169  2p  -1016.3302  3s   -128.5316  3p    -81.9437
  97-  1s  -9579.3494  2s  -1169.4407  2p  -1016.3527  3s   -128.5631  3p    -81.9761
  98-  1s  -9579.3494  2s  -1169.4407  2p  -1016.3527  3s   -128.5631  3p    -81.9760
  99-  1s  -9579.3494  2s  -1169.4407  2p  -1016.3527  3s   -128.5631  3p    -81.9760
 100-  1s  -9579.3494  2s  -1169.4407  2p  -1016.3527  3s   -128.5631  3p    -81.9761
 101-  1s  -9579.2945  2s  -1169.3613  2p  -1016.2751  3s   -128.4970  3p    -81.9101
 102-  1s  -9579.2945  2s  -1169.3613  2p  -1016.2751  3s   -128.4970  3p    -81.9101
 103-  1s  -9579.2945  2s  -1169.3613  2p  -1016.2751  3s   -128.4970  3p    -81.9101
 104-  1s  -9579.2945  2s  -1169.3613  2p  -1016.2751  3s   -128.4970  3p    -81.9101
 105-  1s -11781.9158  2s  -1502.3562  2p  -1320.6597  3s   -192.7564  3p   -135.3530
       3d    -40.3166
 106-  1s -11781.9158  2s  -1502.3562  2p  -1320.6597  3s   -192.7564  3p   -135.3530
       3d    -40.3166
 107-  1s -11781.9158  2s  -1502.3562  2p  -1320.6597  3s   -192.7564  3p   -135.3530
       3d    -40.3166
 108-  1s -11781.9158  2s  -1502.3562  2p  -1320.6597  3s   -192.7564  3p   -135.3530
       3d    -40.3166
 109-  1s -11782.1085  2s  -1502.5540  2p  -1320.8572  3s   -192.9517  3p   -135.5485
       3d    -40.5135
 110-  1s -11782.1085  2s  -1502.5540  2p  -1320.8572  3s   -192.9517  3p   -135.5485
       3d    -40.5135
 111-  1s -11782.1085  2s  -1502.5540  2p  -1320.8572  3s   -192.9517  3p   -135.5485
       3d    -40.5135
 112-  1s -11782.1085  2s  -1502.5540  2p  -1320.8572  3s   -192.9517  3p   -135.5485
       3d    -40.5135
 113-  1s -11782.0555  2s  -1502.4909  2p  -1320.7956  3s   -192.8673  3p   -135.4631
       3d    -40.4241
 114-  1s -11782.0555  2s  -1502.4909  2p  -1320.7956  3s   -192.8673  3p   -135.4631
       3d    -40.4242
 115-  1s -11782.0555  2s  -1502.4909  2p  -1320.7956  3s   -192.8673  3p   -135.4631
       3d    -40.4242
 116-  1s -11782.0555  2s  -1502.4909  2p  -1320.7956  3s   -192.8673  3p   -135.4631
       3d    -40.4241
 117-  1s -11781.8919  2s  -1502.3473  2p  -1320.6483  3s   -192.7888  3p   -135.3871
       3d    -40.3567
 118-  1s -11781.8919  2s  -1502.3473  2p  -1320.6483  3s   -192.7888  3p   -135.3871
       3d    -40.3567
 119-  1s -11781.8919  2s  -1502.3473  2p  -1320.6483  3s   -192.7888  3p   -135.3871
       3d    -40.3567
 120-  1s -11781.8919  2s  -1502.3473  2p  -1320.6483  3s   -192.7888  3p   -135.3871
       3d    -40.3567
```

The ground state in LAK, on a 3×3×2 mesh, where the highest filled level is at 3.2107 and the lowest empty one at 5.8222 eV. Its core levels, by atom, are:

```
       N       E                     dE             d eps       ncg     rms          rms(c)
DAV:  10     0.140641657642E+03   -0.12825E-04   -0.59256E-05  7888   0.785E-02
   1 F= 0.14064166E+03 E0= 0.14064166E+03  d E =-.373740E-20

the core state eigenenergies are
   1-  1s   -515.1425
   2-  1s   -515.1425
   3-  1s   -515.1425
   4-  1s   -515.1425
   5-  1s   -515.8114
   6-  1s   -515.8114
   7-  1s   -515.8114
   8-  1s   -515.8114
   9-  1s   -515.2206
  10-  1s   -515.2206
  11-  1s   -515.2206
  12-  1s   -515.2206
  13-  1s   -515.4050
  14-  1s   -515.4050
  15-  1s   -515.4050
  16-  1s   -515.4050
  17-  1s   -515.3468
  18-  1s   -515.3468
  19-  1s   -515.3468
  20-  1s   -515.3468
  21-  1s   -515.3470
  22-  1s   -515.3470
  23-  1s   -515.3470
  24-  1s   -515.3470
  25-  1s   -515.4501
  26-  1s   -515.4501
  27-  1s   -515.4501
  28-  1s   -515.4501
  29-  1s   -515.1291
  30-  1s   -515.1291
  31-  1s   -515.1291
  32-  1s   -515.1291
  33-  1s   -515.4802
  34-  1s   -515.4802
  35-  1s   -515.4802
  36-  1s   -515.4802
  37-  1s   -515.2222
  38-  1s   -515.2222
  39-  1s   -515.2222
  40-  1s   -515.2222
  41-  1s   -515.1190
  42-  1s   -515.1190
  43-  1s   -515.1190
  44-  1s   -515.1190
  45-  1s   -515.2384
  46-  1s   -515.2384
  47-  1s   -515.2384
  48-  1s   -515.2384
  49-  1s   -515.4835
  50-  1s   -515.4835
  51-  1s   -515.4835
  52-  1s   -515.4835
  53-  1s   -514.7365
  54-  1s   -514.7365
  55-  1s   -514.7365
  56-  1s   -514.7365
  57-  1s   -514.3282
  58-  1s   -514.3282
  59-  1s   -514.3282
  60-  1s   -514.3282
  61-  1s   -515.1260
  62-  1s   -515.1260
  63-  1s   -515.1260
  64-  1s   -515.1260
  65-  1s   -515.4069
  66-  1s   -515.4069
  67-  1s   -515.4069
  68-  1s   -515.4069
  69-  1s   -514.9369
  70-  1s   -514.9369
  71-  1s   -514.9369
  72-  1s   -514.9369
  73-  1s  -9590.9429  2s  -1174.8114  2p  -1022.4425  3s   -131.0163  3p    -84.0625
  74-  1s  -9590.9429  2s  -1174.8114  2p  -1022.4425  3s   -131.0163  3p    -84.0625
  75-  1s  -9590.9429  2s  -1174.8114  2p  -1022.4425  3s   -131.0163  3p    -84.0625
  76-  1s  -9590.9429  2s  -1174.8114  2p  -1022.4425  3s   -131.0163  3p    -84.0625
  77-  1s  -9590.8504  2s  -1174.7485  2p  -1022.3776  3s   -130.9523  3p    -83.9984
  78-  1s  -9590.8504  2s  -1174.7485  2p  -1022.3776  3s   -130.9523  3p    -83.9984
  79-  1s  -9590.8504  2s  -1174.7485  2p  -1022.3776  3s   -130.9523  3p    -83.9984
  80-  1s  -9590.8504  2s  -1174.7485  2p  -1022.3776  3s   -130.9523  3p    -83.9984
  81-  1s  -9590.9894  2s  -1174.8914  2p  -1022.5200  3s   -131.0998  3p    -84.1460
  82-  1s  -9590.9894  2s  -1174.8914  2p  -1022.5200  3s   -131.0998  3p    -84.1460
  83-  1s  -9590.9894  2s  -1174.8914  2p  -1022.5200  3s   -131.0998  3p    -84.1460
  84-  1s  -9590.9894  2s  -1174.8914  2p  -1022.5200  3s   -131.0998  3p    -84.1460
  85-  1s  -9590.8837  2s  -1174.7691  2p  -1022.3985  3s   -130.9903  3p    -84.0373
  86-  1s  -9590.8837  2s  -1174.7691  2p  -1022.3985  3s   -130.9903  3p    -84.0373
  87-  1s  -9590.8837  2s  -1174.7691  2p  -1022.3985  3s   -130.9903  3p    -84.0373
  88-  1s  -9590.8837  2s  -1174.7691  2p  -1022.3985  3s   -130.9903  3p    -84.0373
  89-  1s  -9590.6348  2s  -1174.5834  2p  -1022.2089  3s   -130.7814  3p    -83.8262
  90-  1s  -9590.6348  2s  -1174.5834  2p  -1022.2089  3s   -130.7814  3p    -83.8262
  91-  1s  -9590.6348  2s  -1174.5834  2p  -1022.2089  3s   -130.7814  3p    -83.8262
  92-  1s  -9590.6348  2s  -1174.5834  2p  -1022.2089  3s   -130.7814  3p    -83.8262
  93-  1s  -9590.9655  2s  -1174.8671  2p  -1022.4968  3s   -131.0417  3p    -84.0861
  94-  1s  -9590.9656  2s  -1174.8671  2p  -1022.4968  3s   -131.0418  3p    -84.0861
  95-  1s  -9590.9656  2s  -1174.8671  2p  -1022.4968  3s   -131.0418  3p    -84.0861
  96-  1s  -9590.9655  2s  -1174.8671  2p  -1022.4968  3s   -131.0417  3p    -84.0861
  97-  1s  -9590.9636  2s  -1174.8787  2p  -1022.5069  3s   -131.0750  3p    -84.1212
  98-  1s  -9590.9636  2s  -1174.8787  2p  -1022.5069  3s   -131.0750  3p    -84.1212
  99-  1s  -9590.9636  2s  -1174.8787  2p  -1022.5069  3s   -131.0750  3p    -84.1212
 100-  1s  -9590.9636  2s  -1174.8787  2p  -1022.5069  3s   -131.0750  3p    -84.1212
 101-  1s  -9590.9348  2s  -1174.8251  2p  -1022.4551  3s   -131.0140  3p    -84.0592
 102-  1s  -9590.9348  2s  -1174.8251  2p  -1022.4551  3s   -131.0140  3p    -84.0592
 103-  1s  -9590.9348  2s  -1174.8251  2p  -1022.4551  3s   -131.0140  3p    -84.0592
 104-  1s  -9590.9348  2s  -1174.8251  2p  -1022.4551  3s   -131.0140  3p    -84.0592
 105-  1s -11795.5925  2s  -1509.2529  2p  -1328.3545  3s   -196.0614  3p   -138.3336
       3d    -42.4438
 106-  1s -11795.5925  2s  -1509.2529  2p  -1328.3545  3s   -196.0614  3p   -138.3336
       3d    -42.4439
 107-  1s -11795.5925  2s  -1509.2529  2p  -1328.3545  3s   -196.0614  3p   -138.3336
       3d    -42.4439
 108-  1s -11795.5925  2s  -1509.2529  2p  -1328.3545  3s   -196.0614  3p   -138.3336
       3d    -42.4438
 109-  1s -11795.7798  2s  -1509.4469  2p  -1328.5481  3s   -196.2569  3p   -138.5297
       3d    -42.6424
 110-  1s -11795.7798  2s  -1509.4469  2p  -1328.5481  3s   -196.2569  3p   -138.5296
       3d    -42.6424
 111-  1s -11795.7798  2s  -1509.4469  2p  -1328.5481  3s   -196.2569  3p   -138.5296
       3d    -42.6424
 112-  1s -11795.7798  2s  -1509.4469  2p  -1328.5481  3s   -196.2569  3p   -138.5297
       3d    -42.6424
 113-  1s -11795.7324  2s  -1509.3878  2p  -1328.4906  3s   -196.1736  3p   -138.4451
       3d    -42.5532
 114-  1s -11795.7324  2s  -1509.3878  2p  -1328.4906  3s   -196.1736  3p   -138.4451
       3d    -42.5533
 115-  1s -11795.7324  2s  -1509.3878  2p  -1328.4906  3s   -196.1736  3p   -138.4451
       3d    -42.5533
 116-  1s -11795.7324  2s  -1509.3878  2p  -1328.4906  3s   -196.1736  3p   -138.4451
       3d    -42.5532
 117-  1s -11795.5567  2s  -1509.2327  2p  -1328.3317  3s   -196.0839  3p   -138.3578
       3d    -42.4743
 118-  1s -11795.5567  2s  -1509.2327  2p  -1328.3317  3s   -196.0839  3p   -138.3578
       3d    -42.4744
 119-  1s -11795.5567  2s  -1509.2327  2p  -1328.3317  3s   -196.0839  3p   -138.3578
       3d    -42.4744
 120-  1s -11795.5567  2s  -1509.2327  2p  -1328.3317  3s   -196.0839  3p   -138.3578
       3d    -42.4743
```

A level's depth is the highest filled level less its own energy:

| Site | Shell | Depth in r²SCAN (eV) | Depth in LAK (eV) |
| --- | --- | --- | --- |
| O1 | 1s | 517.696 | 518.353 |
| O2 | 1s | 518.380 | 519.022 |
| O3 | 1s | 517.788 | 518.431 |
| O4 | 1s | 517.938 | 518.616 |
| O5 | 1s | 517.900 | 518.558 |
| O6 | 1s | 517.914 | 518.558 |
| O7 | 1s | 517.988 | 518.661 |
| O8 | 1s | 517.680 | 518.340 |
| O9 | 1s | 518.032 | 518.691 |
| O10 | 1s | 517.767 | 518.433 |
| O11 | 1s | 517.691 | 518.330 |
| O12 | 1s | 517.788 | 518.449 |
| O13 | 1s | 518.009 | 518.694 |
| O14 | 1s | 517.378 | 517.947 |
| O15 | 1s | 516.967 | 517.539 |
| O16 | 1s | 517.663 | 518.337 |
| O17 | 1s | 517.963 | 518.618 |
| O18 | 1s | 517.458 | 518.148 |
| Zn1 | 2p | 1019.268 | 1025.653 |
| Zn2 | 2p | 1019.241 | 1025.588 |
| Zn3 | 2p | 1019.382 | 1025.731 |
| Zn4 | 2p | 1019.247 | 1025.609 |
| Zn5 | 2p | 1019.132 | 1025.420 |
| Zn6 | 2p | 1019.354 | 1025.707 |
| Zn7 | 2p | 1019.377 | 1025.718 |
| Zn8 | 2p | 1019.299 | 1025.666 |
| As1 | 3d | 43.340 | 45.655 |
| As2 | 3d | 43.537 | 45.853 |
| As3 | 3d | 43.448 | 45.764 |
| As4 | 3d | 43.380 | 45.685 |

Its holes are made in a supercell of 120 atoms, in which a hole's images lie at least 8.1 Å away. The electron leaves the cell, whose charge a uniform background cancels.

The charge's images are screened by the electrons' permittivity, which r²SCAN gives, for independent particles and at zero frequency, as:

```
  frequency dependent      REAL DIELECTRIC FUNCTION (independent particle, no local field effects) density-density
     E(ev)        X           Y           Z          XY          YZ          ZX
  --------------------------------------------------------------------------------------------------------------
    0.000000    3.594992    3.584359    3.563885    0.000000    0.000000    0.015500
```

With it, Ewald's sum for a point charge in this supercell gives 0.399 eV, which the images have taken off the hole's energy and is added back.

A hole in O2's 1s shell, on a 2×2×1 mesh. The settings with the hole are below, and then the last cycles without it and with it.

```
ENCUT = 450
LREAL = Auto
NBANDS = 466
ISMEAR = 0
SIGMA = 0.03
METAGGA = R2SCAN
ICORELEVEL = 2
CLNT = 1
CLN = 1
CLL = 0
CLZ = 1
NELECT = 896.0

       N       E                     dE             d eps       ncg     rms          rms(c)
DAV:   7    -0.113561487780E+04   -0.33225E-03   -0.30280E-03  5235   0.179E-01    0.853E-02
DAV:   8    -0.113561499744E+04   -0.11964E-03   -0.44789E-04  3030   0.107E-01
   1 F= -.11356150E+04 E0= -.11356150E+04  d E =-.163294E-11
the core state eigenenergies are
   1-  1s   -517.1348

       N       E                     dE             d eps       ncg     rms          rms(c)
DAV:  25    -0.126365867776E+04   -0.57209E-04   -0.13314E-03  5370   0.157E-01    0.819E-02
DAV:  26    -0.126365865928E+04    0.18479E-04   -0.11397E-04  2100   0.696E-02
   1 F= -.12636587E+04 E0= -.12636587E+04  d E =-.481351E-28
```

VASP's list of core levels for the supercell without the hole has it at -517.1348 eV. So the hole adds (-1263.659) − (-1135.615) + (-517.135) + 0.399 = -644.780 eV to the level's depth.

A hole in O12's 1s shell, on a 2×2×1 mesh. The settings with the hole are below, and then the last cycles without it and with it.

```
ENCUT = 450
LREAL = Auto
NBANDS = 466
ISMEAR = 0
SIGMA = 0.03
METAGGA = R2SCAN
ICORELEVEL = 2
CLNT = 1
CLN = 1
CLL = 0
CLZ = 1
NELECT = 896.0

       N       E                     dE             d eps       ncg     rms          rms(c)
DAV:   7    -0.113561777607E+04   -0.33670E-03   -0.29704E-03  5220   0.178E-01    0.855E-02
DAV:   8    -0.113561789434E+04   -0.11827E-03   -0.43997E-04  3030   0.107E-01
   1 F= -.11356179E+04 E0= -.11356179E+04  d E =-.159969E-12
the core state eigenenergies are
   1-  1s   -516.5444

       N       E                     dE             d eps       ncg     rms          rms(c)
DAV:  22    -0.126411241118E+04    0.17350E-03   -0.12919E-03  4800   0.332E-01    0.450E-02
DAV:  23    -0.126411247207E+04   -0.60885E-04   -0.86950E-04  3675   0.120E-01
   1 F= -.12641125E+04 E0= -.12641125E+04  d E =-.156239E-29
```

VASP's list of core levels for the supercell without the hole has it at -516.5444 eV. So the hole adds (-1264.112) − (-1135.618) + (-516.544) + 0.399 = -644.640 eV to the level's depth.

A hole in O15's 1s shell, on a 2×2×1 mesh. The settings with the hole are below, and then the last cycles without it and with it.

```
ENCUT = 450
LREAL = Auto
NBANDS = 466
ISMEAR = 0
SIGMA = 0.03
METAGGA = R2SCAN
ICORELEVEL = 2
CLNT = 1
CLN = 1
CLL = 0
CLZ = 1
NELECT = 896.0

       N       E                     dE             d eps       ncg     rms          rms(c)
DAV:   8    -0.113559973097E+04   -0.12880E-03   -0.40142E-04  3015   0.104E-01    0.464E-02
DAV:   9    -0.113559980161E+04   -0.70646E-04   -0.19382E-04  2400   0.498E-02
   1 F= -.11355998E+04 E0= -.11355998E+04  d E =-.386072E-25
the core state eigenenergies are
   1-  1s   -515.7160

       N       E                     dE             d eps       ncg     rms          rms(c)
DAV:  21    -0.126526193519E+04   -0.16864E-03   -0.16009E-03  5145   0.246E-01    0.855E-02
DAV:  22    -0.126526197749E+04   -0.42298E-04   -0.82913E-04  3465   0.105E-01
   1 F= -.12652620E+04 E0= -.12652620E+04  d E =-.151683E-25
```

VASP's list of core levels for the supercell without the hole has it at -515.7160 eV. So the hole adds (-1265.262) − (-1135.600) + (-515.716) + 0.399 = -644.979 eV to the level's depth.

A hole in O18's 1s shell, on a 2×2×1 mesh. The settings with the hole are below, and then the last cycles without it and with it.

```
ENCUT = 450
LREAL = Auto
NBANDS = 466
ISMEAR = 0
SIGMA = 0.03
METAGGA = R2SCAN
ICORELEVEL = 2
CLNT = 1
CLN = 1
CLL = 0
CLZ = 1
NELECT = 896.0

       N       E                     dE             d eps       ncg     rms          rms(c)
DAV:   8    -0.113562512598E+04   -0.13447E-03   -0.40032E-04  2985   0.106E-01    0.459E-02
DAV:   9    -0.113562519192E+04   -0.65940E-04   -0.20411E-04  2460   0.485E-02
   1 F= -.11356252E+04 E0= -.11356252E+04  d E =-.103521E-12
the core state eigenenergies are
   1-  1s   -516.2115

       N       E                     dE             d eps       ncg     rms          rms(c)
DAV:  18    -0.126437253234E+04   -0.43589E-03   -0.21451E-03  4200   0.109E-01    0.311E-01
DAV:  19    -0.126437257538E+04   -0.43044E-04   -0.15441E-04  2280   0.445E-02
   1 F= -.12643726E+04 E0= -.12643726E+04  d E =-.620987E-12
```

VASP's list of core levels for the supercell without the hole has it at -516.2115 eV. So the hole adds (-1264.373) − (-1135.625) + (-516.212) + 0.399 = -644.560 eV to the level's depth.

A hole in Zn3's 2p shell, on a 2×2×1 mesh. The settings with the hole are below, and then the last cycles without it and with it.

```
ENCUT = 450
LREAL = Auto
NBANDS = 466
ISMEAR = 0
SIGMA = 0.03
METAGGA = R2SCAN
ICORELEVEL = 2
CLNT = 2
CLN = 2
CLL = 1
CLZ = 1
NELECT = 896.0

       N       E                     dE             d eps       ncg     rms          rms(c)
DAV:   7    -0.113563996431E+04   -0.25072E-03   -0.23207E-03  5888   0.304E-01    0.578E-02
DAV:   8    -0.113564003445E+04   -0.70143E-04   -0.53706E-04  2880   0.101E-01
   1 F= -.11356400E+04 E0= -.11356400E+04  d E =-.788975E-15
the core state eigenenergies are
  73-  1s  -9581.0243  2s  -1171.0954  2p  -1018.0098  3s   -130.2023  3p    -83.6148

       N       E                     dE             d eps       ncg     rms          rms(c)
DAV:  21    -0.145078593472E+04    0.21316E-04   -0.18136E-03  5520   0.139E-01    0.105E-01
DAV:  22    -0.145078592255E+04    0.12165E-04   -0.14666E-04  2064   0.391E-02
   1 F= -.14507859E+04 E0= -.14507859E+04  d E =-.115458E-17
```

VASP's list of core levels for the supercell without the hole has it at -1018.0098 eV. So the hole adds (-1450.786) − (-1135.640) + (-1018.010) + 0.399 = -1332.757 eV to the level's depth.

A hole in Zn5's 2p shell, on a 2×2×1 mesh. The settings with the hole are below, and then the last cycles without it and with it.

```
ENCUT = 450
LREAL = Auto
NBANDS = 466
ISMEAR = 0
SIGMA = 0.03
METAGGA = R2SCAN
ICORELEVEL = 2
CLNT = 2
CLN = 2
CLL = 1
CLZ = 1
NELECT = 896.0

       N       E                     dE             d eps       ncg     rms          rms(c)
DAV:   7    -0.113564062801E+04   -0.31399E-03   -0.17687E-03  5552   0.184E-01    0.648E-02
DAV:   8    -0.113564063831E+04   -0.10305E-04   -0.38020E-04  2344   0.845E-02
   1 F= -.11356406E+04 E0= -.11356406E+04  d E =-.395670E-22
the core state eigenenergies are
  73-  1s  -9580.7292  2s  -1170.8467  2p  -1017.7579  3s   -129.9137  3p    -83.3243

       N       E                     dE             d eps       ncg     rms          rms(c)
DAV:  19    -0.145112648658E+04   -0.18036E-03   -0.38587E-03  3872   0.213E-01    0.473E-01
DAV:  20    -0.145112648965E+04   -0.30645E-05   -0.33429E-04  2528   0.483E-02
   1 F= -.14511265E+04 E0= -.14511265E+04  d E =-.113704E-21
```

VASP's list of core levels for the supercell without the hole has it at -1017.7579 eV. So the hole adds (-1451.126) − (-1135.641) + (-1017.758) + 0.399 = -1332.845 eV to the level's depth.

A hole in As1's 3d shell, on a 2×2×1 mesh. The settings with the hole are below, and then the last cycles without it and with it.

```
ENCUT = 450
LREAL = Auto
NBANDS = 466
ISMEAR = 0
SIGMA = 0.03
METAGGA = R2SCAN
ICORELEVEL = 2
CLNT = 3
CLN = 3
CLL = 2
CLZ = 1
NELECT = 896.0

       N       E                     dE             d eps       ncg     rms          rms(c)
DAV:   7    -0.113564319626E+04   -0.35042E-03   -0.48447E-03  5096   0.201E-01    0.920E-02
DAV:   8    -0.113564327276E+04   -0.76498E-04   -0.63252E-04  2904   0.123E-01
   1 F= -.11356433E+04 E0= -.11356433E+04  d E =-.440397E-13
the core state eigenenergies are
 105-  1s -11783.5781  2s  -1504.0214  2p  -1322.3245  3s   -194.4288  3p   -137.0257
       3d    -41.9904

       N       E                     dE             d eps       ncg     rms          rms(c)
DAV:  17    -0.116346358015E+04   -0.10668E-02   -0.12882E-02  3904   0.336E-01    0.180E-01
DAV:  18    -0.116346367483E+04   -0.94678E-04   -0.10918E-03  3552   0.847E-02
   1 F= -.11634637E+04 E0= -.11634637E+04  d E =-.382455E-19
```

VASP's list of core levels for the supercell without the hole has it at -41.9904 eV. So the hole adds (-1163.464) − (-1135.643) + (-41.990) + 0.399 = -69.412 eV to the level's depth.

A hole in As2's 3d shell, on a 2×2×1 mesh. The settings with the hole are below, and then the last cycles without it and with it.

```
ENCUT = 450
LREAL = Auto
NBANDS = 466
ISMEAR = 0
SIGMA = 0.03
METAGGA = R2SCAN
ICORELEVEL = 2
CLNT = 3
CLN = 3
CLL = 2
CLZ = 1
NELECT = 896.0

       N       E                     dE             d eps       ncg     rms          rms(c)
DAV:   7    -0.113564197966E+04   -0.34999E-03   -0.48253E-03  5096   0.201E-01    0.921E-02
DAV:   8    -0.113564205587E+04   -0.76209E-04   -0.63218E-04  2904   0.122E-01
   1 F= -.11356421E+04 E0= -.11356421E+04  d E =-.750022E-14
the core state eigenenergies are
 105-  1s -11783.7698  2s  -1504.2183  2p  -1322.5210  3s   -194.6236  3p   -137.2207
       3d    -42.1868

       N       E                     dE             d eps       ncg     rms          rms(c)
DAV:  22    -0.116329412148E+04   -0.19233E-03   -0.17540E-03  3544   0.107E-01    0.289E-01
DAV:  23    -0.116329407678E+04    0.44699E-04   -0.17409E-05  2032   0.528E-02
   1 F= -.11632941E+04 E0= -.11632941E+04  d E =-.118400E-14
```

VASP's list of core levels for the supercell without the hole has it at -42.1868 eV. So the hole adds (-1163.294) − (-1135.642) + (-42.187) + 0.399 = -69.440 eV to the level's depth.

| Site | Depth (eV) | Hole taken from | What it adds (eV) | Sum (eV) |
| --- | --- | --- | --- | --- |
| O1 | 517.696 | O12 | -644.640 | -126.944 |
| O2 | 518.380 | O2 | -644.780 | -126.400 |
| O3 | 517.788 | O12 | -644.640 | -126.852 |
| O4 | 517.938 | O12 | -644.640 | -126.702 |
| O5 | 517.900 | O12 | -644.640 | -126.740 |
| O6 | 517.914 | O12 | -644.640 | -126.727 |
| O7 | 517.988 | O12 | -644.640 | -126.652 |
| O8 | 517.680 | O12 | -644.640 | -126.960 |
| O9 | 518.032 | O12 | -644.640 | -126.608 |
| O10 | 517.767 | O12 | -644.640 | -126.873 |
| O11 | 517.691 | O12 | -644.640 | -126.949 |
| O12 | 517.788 | O12 | -644.640 | -126.852 |
| O13 | 518.009 | O12 | -644.640 | -126.631 |
| O14 | 517.378 | O15 | -644.979 | -127.602 |
| O15 | 516.967 | O15 | -644.979 | -128.013 |
| O16 | 517.663 | O18 | -644.560 | -126.897 |
| O17 | 517.963 | O12 | -644.640 | -126.677 |
| O18 | 517.458 | O18 | -644.560 | -127.102 |
| Zn1 | 1019.268 | Zn3 | -1332.757 | -313.489 |
| Zn2 | 1019.241 | Zn3 | -1332.757 | -313.516 |
| Zn3 | 1019.382 | Zn3 | -1332.757 | -313.375 |
| Zn4 | 1019.247 | Zn3 | -1332.757 | -313.510 |
| Zn5 | 1019.132 | Zn5 | -1332.845 | -313.714 |
| Zn6 | 1019.354 | Zn3 | -1332.757 | -313.403 |
| Zn7 | 1019.377 | Zn3 | -1332.757 | -313.380 |
| Zn8 | 1019.299 | Zn3 | -1332.757 | -313.458 |
| As1 | 43.340 | As1 | -69.412 | -26.072 |
| As2 | 43.537 | As2 | -69.440 | -25.903 |
| As3 | 43.448 | As2 | -69.440 | -25.992 |
| As4 | 43.380 | As1 | -69.412 | -26.032 |

### Ag3AsO4, a competing phase

Within 0.02 Å its space group is P-43n, and its cell of 16 atoms has these vectors in Å, which fix x, y and z: a₁ = (6.1057, 0.0000, 0.0000); a₂ = (0.0000, 6.1057, 0.0000); a₃ = (0.0000, 0.0000, 6.1057). Each atom's number in VASP's tables for this cell (a supercell has its own), its site and its fractional coordinates are:

(This output is printed above, under “Field gradients at the nuclei of Zn3Ag2As2O9, polymorph S1”.)

(This table is printed above, under “Field gradients at the nuclei of Zn3Ag2As2O9, polymorph S1”.)

The ground state in r²SCAN, on a 6×6×6 mesh, where the Fermi level is at 4.1740, the highest filled level at 4.1415 and the lowest empty one at 4.4952 eV. Its core levels, by atom, are:

```
       N       E                     dE             d eps       ncg     rms          rms(c)
DAV:   9    -0.205046308483E+03   -0.36454E-06   -0.28631E-06  2784   0.266E-02
   1 F= -.20504631E+03 E0= -.20504570E+03  d E =-.122258E-02

the core state eigenenergies are
   1-  1s   -514.8982
   2-  1s   -514.8982
   3-  1s   -514.8982
   4-  1s   -514.8982
   5-  1s   -514.8982
   6-  1s   -514.8982
   7-  1s   -514.8982
   8-  1s   -514.8982
   9-  1s -11781.6894  2s  -1502.1500  2p  -1320.4520  3s   -192.5495  3p   -135.1470
       3d    -40.1165
  10-  1s -11781.6894  2s  -1502.1500  2p  -1320.4520  3s   -192.5495  3p   -135.1470
       3d    -40.1165
  11-  1s -25425.9625  2s  -3759.3497  2p  -3377.0203  3s   -692.1039  3p   -565.2716
       3d   -365.2065
  12-  1s -25425.9625  2s  -3759.3497  2p  -3377.0203  3s   -692.1039  3p   -565.2716
       3d   -365.2065
  13-  1s -25425.9625  2s  -3759.3497  2p  -3377.0203  3s   -692.1039  3p   -565.2716
       3d   -365.2065
  14-  1s -25425.9625  2s  -3759.3497  2p  -3377.0203  3s   -692.1039  3p   -565.2716
       3d   -365.2065
  15-  1s -25425.9625  2s  -3759.3497  2p  -3377.0203  3s   -692.1039  3p   -565.2716
       3d   -365.2065
  16-  1s -25425.9625  2s  -3759.3497  2p  -3377.0203  3s   -692.1039  3p   -565.2716
       3d   -365.2065
```

The ground state in LAK, on a 6×6×6 mesh, where the Fermi level is at 4.4491, the highest filled level at 4.2664 and the lowest empty one at 4.5888 eV. Its core levels, by atom, are:

```
       N       E                     dE             d eps       ncg     rms          rms(c)
DAV:  10     0.149107405568E+03    0.10106E-05   -0.18716E-06  2728   0.174E-02
   1 F= 0.14910741E+03 E0= 0.14910745E+03  d E =-.869535E-04

the core state eigenenergies are
   1-  1s   -515.2446
   2-  1s   -515.2446
   3-  1s   -515.2446
   4-  1s   -515.2446
   5-  1s   -515.2446
   6-  1s   -515.2446
   7-  1s   -515.2446
   8-  1s   -515.2446
   9-  1s -11795.2817  2s  -1508.9635  2p  -1328.0637  3s   -195.7798  3p   -138.0536
       3d    -42.1718
  10-  1s -11795.2817  2s  -1508.9635  2p  -1328.0637  3s   -195.7798  3p   -138.0536
       3d    -42.1718
  11-  1s -25447.0871  2s  -3770.8518  2p  -3389.5761  3s   -696.6040  3p   -569.7855
       3d   -369.9761
  12-  1s -25447.0871  2s  -3770.8518  2p  -3389.5761  3s   -696.6040  3p   -569.7855
       3d   -369.9761
  13-  1s -25447.0871  2s  -3770.8518  2p  -3389.5761  3s   -696.6040  3p   -569.7855
       3d   -369.9761
  14-  1s -25447.0871  2s  -3770.8518  2p  -3389.5761  3s   -696.6040  3p   -569.7855
       3d   -369.9761
  15-  1s -25447.0871  2s  -3770.8518  2p  -3389.5761  3s   -696.6040  3p   -569.7855
       3d   -369.9761
  16-  1s -25447.0871  2s  -3770.8518  2p  -3389.5761  3s   -696.6040  3p   -569.7855
       3d   -369.9761
```

A level's depth is the Fermi level less its own energy:

| Site | Shell | Depth in r²SCAN (eV) | Depth in LAK (eV) |
| --- | --- | --- | --- |
| O1 | 1s | 519.072 | 519.694 |
| As1 | 3d | 44.291 | 46.621 |
| Ag1 | 3d | 369.381 | 374.425 |

Its holes are made in a supercell of 32 atoms, in which a hole's images lie at least 8.6 Å away. It is taken as a metal, so the electron stays in the cell.

A hole in O1's 1s shell, on a 5×5×5 mesh. The settings with the hole are below, and then the last cycles without it and with it.

```
ENCUT = 450
LREAL = Auto
NBANDS = 139
ISMEAR = 0
SIGMA = 0.1
METAGGA = R2SCAN
ICORELEVEL = 2
CLNT = 1
CLN = 1
CLL = 0
CLZ = 1
NELECT = 249.0

       N       E                     dE             d eps       ncg     rms          rms(c)
DAV:   6    -0.434676186046E+03   -0.15305E-04   -0.68648E-04  9212   0.120E-01    0.421E-02
DAV:   7    -0.434676154099E+03    0.31947E-04   -0.16734E-04  6148   0.711E-02
   1 F= -.43467615E+03 E0= -.43467491E+03  d E =-.248157E-02
the core state eigenenergies are
   1-  1s   -514.8812

       N       E                     dE             d eps       ncg     rms          rms(c)
DAV:  13    -0.560667934094E+03   -0.72040E-04   -0.28644E-04  7028   0.673E-02    0.335E-02
DAV:  14    -0.560667918163E+03    0.15930E-04   -0.37991E-05  4209   0.321E-02
   1 F= -.56066792E+03 E0= -.56066508E+03  d E =-.566868E-02
```

VASP's list of core levels for the supercell without the hole has it at -514.8812 eV, and that run has its Fermi level at 4.3578 eV. So the hole adds (-560.665) − (-434.675) + (-514.881) − (4.358) = -645.229 eV to the level's depth.

A hole in As1's 3d shell, on a 5×5×5 mesh. The settings with the hole are below, and then the last cycles without it and with it.

```
ENCUT = 450
LREAL = Auto
NBANDS = 139
ISMEAR = 0
SIGMA = 0.1
METAGGA = R2SCAN
ICORELEVEL = 2
CLNT = 2
CLN = 3
CLL = 2
CLZ = 1
NELECT = 249.0

       N       E                     dE             d eps       ncg     rms          rms(c)
DAV:   5    -0.434690404694E+03    0.38582E-04   -0.11605E-03  3524   0.106E-01    0.518E-02
DAV:   6    -0.434690430053E+03   -0.25359E-04   -0.14919E-04  2512   0.333E-02
   1 F= -.43469043E+03 E0= -.43468919E+03  d E =-.248301E-02
the core state eigenenergies are
  17-  1s -11781.5721  2s  -1502.0356  2p  -1320.3371  3s   -192.4423  3p   -135.0402
       3d    -40.0109

       N       E                     dE             d eps       ncg     rms          rms(c)
DAV:  10    -0.460044426284E+03    0.61623E-04   -0.37287E-04  3220   0.763E-02    0.469E-02
DAV:  11    -0.460044444362E+03   -0.18078E-04   -0.22113E-04  3000   0.461E-02
   1 F= -.46004444E+03 E0= -.46004123E+03  d E =-.643852E-02
```

VASP's list of core levels for the supercell without the hole has it at -40.0109 eV, and that run has its Fermi level at 4.3320 eV. So the hole adds (-460.041) − (-434.689) + (-40.011) − (4.332) = -69.695 eV to the level's depth.

A hole in Ag1's 3d shell, on a 5×5×5 mesh. The settings with the hole are below, and then the last cycles without it and with it.

```
ENCUT = 450
LREAL = Auto
NBANDS = 143
ISMEAR = 0
SIGMA = 0.1
NELECT = 257.0
METAGGA = R2SCAN
ICORELEVEL = 2
CLNT = 3
CLN = 3
CLL = 2
CLZ = 1

       N       E                     dE             d eps       ncg     rms          rms(c)
DAV:   7    -0.432562318237E+03    0.64209E-04   -0.24069E-03  9500   0.272E-01    0.455E-02
DAV:   8    -0.432562318996E+03   -0.75866E-06   -0.17338E-04  5044   0.756E-02
   1 F= -.43256232E+03 E0= -.43256108E+03  d E =-.247203E-02
the core state eigenenergies are
  21-  1s -25425.7131  2s  -3759.1332  2p  -3376.7989  3s   -691.9449  3p   -565.1125
       3d   -365.0430

       N       E                     dE             d eps       ncg     rms          rms(c)
DAV:  11    -0.856496380004E+03   -0.36374E-04   -0.62048E-04  7860   0.970E-02    0.358E-02
DAV:  12    -0.856496391419E+03   -0.11415E-04   -0.70418E-05  4230   0.381E-02
   1 F= -.85649639E+03 E0= -.85649337E+03  d E =-.603422E-02
```

VASP's list of core levels for the supercell without the hole has it at -365.0430 eV, and that run has its Fermi level at 4.2855 eV. So the hole adds (-856.493) − (-432.561) + (-365.043) − (4.285) = -793.261 eV to the level's depth.

| Site | Depth (eV) | Hole taken from | What it adds (eV) | Sum (eV) |
| --- | --- | --- | --- | --- |
| O1 | 519.072 | O1 | -645.229 | -126.157 |
| As1 | 44.291 | As1 | -69.695 | -25.404 |
| Ag1 | 369.381 | Ag1 | -793.261 | -423.880 |

### Zn7As2O12, a competing phase

Within 0.02 Å its space group is Imma, and its cell of 42 atoms has these vectors in Å, which fix x, y and z: a₁ = (-5.8254, 0.0000, 0.0000); a₂ = (0.0000, 0.0000, -8.4488); a₃ = (2.9127, -9.0456, -4.2244). Each atom's number in VASP's tables for this cell (a supercell has its own), its site and its fractional coordinates are:

(This output is printed above, under “Field gradients at the nuclei of Zn3Ag2As2O9, polymorph S1”.)

(This table is printed above, under “NMR shieldings of Zn3Ag2As2O9, polymorph S1”.)

The ground state in r²SCAN, on a 4×3×3 mesh, where the highest filled level is at 4.9873 and the lowest empty one at 6.3605 eV. Its core levels, by atom, are:

```
       N       E                     dE             d eps       ncg     rms          rms(c)
DAV:  11    -0.393759351205E+03    0.20114E-05   -0.31835E-06  3696   0.251E-02
   1 F= -.39375935E+03 E0= -.39375935E+03  d E =-.192980E-15

the core state eigenenergies are
   1-  1s   -513.4226
   2-  1s   -514.2088
   3-  1s   -514.2088
   4-  1s   -513.4058
   5-  1s   -513.4226
   6-  1s   -513.4058
   7-  1s   -514.2088
   8-  1s   -513.4226
   9-  1s   -513.4226
  10-  1s   -512.6661
  11-  1s   -512.6661
  12-  1s   -513.4226
  13-  1s   -513.4226
  14-  1s   -513.4058
  15-  1s   -514.1541
  16-  1s   -514.1541
  17-  1s   -514.2088
  18-  1s   -514.1541
  19-  1s   -514.1541
  20-  1s   -513.4226
  21-  1s   -512.6661
  22-  1s   -513.4058
  23-  1s   -513.4226
  24-  1s   -512.6661
  25-  1s  -9578.3835  2s  -1168.4973  2p  -1015.4083  3s   -127.5724  3p    -80.9817
  26-  1s  -9577.7089  2s  -1167.7867  2p  -1014.6990  3s   -126.9606  3p    -80.3776
  27-  1s  -9577.7089  2s  -1167.7867  2p  -1014.6990  3s   -126.9606  3p    -80.3776
  28-  1s  -9578.0463  2s  -1168.1159  2p  -1015.0287  3s   -127.2952  3p    -80.7121
  29-  1s  -9577.7089  2s  -1167.7867  2p  -1014.6990  3s   -126.9606  3p    -80.3776
  30-  1s  -9578.0463  2s  -1168.1159  2p  -1015.0287  3s   -127.2952  3p    -80.7121
  31-  1s  -9578.3835  2s  -1168.4973  2p  -1015.4083  3s   -127.5724  3p    -80.9817
  32-  1s  -9578.0463  2s  -1168.1159  2p  -1015.0287  3s   -127.2952  3p    -80.7121
  33-  1s  -9577.6553  2s  -1167.7312  2p  -1014.6436  3s   -126.9076  3p    -80.3246
  34-  1s  -9577.7089  2s  -1167.7867  2p  -1014.6990  3s   -126.9606  3p    -80.3776
  35-  1s  -9578.0463  2s  -1168.1159  2p  -1015.0287  3s   -127.2952  3p    -80.7121
  36-  1s  -9578.3834  2s  -1168.4973  2p  -1015.4083  3s   -127.5724  3p    -80.9817
  37-  1s  -9578.3834  2s  -1168.4973  2p  -1015.4083  3s   -127.5724  3p    -80.9817
  38-  1s  -9577.6552  2s  -1167.7311  2p  -1014.6435  3s   -126.9075  3p    -80.3246
  39-  1s -11781.3988  2s  -1501.8413  2p  -1320.1452  3s   -192.2239  3p   -134.8201
       3d    -39.7838
  40-  1s -11781.3988  2s  -1501.8413  2p  -1320.1452  3s   -192.2239  3p   -134.8201
       3d    -39.7838
  41-  1s -11781.7621  2s  -1502.0410  2p  -1320.3697  3s   -192.0352  3p   -134.6152
       3d    -39.5198
  42-  1s -11781.7621  2s  -1502.0410  2p  -1320.3697  3s   -192.0352  3p   -134.6152
       3d    -39.5198
```

The ground state in LAK, on a 4×3×3 mesh, where the highest filled level is at 5.2189 and the lowest empty one at 6.8102 eV. Its core levels, by atom, are:

```
       N       E                     dE             d eps       ncg     rms          rms(c)
DAV:  11     0.745550303456E+02    0.56437E-06   -0.98166E-06  3712   0.847E-02
   1 F= 0.74555030E+02 E0= 0.74555030E+02  d E =-.974409E-25

the core state eigenenergies are
   1-  1s   -513.8171
   2-  1s   -514.6402
   3-  1s   -514.6401
   4-  1s   -513.7944
   5-  1s   -513.8163
   6-  1s   -513.7946
   7-  1s   -514.6402
   8-  1s   -513.8165
   9-  1s   -513.8167
  10-  1s   -512.9917
  11-  1s   -512.9920
  12-  1s   -513.8163
  13-  1s   -513.8171
  14-  1s   -513.7944
  15-  1s   -514.6115
  16-  1s   -514.6117
  17-  1s   -514.6401
  18-  1s   -514.6115
  19-  1s   -514.6117
  20-  1s   -513.8167
  21-  1s   -512.9917
  22-  1s   -513.7946
  23-  1s   -513.8165
  24-  1s   -512.9920
  25-  1s  -9589.9449  2s  -1173.8828  2p  -1021.5100  3s   -130.0481  3p    -83.0907
  26-  1s  -9589.2952  2s  -1173.1964  2p  -1020.8246  3s   -129.4377  3p    -82.4884
  27-  1s  -9589.2953  2s  -1173.1965  2p  -1020.8248  3s   -129.4379  3p    -82.4886
  28-  1s  -9589.6550  2s  -1173.5480  2p  -1021.1768  3s   -129.7883  3p    -82.8385
  29-  1s  -9589.2953  2s  -1173.1965  2p  -1020.8248  3s   -129.4379  3p    -82.4886
  30-  1s  -9589.6550  2s  -1173.5480  2p  -1021.1768  3s   -129.7883  3p    -82.8385
  31-  1s  -9589.9449  2s  -1173.8828  2p  -1021.5100  3s   -130.0481  3p    -83.0907
  32-  1s  -9589.6552  2s  -1173.5482  2p  -1021.1770  3s   -129.7885  3p    -82.8387
  33-  1s  -9589.2343  2s  -1173.1341  2p  -1020.7624  3s   -129.3781  3p    -82.4290
  34-  1s  -9589.2952  2s  -1173.1964  2p  -1020.8246  3s   -129.4377  3p    -82.4884
  35-  1s  -9589.6552  2s  -1173.5482  2p  -1021.1770  3s   -129.7885  3p    -82.8387
  36-  1s  -9589.9448  2s  -1173.8827  2p  -1021.5100  3s   -130.0480  3p    -83.0906
  37-  1s  -9589.9448  2s  -1173.8827  2p  -1021.5100  3s   -130.0480  3p    -83.0906
  38-  1s  -9589.2335  2s  -1173.1332  2p  -1020.7615  3s   -129.3772  3p    -82.4281
  39-  1s -11795.0552  2s  -1508.7183  2p  -1327.8204  3s   -195.5127  3p   -137.7849
       3d    -41.8961
  40-  1s -11795.0552  2s  -1508.7183  2p  -1327.8204  3s   -195.5127  3p   -137.7849
       3d    -41.8961
  41-  1s -11795.4816  2s  -1508.9820  2p  -1328.1090  3s   -195.3797  3p   -137.6360
       3d    -41.6895
  42-  1s -11795.4816  2s  -1508.9820  2p  -1328.1089  3s   -195.3797  3p   -137.6360
       3d    -41.6895
```

A level's depth is the highest filled level less its own energy:

| Site | Shell | Depth in r²SCAN (eV) | Depth in LAK (eV) |
| --- | --- | --- | --- |
| O1 | 1s | 518.410 | 519.036 |
| O2 | 1s | 519.196 | 519.859 |
| O3 | 1s | 518.393 | 519.013 |
| O4 | 1s | 517.653 | 518.211 |
| O5 | 1s | 519.141 | 519.830 |
| Zn1 | 2p | 1020.396 | 1026.729 |
| Zn2 | 2p | 1019.686 | 1026.044 |
| Zn3 | 2p | 1020.016 | 1026.396 |
| Zn4 | 2p | 1019.631 | 1025.981 |
| As1 | 3d | 44.771 | 47.115 |
| As2 | 3d | 44.507 | 46.908 |

Its holes are made in a supercell of 84 atoms, in which a hole's images lie at least 10.3 Å away. The electron leaves the cell, whose charge a uniform background cancels.

The charge's images are screened by the electrons' permittivity, which r²SCAN gives, for independent particles and at zero frequency, as:

```
  frequency dependent      REAL DIELECTRIC FUNCTION (independent particle, no local field effects) density-density
     E(ev)        X           Y           Z          XY          YZ          ZX
  --------------------------------------------------------------------------------------------------------------
    0.000000    3.970084    4.014792    3.936600    0.000000    0.000000    0.000000
```

With it, Ewald's sum for a point charge in this supercell gives 0.541 eV, which the images have taken off the hole's energy and is added back.

A hole in O1's 1s shell, on a 2×3×3 mesh. The settings with the hole are below, and then the last cycles without it and with it.

```
ENCUT = 450
LREAL = Auto
NBANDS = 345
ISMEAR = 0
SIGMA = 0.03
METAGGA = R2SCAN
ICORELEVEL = 2
CLNT = 1
CLN = 1
CLL = 0
CLZ = 1
NELECT = 664.0

       N       E                     dE             d eps       ncg     rms          rms(c)
DAV:   8    -0.786185795846E+03   -0.28201E-03   -0.10257E-03  9632   0.197E-01    0.425E-02
DAV:   9    -0.786185740469E+03    0.55377E-04   -0.35282E-04  5560   0.738E-02
   1 F= -.78618574E+03 E0= -.78618574E+03  d E =-.939458E-17
the core state eigenenergies are
   1-  1s   -515.6434

       N       E                     dE             d eps       ncg     rms          rms(c)
DAV:  16    -0.916082700183E+03   -0.85527E-04   -0.70042E-04  6736   0.113E-01    0.376E-02
DAV:  17    -0.916082690209E+03    0.99742E-05   -0.11241E-04  3760   0.438E-02
   1 F= -.91608269E+03 E0= -.91608269E+03  d E =-.146507E-15
```

VASP's list of core levels for the supercell without the hole has it at -515.6434 eV. So the hole adds (-916.083) − (-786.186) + (-515.643) + 0.541 = -644.999 eV to the level's depth.

A hole in O2's 1s shell, on a 2×3×3 mesh. The settings with the hole are below, and then the last cycles without it and with it.

```
ENCUT = 450
LREAL = Auto
NBANDS = 345
ISMEAR = 0
SIGMA = 0.03
METAGGA = R2SCAN
ICORELEVEL = 2
CLNT = 1
CLN = 1
CLL = 0
CLZ = 1
NELECT = 664.0

       N       E                     dE             d eps       ncg     rms          rms(c)
DAV:   8    -0.786200636904E+03   -0.27902E-03   -0.87170E-04  7440   0.208E-01    0.382E-02
DAV:   9    -0.786200594602E+03    0.42301E-04   -0.34253E-04  4400   0.739E-02
   1 F= -.78620059E+03 E0= -.78620059E+03  d E =-.171840E-19
the core state eigenenergies are
   1-  1s   -516.4301

       N       E                     dE             d eps       ncg     rms          rms(c)
DAV:  16    -0.915133935850E+03   -0.40539E-04   -0.96160E-04  6648   0.144E-01    0.549E-02
DAV:  17    -0.915133905643E+03    0.30206E-04   -0.11144E-04  3024   0.646E-02
   1 F= -.91513391E+03 E0= -.91513391E+03  d E =-.195319E-14
```

VASP's list of core levels for the supercell without the hole has it at -516.4301 eV. So the hole adds (-915.134) − (-786.201) + (-516.430) + 0.541 = -644.822 eV to the level's depth.

A hole in O4's 1s shell, on a 2×3×3 mesh. The settings with the hole are below, and then the last cycles without it and with it.

```
ENCUT = 450
LREAL = Auto
NBANDS = 345
ISMEAR = 0
SIGMA = 0.03
METAGGA = R2SCAN
ICORELEVEL = 2
CLNT = 1
CLN = 1
CLL = 0
CLZ = 1
NELECT = 664.0

       N       E                     dE             d eps       ncg     rms          rms(c)
DAV:   8    -0.786179247298E+03   -0.28531E-03   -0.12628E-03 10224   0.189E-01    0.476E-02
DAV:   9    -0.786179182416E+03    0.64882E-04   -0.38473E-04  5776   0.721E-02
   1 F= -.78617918E+03 E0= -.78617918E+03  d E =-.954947E-15
the core state eigenenergies are
   1-  1s   -514.8774

       N       E                     dE             d eps       ncg     rms          rms(c)
DAV:  16    -0.916967874403E+03    0.26262E-03   -0.13822E-03  8456   0.140E-01    0.567E-02
DAV:  17    -0.916967854425E+03    0.19978E-04   -0.35498E-04  5400   0.695E-02
   1 F= -.91696785E+03 E0= -.91696785E+03  d E =-.152906E-16
```

VASP's list of core levels for the supercell without the hole has it at -514.8774 eV. So the hole adds (-916.968) − (-786.179) + (-514.877) + 0.541 = -645.125 eV to the level's depth.

A hole in O5's 1s shell, on a 2×3×3 mesh. The settings with the hole are below, and then the last cycles without it and with it.

```
ENCUT = 450
LREAL = Auto
NBANDS = 345
ISMEAR = 0
SIGMA = 0.03
METAGGA = R2SCAN
ICORELEVEL = 2
CLNT = 1
CLN = 1
CLL = 0
CLZ = 1
NELECT = 664.0

       N       E                     dE             d eps       ncg     rms          rms(c)
DAV:   8    -0.786198056548E+03   -0.28082E-03   -0.99493E-04  9568   0.200E-01    0.418E-02
DAV:   9    -0.786198002407E+03    0.54141E-04   -0.34803E-04  5584   0.735E-02
   1 F= -.78619800E+03 E0= -.78619800E+03  d E =-.601224E-14
the core state eigenenergies are
   1-  1s   -516.3817

       N       E                     dE             d eps       ncg     rms          rms(c)
DAV:  15    -0.915090809180E+03   -0.44732E-04   -0.89972E-04  6800   0.165E-01    0.833E-02
DAV:  16    -0.915090804202E+03    0.49776E-05   -0.89213E-05  3920   0.164E-01
   1 F= -.91509080E+03 E0= -.91509080E+03  d E =-.400126E-21
```

VASP's list of core levels for the supercell without the hole has it at -516.3817 eV. So the hole adds (-915.091) − (-786.198) + (-516.382) + 0.541 = -644.733 eV to the level's depth.

A hole in Zn1's 2p shell, on a 2×3×3 mesh. The settings with the hole are below, and then the last cycles without it and with it.

```
ENCUT = 450
LREAL = Auto
NBANDS = 345
ISMEAR = 0
SIGMA = 0.03
METAGGA = R2SCAN
ICORELEVEL = 2
CLNT = 2
CLN = 2
CLL = 1
CLZ = 1
NELECT = 664.0

       N       E                     dE             d eps       ncg     rms          rms(c)
DAV:   8    -0.786216079965E+03   -0.15799E-03   -0.62478E-04  6800   0.213E-01    0.280E-02
DAV:   9    -0.786216156660E+03   -0.76695E-04   -0.36230E-04  5952   0.927E-02
   1 F= -.78621616E+03 E0= -.78621616E+03  d E =-.794041E-19
the core state eigenenergies are
  49-  1s  -9580.4731  2s  -1170.5799  2p  -1017.4927  3s   -129.6192  3p    -83.0275

       N       E                     dE             d eps       ncg     rms          rms(c)
DAV:  16    -0.110223699334E+04   -0.13450E-03   -0.21137E-03 10376   0.168E-01    0.518E-02
DAV:  17    -0.110223701066E+04   -0.17321E-04   -0.21901E-04  4384   0.485E-02
   1 F= -.11022370E+04 E0= -.11022370E+04  d E =-.364245E-15
```

VASP's list of core levels for the supercell without the hole has it at -1017.4927 eV. So the hole adds (-1102.237) − (-786.216) + (-1017.493) + 0.541 = -1332.972 eV to the level's depth.

A hole in Zn2's 2p shell, on a 2×3×3 mesh. The settings with the hole are below, and then the last cycles without it and with it.

```
ENCUT = 450
LREAL = Auto
NBANDS = 345
ISMEAR = 0
SIGMA = 0.03
METAGGA = R2SCAN
ICORELEVEL = 2
CLNT = 2
CLN = 2
CLL = 1
CLZ = 1
NELECT = 664.0

       N       E                     dE             d eps       ncg     rms          rms(c)
DAV:   8    -0.786223092702E+03   -0.10457E-03   -0.29870E-04  4264   0.122E-01    0.270E-02
DAV:   9    -0.786223149378E+03   -0.56676E-04   -0.14514E-04  3160   0.985E-02
   1 F= -.78622315E+03 E0= -.78622315E+03  d E =-.859159E-12
the core state eigenenergies are
  49-  1s  -9579.8012  2s  -1169.8714  2p  -1016.7856  3s   -129.0071  3p    -82.4231

       N       E                     dE             d eps       ncg     rms          rms(c)
DAV:  17    -0.110281059478E+04   -0.78159E-04   -0.10623E-03  5896   0.135E-01    0.400E-02
DAV:  18    -0.110281058793E+04    0.68498E-05   -0.82700E-05  3008   0.301E-02
   1 F= -.11028106E+04 E0= -.11028106E+04  d E =-.101648E-15
```

VASP's list of core levels for the supercell without the hole has it at -1016.7856 eV. So the hole adds (-1102.811) − (-786.223) + (-1016.786) + 0.541 = -1332.832 eV to the level's depth.

A hole in Zn3's 2p shell, on a 2×3×3 mesh. The settings with the hole are below, and then the last cycles without it and with it.

```
ENCUT = 450
LREAL = Auto
NBANDS = 345
ISMEAR = 0
SIGMA = 0.03
METAGGA = R2SCAN
ICORELEVEL = 2
CLNT = 2
CLN = 2
CLL = 1
CLZ = 1
NELECT = 664.0

       N       E                     dE             d eps       ncg     rms          rms(c)
DAV:   8    -0.786221225087E+03   -0.14241E-03   -0.32847E-04  5728   0.140E-01    0.294E-02
DAV:   9    -0.786221269689E+03   -0.44602E-04   -0.16436E-04  4080   0.990E-02
   1 F= -.78622127E+03 E0= -.78622127E+03  d E =-.436987E-11
the core state eigenenergies are
  49-  1s  -9580.1367  2s  -1170.1989  2p  -1017.1136  3s   -129.3413  3p    -82.7573

       N       E                     dE             d eps       ncg     rms          rms(c)
DAV:  16    -0.110244009379E+04   -0.37122E-04   -0.11576E-03  8712   0.173E-01    0.436E-02
DAV:  17    -0.110244011686E+04   -0.23076E-04   -0.49967E-04  6664   0.111E-01
   1 F= -.11024401E+04 E0= -.11024401E+04  d E =-.116719E-13
```

VASP's list of core levels for the supercell without the hole has it at -1017.1136 eV. So the hole adds (-1102.440) − (-786.221) + (-1017.114) + 0.541 = -1332.791 eV to the level's depth.

A hole in Zn4's 2p shell, on a 2×3×3 mesh. The settings with the hole are below, and then the last cycles without it and with it.

```
ENCUT = 450
LREAL = Auto
NBANDS = 345
ISMEAR = 0
SIGMA = 0.03
METAGGA = R2SCAN
ICORELEVEL = 2
CLNT = 2
CLN = 2
CLL = 1
CLZ = 1
NELECT = 664.0

       N       E                     dE             d eps       ncg     rms          rms(c)
DAV:   8    -0.786223254708E+03   -0.12565E-03   -0.32286E-04  4576   0.162E-01    0.233E-02
DAV:   9    -0.786223338029E+03   -0.83321E-04   -0.23254E-04  3903   0.107E-01
   1 F= -.78622334E+03 E0= -.78622334E+03  d E =-.454462E-23
the core state eigenenergies are
  49-  1s  -9579.7477  2s  -1169.8157  2p  -1016.7301  3s   -128.9527  3p    -82.3687

       N       E                     dE             d eps       ncg     rms          rms(c)
DAV:  17    -0.110288878075E+04   -0.93244E-04   -0.12475E-03  6832   0.924E-02    0.403E-02
DAV:  18    -0.110288877391E+04    0.68414E-05   -0.10391E-04  2992   0.623E-02
   1 F= -.11028888E+04 E0= -.11028888E+04  d E =-.127181E-14
```

VASP's list of core levels for the supercell without the hole has it at -1016.7301 eV. So the hole adds (-1102.889) − (-786.223) + (-1016.730) + 0.541 = -1332.854 eV to the level's depth.

A hole in As1's 3d shell, on a 2×3×3 mesh. The settings with the hole are below, and then the last cycles without it and with it.

```
ENCUT = 450
LREAL = Auto
NBANDS = 345
ISMEAR = 0
SIGMA = 0.03
METAGGA = R2SCAN
ICORELEVEL = 2
CLNT = 3
CLN = 3
CLL = 2
CLZ = 1
NELECT = 664.0

       N       E                     dE             d eps       ncg     rms          rms(c)
DAV:   8    -0.786222283910E+03   -0.27213E-03   -0.12476E-03  7864   0.176E-01    0.449E-02
DAV:   9    -0.786222208713E+03    0.75197E-04   -0.42745E-04  4968   0.716E-02
   1 F= -.78622221E+03 E0= -.78622221E+03  d E =-.288025E-16
the core state eigenenergies are
  77-  1s -11783.5105  2s  -1503.9562  2p  -1322.2596  3s   -194.3463  3p   -136.9429
       3d    -41.9077

       N       E                     dE             d eps       ncg     rms          rms(c)
DAV:  18    -0.814418441000E+03   -0.87968E-04   -0.10664E-03  5664   0.879E-02    0.732E-02
DAV:  19    -0.814418455021E+03   -0.14022E-04   -0.16921E-05  2976   0.470E-02
   1 F= -.81441846E+03 E0= -.81441846E+03  d E =-.101445E-19
```

VASP's list of core levels for the supercell without the hole has it at -41.9077 eV. So the hole adds (-814.418) − (-786.222) + (-41.908) + 0.541 = -69.562 eV to the level's depth.

A hole in As2's 3d shell, on a 2×3×3 mesh. The settings with the hole are below, and then the last cycles without it and with it.

```
ENCUT = 450
LREAL = Auto
NBANDS = 345
ISMEAR = 0
SIGMA = 0.03
METAGGA = R2SCAN
ICORELEVEL = 2
CLNT = 3
CLN = 3
CLL = 2
CLZ = 1
NELECT = 664.0

       N       E                     dE             d eps       ncg     rms          rms(c)
DAV:   8    -0.786214226875E+03   -0.27679E-03   -0.13990E-03  9976   0.179E-01    0.479E-02
DAV:   9    -0.786214145202E+03    0.81673E-04   -0.47243E-04  6496   0.740E-02
   1 F= -.78621415E+03 E0= -.78621415E+03  d E =-.643803E-15
the core state eigenenergies are
  77-  1s -11783.8702  2s  -1504.1503  2p  -1322.4788  3s   -194.1478  3p   -136.7280
       3d    -41.6333

       N       E                     dE             d eps       ncg     rms          rms(c)
DAV:  14    -0.814834331547E+03   -0.42889E-04   -0.11016E-03  7048   0.186E-01    0.686E-02
DAV:  15    -0.814834341438E+03   -0.98912E-05   -0.16912E-04  4248   0.225E-01
   1 F= -.81483434E+03 E0= -.81483434E+03  d E =-.477775E-24
```

VASP's list of core levels for the supercell without the hole has it at -41.6333 eV. So the hole adds (-814.834) − (-786.214) + (-41.633) + 0.541 = -69.712 eV to the level's depth.

| Site | Depth (eV) | Hole taken from | What it adds (eV) | Sum (eV) |
| --- | --- | --- | --- | --- |
| O1 | 518.410 | O1 | -644.999 | -126.589 |
| O2 | 519.196 | O2 | -644.822 | -125.626 |
| O3 | 518.393 | O1 | -644.999 | -126.606 |
| O4 | 517.653 | O4 | -645.125 | -127.471 |
| O5 | 519.141 | O5 | -644.733 | -125.592 |
| Zn1 | 1020.396 | Zn1 | -1332.972 | -312.577 |
| Zn2 | 1019.686 | Zn2 | -1332.832 | -313.145 |
| Zn3 | 1020.016 | Zn3 | -1332.791 | -312.775 |
| Zn4 | 1019.631 | Zn4 | -1332.854 | -313.223 |
| As1 | 44.771 | As1 | -69.562 | -24.791 |
| As2 | 44.507 | As2 | -69.712 | -25.205 |

### Shifts

The mean of O's sums in Zn4As2O9, weighted by atoms, is -126.899 eV. So O1's line lies at -127.859 − (-126.899) = -0.96 eV from it. The column without the hole is the same difference of the depths alone, and the error bar is how much that changes in LAK.

| Element | Reference | Mean of its sums (eV) |
| --- | --- | --- |
| O | Zn4As2O9 | -126.899 |
| Zn | Zn4As2O9 | -313.481 |
| As | Zn4As2O9 | -26.000 |
| Ag | Ag3AsO4 | -423.880 |

| Line | Phase | Site | Atoms | Reference | Shift (eV) | That shell's level, without the hole (eV) | Own hole |
| --- | --- | --- | --- | --- | --- | --- | --- |
| O 1s | S1 | O1 | 1 | Zn4As2O9 | -0.96 ± 0.13 | -0.54 | yes |
| O 1s | S1 | O2 | 1 | Zn4As2O9 | +0.01 ± 0.05 | +0.21 | yes |
| O 1s | S1 | O3 | 1 | Zn4As2O9 | +0.16 ± 0.06 | +0.44 | yes |
| O 1s | S1 | O4 | 1 | Zn4As2O9 | +0.39 ± 0.07 | +0.63 | no |
| O 1s | S1 | O5 | 1 | Zn4As2O9 | +0.08 ± 0.05 | +0.35 | no |
| O 1s | S1 | O6 | 1 | Zn4As2O9 | +0.43 ± 0.08 | +0.67 | yes |
| O 1s | S1 | O7 | 1 | Zn4As2O9 | +0.27 ± 0.06 | +0.54 | yes |
| O 1s | S1 | O8 | 1 | Zn4As2O9 | +0.27 ± 0.05 | +0.55 | no |
| O 1s | S1 | O9 | 1 | Zn4As2O9 | +0.84 ± 0.02 | +1.00 | yes |
| O 1s | Zn4As2O9 | O1 | 4 | Zn4As2O9 | -0.05 ± 0.01 | -0.08 | no |
| O 1s | Zn4As2O9 | O2 | 4 | Zn4As2O9 | +0.50 ± 0.01 | +0.60 | yes |
| O 1s | Zn4As2O9 | O3 | 4 | Zn4As2O9 | +0.05 ± 0.01 | +0.01 | no |
| O 1s | Zn4As2O9 | O4 | 4 | Zn4As2O9 | +0.20 ± 0.03 | +0.16 | no |
| O 1s | Zn4As2O9 | O5 | 4 | Zn4As2O9 | +0.16 ± 0.01 | +0.12 | no |
| O 1s | Zn4As2O9 | O6 | 4 | Zn4As2O9 | +0.17 ± 0.01 | +0.14 | no |
| O 1s | Zn4As2O9 | O7 | 4 | Zn4As2O9 | +0.25 ± 0.02 | +0.21 | no |
| O 1s | Zn4As2O9 | O8 | 4 | Zn4As2O9 | -0.06 ± 0.01 | -0.10 | no |
| O 1s | Zn4As2O9 | O9 | 4 | Zn4As2O9 | +0.29 ± 0.01 | +0.25 | no |
| O 1s | Zn4As2O9 | O10 | 4 | Zn4As2O9 | +0.03 ± 0.01 | -0.01 | no |
| O 1s | Zn4As2O9 | O11 | 4 | Zn4As2O9 | -0.05 ± 0.01 | -0.09 | no |
| O 1s | Zn4As2O9 | O12 | 4 | Zn4As2O9 | +0.05 ± 0.01 | +0.01 | yes |
| O 1s | Zn4As2O9 | O13 | 4 | Zn4As2O9 | +0.27 ± 0.03 | +0.23 | no |
| O 1s | Zn4As2O9 | O14 | 4 | Zn4As2O9 | -0.70 ± 0.08 | -0.40 | no |
| O 1s | Zn4As2O9 | O15 | 4 | Zn4As2O9 | -1.11 ± 0.08 | -0.81 | yes |
| O 1s | Zn4As2O9 | O16 | 4 | Zn4As2O9 | +0.00 ± 0.02 | -0.11 | no |
| O 1s | Zn4As2O9 | O17 | 4 | Zn4As2O9 | +0.22 ± <0.01 | +0.19 | no |
| O 1s | Zn4As2O9 | O18 | 4 | Zn4As2O9 | -0.20 ± 0.04 | -0.32 | yes |
| O 1s | Ag3AsO4 | O1 | 8 | Zn4As2O9 | +0.74 ± 0.03 | +1.29 | yes |
| O 1s | Zn7As2O12 | O1 | 8 | Zn4As2O9 | +0.31 ± 0.03 | +0.63 | yes |
| O 1s | Zn7As2O12 | O2 | 4 | Zn4As2O9 | +1.27 ± 0.01 | +1.42 | yes |
| O 1s | Zn7As2O12 | O3 | 4 | Zn4As2O9 | +0.29 ± 0.03 | +0.62 | no |
| O 1s | Zn7As2O12 | O4 | 4 | Zn4As2O9 | -0.57 ± 0.09 | -0.12 | yes |
| O 1s | Zn7As2O12 | O5 | 4 | Zn4As2O9 | +1.31 ± 0.04 | +1.36 | yes |
| Zn 2p | S1 | Zn1 | 1 | Zn4As2O9 | +0.37 ± 0.06 | +0.54 | yes |
| Zn 2p | S1 | Zn2 | 1 | Zn4As2O9 | +0.16 ± 0.06 | +0.29 | yes |
| Zn 2p | S1 | Zn3 | 1 | Zn4As2O9 | +0.31 ± 0.04 | +0.40 | yes |
| Zn 2p | Zn4As2O9 | Zn1 | 4 | Zn4As2O9 | -0.01 ± 0.04 | -0.02 | no |
| Zn 2p | Zn4As2O9 | Zn2 | 4 | Zn4As2O9 | -0.04 ± <0.01 | -0.05 | no |
| Zn 2p | Zn4As2O9 | Zn3 | 4 | Zn4As2O9 | +0.11 ± <0.01 | +0.09 | yes |
| Zn 2p | Zn4As2O9 | Zn4 | 4 | Zn4As2O9 | -0.03 ± 0.01 | -0.04 | no |
| Zn 2p | Zn4As2O9 | Zn5 | 4 | Zn4As2O9 | -0.23 ± 0.06 | -0.16 | yes |
| Zn 2p | Zn4As2O9 | Zn6 | 4 | Zn4As2O9 | +0.08 ± <0.01 | +0.07 | no |
| Zn 2p | Zn4As2O9 | Zn7 | 4 | Zn4As2O9 | +0.10 ± 0.01 | +0.09 | no |
| Zn 2p | Zn4As2O9 | Zn8 | 4 | Zn4As2O9 | +0.02 ± 0.02 | +0.01 | no |
| Zn 2p | Zn7As2O12 | Zn1 | 4 | Zn4As2O9 | +0.90 ± 0.02 | +1.11 | yes |
| Zn 2p | Zn7As2O12 | Zn2 | 4 | Zn4As2O9 | +0.34 ± 0.01 | +0.40 | yes |
| Zn 2p | Zn7As2O12 | Zn3 | 4 | Zn4As2O9 | +0.71 ± 0.03 | +0.73 | yes |
| Zn 2p | Zn7As2O12 | Zn4 | 2 | Zn4As2O9 | +0.26 ± <0.01 | +0.34 | yes |
| As 3d | S1 | As1 | 1 | Zn4As2O9 | +0.14 ± 0.05 | +0.29 | yes |
| As 3d | S1 | As2 | 1 | Zn4As2O9 | +0.31 ± 0.04 | +0.46 | yes |
| As 3d | Zn4As2O9 | As1 | 4 | Zn4As2O9 | -0.07 ± <0.01 | -0.09 | yes |
| As 3d | Zn4As2O9 | As2 | 4 | Zn4As2O9 | +0.10 ± <0.01 | +0.11 | yes |
| As 3d | Zn4As2O9 | As3 | 4 | Zn4As2O9 | +0.01 ± <0.01 | +0.02 | no |
| As 3d | Zn4As2O9 | As4 | 4 | Zn4As2O9 | -0.03 ± 0.01 | -0.05 | no |
| As 3d | Ag3AsO4 | As1 | 2 | Zn4As2O9 | +0.60 ± 0.02 | +0.86 | yes |
| As 3d | Zn7As2O12 | As1 | 2 | Zn4As2O9 | +1.21 ± 0.03 | +1.34 | yes |
| As 3d | Zn7As2O12 | As2 | 2 | Zn4As2O9 | +0.79 ± 0.09 | +1.08 | yes |
| Ag 3d | S1 | Ag1 | 1 | Ag3AsO4 | -0.65 ± 0.07 | -0.75 | yes |
| Ag 3d | S1 | Ag2 | 1 | Ag3AsO4 | -0.75 ± 0.06 | -0.90 | yes |

The spacing of two elements' lines needs no valence top, and no correction for images while both holes stay compact, so its change from a competing phase is the surer mark. Its error bar is how much the same change, taken from the depths alone, differs in LAK.

| Lines | Phase | Competing phase | Difference of the mean sums (eV) | The same in the competing phase (eV) | Change (eV) |
| --- | --- | --- | --- | --- | --- |
| Zn 2p − O 1s | S1 | Zn4As2O9 | -186.466 | -186.582 | +0.12 ± 0.01 |
| Zn 2p − O 1s | S1 | Zn7As2O12 | -186.466 | -186.476 | +0.01 ± 0.02 |
| As 3d − O 1s | S1 | Zn4As2O9 | 100.962 | 100.899 | +0.06 ± 0.02 |
| As 3d − O 1s | S1 | Ag3AsO4 | 100.962 | 100.752 | +0.21 ± 0.03 |
| As 3d − O 1s | S1 | Zn7As2O12 | 100.962 | 101.414 | -0.45 ± 0.06 |
| Ag 3d − O 1s | S1 | Ag3AsO4 | -297.844 | -297.723 | -0.12 ± 0.03 |
| As 3d − Zn 2p | S1 | Zn4As2O9 | 287.427 | 287.481 | -0.05 ± 0.01 |
| As 3d − Zn 2p | S1 | Zn7As2O12 | 287.427 | 287.890 | -0.46 ± 0.04 |
| Ag 3d − As 3d | S1 | Ag3AsO4 | -398.806 | -398.476 | -0.33 ± <0.01 |

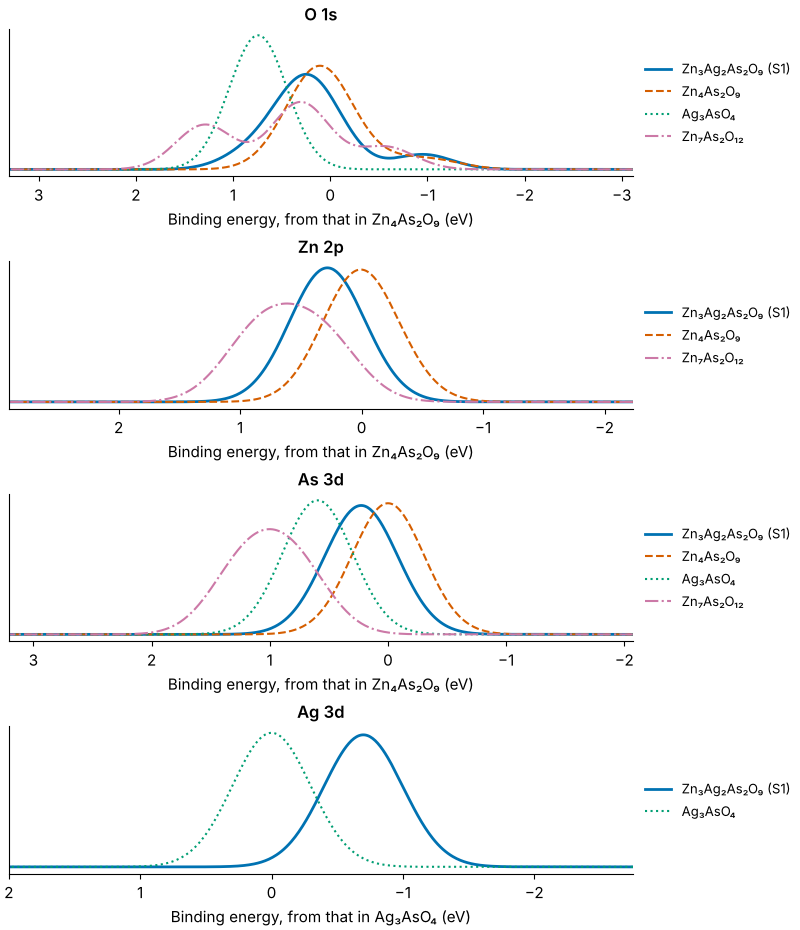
The core-level photoemission lines of Zn3Ag2As2O9 (S1) and of its competing phases, with a core hole, in r²SCAN. Each crystal's energies are counted from its own valence top, or Fermi level if it has no gap, so unless both are metals, an offset between two crystals' lines includes the difference between those zeros. Each panel's zero is the mean line of the phase that its axis names. Lines are drawn 0.7 eV wide, without spin–orbit partners or satellites.


Each is the whole time from the start to the converged result. Like runs can differ several times over from one machine to another.

```
```

## Valence photoemission of Zn3Ag2As2O9, polymorph S1

An X-ray ejects a valence electron from close to a nucleus, where its orbital is much as in the free atom. So the spectrum is the density of filled states, with each element's s, p, d and f parts weighted by that atomic shell's cross-section: I(E) = Σ (σ/s) × D(E), with s the share that is explained below. The weights fall at different rates as the photons harden, so two photon energies tell the orbitals apart.

The states are from r²SCAN, at a cutoff of 500 eV, on the structure that r²SCAN+rVV10 relaxed, and are repeated in LAK, a meta-GGA of another design, for an error bar. Their energies are Kohn–Sham levels, which put localised bands at too small a binding energy. Spin–orbit splitting, satellites, lifetimes and the angle of emission are left out. Spectra are broadened to 0.6 eV at half height.

A cross-section is for a whole electron, while D(E) counts only the part of each state that lies inside the atoms' spheres. So each cross-section is divided by the share of the free atom's orbital that lies inside the same sphere. That is rough where the share is small, as for a cation's empty outer shells.

Nothing bound by more than 34 eV is shown.

Ordering of polymorph S1: S1, P1, 16 atoms, standing for orderings with 100% of the polymorph's weight at 300 K. Taken as metals: Ag3AsO4.

For reference, Zn4As2O9, Ag3AsO4 and Zn7As2O12 are relaxed in the same way and put through the same calculation. They made up the lowest mixture of competing phases at 0 K in the learned potential of the structure search. DFT may favour another mixture, so a sample that split could hold other phases, with other spectra.

The cross-sections are calculated for free atoms in their ground configurations, in the Hartree–Fock–Slater model, without relativity. For each electron of a shell l they are σ = (4π²αω/3)[l R(l − 1)² + (l + 1) R(l + 1)²]/(2l + 1), with R the radial dipole integral to the continuum. Each orbital is given the cross-section of the element's outermost shell of that kind. Where the filled s or p shell beneath is in the valence too, states within 6 eV of that deep band's peak are given the deep shell's cross-section instead. A d or f part with no such shell in the valence is mostly the neighbours' tails, and gets no weight.

| Shell | Level in the free atom (eV) | Barns per electron at 1.5 keV | Barns per electron at 6 keV | Radius set for the sphere (Å) | Share inside it |
| --- | --- | --- | --- | --- | --- |
| O 2s | -29.2 | 934 | 18.3 | 0.85 | 0.85 |
| O 2p | -14.2 | 63.5 | 0.31 | 0.85 | 0.778 |
| Zn 4s | -8.4 | 408 | 22.3 | 1.22 | 0.432 |
| Zn 4p | -3.8 | 107 | 2.31 | 1.22 | 0.129 |
| Zn 3d | -17.1 | 1080 | 5.15 | 1.22 | 0.985 |
| As 4s | -17.4 | 904 | 52.7 | 1.19 | 0.734 |
| As 4p | -7.9 | 534 | 13.2 | 1.19 | 0.496 |
| Ag 5s | -6.4 | 271 | 18.3 | 1.45 | 0.375 |
| Ag 5p | -3.3 | 85 | 3.48 | 1.45 | 0.101 |
| Ag 4d | -12.7 | 2100 | 24.3 | 1.45 | 0.969 |

### Zn3Ag2As2O9, polymorph S1

In r²SCAN, on a 5×5×5 mesh, the highest filled level is at 3.0601 eV. The settings and the last cycles are below, and then, as a sample of VASP's projections, those of the highest filled band at the first k-point. The atoms are 9 O, 3 Zn, 2 As, 2 Ag, in that order.

```
ENCUT = 500
ISMEAR = 0
SIGMA = 0.03
METAGGA = R2SCAN
LORBIT = 1
RWIGS = 0.85 1.22 1.19 1.45

       N       E                     dE             d eps       ncg     rms          rms(c)
DAV:   6    -0.168726672513E+03    0.23988E-04   -0.25838E-04 17232   0.350E-01    0.166E-02
DAV:   7    -0.168726669321E+03    0.31921E-05   -0.22717E-05  8624   0.107E-01
   1 F= -.16872667E+03 E0= -.16872667E+03  d E =-.103115E-21

band    79 # energy    2.97027119 # occ.  2.00000000
ion      s     py     pz     px    dxy    dyz    dz2    dxz  x2-y2  fy3x2   fxyz   fyz2    fz3   fxz2   fzx2    fx3    tot
    1  0.001  0.003  0.131  0.040  0.000  0.000  0.000  0.000  0.000  0.000  0.000  0.000  0.000  0.000  0.000  0.000  0.174
    2  0.002  0.001  0.002  0.063  0.000  0.000  0.000  0.000  0.000  0.000  0.000  0.000  0.000  0.000  0.000  0.000  0.068
    3  0.002  0.002  0.002  0.003  0.000  0.000  0.000  0.000  0.000  0.000  0.000  0.000  0.000  0.000  0.000  0.000  0.008
    4  0.000  0.002  0.000  0.000  0.000  0.000  0.000  0.000  0.000  0.000  0.000  0.000  0.000  0.000  0.000  0.000  0.002
    5  0.003  0.018  0.030  0.007  0.000  0.000  0.000  0.000  0.000  0.000  0.000  0.000  0.000  0.000  0.000  0.000  0.058
    6  0.000  0.000  0.001  0.002  0.000  0.000  0.000  0.000  0.000  0.000  0.000  0.000  0.000  0.000  0.000  0.000  0.004
    7  0.002  0.001  0.009  0.005  0.000  0.000  0.000  0.000  0.000  0.000  0.000  0.000  0.000  0.000  0.000  0.000  0.017
    8  0.000  0.003  0.005  0.001  0.000  0.000  0.000  0.000  0.000  0.000  0.000  0.000  0.000  0.000  0.000  0.000  0.009
    9  0.000  0.001  0.000  0.000  0.000  0.000  0.000  0.000  0.000  0.000  0.000  0.000  0.000  0.000  0.000  0.000  0.002
   10  0.000  0.000  0.000  0.001  0.000  0.009  0.000  0.001  0.000  0.000  0.000  0.000  0.000  0.000  0.000  0.000  0.013
   11  0.000  0.000  0.001  0.000  0.001  0.001  0.001  0.003  0.001  0.000  0.000  0.000  0.000  0.001  0.000  0.000  0.008
   12  0.001  0.000  0.000  0.000  0.002  0.001  0.006  0.000  0.002  0.000  0.000  0.000  0.000  0.000  0.000  0.000  0.013
   13  0.000  0.001  0.003  0.000  0.000  0.001  0.000  0.000  0.000  0.000  0.000  0.000  0.000  0.000  0.000  0.000  0.007
   14  0.000  0.000  0.002  0.001  0.000  0.000  0.000  0.001  0.000  0.000  0.000  0.000  0.000  0.001  0.000  0.000  0.006
   15  0.001  0.000  0.000  0.000  0.002  0.017  0.000  0.000  0.008  0.000  0.000  0.000  0.000  0.000  0.000  0.000  0.029
   16  0.000  0.000  0.002  0.000  0.070  0.031  0.168  0.140  0.027  0.000  0.000  0.000  0.000  0.001  0.000  0.000  0.439
tot    0.013  0.033  0.190  0.123  0.075  0.060  0.175  0.145  0.038  0.000  0.000  0.001  0.000  0.003  0.001  0.001  0.858
```

In LAK, on a 5×5×5 mesh, the highest filled level is at 3.2181 eV. The settings and the last cycles are below, and then, as a sample of VASP's projections, those of the highest filled band at the first k-point. The atoms are 9 O, 3 Zn, 2 As, 2 Ag, in that order.

```
ENCUT = 500
ISMEAR = 0
SIGMA = 0.03
METAGGA = LAK
LORBIT = 1
RWIGS = 0.85 1.22 1.19 1.45

       N       E                     dE             d eps       ncg     rms          rms(c)
DAV:   6     0.639402743110E+02    0.67389E-04   -0.61691E-04 19312   0.435E-01    0.301E-02
DAV:   7     0.639402664050E+02   -0.79060E-05   -0.11148E-04 13736   0.193E-01
   1 F= 0.63940266E+02 E0= 0.63940266E+02  d E =-.928026E-50

band    79 # energy    3.12953835 # occ.  2.00000000
ion      s     py     pz     px    dxy    dyz    dz2    dxz  x2-y2  fy3x2   fxyz   fyz2    fz3   fxz2   fzx2    fx3    tot
    1  0.001  0.002  0.152  0.050  0.000  0.000  0.000  0.000  0.000  0.000  0.000  0.000  0.000  0.000  0.000  0.000  0.206
    2  0.002  0.000  0.002  0.060  0.000  0.000  0.000  0.000  0.000  0.000  0.000  0.000  0.000  0.000  0.000  0.000  0.064
    3  0.002  0.001  0.002  0.002  0.000  0.000  0.000  0.000  0.000  0.000  0.000  0.000  0.000  0.000  0.000  0.000  0.007
    4  0.000  0.001  0.000  0.000  0.000  0.000  0.000  0.000  0.000  0.000  0.000  0.000  0.000  0.000  0.000  0.000  0.001
    5  0.003  0.016  0.025  0.006  0.000  0.000  0.000  0.000  0.000  0.000  0.000  0.000  0.000  0.000  0.000  0.000  0.050
    6  0.000  0.000  0.001  0.004  0.000  0.000  0.000  0.000  0.000  0.000  0.000  0.000  0.000  0.000  0.000  0.000  0.005
    7  0.002  0.001  0.008  0.005  0.000  0.000  0.000  0.000  0.000  0.000  0.000  0.000  0.000  0.000  0.000  0.000  0.016
    8  0.000  0.003  0.005  0.000  0.000  0.000  0.000  0.000  0.000  0.000  0.000  0.000  0.000  0.000  0.000  0.000  0.008
    9  0.000  0.001  0.000  0.000  0.000  0.000  0.000  0.000  0.000  0.000  0.000  0.000  0.000  0.000  0.000  0.000  0.002
   10  0.000  0.000  0.000  0.001  0.001  0.011  0.000  0.001  0.000  0.000  0.000  0.000  0.000  0.000  0.000  0.000  0.014
   11  0.000  0.000  0.001  0.000  0.001  0.001  0.001  0.004  0.001  0.000  0.000  0.000  0.000  0.001  0.000  0.000  0.010
   12  0.001  0.000  0.000  0.000  0.002  0.001  0.007  0.000  0.002  0.000  0.000  0.000  0.000  0.000  0.000  0.000  0.015
   13  0.000  0.001  0.004  0.000  0.000  0.001  0.000  0.000  0.000  0.000  0.000  0.000  0.000  0.000  0.000  0.000  0.007
   14  0.000  0.000  0.002  0.001  0.000  0.000  0.000  0.001  0.000  0.000  0.000  0.000  0.000  0.001  0.000  0.000  0.005
   15  0.000  0.000  0.000  0.000  0.001  0.012  0.001  0.000  0.006  0.000  0.000  0.000  0.000  0.000  0.000  0.000  0.021
   16  0.000  0.000  0.003  0.000  0.055  0.023  0.166  0.146  0.022  0.000  0.000  0.000  0.000  0.001  0.000  0.000  0.416
tot    0.012  0.028  0.206  0.131  0.059  0.048  0.175  0.153  0.031  0.000  0.000  0.001  0.000  0.003  0.001  0.001  0.848
```

The filled states of r²SCAN, per eV and atom, summed from VASP's projections with a Gaussian of standard deviation 0.15 eV, and the two spectra in barns per eV and atom, are below. Rows with next to no filled states are left out.

| Binding energy (eV) | O s | O p | Zn s | Zn p | Zn d | As s | As p | As d | As f | Ag s | Ag p | Ag d | At 1.5 keV | At 6 keV |
| --- | --- | --- | --- | --- | --- | --- | --- | --- | --- | --- | --- | --- | --- | --- |
| -0.4 | 0.000 | 0.002 | 0.000 | 0.000 | 0.000 | 0.000 | 0.000 | 0.000 | 0.000 | 0.000 | 0.000 | 0.002 | 52 | 0.597 |
| -0.2 | 0.001 | 0.033 | 0.000 | 0.000 | 0.002 | 0.000 | 0.000 | 0.000 | 0.000 | 0.000 | 0.000 | 0.043 | 168 | 1.94 |
| 0.0 | 0.002 | 0.122 | 0.000 | 0.001 | 0.009 | 0.000 | 0.001 | 0.001 | 0.001 | 0.000 | 0.001 | 0.166 | 345 | 3.97 |
| 0.2 | 0.003 | 0.139 | 0.000 | 0.002 | 0.011 | 0.000 | 0.001 | 0.001 | 0.001 | 0.000 | 0.002 | 0.231 | 526 | 6.06 |
| 0.4 | 0.002 | 0.142 | 0.001 | 0.002 | 0.015 | 0.000 | 0.001 | 0.002 | 0.002 | 0.000 | 0.003 | 0.269 | 733 | 8.46 |
| 0.6 | 0.003 | 0.243 | 0.002 | 0.005 | 0.035 | 0.001 | 0.002 | 0.005 | 0.003 | 0.001 | 0.005 | 0.455 | 993 | 11.5 |
| 0.8 | 0.004 | 0.321 | 0.003 | 0.008 | 0.061 | 0.001 | 0.003 | 0.007 | 0.004 | 0.002 | 0.006 | 0.556 | 1190 | 13.7 |
| 1.0 | 0.004 | 0.341 | 0.006 | 0.012 | 0.087 | 0.001 | 0.004 | 0.006 | 0.003 | 0.003 | 0.004 | 0.498 | 1250 | 14.3 |
| 1.2 | 0.004 | 0.329 | 0.006 | 0.012 | 0.092 | 0.001 | 0.004 | 0.006 | 0.003 | 0.003 | 0.003 | 0.510 | 1250 | 14.4 |
| 1.4 | 0.005 | 0.313 | 0.006 | 0.010 | 0.089 | 0.001 | 0.005 | 0.006 | 0.003 | 0.003 | 0.002 | 0.522 | 1220 | 13.9 |
| 1.6 | 0.005 | 0.346 | 0.005 | 0.009 | 0.095 | 0.001 | 0.005 | 0.007 | 0.004 | 0.003 | 0.003 | 0.453 | 1100 | 12.4 |
| 1.8 | 0.005 | 0.368 | 0.004 | 0.009 | 0.101 | 0.001 | 0.004 | 0.008 | 0.004 | 0.003 | 0.003 | 0.336 | 923 | 10.4 |
| 2.0 | 0.005 | 0.348 | 0.003 | 0.009 | 0.094 | 0.001 | 0.004 | 0.008 | 0.004 | 0.002 | 0.003 | 0.256 | 778 | 8.67 |
| 2.2 | 0.005 | 0.348 | 0.003 | 0.009 | 0.094 | 0.001 | 0.004 | 0.008 | 0.004 | 0.002 | 0.004 | 0.252 | 695 | 7.7 |
| 2.4 | 0.005 | 0.331 | 0.003 | 0.009 | 0.098 | 0.001 | 0.004 | 0.008 | 0.004 | 0.003 | 0.004 | 0.225 | 628 | 6.93 |
| 2.6 | 0.005 | 0.314 | 0.003 | 0.009 | 0.103 | 0.001 | 0.005 | 0.009 | 0.004 | 0.004 | 0.004 | 0.169 | 554 | 6.06 |
| 2.8 | 0.005 | 0.316 | 0.003 | 0.010 | 0.115 | 0.001 | 0.005 | 0.011 | 0.003 | 0.005 | 0.004 | 0.140 | 493 | 5.36 |
| 3.0 | 0.005 | 0.294 | 0.003 | 0.009 | 0.115 | 0.001 | 0.005 | 0.012 | 0.003 | 0.005 | 0.004 | 0.118 | 464 | 5.04 |
| 3.2 | 0.005 | 0.314 | 0.005 | 0.009 | 0.130 | 0.001 | 0.007 | 0.014 | 0.003 | 0.006 | 0.005 | 0.115 | 475 | 5.14 |
| 3.4 | 0.006 | 0.361 | 0.008 | 0.010 | 0.178 | 0.001 | 0.009 | 0.018 | 0.003 | 0.008 | 0.005 | 0.123 | 504 | 5.39 |
| 3.6 | 0.008 | 0.340 | 0.010 | 0.010 | 0.224 | 0.001 | 0.012 | 0.017 | 0.002 | 0.010 | 0.005 | 0.099 | 505 | 5.28 |
| 3.8 | 0.008 | 0.266 | 0.010 | 0.009 | 0.236 | 0.001 | 0.012 | 0.013 | 0.002 | 0.008 | 0.003 | 0.062 | 477 | 4.74 |
| 4.0 | 0.008 | 0.191 | 0.009 | 0.007 | 0.255 | 0.001 | 0.015 | 0.008 | 0.001 | 0.005 | 0.002 | 0.036 | 473 | 4.27 |
| 4.2 | 0.009 | 0.155 | 0.007 | 0.006 | 0.344 | 0.001 | 0.020 | 0.005 | 0.001 | 0.003 | 0.002 | 0.025 | 550 | 4.36 |
| 4.4 | 0.009 | 0.151 | 0.006 | 0.006 | 0.526 | 0.002 | 0.024 | 0.004 | 0.001 | 0.003 | 0.002 | 0.023 | 718 | 5.05 |
| 4.6 | 0.007 | 0.146 | 0.007 | 0.006 | 0.780 | 0.002 | 0.020 | 0.004 | 0.001 | 0.002 | 0.002 | 0.019 | 925 | 5.96 |
| 4.8 | 0.006 | 0.160 | 0.008 | 0.006 | 1.009 | 0.003 | 0.014 | 0.005 | 0.001 | 0.002 | 0.002 | 0.017 | 1070 | 6.56 |
| 5.0 | 0.005 | 0.189 | 0.009 | 0.007 | 0.939 | 0.002 | 0.011 | 0.007 | 0.001 | 0.003 | 0.002 | 0.015 | 1060 | 6.48 |
| 5.2 | 0.005 | 0.219 | 0.010 | 0.008 | 0.818 | 0.001 | 0.010 | 0.008 | 0.001 | 0.004 | 0.002 | 0.012 | 936 | 5.81 |
| 5.4 | 0.003 | 0.192 | 0.010 | 0.007 | 0.621 | 0.001 | 0.008 | 0.007 | 0.001 | 0.004 | 0.001 | 0.008 | 757 | 4.84 |
| 5.6 | 0.003 | 0.158 | 0.009 | 0.007 | 0.443 | 0.001 | 0.012 | 0.004 | 0.001 | 0.002 | 0.001 | 0.004 | 596 | 4.05 |
| 5.8 | 0.004 | 0.182 | 0.009 | 0.007 | 0.385 | 0.001 | 0.025 | 0.003 | 0.001 | 0.001 | 0.001 | 0.005 | 490 | 3.77 |
| 6.0 | 0.006 | 0.204 | 0.009 | 0.007 | 0.270 | 0.001 | 0.045 | 0.003 | 0.000 | 0.001 | 0.001 | 0.006 | 425 | 3.94 |
| 6.2 | 0.010 | 0.257 | 0.009 | 0.007 | 0.208 | 0.001 | 0.075 | 0.003 | 0.000 | 0.002 | 0.002 | 0.008 | 392 | 4.39 |
| 6.4 | 0.012 | 0.312 | 0.013 | 0.007 | 0.207 | 0.001 | 0.095 | 0.003 | 0.000 | 0.002 | 0.002 | 0.010 | 367 | 4.68 |
| 6.6 | 0.009 | 0.269 | 0.017 | 0.006 | 0.146 | 0.001 | 0.082 | 0.002 | 0.000 | 0.002 | 0.002 | 0.008 | 308 | 4.36 |
| 6.8 | 0.006 | 0.194 | 0.017 | 0.004 | 0.081 | 0.001 | 0.060 | 0.002 | 0.000 | 0.001 | 0.001 | 0.005 | 225 | 3.53 |
| 7.0 | 0.004 | 0.152 | 0.016 | 0.003 | 0.054 | 0.001 | 0.048 | 0.002 | 0.000 | 0.001 | 0.000 | 0.003 | 145 | 2.48 |
| 7.2 | 0.001 | 0.059 | 0.006 | 0.001 | 0.019 | 0.001 | 0.019 | 0.001 | 0.000 | 0.000 | 0.000 | 0.001 | 74.8 | 1.34 |
| 7.4 | 0.000 | 0.005 | 0.001 | 0.000 | 0.002 | 0.000 | 0.002 | 0.000 | 0.000 | 0.000 | 0.000 | 0.000 | 26.1 | 0.482 |
| 9.0 | 0.001 | 0.002 | 0.000 | 0.000 | 0.000 | 0.002 | 0.000 | 0.000 | 0.000 | 0.000 | 0.000 | 0.000 | 27.1 | 1.11 |
| 9.2 | 0.014 | 0.024 | 0.001 | 0.001 | 0.003 | 0.025 | 0.000 | 0.000 | 0.000 | 0.000 | 0.000 | 0.000 | 81.6 | 3.33 |
| 9.4 | 0.046 | 0.084 | 0.002 | 0.003 | 0.011 | 0.086 | 0.001 | 0.000 | 0.000 | 0.001 | 0.001 | 0.002 | 152 | 6.23 |
| 9.6 | 0.056 | 0.105 | 0.004 | 0.004 | 0.013 | 0.107 | 0.001 | 0.000 | 0.000 | 0.001 | 0.001 | 0.002 | 188 | 7.72 |
| 9.8 | 0.045 | 0.089 | 0.005 | 0.003 | 0.009 | 0.090 | 0.001 | 0.000 | 0.000 | 0.000 | 0.000 | 0.001 | 161 | 6.67 |
| 10.0 | 0.019 | 0.040 | 0.003 | 0.001 | 0.004 | 0.040 | 0.000 | 0.000 | 0.000 | 0.000 | 0.000 | 0.000 | 95.2 | 3.99 |
| 10.2 | 0.003 | 0.006 | 0.001 | 0.000 | 0.000 | 0.005 | 0.000 | 0.000 | 0.000 | 0.000 | 0.000 | 0.000 | 37 | 1.57 |
| 10.4 | 0.000 | 0.000 | 0.000 | 0.000 | 0.000 | 0.000 | 0.000 | 0.000 | 0.000 | 0.000 | 0.000 | 0.000 | 8.88 | 0.378 |
| 17.4 | 0.003 | 0.000 | 0.000 | 0.000 | 0.000 | 0.000 | 0.000 | 0.000 | 0.000 | 0.000 | 0.000 | 0.000 | 35.3 | 0.7 |
| 17.6 | 0.059 | 0.000 | 0.002 | 0.002 | 0.002 | 0.000 | 0.000 | 0.000 | 0.000 | 0.000 | 0.000 | 0.000 | 103 | 2.05 |
| 17.8 | 0.223 | 0.000 | 0.006 | 0.008 | 0.009 | 0.000 | 0.000 | 0.000 | 0.000 | 0.000 | 0.000 | 0.000 | 164 | 3.25 |
| 18.0 | 0.143 | 0.000 | 0.004 | 0.005 | 0.005 | 0.000 | 0.000 | 0.000 | 0.000 | 0.000 | 0.000 | 0.000 | 141 | 2.79 |
| 18.2 | 0.015 | 0.000 | 0.000 | 0.001 | 0.001 | 0.000 | 0.000 | 0.000 | 0.000 | 0.000 | 0.000 | 0.000 | 69.4 | 1.38 |
| 18.4 | 0.001 | 0.000 | 0.000 | 0.000 | 0.000 | 0.000 | 0.000 | 0.000 | 0.000 | 0.000 | 0.000 | 0.000 | 49.9 | 0.995 |
| 18.6 | 0.031 | 0.000 | 0.000 | 0.000 | 0.000 | 0.000 | 0.003 | 0.001 | 0.000 | 0.000 | 0.000 | 0.000 | 150 | 3 |
| 18.8 | 0.273 | 0.004 | 0.001 | 0.001 | 0.001 | 0.000 | 0.024 | 0.010 | 0.001 | 0.000 | 0.001 | 0.001 | 388 | 7.76 |
| 19.0 | 0.669 | 0.011 | 0.002 | 0.003 | 0.004 | 0.001 | 0.059 | 0.022 | 0.003 | 0.001 | 0.001 | 0.002 | 639 | 12.8 |
| 19.2 | 0.699 | 0.011 | 0.003 | 0.004 | 0.004 | 0.001 | 0.060 | 0.022 | 0.003 | 0.001 | 0.001 | 0.002 | 708 | 14.2 |
| 19.4 | 0.466 | 0.007 | 0.003 | 0.003 | 0.003 | 0.002 | 0.038 | 0.014 | 0.002 | 0.001 | 0.001 | 0.001 | 582 | 11.7 |
| 19.6 | 0.327 | 0.004 | 0.004 | 0.003 | 0.002 | 0.001 | 0.026 | 0.009 | 0.001 | 0.000 | 0.000 | 0.000 | 392 | 7.93 |
| 19.8 | 0.154 | 0.002 | 0.002 | 0.001 | 0.001 | 0.000 | 0.012 | 0.004 | 0.001 | 0.000 | 0.000 | 0.000 | 212 | 4.3 |
| 20.0 | 0.018 | 0.000 | 0.000 | 0.000 | 0.000 | 0.000 | 0.001 | 0.001 | 0.000 | 0.000 | 0.000 | 0.000 | 80.4 | 1.63 |
| 20.8 | 0.005 | 0.000 | 0.000 | 0.000 | 0.000 | 0.002 | 0.000 | 0.000 | 0.000 | 0.000 | 0.000 | 0.000 | 50.8 | 1.54 |
| 21.0 | 0.069 | 0.004 | 0.000 | 0.000 | 0.000 | 0.024 | 0.000 | 0.000 | 0.001 | 0.000 | 0.000 | 0.000 | 148 | 4.49 |
| 21.2 | 0.215 | 0.012 | 0.001 | 0.001 | 0.001 | 0.076 | 0.000 | 0.000 | 0.004 | 0.000 | 0.000 | 0.000 | 260 | 7.89 |
| 21.4 | 0.244 | 0.013 | 0.001 | 0.001 | 0.001 | 0.085 | 0.000 | 0.000 | 0.005 | 0.000 | 0.000 | 0.000 | 289 | 8.74 |
| 21.6 | 0.140 | 0.007 | 0.001 | 0.001 | 0.000 | 0.048 | 0.000 | 0.000 | 0.003 | 0.000 | 0.000 | 0.000 | 205 | 6.2 |
| 21.8 | 0.023 | 0.001 | 0.000 | 0.000 | 0.000 | 0.008 | 0.000 | 0.000 | 0.000 | 0.000 | 0.000 | 0.000 | 90.8 | 2.75 |
| 22.0 | 0.001 | 0.000 | 0.000 | 0.000 | 0.000 | 0.000 | 0.000 | 0.000 | 0.000 | 0.000 | 0.000 | 0.000 | 24.1 | 0.731 |

The peaks at 1.5 keV are below. A peak's place in LAK is the energy that has the same share of the electrons above it.

| Phase | Binding energy (eV) | In LAK (eV) | Height (b/eV per atom) | Made of |
| --- | --- | --- | --- | --- |
| S1 | 1.1 ± <0.1 | 1.1 | 1260 | Ag d 88% |
| S1 | 4.9 ± 0.1 | 4.8 | 1080 | Zn d 92% |
| S1 | 9.6 ± <0.1 | 9.6 | 188 | As s 58%, O s 27% |
| S1 | 17.8 ± 0.4 | 18.2 | 164 | O s 91% |
| S1 | 19.2 ± 0.5 | 19.7 | 708 | O s 90% |
| S1 | 21.3 ± 0.4 | 21.7 | 290 | O s 71%, As s 28% |

### Zn4As2O9, a competing phase

In r²SCAN, on a 4×3×2 mesh, the highest filled level is at 2.6082 eV. The settings and the last cycles are below, and then, as a sample of VASP's projections, those of the highest filled band at the first k-point. The atoms are 72 O, 32 Zn, 16 As, in that order.

```
ENCUT = 500
ISMEAR = 0
SIGMA = 0.03
METAGGA = R2SCAN
LORBIT = 1
RWIGS = 0.85 1.22 1.19

       N       E                     dE             d eps       ncg     rms          rms(c)
DAV:   7    -0.113786129978E+04    0.40661E-04   -0.48509E-03 16048   0.759E-01    0.348E-02
DAV:   8    -0.113786121938E+04    0.80407E-04   -0.10207E-03 17488   0.264E-01
   1 F= -.11378612E+04 E0= -.11378612E+04  d E =-.393837E-33

band   528 # energy    2.58945381 # occ.  2.00000000
ion      s     py     pz     px    dxy    dyz    dz2    dxz  x2-y2    tot
    1  0.000  0.000  0.000  0.000  0.000  0.000  0.000  0.000  0.000  0.000
    2  0.000  0.000  0.000  0.000  0.000  0.000  0.000  0.000  0.000  0.000
    3  0.000  0.000  0.000  0.000  0.000  0.000  0.000  0.000  0.000  0.000
    4  0.000  0.000  0.000  0.000  0.000  0.000  0.000  0.000  0.000  0.000
    5  0.000  0.000  0.000  0.000  0.000  0.000  0.000  0.000  0.000  0.001
    6  0.000  0.000  0.000  0.000  0.000  0.000  0.000  0.000  0.000  0.001
    7  0.000  0.000  0.000  0.000  0.000  0.000  0.000  0.000  0.000  0.001
    8  0.000  0.000  0.000  0.000  0.000  0.000  0.000  0.000  0.000  0.001
    9  0.000  0.000  0.000  0.000  0.000  0.000  0.000  0.000  0.000  0.000
   10  0.000  0.000  0.000  0.000  0.000  0.000  0.000  0.000  0.000  0.000
   11  0.000  0.000  0.000  0.000  0.000  0.000  0.000  0.000  0.000  0.000
   12  0.000  0.000  0.000  0.000  0.000  0.000  0.000  0.000  0.000  0.000
   13  0.000  0.000  0.000  0.001  0.000  0.000  0.000  0.000  0.000  0.001
   14  0.000  0.000  0.000  0.001  0.000  0.000  0.000  0.000  0.000  0.001
   15  0.000  0.000  0.000  0.001  0.000  0.000  0.000  0.000  0.000  0.001
   16  0.000  0.000  0.000  0.001  0.000  0.000  0.000  0.000  0.000  0.001
   17  0.000  0.000  0.001  0.002  0.000  0.000  0.000  0.000  0.000  0.003
   18  0.000  0.000  0.001  0.002  0.000  0.000  0.000  0.000  0.000  0.003
   19  0.000  0.000  0.001  0.002  0.000  0.000  0.000  0.000  0.000  0.003
   20  0.000  0.000  0.001  0.002  0.000  0.000  0.000  0.000  0.000  0.003
   21  0.000  0.013  0.000  0.000  0.000  0.000  0.000  0.000  0.000  0.014
   22  0.000  0.013  0.000  0.000  0.000  0.000  0.000  0.000  0.000  0.014
   23  0.000  0.013  0.000  0.000  0.000  0.000  0.000  0.000  0.000  0.014
   24  0.000  0.013  0.000  0.000  0.000  0.000  0.000  0.000  0.000  0.014
   25  0.000  0.000  0.001  0.003  0.000  0.000  0.000  0.000  0.000  0.004
   26  0.000  0.000  0.001  0.003  0.000  0.000  0.000  0.000  0.000  0.004
   27  0.000  0.000  0.001  0.003  0.000  0.000  0.000  0.000  0.000  0.004
   28  0.000  0.000  0.001  0.003  0.000  0.000  0.000  0.000  0.000  0.004
   29  0.000  0.000  0.000  0.001  0.000  0.000  0.000  0.000  0.000  0.001
   30  0.000  0.000  0.000  0.001  0.000  0.000  0.000  0.000  0.000  0.001
   31  0.000  0.000  0.000  0.001  0.000  0.000  0.000  0.000  0.000  0.001
   32  0.000  0.000  0.000  0.001  0.000  0.000  0.000  0.000  0.000  0.001
   33  0.000  0.001  0.000  0.000  0.000  0.000  0.000  0.000  0.000  0.001
   34  0.000  0.001  0.000  0.000  0.000  0.000  0.000  0.000  0.000  0.001
   35  0.000  0.001  0.000  0.000  0.000  0.000  0.000  0.000  0.000  0.001
   36  0.000  0.001  0.000  0.000  0.000  0.000  0.000  0.000  0.000  0.001
   37  0.000  0.000  0.001  0.002  0.000  0.000  0.000  0.000  0.000  0.003
   38  0.000  0.000  0.001  0.002  0.000  0.000  0.000  0.000  0.000  0.003
   39  0.000  0.000  0.001  0.002  0.000  0.000  0.000  0.000  0.000  0.003
   40  0.000  0.000  0.001  0.002  0.000  0.000  0.000  0.000  0.000  0.003
   41  0.000  0.015  0.000  0.000  0.000  0.000  0.000  0.000  0.000  0.015
   42  0.000  0.015  0.000  0.000  0.000  0.000  0.000  0.000  0.000  0.015
   43  0.000  0.015  0.000  0.000  0.000  0.000  0.000  0.000  0.000  0.015
   44  0.000  0.015  0.000  0.000  0.000  0.000  0.000  0.000  0.000  0.015
   45  0.000  0.000  0.000  0.001  0.000  0.000  0.000  0.000  0.000  0.002
   46  0.000  0.000  0.000  0.001  0.000  0.000  0.000  0.000  0.000  0.002
   47  0.000  0.000  0.000  0.001  0.000  0.000  0.000  0.000  0.000  0.002
   48  0.000  0.000  0.000  0.001  0.000  0.000  0.000  0.000  0.000  0.002
   49  0.000  0.000  0.000  0.000  0.000  0.000  0.000  0.000  0.000  0.000
   50  0.000  0.000  0.000  0.000  0.000  0.000  0.000  0.000  0.000  0.000
   51  0.000  0.000  0.000  0.000  0.000  0.000  0.000  0.000  0.000  0.000
   52  0.000  0.000  0.000  0.000  0.000  0.000  0.000  0.000  0.000  0.000
   53  0.000  0.036  0.000  0.000  0.000  0.000  0.000  0.000  0.000  0.037
   54  0.000  0.036  0.000  0.000  0.000  0.000  0.000  0.000  0.000  0.037
   55  0.000  0.036  0.000  0.000  0.000  0.000  0.000  0.000  0.000  0.037
   56  0.000  0.036  0.000  0.000  0.000  0.000  0.000  0.000  0.000  0.037
   57  0.000  0.046  0.000  0.000  0.000  0.000  0.000  0.000  0.000  0.047
   58  0.000  0.046  0.000  0.000  0.000  0.000  0.000  0.000  0.000  0.047
   59  0.000  0.046  0.000  0.000  0.000  0.000  0.000  0.000  0.000  0.047
   60  0.000  0.046  0.000  0.000  0.000  0.000  0.000  0.000  0.000  0.047
   61  0.000  0.000  0.001  0.001  0.000  0.000  0.000  0.000  0.000  0.002
   62  0.000  0.000  0.001  0.001  0.000  0.000  0.000  0.000  0.000  0.002
   63  0.000  0.000  0.001  0.001  0.000  0.000  0.000  0.000  0.000  0.002
   64  0.000  0.000  0.001  0.001  0.000  0.000  0.000  0.000  0.000  0.002
   65  0.000  0.000  0.002  0.002  0.000  0.000  0.000  0.000  0.000  0.004
   66  0.000  0.000  0.002  0.002  0.000  0.000  0.000  0.000  0.000  0.004
   67  0.000  0.000  0.002  0.002  0.000  0.000  0.000  0.000  0.000  0.004
   68  0.000  0.000  0.002  0.002  0.000  0.000  0.000  0.000  0.000  0.004
   69  0.000  0.005  0.001  0.000  0.000  0.000  0.000  0.000  0.000  0.006
   70  0.000  0.005  0.001  0.000  0.000  0.000  0.000  0.000  0.000  0.006
   71  0.000  0.005  0.001  0.000  0.000  0.000  0.000  0.000  0.000  0.006
   72  0.000  0.005  0.001  0.000  0.000  0.000  0.000  0.000  0.000  0.006
   73  0.000  0.000  0.000  0.000  0.000  0.000  0.000  0.000  0.000  0.000
   74  0.000  0.000  0.000  0.000  0.000  0.000  0.000  0.000  0.000  0.000
   75  0.000  0.000  0.000  0.000  0.000  0.000  0.000  0.000  0.000  0.000
   76  0.000  0.000  0.000  0.000  0.000  0.000  0.000  0.000  0.000  0.000
   77  0.000  0.000  0.000  0.000  0.001  0.001  0.000  0.001  0.004  0.007
   78  0.000  0.000  0.000  0.000  0.001  0.001  0.000  0.001  0.004  0.007
   79  0.000  0.000  0.000  0.000  0.001  0.001  0.000  0.001  0.004  0.007
   80  0.000  0.000  0.000  0.000  0.001  0.001  0.000  0.001  0.004  0.007
   81  0.000  0.000  0.000  0.000  0.001  0.001  0.001  0.000  0.005  0.008
   82  0.000  0.000  0.000  0.000  0.001  0.001  0.001  0.000  0.005  0.008
   83  0.000  0.000  0.000  0.000  0.001  0.001  0.001  0.000  0.005  0.008
   84  0.000  0.000  0.000  0.000  0.001  0.001  0.001  0.000  0.005  0.008
   85  0.000  0.000  0.000  0.000  0.000  0.000  0.000  0.000  0.000  0.000
   86  0.000  0.000  0.000  0.000  0.000  0.000  0.000  0.000  0.000  0.000
   87  0.000  0.000  0.000  0.000  0.000  0.000  0.000  0.000  0.000  0.000
   88  0.000  0.000  0.000  0.000  0.000  0.000  0.000  0.000  0.000  0.000
   89  0.000  0.001  0.000  0.000  0.001  0.014  0.001  0.000  0.000  0.018
   90  0.000  0.001  0.000  0.000  0.001  0.014  0.001  0.000  0.000  0.018
   91  0.000  0.001  0.000  0.000  0.001  0.014  0.001  0.000  0.000  0.018
   92  0.000  0.001  0.000  0.000  0.001  0.014  0.001  0.000  0.000  0.018
   93  0.000  0.000  0.000  0.001  0.004  0.001  0.002  0.002  0.004  0.013
   94  0.000  0.000  0.000  0.001  0.004  0.001  0.002  0.002  0.004  0.013
   95  0.000  0.000  0.000  0.001  0.004  0.001  0.002  0.002  0.004  0.013
   96  0.000  0.000  0.000  0.001  0.004  0.001  0.002  0.002  0.004  0.013
   97  0.000  0.000  0.000  0.000  0.000  0.004  0.001  0.000  0.000  0.007
   98  0.000  0.000  0.000  0.000  0.000  0.004  0.001  0.000  0.000  0.007
   99  0.000  0.000  0.000  0.000  0.000  0.004  0.001  0.000  0.000  0.007
  100  0.000  0.000  0.000  0.000  0.000  0.004  0.001  0.000  0.000  0.007
  101  0.000  0.000  0.000  0.000  0.001  0.001  0.000  0.001  0.005  0.008
  102  0.000  0.000  0.000  0.000  0.001  0.001  0.000  0.001  0.005  0.008
  103  0.000  0.000  0.000  0.000  0.001  0.001  0.000  0.001  0.005  0.008
  104  0.000  0.000  0.000  0.000  0.001  0.001  0.000  0.001  0.005  0.008
  105  0.000  0.000  0.000  0.000  0.000  0.000  0.000  0.000  0.000  0.000
  106  0.000  0.000  0.000  0.000  0.000  0.000  0.000  0.000  0.000  0.000
  107  0.000  0.000  0.000  0.000  0.000  0.000  0.000  0.000  0.000  0.000
  108  0.000  0.000  0.000  0.000  0.000  0.000  0.000  0.000  0.000  0.000
  109  0.000  0.000  0.000  0.000  0.000  0.000  0.000  0.000  0.000  0.000
  110  0.000  0.000  0.000  0.000  0.000  0.000  0.000  0.000  0.000  0.000
  111  0.000  0.000  0.000  0.000  0.000  0.000  0.000  0.000  0.000  0.000
  112  0.000  0.000  0.000  0.000  0.000  0.000  0.000  0.000  0.000  0.000
  113  0.000  0.000  0.000  0.000  0.000  0.000  0.000  0.000  0.000  0.000
  114  0.000  0.000  0.000  0.000  0.000  0.000  0.000  0.000  0.000  0.000
  115  0.000  0.000  0.000  0.000  0.000  0.000  0.000  0.000  0.000  0.000
  116  0.000  0.000  0.000  0.000  0.000  0.000  0.000  0.000  0.000  0.000
  117  0.000  0.000  0.000  0.000  0.000  0.000  0.000  0.000  0.000  0.000
  118  0.000  0.000  0.000  0.000  0.000  0.000  0.000  0.000  0.000  0.000
  119  0.000  0.000  0.000  0.000  0.000  0.000  0.000  0.000  0.000  0.000
  120  0.000  0.000  0.000  0.000  0.000  0.000  0.000  0.000  0.000  0.000
tot    0.006  0.483  0.038  0.058  0.034  0.086  0.022  0.020  0.072  0.820
```

In LAK, on a 4×3×2 mesh, the highest filled level is at 2.7896 eV. The settings and the last cycles are below, and then, as a sample of VASP's projections, those of the highest filled band at the first k-point. The atoms are 72 O, 32 Zn, 16 As, in that order.

```
ENCUT = 500
ISMEAR = 0
SIGMA = 0.03
METAGGA = LAK
LORBIT = 1
RWIGS = 0.85 1.22 1.19

       N       E                     dE             d eps       ncg     rms          rms(c)
DAV:   9     0.139480999508E+03    0.31938E-03   -0.45210E-04 13296   0.290E-01    0.103E-02
DAV:  10     0.139481049406E+03    0.49898E-04   -0.13848E-04 10360   0.100E-01
   1 F= 0.13948105E+03 E0= 0.13948105E+03  d E =-.503886E-15

band   528 # energy    2.77318706 # occ.  2.00000000
ion      s     py     pz     px    dxy    dyz    dz2    dxz  x2-y2    tot
    1  0.000  0.000  0.000  0.000  0.000  0.000  0.000  0.000  0.000  0.000
    2  0.000  0.000  0.000  0.000  0.000  0.000  0.000  0.000  0.000  0.000
    3  0.000  0.000  0.000  0.000  0.000  0.000  0.000  0.000  0.000  0.000
    4  0.000  0.000  0.000  0.000  0.000  0.000  0.000  0.000  0.000  0.000
    5  0.000  0.000  0.000  0.000  0.000  0.000  0.000  0.000  0.000  0.001
    6  0.000  0.000  0.000  0.000  0.000  0.000  0.000  0.000  0.000  0.001
    7  0.000  0.000  0.000  0.000  0.000  0.000  0.000  0.000  0.000  0.001
    8  0.000  0.000  0.000  0.000  0.000  0.000  0.000  0.000  0.000  0.001
    9  0.000  0.000  0.000  0.000  0.000  0.000  0.000  0.000  0.000  0.000
   10  0.000  0.000  0.000  0.000  0.000  0.000  0.000  0.000  0.000  0.000
   11  0.000  0.000  0.000  0.000  0.000  0.000  0.000  0.000  0.000  0.000
   12  0.000  0.000  0.000  0.000  0.000  0.000  0.000  0.000  0.000  0.000
   13  0.000  0.000  0.000  0.001  0.000  0.000  0.000  0.000  0.000  0.001
   14  0.000  0.000  0.000  0.001  0.000  0.000  0.000  0.000  0.000  0.001
   15  0.000  0.000  0.000  0.001  0.000  0.000  0.000  0.000  0.000  0.001
   16  0.000  0.000  0.000  0.001  0.000  0.000  0.000  0.000  0.000  0.001
   17  0.000  0.000  0.001  0.001  0.000  0.000  0.000  0.000  0.000  0.003
   18  0.000  0.000  0.001  0.001  0.000  0.000  0.000  0.000  0.000  0.003
   19  0.000  0.000  0.001  0.001  0.000  0.000  0.000  0.000  0.000  0.003
   20  0.000  0.000  0.001  0.001  0.000  0.000  0.000  0.000  0.000  0.003
   21  0.000  0.013  0.000  0.000  0.000  0.000  0.000  0.000  0.000  0.013
   22  0.000  0.013  0.000  0.000  0.000  0.000  0.000  0.000  0.000  0.013
   23  0.000  0.013  0.000  0.000  0.000  0.000  0.000  0.000  0.000  0.013
   24  0.000  0.013  0.000  0.000  0.000  0.000  0.000  0.000  0.000  0.013
   25  0.000  0.000  0.001  0.002  0.000  0.000  0.000  0.000  0.000  0.003
   26  0.000  0.000  0.001  0.002  0.000  0.000  0.000  0.000  0.000  0.003
   27  0.000  0.000  0.001  0.002  0.000  0.000  0.000  0.000  0.000  0.003
   28  0.000  0.000  0.001  0.002  0.000  0.000  0.000  0.000  0.000  0.003
   29  0.000  0.000  0.000  0.001  0.000  0.000  0.000  0.000  0.000  0.001
   30  0.000  0.000  0.000  0.001  0.000  0.000  0.000  0.000  0.000  0.001
   31  0.000  0.000  0.000  0.001  0.000  0.000  0.000  0.000  0.000  0.001
   32  0.000  0.000  0.000  0.001  0.000  0.000  0.000  0.000  0.000  0.001
   33  0.000  0.001  0.000  0.000  0.000  0.000  0.000  0.000  0.000  0.001
   34  0.000  0.001  0.000  0.000  0.000  0.000  0.000  0.000  0.000  0.001
   35  0.000  0.001  0.000  0.000  0.000  0.000  0.000  0.000  0.000  0.001
   36  0.000  0.001  0.000  0.000  0.000  0.000  0.000  0.000  0.000  0.001
   37  0.000  0.000  0.001  0.001  0.000  0.000  0.000  0.000  0.000  0.003
   38  0.000  0.000  0.001  0.001  0.000  0.000  0.000  0.000  0.000  0.003
   39  0.000  0.000  0.001  0.001  0.000  0.000  0.000  0.000  0.000  0.003
   40  0.000  0.000  0.001  0.001  0.000  0.000  0.000  0.000  0.000  0.003
   41  0.000  0.014  0.000  0.000  0.000  0.000  0.000  0.000  0.000  0.015
   42  0.000  0.014  0.000  0.000  0.000  0.000  0.000  0.000  0.000  0.015
   43  0.000  0.014  0.000  0.000  0.000  0.000  0.000  0.000  0.000  0.015
   44  0.000  0.014  0.000  0.000  0.000  0.000  0.000  0.000  0.000  0.015
   45  0.000  0.000  0.000  0.001  0.000  0.000  0.000  0.000  0.000  0.002
   46  0.000  0.000  0.000  0.001  0.000  0.000  0.000  0.000  0.000  0.002
   47  0.000  0.000  0.000  0.001  0.000  0.000  0.000  0.000  0.000  0.002
   48  0.000  0.000  0.000  0.001  0.000  0.000  0.000  0.000  0.000  0.002
   49  0.000  0.000  0.000  0.000  0.000  0.000  0.000  0.000  0.000  0.000
   50  0.000  0.000  0.000  0.000  0.000  0.000  0.000  0.000  0.000  0.000
   51  0.000  0.000  0.000  0.000  0.000  0.000  0.000  0.000  0.000  0.000
   52  0.000  0.000  0.000  0.000  0.000  0.000  0.000  0.000  0.000  0.000
   53  0.000  0.037  0.000  0.000  0.000  0.000  0.000  0.000  0.000  0.037
   54  0.000  0.037  0.000  0.000  0.000  0.000  0.000  0.000  0.000  0.037
   55  0.000  0.037  0.000  0.000  0.000  0.000  0.000  0.000  0.000  0.037
   56  0.000  0.037  0.000  0.000  0.000  0.000  0.000  0.000  0.000  0.037
   57  0.000  0.047  0.000  0.000  0.000  0.000  0.000  0.000  0.000  0.048
   58  0.000  0.047  0.000  0.000  0.000  0.000  0.000  0.000  0.000  0.048
   59  0.000  0.047  0.000  0.000  0.000  0.000  0.000  0.000  0.000  0.048
   60  0.000  0.047  0.000  0.000  0.000  0.000  0.000  0.000  0.000  0.048
   61  0.000  0.000  0.001  0.001  0.000  0.000  0.000  0.000  0.000  0.002
   62  0.000  0.000  0.001  0.001  0.000  0.000  0.000  0.000  0.000  0.002
   63  0.000  0.000  0.001  0.001  0.000  0.000  0.000  0.000  0.000  0.002
   64  0.000  0.000  0.001  0.001  0.000  0.000  0.000  0.000  0.000  0.002
   65  0.000  0.000  0.002  0.002  0.000  0.000  0.000  0.000  0.000  0.004
   66  0.000  0.000  0.002  0.002  0.000  0.000  0.000  0.000  0.000  0.004
   67  0.000  0.000  0.002  0.002  0.000  0.000  0.000  0.000  0.000  0.004
   68  0.000  0.000  0.002  0.002  0.000  0.000  0.000  0.000  0.000  0.004
   69  0.000  0.005  0.001  0.000  0.000  0.000  0.000  0.000  0.000  0.006
   70  0.000  0.005  0.001  0.000  0.000  0.000  0.000  0.000  0.000  0.006
   71  0.000  0.005  0.001  0.000  0.000  0.000  0.000  0.000  0.000  0.006
   72  0.000  0.005  0.001  0.000  0.000  0.000  0.000  0.000  0.000  0.006
   73  0.000  0.000  0.000  0.000  0.000  0.000  0.000  0.000  0.000  0.000
   74  0.000  0.000  0.000  0.000  0.000  0.000  0.000  0.000  0.000  0.000
   75  0.000  0.000  0.000  0.000  0.000  0.000  0.000  0.000  0.000  0.000
   76  0.000  0.000  0.000  0.000  0.000  0.000  0.000  0.000  0.000  0.000
   77  0.000  0.000  0.000  0.000  0.001  0.001  0.000  0.000  0.004  0.007
   78  0.000  0.000  0.000  0.000  0.001  0.001  0.000  0.000  0.004  0.007
   79  0.000  0.000  0.000  0.000  0.001  0.001  0.000  0.000  0.004  0.007
   80  0.000  0.000  0.000  0.000  0.001  0.001  0.000  0.000  0.004  0.007
   81  0.000  0.000  0.000  0.000  0.001  0.001  0.001  0.000  0.005  0.008
   82  0.000  0.000  0.000  0.000  0.001  0.001  0.001  0.000  0.005  0.008
   83  0.000  0.000  0.000  0.000  0.001  0.001  0.001  0.000  0.005  0.008
   84  0.000  0.000  0.000  0.000  0.001  0.001  0.001  0.000  0.005  0.008
   85  0.000  0.000  0.000  0.000  0.000  0.000  0.000  0.000  0.000  0.000
   86  0.000  0.000  0.000  0.000  0.000  0.000  0.000  0.000  0.000  0.000
   87  0.000  0.000  0.000  0.000  0.000  0.000  0.000  0.000  0.000  0.000
   88  0.000  0.000  0.000  0.000  0.000  0.000  0.000  0.000  0.000  0.000
   89  0.000  0.001  0.000  0.000  0.001  0.014  0.001  0.000  0.000  0.019
   90  0.000  0.001  0.000  0.000  0.001  0.014  0.001  0.000  0.000  0.019
   91  0.000  0.001  0.000  0.000  0.001  0.014  0.001  0.000  0.000  0.019
   92  0.000  0.001  0.000  0.000  0.001  0.014  0.001  0.000  0.000  0.019
   93  0.000  0.000  0.000  0.001  0.004  0.001  0.002  0.002  0.004  0.013
   94  0.000  0.000  0.000  0.001  0.004  0.001  0.002  0.002  0.004  0.013
   95  0.000  0.000  0.000  0.001  0.004  0.001  0.002  0.002  0.004  0.013
   96  0.000  0.000  0.000  0.001  0.004  0.001  0.002  0.002  0.004  0.013
   97  0.000  0.000  0.000  0.000  0.000  0.004  0.001  0.000  0.000  0.007
   98  0.000  0.000  0.000  0.000  0.000  0.004  0.001  0.000  0.000  0.007
   99  0.000  0.000  0.000  0.000  0.000  0.004  0.001  0.000  0.000  0.007
  100  0.000  0.000  0.000  0.000  0.000  0.004  0.001  0.000  0.000  0.007
  101  0.000  0.000  0.000  0.000  0.001  0.001  0.000  0.001  0.005  0.008
  102  0.000  0.000  0.000  0.000  0.001  0.001  0.000  0.001  0.005  0.008
  103  0.000  0.000  0.000  0.000  0.001  0.001  0.000  0.001  0.005  0.008
  104  0.000  0.000  0.000  0.000  0.001  0.001  0.000  0.001  0.005  0.008
  105  0.000  0.000  0.000  0.000  0.000  0.000  0.000  0.000  0.000  0.000
  106  0.000  0.000  0.000  0.000  0.000  0.000  0.000  0.000  0.000  0.000
  107  0.000  0.000  0.000  0.000  0.000  0.000  0.000  0.000  0.000  0.000
  108  0.000  0.000  0.000  0.000  0.000  0.000  0.000  0.000  0.000  0.000
  109  0.000  0.000  0.000  0.000  0.000  0.000  0.000  0.000  0.000  0.000
  110  0.000  0.000  0.000  0.000  0.000  0.000  0.000  0.000  0.000  0.000
  111  0.000  0.000  0.000  0.000  0.000  0.000  0.000  0.000  0.000  0.000
  112  0.000  0.000  0.000  0.000  0.000  0.000  0.000  0.000  0.000  0.000
  113  0.000  0.000  0.000  0.000  0.000  0.000  0.000  0.000  0.000  0.000
  114  0.000  0.000  0.000  0.000  0.000  0.000  0.000  0.000  0.000  0.000
  115  0.000  0.000  0.000  0.000  0.000  0.000  0.000  0.000  0.000  0.000
  116  0.000  0.000  0.000  0.000  0.000  0.000  0.000  0.000  0.000  0.000
  117  0.000  0.000  0.000  0.000  0.000  0.000  0.000  0.000  0.000  0.000
  118  0.000  0.000  0.000  0.000  0.000  0.000  0.000  0.000  0.000  0.000
  119  0.000  0.000  0.000  0.000  0.000  0.000  0.000  0.000  0.000  0.000
  120  0.000  0.000  0.000  0.000  0.000  0.000  0.000  0.000  0.000  0.000
tot    0.006  0.484  0.036  0.055  0.034  0.089  0.023  0.019  0.073  0.818
```

The filled states of r²SCAN, per eV and atom, summed from VASP's projections with a Gaussian of standard deviation 0.15 eV, and the two spectra in barns per eV and atom, are below. Rows with next to no filled states are left out.

| Binding energy (eV) | O s | O p | Zn s | Zn p | Zn d | As s | As p | As d | At 1.5 keV | At 6 keV |
| --- | --- | --- | --- | --- | --- | --- | --- | --- | --- | --- |
| -0.4 | 0.000 | 0.000 | 0.000 | 0.000 | 0.000 | 0.000 | 0.000 | 0.000 | 4 | 0.0258 |
| -0.2 | 0.000 | 0.010 | 0.000 | 0.000 | 0.004 | 0.000 | 0.000 | 0.000 | 16.6 | 0.108 |
| 0.0 | 0.000 | 0.061 | 0.001 | 0.002 | 0.026 | 0.000 | 0.000 | 0.000 | 44.8 | 0.294 |
| 0.2 | 0.001 | 0.147 | 0.001 | 0.004 | 0.061 | 0.000 | 0.000 | 0.001 | 86.4 | 0.572 |
| 0.4 | 0.002 | 0.244 | 0.002 | 0.007 | 0.098 | 0.000 | 0.001 | 0.003 | 130 | 0.87 |
| 0.6 | 0.002 | 0.328 | 0.003 | 0.008 | 0.120 | 0.000 | 0.001 | 0.005 | 164 | 1.11 |
| 0.8 | 0.003 | 0.428 | 0.003 | 0.009 | 0.125 | 0.000 | 0.002 | 0.007 | 185 | 1.27 |
| 1.0 | 0.003 | 0.530 | 0.003 | 0.011 | 0.130 | 0.000 | 0.002 | 0.008 | 200 | 1.39 |
| 1.2 | 0.004 | 0.580 | 0.004 | 0.012 | 0.133 | 0.001 | 0.003 | 0.011 | 208 | 1.49 |
| 1.4 | 0.004 | 0.564 | 0.004 | 0.013 | 0.130 | 0.001 | 0.004 | 0.013 | 209 | 1.57 |
| 1.6 | 0.005 | 0.511 | 0.005 | 0.014 | 0.126 | 0.001 | 0.004 | 0.015 | 207 | 1.63 |
| 1.8 | 0.005 | 0.468 | 0.006 | 0.015 | 0.125 | 0.001 | 0.005 | 0.015 | 206 | 1.69 |
| 2.0 | 0.006 | 0.416 | 0.006 | 0.016 | 0.127 | 0.001 | 0.006 | 0.015 | 207 | 1.76 |
| 2.2 | 0.006 | 0.362 | 0.006 | 0.016 | 0.130 | 0.001 | 0.007 | 0.014 | 212 | 1.87 |
| 2.4 | 0.007 | 0.339 | 0.008 | 0.017 | 0.141 | 0.001 | 0.008 | 0.014 | 222 | 2.03 |
| 2.6 | 0.008 | 0.314 | 0.010 | 0.017 | 0.153 | 0.001 | 0.009 | 0.013 | 235 | 2.18 |
| 2.8 | 0.008 | 0.278 | 0.011 | 0.015 | 0.165 | 0.001 | 0.010 | 0.012 | 252 | 2.34 |
| 3.0 | 0.009 | 0.237 | 0.011 | 0.014 | 0.184 | 0.001 | 0.011 | 0.010 | 286 | 2.58 |
| 3.2 | 0.010 | 0.211 | 0.011 | 0.013 | 0.239 | 0.001 | 0.016 | 0.008 | 352 | 3.01 |
| 3.4 | 0.013 | 0.196 | 0.011 | 0.012 | 0.334 | 0.002 | 0.023 | 0.007 | 456 | 3.65 |
| 3.6 | 0.014 | 0.180 | 0.011 | 0.010 | 0.455 | 0.002 | 0.025 | 0.005 | 597 | 4.43 |
| 3.8 | 0.012 | 0.166 | 0.013 | 0.010 | 0.604 | 0.003 | 0.023 | 0.004 | 797 | 5.41 |
| 4.0 | 0.010 | 0.154 | 0.014 | 0.008 | 0.876 | 0.003 | 0.021 | 0.003 | 1080 | 6.7 |
| 4.2 | 0.008 | 0.146 | 0.013 | 0.007 | 1.301 | 0.003 | 0.018 | 0.003 | 1360 | 7.91 |
| 4.4 | 0.005 | 0.151 | 0.011 | 0.006 | 1.476 | 0.003 | 0.013 | 0.004 | 1470 | 8.25 |
| 4.6 | 0.004 | 0.180 | 0.010 | 0.007 | 1.222 | 0.002 | 0.011 | 0.006 | 1340 | 7.51 |
| 4.8 | 0.003 | 0.204 | 0.011 | 0.009 | 0.893 | 0.002 | 0.011 | 0.007 | 1120 | 6.45 |
| 5.0 | 0.002 | 0.233 | 0.012 | 0.010 | 0.802 | 0.001 | 0.012 | 0.007 | 969 | 5.8 |
| 5.2 | 0.002 | 0.263 | 0.016 | 0.009 | 0.783 | 0.001 | 0.014 | 0.007 | 869 | 5.48 |
| 5.4 | 0.003 | 0.261 | 0.021 | 0.009 | 0.640 | 0.001 | 0.018 | 0.006 | 732 | 5.01 |
| 5.6 | 0.004 | 0.222 | 0.018 | 0.007 | 0.417 | 0.001 | 0.028 | 0.004 | 554 | 4.28 |
| 5.8 | 0.006 | 0.191 | 0.009 | 0.005 | 0.237 | 0.001 | 0.045 | 0.003 | 405 | 3.68 |
| 6.0 | 0.007 | 0.211 | 0.007 | 0.005 | 0.185 | 0.001 | 0.062 | 0.002 | 325 | 3.5 |
| 6.2 | 0.007 | 0.225 | 0.010 | 0.006 | 0.164 | 0.001 | 0.068 | 0.002 | 291 | 3.6 |
| 6.4 | 0.007 | 0.234 | 0.014 | 0.007 | 0.128 | 0.001 | 0.072 | 0.003 | 267 | 3.76 |
| 6.6 | 0.006 | 0.251 | 0.020 | 0.008 | 0.105 | 0.001 | 0.078 | 0.003 | 233 | 3.68 |
| 6.8 | 0.004 | 0.204 | 0.022 | 0.006 | 0.071 | 0.001 | 0.064 | 0.002 | 173 | 2.97 |
| 7.0 | 0.001 | 0.082 | 0.010 | 0.002 | 0.025 | 0.000 | 0.026 | 0.001 | 95 | 1.73 |
| 7.2 | 0.000 | 0.011 | 0.001 | 0.000 | 0.003 | 0.000 | 0.003 | 0.000 | 34.9 | 0.66 |
| 7.4 | 0.000 | 0.000 | 0.000 | 0.000 | 0.000 | 0.000 | 0.000 | 0.000 | 7.98 | 0.154 |
| 8.6 | 0.000 | 0.001 | 0.000 | 0.000 | 0.000 | 0.001 | 0.000 | 0.000 | 12.1 | 0.489 |
| 8.8 | 0.005 | 0.009 | 0.000 | 0.000 | 0.002 | 0.009 | 0.000 | 0.000 | 43.2 | 1.75 |
| 9.0 | 0.023 | 0.045 | 0.002 | 0.002 | 0.008 | 0.044 | 0.001 | 0.000 | 99.1 | 4.02 |
| 9.2 | 0.044 | 0.086 | 0.004 | 0.003 | 0.015 | 0.084 | 0.001 | 0.000 | 155 | 6.31 |
| 9.4 | 0.047 | 0.095 | 0.005 | 0.004 | 0.015 | 0.093 | 0.001 | 0.000 | 177 | 7.28 |
| 9.6 | 0.041 | 0.090 | 0.006 | 0.004 | 0.012 | 0.087 | 0.001 | 0.000 | 154 | 6.41 |
| 9.8 | 0.021 | 0.047 | 0.004 | 0.002 | 0.006 | 0.045 | 0.000 | 0.000 | 97.8 | 4.11 |
| 10.0 | 0.004 | 0.009 | 0.001 | 0.000 | 0.001 | 0.008 | 0.000 | 0.000 | 41.5 | 1.76 |
| 10.2 | 0.000 | 0.000 | 0.000 | 0.000 | 0.000 | 0.000 | 0.000 | 0.000 | 11.1 | 0.472 |
| 17.0 | 0.001 | 0.000 | 0.000 | 0.000 | 0.000 | 0.000 | 0.000 | 0.000 | 16.4 | 0.321 |
| 17.2 | 0.026 | 0.000 | 0.000 | 0.001 | 0.001 | 0.000 | 0.000 | 0.000 | 51.2 | 1 |
| 17.4 | 0.114 | 0.000 | 0.002 | 0.003 | 0.004 | 0.000 | 0.000 | 0.000 | 89.2 | 1.75 |
| 17.6 | 0.088 | 0.000 | 0.002 | 0.003 | 0.003 | 0.000 | 0.000 | 0.000 | 98.4 | 1.94 |
| 17.8 | 0.050 | 0.000 | 0.001 | 0.002 | 0.002 | 0.000 | 0.000 | 0.000 | 98.5 | 1.95 |
| 18.0 | 0.124 | 0.000 | 0.003 | 0.004 | 0.004 | 0.000 | 0.000 | 0.000 | 116 | 2.31 |
| 18.2 | 0.081 | 0.000 | 0.002 | 0.002 | 0.002 | 0.000 | 0.002 | 0.001 | 162 | 3.23 |
| 18.4 | 0.159 | 0.002 | 0.001 | 0.001 | 0.002 | 0.000 | 0.013 | 0.005 | 299 | 5.97 |
| 18.6 | 0.457 | 0.006 | 0.001 | 0.003 | 0.004 | 0.001 | 0.040 | 0.015 | 540 | 10.8 |
| 18.8 | 0.728 | 0.009 | 0.003 | 0.006 | 0.005 | 0.002 | 0.063 | 0.023 | 748 | 15 |
| 19.0 | 0.762 | 0.009 | 0.006 | 0.007 | 0.005 | 0.002 | 0.064 | 0.024 | 759 | 15.3 |
| 19.2 | 0.475 | 0.005 | 0.006 | 0.004 | 0.002 | 0.001 | 0.038 | 0.014 | 561 | 11.4 |
| 19.4 | 0.192 | 0.002 | 0.003 | 0.001 | 0.001 | 0.001 | 0.014 | 0.006 | 298 | 6.06 |
| 19.6 | 0.029 | 0.000 | 0.001 | 0.000 | 0.000 | 0.000 | 0.002 | 0.001 | 110 | 2.24 |
| 19.8 | 0.001 | 0.000 | 0.000 | 0.000 | 0.000 | 0.000 | 0.000 | 0.000 | 26.2 | 0.538 |
| 20.4 | 0.002 | 0.000 | 0.000 | 0.000 | 0.000 | 0.001 | 0.000 | 0.000 | 35 | 1.06 |
| 20.6 | 0.042 | 0.002 | 0.000 | 0.000 | 0.000 | 0.015 | 0.000 | 0.000 | 113 | 3.41 |
| 20.8 | 0.172 | 0.009 | 0.001 | 0.001 | 0.001 | 0.059 | 0.000 | 0.000 | 222 | 6.73 |
| 21.0 | 0.226 | 0.011 | 0.001 | 0.001 | 0.001 | 0.078 | 0.000 | 0.000 | 287 | 8.68 |
| 21.2 | 0.200 | 0.010 | 0.002 | 0.001 | 0.000 | 0.069 | 0.000 | 0.000 | 255 | 7.73 |
| 21.4 | 0.091 | 0.004 | 0.001 | 0.000 | 0.000 | 0.031 | 0.000 | 0.000 | 156 | 4.72 |
| 21.6 | 0.012 | 0.001 | 0.000 | 0.000 | 0.000 | 0.004 | 0.000 | 0.000 | 61.4 | 1.86 |
| 21.8 | 0.000 | 0.000 | 0.000 | 0.000 | 0.000 | 0.000 | 0.000 | 0.000 | 14.8 | 0.449 |

The peaks at 1.5 keV are below. A peak's place in LAK is the energy that has the same share of the electrons above it.

| Phase | Binding energy (eV) | In LAK (eV) | Height (b/eV per atom) | Made of |
| --- | --- | --- | --- | --- |
| Zn4As2O9 | 4.4 ± <0.1 | 4.4 | 1470 | Zn d 96% |
| Zn4As2O9 | 9.4 ± <0.1 | 9.4 | 177 | As s 58%, O s 26% |
| Zn4As2O9 | 18.9 ± 0.5 | 19.4 | 784 | O s 91% |
| Zn4As2O9 | 21.0 ± 0.4 | 21.4 | 287 | O s 71%, As s 28% |

### Ag3AsO4, a competing phase

In r²SCAN, on a 6×6×6 mesh, the Fermi level is at 3.8458 eV. The settings and the last cycles are below, and then, as a sample of VASP's projections, those of the highest filled band at the first k-point. The atoms are 8 O, 2 As, 6 Ag, in that order.

```
ENCUT = 500
ISMEAR = 0
SIGMA = 0.1
METAGGA = R2SCAN
LORBIT = 1
RWIGS = 0.85 1.19 1.45

       N       E                     dE             d eps       ncg     rms          rms(c)
DAV:   6    -0.205007910511E+03   -0.33021E-04   -0.14598E-04  5240   0.857E-02    0.199E-02
DAV:   7    -0.205007913956E+03   -0.34454E-05   -0.10219E-05  2952   0.515E-02
   1 F= -.20500791E+03 E0= -.20500727E+03  d E =-.129290E-02

band    97 # energy    3.79677945 # occ.  1.51209924
ion      s     py     pz     px    dxy    dyz    dz2    dxz  x2-y2  fy3x2   fxyz   fyz2    fz3   fxz2   fzx2    fx3    tot
    1  0.018  0.001  0.001  0.001  0.000  0.000  0.000  0.000  0.000  0.000  0.000  0.000  0.000  0.000  0.000  0.000  0.020
    2  0.018  0.001  0.001  0.001  0.000  0.000  0.000  0.000  0.000  0.000  0.000  0.000  0.000  0.000  0.000  0.000  0.020
    3  0.018  0.001  0.001  0.001  0.000  0.000  0.000  0.000  0.000  0.000  0.000  0.000  0.000  0.000  0.000  0.000  0.020
    4  0.018  0.001  0.001  0.001  0.000  0.000  0.000  0.000  0.000  0.000  0.000  0.000  0.000  0.000  0.000  0.000  0.020
    5  0.018  0.001  0.001  0.001  0.000  0.000  0.000  0.000  0.000  0.000  0.000  0.000  0.000  0.000  0.000  0.000  0.020
    6  0.018  0.001  0.001  0.001  0.000  0.000  0.000  0.000  0.000  0.000  0.000  0.000  0.000  0.000  0.000  0.000  0.020
    7  0.018  0.001  0.001  0.001  0.000  0.000  0.000  0.000  0.000  0.000  0.000  0.000  0.000  0.000  0.000  0.000  0.020
    8  0.018  0.001  0.001  0.001  0.000  0.000  0.000  0.000  0.000  0.000  0.000  0.000  0.000  0.000  0.000  0.000  0.020
    9  0.023  0.000  0.000  0.000  0.000  0.000  0.000  0.000  0.000  0.000  0.007  0.000  0.000  0.000  0.000  0.000  0.030
   10  0.023  0.000  0.000  0.000  0.000  0.000  0.000  0.000  0.000  0.000  0.007  0.000  0.000  0.000  0.000  0.000  0.030
   11  0.044  0.000  0.000  0.000  0.000  0.000  0.004  0.000  0.012  0.000  0.000  0.000  0.000  0.000  0.000  0.000  0.061
   12  0.044  0.000  0.000  0.000  0.000  0.000  0.004  0.000  0.012  0.000  0.000  0.000  0.000  0.000  0.000  0.000  0.061
   13  0.044  0.000  0.000  0.000  0.000  0.000  0.017  0.000  0.000  0.000  0.000  0.000  0.000  0.000  0.000  0.000  0.061
   14  0.044  0.000  0.000  0.000  0.000  0.000  0.004  0.000  0.012  0.000  0.000  0.000  0.000  0.000  0.000  0.000  0.061
   15  0.044  0.000  0.000  0.000  0.000  0.000  0.017  0.000  0.000  0.000  0.000  0.000  0.000  0.000  0.000  0.000  0.061
   16  0.044  0.000  0.000  0.000  0.000  0.000  0.004  0.000  0.012  0.000  0.000  0.000  0.000  0.000  0.000  0.000  0.061
tot    0.451  0.005  0.005  0.005  0.000  0.000  0.050  0.000  0.050  0.000  0.014  0.000  0.000  0.000  0.000  0.000  0.582
```

In LAK, on a 6×6×6 mesh, the Fermi level is at 4.1086 eV. The settings and the last cycles are below, and then, as a sample of VASP's projections, those of the highest filled band at the first k-point. The atoms are 8 O, 2 As, 6 Ag, in that order.

```
ENCUT = 500
ISMEAR = 0
SIGMA = 0.1
METAGGA = LAK
LORBIT = 1
RWIGS = 0.85 1.19 1.45

       N       E                     dE             d eps       ncg     rms          rms(c)
DAV:   6     0.148970459835E+03   -0.13246E-03   -0.56636E-04  6016   0.153E-01    0.287E-02
DAV:   7     0.148970462938E+03    0.31031E-05   -0.40547E-05  3696   0.550E-02
   1 F= 0.14897046E+03 E0= 0.14897053E+03  d E =-.129620E-03

band    96 # energy    3.80234584 # occ.  1.99998519
ion      s     py     pz     px    dxy    dyz    dz2    dxz  x2-y2  fy3x2   fxyz   fyz2    fz3   fxz2   fzx2    fx3    tot
    1  0.000  0.016  0.006  0.037  0.000  0.000  0.000  0.000  0.000  0.000  0.000  0.000  0.000  0.000  0.000  0.000  0.060
    2  0.001  0.021  0.003  0.002  0.000  0.000  0.000  0.000  0.000  0.000  0.000  0.000  0.000  0.000  0.000  0.000  0.028
    3  0.001  0.021  0.003  0.002  0.000  0.000  0.000  0.000  0.000  0.000  0.000  0.000  0.000  0.000  0.000  0.000  0.028
    4  0.000  0.002  0.019  0.039  0.000  0.000  0.000  0.000  0.000  0.000  0.000  0.000  0.000  0.000  0.000  0.000  0.060
    5  0.000  0.002  0.019  0.039  0.000  0.000  0.000  0.000  0.000  0.000  0.000  0.000  0.000  0.000  0.000  0.000  0.060
    6  0.000  0.016  0.007  0.037  0.000  0.000  0.000  0.000  0.000  0.000  0.000  0.000  0.000  0.000  0.000  0.000  0.060
    7  0.001  0.001  0.026  0.000  0.000  0.000  0.000  0.000  0.000  0.000  0.000  0.000  0.000  0.000  0.000  0.000  0.028
    8  0.001  0.001  0.026  0.000  0.000  0.000  0.000  0.000  0.000  0.000  0.000  0.000  0.000  0.000  0.000  0.000  0.028
    9  0.000  0.001  0.000  0.000  0.000  0.000  0.000  0.000  0.000  0.000  0.000  0.002  0.000  0.000  0.001  0.000  0.005
   10  0.000  0.001  0.000  0.000  0.000  0.000  0.000  0.000  0.000  0.001  0.000  0.001  0.000  0.000  0.001  0.000  0.005
   11  0.000  0.000  0.000  0.000  0.007  0.000  0.000  0.004  0.000  0.000  0.000  0.000  0.000  0.000  0.000  0.000  0.012
   12  0.000  0.000  0.000  0.000  0.002  0.000  0.000  0.010  0.000  0.000  0.000  0.000  0.000  0.000  0.000  0.000  0.012
   13  0.000  0.000  0.000  0.000  0.043  0.000  0.000  0.007  0.049  0.000  0.000  0.000  0.000  0.000  0.000  0.000  0.100
   14  0.000  0.001  0.000  0.000  0.004  0.000  0.060  0.071  0.020  0.000  0.000  0.000  0.000  0.000  0.000  0.000  0.157
   15  0.000  0.000  0.000  0.000  0.043  0.000  0.000  0.007  0.049  0.000  0.000  0.000  0.000  0.000  0.000  0.000  0.100
   16  0.000  0.001  0.000  0.000  0.004  0.000  0.060  0.071  0.020  0.000  0.000  0.000  0.000  0.000  0.000  0.000  0.157
tot    0.005  0.082  0.111  0.156  0.104  0.002  0.121  0.171  0.138  0.003  0.000  0.003  0.001  0.000  0.002  0.000  0.900
```

The filled states of r²SCAN, per eV and atom, summed from VASP's projections with a Gaussian of standard deviation 0.15 eV, and the two spectra in barns per eV and atom, are below. Rows with next to no filled states are left out.

| Binding energy (eV) | O s | O p | As s | As p | As d | As f | Ag s | Ag p | Ag d | Ag f | At 1.5 keV | At 6 keV |
| --- | --- | --- | --- | --- | --- | --- | --- | --- | --- | --- | --- | --- |
| -0.2 | 0.000 | 0.002 | 0.000 | 0.000 | 0.000 | 0.000 | 0.000 | 0.000 | 0.003 | 0.000 | 63 | 0.739 |
| 0.0 | 0.000 | 0.029 | 0.000 | 0.000 | 0.000 | 0.001 | 0.000 | 0.000 | 0.046 | 0.000 | 227 | 2.66 |
| 0.2 | 0.002 | 0.135 | 0.000 | 0.001 | 0.001 | 0.002 | 0.001 | 0.002 | 0.228 | 0.001 | 523 | 6.13 |
| 0.4 | 0.004 | 0.223 | 0.000 | 0.003 | 0.004 | 0.004 | 0.002 | 0.004 | 0.421 | 0.001 | 834 | 9.82 |
| 0.6 | 0.008 | 0.213 | 0.001 | 0.004 | 0.006 | 0.003 | 0.003 | 0.005 | 0.489 | 0.001 | 1020 | 12.1 |
| 0.8 | 0.011 | 0.183 | 0.002 | 0.005 | 0.007 | 0.002 | 0.003 | 0.006 | 0.518 | 0.001 | 1050 | 12.5 |
| 1.0 | 0.010 | 0.110 | 0.002 | 0.004 | 0.005 | 0.001 | 0.003 | 0.005 | 0.402 | 0.000 | 978 | 11.7 |
| 1.2 | 0.006 | 0.068 | 0.001 | 0.003 | 0.002 | 0.001 | 0.003 | 0.003 | 0.351 | 0.000 | 1050 | 12.6 |
| 1.4 | 0.005 | 0.106 | 0.001 | 0.004 | 0.002 | 0.001 | 0.004 | 0.006 | 0.558 | 0.001 | 1520 | 18.1 |
| 1.6 | 0.005 | 0.237 | 0.001 | 0.005 | 0.005 | 0.003 | 0.009 | 0.013 | 1.065 | 0.002 | 2350 | 27.9 |
| 1.8 | 0.007 | 0.266 | 0.001 | 0.007 | 0.008 | 0.003 | 0.012 | 0.015 | 1.528 | 0.003 | 3260 | 38.5 |
| 2.0 | 0.009 | 0.177 | 0.001 | 0.009 | 0.005 | 0.001 | 0.012 | 0.011 | 1.909 | 0.002 | 3940 | 46.5 |
| 2.2 | 0.006 | 0.109 | 0.002 | 0.008 | 0.003 | 0.001 | 0.011 | 0.008 | 2.103 | 0.001 | 4120 | 48.4 |
| 2.4 | 0.003 | 0.077 | 0.001 | 0.005 | 0.002 | 0.001 | 0.008 | 0.007 | 1.793 | 0.001 | 3620 | 42.5 |
| 2.6 | 0.002 | 0.060 | 0.001 | 0.003 | 0.001 | 0.001 | 0.006 | 0.007 | 1.210 | 0.001 | 2660 | 31.3 |
| 2.8 | 0.001 | 0.031 | 0.001 | 0.001 | 0.001 | 0.000 | 0.006 | 0.005 | 0.636 | 0.000 | 1710 | 20.3 |
| 3.0 | 0.000 | 0.022 | 0.000 | 0.000 | 0.000 | 0.000 | 0.010 | 0.003 | 0.402 | 0.000 | 1150 | 13.9 |
| 3.2 | 0.000 | 0.066 | 0.000 | 0.001 | 0.001 | 0.001 | 0.014 | 0.004 | 0.429 | 0.001 | 1000 | 12.3 |
| 3.4 | 0.001 | 0.243 | 0.000 | 0.002 | 0.003 | 0.004 | 0.016 | 0.011 | 0.475 | 0.002 | 1010 | 12.5 |
| 3.6 | 0.001 | 0.479 | 0.000 | 0.004 | 0.007 | 0.007 | 0.014 | 0.022 | 0.443 | 0.005 | 974 | 12.1 |
| 3.8 | 0.001 | 0.486 | 0.000 | 0.004 | 0.010 | 0.007 | 0.012 | 0.022 | 0.353 | 0.004 | 883 | 11.1 |
| 4.0 | 0.001 | 0.484 | 0.000 | 0.007 | 0.019 | 0.006 | 0.009 | 0.020 | 0.317 | 0.003 | 827 | 10.4 |
| 4.2 | 0.001 | 0.552 | 0.001 | 0.009 | 0.026 | 0.006 | 0.012 | 0.021 | 0.364 | 0.003 | 817 | 10.4 |
| 4.4 | 0.001 | 0.538 | 0.001 | 0.008 | 0.027 | 0.005 | 0.018 | 0.019 | 0.343 | 0.002 | 770 | 9.99 |
| 4.6 | 0.001 | 0.460 | 0.000 | 0.005 | 0.025 | 0.003 | 0.025 | 0.016 | 0.254 | 0.002 | 669 | 9.07 |
| 4.8 | 0.002 | 0.470 | 0.000 | 0.005 | 0.026 | 0.002 | 0.039 | 0.014 | 0.239 | 0.002 | 543 | 7.81 |
| 5.0 | 0.001 | 0.334 | 0.000 | 0.003 | 0.018 | 0.001 | 0.041 | 0.007 | 0.152 | 0.001 | 376 | 5.77 |
| 5.2 | 0.000 | 0.134 | 0.000 | 0.001 | 0.007 | 0.000 | 0.023 | 0.002 | 0.051 | 0.001 | 195 | 3.21 |
| 5.4 | 0.000 | 0.025 | 0.000 | 0.000 | 0.001 | 0.000 | 0.005 | 0.000 | 0.008 | 0.000 | 73.1 | 1.29 |
| 5.6 | 0.000 | 0.004 | 0.000 | 0.001 | 0.000 | 0.000 | 0.000 | 0.000 | 0.001 | 0.000 | 33.1 | 0.624 |
| 5.8 | 0.002 | 0.037 | 0.000 | 0.013 | 0.000 | 0.000 | 0.000 | 0.001 | 0.004 | 0.000 | 59.4 | 1.12 |
| 6.0 | 0.009 | 0.149 | 0.000 | 0.052 | 0.001 | 0.000 | 0.002 | 0.003 | 0.019 | 0.001 | 131 | 2.46 |
| 6.2 | 0.015 | 0.265 | 0.000 | 0.092 | 0.001 | 0.000 | 0.004 | 0.006 | 0.040 | 0.002 | 215 | 4.04 |
| 6.4 | 0.018 | 0.326 | 0.001 | 0.113 | 0.002 | 0.000 | 0.007 | 0.009 | 0.053 | 0.002 | 280 | 5.28 |
| 6.6 | 0.020 | 0.368 | 0.001 | 0.129 | 0.001 | 0.000 | 0.012 | 0.010 | 0.060 | 0.002 | 301 | 5.75 |
| 6.8 | 0.017 | 0.334 | 0.000 | 0.119 | 0.001 | 0.000 | 0.013 | 0.009 | 0.057 | 0.001 | 257 | 4.93 |
| 7.0 | 0.007 | 0.139 | 0.000 | 0.050 | 0.000 | 0.000 | 0.007 | 0.003 | 0.025 | 0.000 | 155 | 2.99 |
| 7.2 | 0.001 | 0.021 | 0.000 | 0.008 | 0.000 | 0.000 | 0.001 | 0.000 | 0.004 | 0.000 | 61.2 | 1.19 |
| 7.4 | 0.000 | 0.001 | 0.000 | 0.000 | 0.000 | 0.000 | 0.000 | 0.000 | 0.000 | 0.000 | 15.1 | 0.294 |
| 9.4 | 0.002 | 0.003 | 0.003 | 0.000 | 0.000 | 0.000 | 0.000 | 0.000 | 0.000 | 0.000 | 52.2 | 2.2 |
| 9.6 | 0.029 | 0.047 | 0.052 | 0.000 | 0.000 | 0.000 | 0.001 | 0.002 | 0.003 | 0.001 | 149 | 6.25 |
| 9.8 | 0.098 | 0.158 | 0.176 | 0.000 | 0.000 | 0.000 | 0.005 | 0.005 | 0.011 | 0.001 | 236 | 9.86 |
| 10.0 | 0.069 | 0.111 | 0.123 | 0.000 | 0.000 | 0.000 | 0.003 | 0.003 | 0.010 | 0.001 | 208 | 8.66 |
| 10.2 | 0.011 | 0.017 | 0.019 | 0.000 | 0.000 | 0.000 | 0.000 | 0.000 | 0.002 | 0.000 | 103 | 4.24 |
| 10.4 | 0.000 | 0.001 | 0.001 | 0.000 | 0.000 | 0.000 | 0.000 | 0.000 | 0.000 | 0.000 | 28.4 | 1.16 |
| 19.2 | 0.004 | 0.000 | 0.000 | 0.000 | 0.000 | 0.000 | 0.000 | 0.000 | 0.000 | 0.000 | 123 | 2.47 |
| 19.4 | 0.145 | 0.003 | 0.000 | 0.012 | 0.005 | 0.001 | 0.000 | 0.001 | 0.001 | 0.000 | 448 | 8.97 |
| 19.6 | 0.981 | 0.017 | 0.000 | 0.084 | 0.032 | 0.004 | 0.004 | 0.007 | 0.008 | 0.002 | 887 | 17.8 |
| 19.8 | 1.220 | 0.021 | 0.000 | 0.105 | 0.039 | 0.005 | 0.006 | 0.008 | 0.009 | 0.002 | 959 | 19.2 |
| 20.0 | 0.281 | 0.005 | 0.000 | 0.024 | 0.009 | 0.001 | 0.002 | 0.002 | 0.002 | 0.000 | 567 | 11.4 |
| 20.2 | 0.012 | 0.000 | 0.000 | 0.001 | 0.000 | 0.000 | 0.000 | 0.000 | 0.000 | 0.000 | 183 | 3.66 |
| 21.4 | 0.005 | 0.000 | 0.002 | 0.000 | 0.000 | 0.000 | 0.000 | 0.000 | 0.000 | 0.000 | 72.5 | 2.21 |
| 21.6 | 0.095 | 0.006 | 0.034 | 0.000 | 0.000 | 0.002 | 0.000 | 0.001 | 0.001 | 0.000 | 210 | 6.41 |
| 21.8 | 0.342 | 0.020 | 0.123 | 0.000 | 0.000 | 0.007 | 0.001 | 0.002 | 0.002 | 0.000 | 331 | 10.1 |
| 22.0 | 0.223 | 0.013 | 0.080 | 0.000 | 0.000 | 0.004 | 0.001 | 0.001 | 0.001 | 0.000 | 284 | 8.68 |
| 22.2 | 0.027 | 0.002 | 0.010 | 0.000 | 0.000 | 0.001 | 0.000 | 0.000 | 0.000 | 0.000 | 133 | 4.07 |
| 22.4 | 0.001 | 0.000 | 0.000 | 0.000 | 0.000 | 0.000 | 0.000 | 0.000 | 0.000 | 0.000 | 34 | 1.04 |

The peaks at 1.5 keV are below. A peak's place in LAK is the energy that has the same share of the electrons above it.

| Phase | Binding energy (eV) | In LAK (eV) | Height (b/eV per atom) | Made of |
| --- | --- | --- | --- | --- |
| Ag3AsO4 | 2.2 ± 0.1 | 2.3 | 4120 | Ag d 99% |
| Ag3AsO4 | 6.6 ± <0.1 | 6.6 | 301 | As p 41%, Ag d 39% |
| Ag3AsO4 | 19.7 ± 0.5 | 20.2 | 995 | O s 90% |
| Ag3AsO4 | 21.8 ± 0.4 | 22.2 | 331 | O s 70%, As s 28% |

### Zn7As2O12, a competing phase

In r²SCAN, on a 5×4×3 mesh, the highest filled level is at 4.6603 eV. The settings and the last cycles are below, and then, as a sample of VASP's projections, those of the highest filled band at the first k-point. The atoms are 24 O, 14 Zn, 4 As, in that order.

```
ENCUT = 500
ISMEAR = 0
SIGMA = 0.03
METAGGA = R2SCAN
LORBIT = 1
RWIGS = 0.85 1.22 1.19

       N       E                     dE             d eps       ncg     rms          rms(c)
DAV:   8    -0.393661955446E+03    0.38534E-05   -0.43855E-04 14488   0.285E-01    0.137E-02
DAV:   9    -0.393661939248E+03    0.16199E-04   -0.42935E-05  9144   0.140E-01
   1 F= -.39366194E+03 E0= -.39366194E+03  d E =-.180698E-30

band   186 # energy    4.64981028 # occ.  2.00000000
ion      s     py     pz     px    dxy    dyz    dz2    dxz  x2-y2    tot
    1  0.000  0.001  0.000  0.001  0.000  0.000  0.000  0.000  0.000  0.002
    2  0.000  0.000  0.000  0.000  0.000  0.000  0.000  0.000  0.000  0.000
    3  0.000  0.000  0.000  0.000  0.000  0.000  0.000  0.000  0.000  0.000
    4  0.000  0.000  0.000  0.015  0.000  0.000  0.000  0.000  0.000  0.015
    5  0.000  0.001  0.000  0.001  0.000  0.000  0.000  0.000  0.000  0.002
    6  0.000  0.000  0.000  0.015  0.000  0.000  0.000  0.000  0.000  0.015
    7  0.000  0.000  0.000  0.000  0.000  0.000  0.000  0.000  0.000  0.000
    8  0.000  0.001  0.000  0.001  0.000  0.000  0.000  0.000  0.000  0.002
    9  0.000  0.001  0.000  0.001  0.000  0.000  0.000  0.000  0.000  0.002
   10  0.000  0.000  0.000  0.119  0.000  0.000  0.000  0.000  0.000  0.119
   11  0.000  0.000  0.000  0.119  0.000  0.000  0.000  0.000  0.000  0.119
   12  0.000  0.001  0.000  0.001  0.000  0.000  0.000  0.000  0.000  0.002
   13  0.000  0.001  0.000  0.001  0.000  0.000  0.000  0.000  0.000  0.002
   14  0.000  0.000  0.000  0.015  0.000  0.000  0.000  0.000  0.000  0.015
   15  0.000  0.000  0.000  0.000  0.000  0.000  0.000  0.000  0.000  0.000
   16  0.000  0.000  0.000  0.000  0.000  0.000  0.000  0.000  0.000  0.000
   17  0.000  0.000  0.000  0.000  0.000  0.000  0.000  0.000  0.000  0.000
   18  0.000  0.000  0.000  0.000  0.000  0.000  0.000  0.000  0.000  0.000
   19  0.000  0.000  0.000  0.000  0.000  0.000  0.000  0.000  0.000  0.000
   20  0.000  0.001  0.000  0.001  0.000  0.000  0.000  0.000  0.000  0.002
   21  0.000  0.000  0.000  0.119  0.000  0.000  0.000  0.000  0.000  0.119
   22  0.000  0.000  0.000  0.015  0.000  0.000  0.000  0.000  0.000  0.015
   23  0.000  0.001  0.000  0.001  0.000  0.000  0.000  0.000  0.000  0.002
   24  0.000  0.000  0.000  0.119  0.000  0.000  0.000  0.000  0.000  0.119
   25  0.000  0.000  0.000  0.000  0.000  0.000  0.000  0.001  0.000  0.001
   26  0.000  0.000  0.000  0.002  0.029  0.002  0.000  0.000  0.000  0.033
   27  0.000  0.000  0.000  0.002  0.029  0.002  0.000  0.000  0.000  0.033
   28  0.000  0.000  0.000  0.000  0.000  0.000  0.000  0.002  0.000  0.002
   29  0.000  0.000  0.000  0.002  0.029  0.002  0.000  0.000  0.000  0.033
   30  0.000  0.000  0.000  0.000  0.000  0.000  0.000  0.002  0.000  0.002
   31  0.000  0.000  0.000  0.000  0.000  0.000  0.000  0.001  0.000  0.001
   32  0.000  0.000  0.000  0.000  0.000  0.000  0.000  0.002  0.000  0.002
   33  0.000  0.000  0.000  0.000  0.066  0.004  0.000  0.000  0.000  0.071
   34  0.000  0.000  0.000  0.002  0.029  0.002  0.000  0.000  0.000  0.033
   35  0.000  0.000  0.000  0.000  0.000  0.000  0.000  0.002  0.000  0.002
   36  0.000  0.000  0.000  0.000  0.000  0.000  0.000  0.001  0.000  0.001
   37  0.000  0.000  0.000  0.000  0.000  0.000  0.000  0.001  0.000  0.001
   38  0.000  0.000  0.000  0.000  0.066  0.004  0.000  0.000  0.000  0.071
   39  0.000  0.000  0.000  0.000  0.000  0.000  0.000  0.000  0.000  0.000
   40  0.000  0.000  0.000  0.000  0.000  0.000  0.000  0.000  0.000  0.000
   41  0.000  0.000  0.000  0.000  0.000  0.000  0.000  0.001  0.000  0.001
   42  0.000  0.000  0.000  0.000  0.000  0.000  0.000  0.001  0.000  0.001
tot    0.000  0.008  0.001  0.555  0.251  0.016  0.000  0.012  0.000  0.843
```

In LAK, on a 5×4×3 mesh, the highest filled level is at 4.8865 eV. The settings and the last cycles are below, and then, as a sample of VASP's projections, those of the highest filled band at the first k-point. The atoms are 24 O, 14 Zn, 4 As, in that order.

```
ENCUT = 500
ISMEAR = 0
SIGMA = 0.03
METAGGA = LAK
LORBIT = 1
RWIGS = 0.85 1.22 1.19

       N       E                     dE             d eps       ncg     rms          rms(c)
DAV:   8     0.743370832905E+02    0.68089E-04   -0.23959E-04 15560   0.200E-01    0.122E-02
DAV:   9     0.743371017606E+02    0.18470E-04   -0.18314E-04 13624   0.151E-01
   1 F= 0.74337102E+02 E0= 0.74337102E+02  d E =-.715009E-35

band   186 # energy    4.87699547 # occ.  2.00000000
ion      s     py     pz     px    dxy    dyz    dz2    dxz  x2-y2    tot
    1  0.000  0.001  0.000  0.001  0.000  0.000  0.000  0.000  0.000  0.002
    2  0.000  0.000  0.000  0.000  0.000  0.000  0.000  0.000  0.000  0.000
    3  0.000  0.000  0.000  0.000  0.000  0.000  0.000  0.000  0.000  0.000
    4  0.000  0.000  0.000  0.015  0.000  0.000  0.000  0.000  0.000  0.015
    5  0.000  0.001  0.000  0.001  0.000  0.000  0.000  0.000  0.000  0.002
    6  0.000  0.000  0.000  0.015  0.000  0.000  0.000  0.000  0.000  0.015
    7  0.000  0.000  0.000  0.000  0.000  0.000  0.000  0.000  0.000  0.000
    8  0.000  0.001  0.000  0.001  0.000  0.000  0.000  0.000  0.000  0.002
    9  0.000  0.001  0.000  0.001  0.000  0.000  0.000  0.000  0.000  0.002
   10  0.000  0.000  0.000  0.119  0.000  0.000  0.000  0.000  0.000  0.120
   11  0.000  0.000  0.000  0.120  0.000  0.000  0.000  0.000  0.000  0.120
   12  0.000  0.001  0.000  0.001  0.000  0.000  0.000  0.000  0.000  0.002
   13  0.000  0.001  0.000  0.001  0.000  0.000  0.000  0.000  0.000  0.002
   14  0.000  0.000  0.000  0.015  0.000  0.000  0.000  0.000  0.000  0.015
   15  0.000  0.000  0.000  0.000  0.000  0.000  0.000  0.000  0.000  0.000
   16  0.000  0.000  0.000  0.000  0.000  0.000  0.000  0.000  0.000  0.000
   17  0.000  0.000  0.000  0.000  0.000  0.000  0.000  0.000  0.000  0.000
   18  0.000  0.000  0.000  0.000  0.000  0.000  0.000  0.000  0.000  0.000
   19  0.000  0.000  0.000  0.000  0.000  0.000  0.000  0.000  0.000  0.000
   20  0.000  0.001  0.000  0.001  0.000  0.000  0.000  0.000  0.000  0.002
   21  0.000  0.000  0.000  0.119  0.000  0.000  0.000  0.000  0.000  0.120
   22  0.000  0.000  0.000  0.015  0.000  0.000  0.000  0.000  0.000  0.015
   23  0.000  0.001  0.000  0.001  0.000  0.000  0.000  0.000  0.000  0.002
   24  0.000  0.000  0.000  0.120  0.000  0.000  0.000  0.000  0.000  0.120
   25  0.000  0.000  0.000  0.000  0.000  0.000  0.000  0.001  0.000  0.001
   26  0.000  0.000  0.000  0.002  0.029  0.002  0.000  0.000  0.000  0.033
   27  0.000  0.000  0.000  0.002  0.029  0.002  0.000  0.000  0.000  0.033
   28  0.000  0.000  0.000  0.000  0.000  0.000  0.000  0.002  0.000  0.002
   29  0.000  0.000  0.000  0.002  0.029  0.002  0.000  0.000  0.000  0.033
   30  0.000  0.000  0.000  0.000  0.000  0.000  0.000  0.002  0.000  0.002
   31  0.000  0.000  0.000  0.000  0.000  0.000  0.000  0.001  0.000  0.001
   32  0.000  0.000  0.000  0.000  0.000  0.000  0.000  0.002  0.000  0.002
   33  0.000  0.000  0.000  0.000  0.067  0.004  0.000  0.000  0.000  0.071
   34  0.000  0.000  0.000  0.002  0.029  0.002  0.000  0.000  0.000  0.033
   35  0.000  0.000  0.000  0.000  0.000  0.000  0.000  0.002  0.000  0.002
   36  0.000  0.000  0.000  0.000  0.000  0.000  0.000  0.001  0.000  0.001
   37  0.000  0.000  0.000  0.000  0.000  0.000  0.000  0.001  0.000  0.001
   38  0.000  0.000  0.000  0.000  0.067  0.004  0.000  0.000  0.000  0.071
   39  0.000  0.000  0.000  0.000  0.000  0.000  0.000  0.000  0.000  0.000
   40  0.000  0.000  0.000  0.000  0.000  0.000  0.000  0.000  0.000  0.000
   41  0.000  0.000  0.000  0.000  0.000  0.000  0.000  0.001  0.000  0.001
   42  0.000  0.000  0.000  0.000  0.000  0.000  0.000  0.001  0.000  0.001
tot    0.000  0.007  0.001  0.553  0.252  0.016  0.000  0.011  0.000  0.841
```

The filled states of r²SCAN, per eV and atom, summed from VASP's projections with a Gaussian of standard deviation 0.15 eV, and the two spectra in barns per eV and atom, are below. Rows with next to no filled states are left out.

| Binding energy (eV) | O s | O p | Zn s | Zn p | Zn d | As s | As p | As d | At 1.5 keV | At 6 keV |
| --- | --- | --- | --- | --- | --- | --- | --- | --- | --- | --- |
| -0.2 | 0.000 | 0.006 | 0.000 | 0.000 | 0.003 | 0.000 | 0.000 | 0.000 | 7.48 | 0.042 |
| 0.0 | 0.000 | 0.022 | 0.000 | 0.000 | 0.011 | 0.000 | 0.000 | 0.000 | 18.6 | 0.109 |
| 0.2 | 0.001 | 0.053 | 0.000 | 0.001 | 0.028 | 0.000 | 0.000 | 0.000 | 32.9 | 0.202 |
| 0.4 | 0.001 | 0.068 | 0.001 | 0.002 | 0.035 | 0.000 | 0.000 | 0.000 | 46.5 | 0.296 |
| 0.6 | 0.001 | 0.079 | 0.001 | 0.002 | 0.034 | 0.000 | 0.000 | 0.000 | 68.3 | 0.447 |
| 0.8 | 0.001 | 0.187 | 0.002 | 0.004 | 0.073 | 0.000 | 0.000 | 0.001 | 111 | 0.737 |
| 1.0 | 0.002 | 0.330 | 0.003 | 0.007 | 0.125 | 0.000 | 0.001 | 0.002 | 164 | 1.11 |
| 1.2 | 0.003 | 0.392 | 0.004 | 0.011 | 0.155 | 0.000 | 0.001 | 0.002 | 203 | 1.42 |
| 1.4 | 0.005 | 0.391 | 0.005 | 0.013 | 0.163 | 0.000 | 0.002 | 0.003 | 212 | 1.53 |
| 1.6 | 0.004 | 0.321 | 0.004 | 0.013 | 0.134 | 0.000 | 0.002 | 0.002 | 195 | 1.45 |
| 1.8 | 0.003 | 0.277 | 0.003 | 0.014 | 0.104 | 0.000 | 0.001 | 0.002 | 175 | 1.34 |
| 2.0 | 0.003 | 0.304 | 0.003 | 0.016 | 0.109 | 0.000 | 0.002 | 0.004 | 174 | 1.36 |
| 2.2 | 0.004 | 0.349 | 0.004 | 0.018 | 0.122 | 0.000 | 0.002 | 0.008 | 188 | 1.49 |
| 2.4 | 0.004 | 0.394 | 0.005 | 0.020 | 0.136 | 0.000 | 0.003 | 0.011 | 203 | 1.64 |
| 2.6 | 0.004 | 0.397 | 0.006 | 0.021 | 0.138 | 0.000 | 0.003 | 0.011 | 213 | 1.76 |
| 2.8 | 0.004 | 0.384 | 0.008 | 0.022 | 0.141 | 0.000 | 0.003 | 0.009 | 219 | 1.89 |
| 3.0 | 0.006 | 0.334 | 0.009 | 0.021 | 0.141 | 0.001 | 0.003 | 0.008 | 229 | 2.05 |
| 3.2 | 0.007 | 0.313 | 0.011 | 0.021 | 0.160 | 0.001 | 0.005 | 0.008 | 256 | 2.31 |
| 3.4 | 0.008 | 0.303 | 0.013 | 0.021 | 0.206 | 0.001 | 0.007 | 0.008 | 304 | 2.71 |
| 3.6 | 0.009 | 0.276 | 0.017 | 0.019 | 0.258 | 0.001 | 0.008 | 0.008 | 371 | 3.24 |
| 3.8 | 0.011 | 0.255 | 0.022 | 0.016 | 0.347 | 0.001 | 0.009 | 0.007 | 453 | 3.79 |
| 4.0 | 0.011 | 0.234 | 0.023 | 0.015 | 0.427 | 0.001 | 0.011 | 0.007 | 536 | 4.22 |
| 4.2 | 0.010 | 0.200 | 0.018 | 0.013 | 0.478 | 0.001 | 0.014 | 0.006 | 638 | 4.61 |
| 4.4 | 0.009 | 0.168 | 0.014 | 0.011 | 0.593 | 0.001 | 0.015 | 0.005 | 840 | 5.43 |
| 4.6 | 0.007 | 0.146 | 0.014 | 0.009 | 0.988 | 0.001 | 0.014 | 0.004 | 1190 | 7 |
| 4.8 | 0.007 | 0.139 | 0.014 | 0.008 | 1.548 | 0.002 | 0.013 | 0.003 | 1550 | 8.65 |
| 5.0 | 0.006 | 0.146 | 0.012 | 0.009 | 1.672 | 0.002 | 0.013 | 0.003 | 1680 | 9.21 |
| 5.2 | 0.005 | 0.152 | 0.009 | 0.009 | 1.376 | 0.002 | 0.010 | 0.004 | 1560 | 8.55 |
| 5.4 | 0.005 | 0.176 | 0.009 | 0.011 | 1.156 | 0.003 | 0.008 | 0.004 | 1380 | 7.6 |
| 5.6 | 0.004 | 0.218 | 0.010 | 0.013 | 1.092 | 0.002 | 0.006 | 0.006 | 1240 | 6.96 |
| 5.8 | 0.004 | 0.248 | 0.013 | 0.013 | 0.973 | 0.001 | 0.005 | 0.006 | 1140 | 6.58 |
| 6.0 | 0.003 | 0.282 | 0.018 | 0.013 | 0.932 | 0.001 | 0.005 | 0.006 | 1050 | 6.31 |
| 6.2 | 0.002 | 0.300 | 0.026 | 0.012 | 0.858 | 0.000 | 0.006 | 0.007 | 889 | 5.75 |
| 6.4 | 0.002 | 0.236 | 0.030 | 0.010 | 0.498 | 0.000 | 0.006 | 0.006 | 641 | 4.67 |
| 6.6 | 0.002 | 0.161 | 0.025 | 0.007 | 0.239 | 0.000 | 0.009 | 0.004 | 412 | 3.58 |
| 6.8 | 0.003 | 0.162 | 0.018 | 0.007 | 0.169 | 0.001 | 0.026 | 0.002 | 294 | 3.07 |
| 7.0 | 0.005 | 0.196 | 0.014 | 0.007 | 0.159 | 0.001 | 0.046 | 0.002 | 255 | 3.02 |
| 7.2 | 0.005 | 0.185 | 0.012 | 0.007 | 0.124 | 0.000 | 0.050 | 0.002 | 235 | 3.07 |
| 7.4 | 0.006 | 0.195 | 0.014 | 0.007 | 0.099 | 0.000 | 0.057 | 0.002 | 222 | 3.19 |
| 7.6 | 0.008 | 0.225 | 0.018 | 0.008 | 0.104 | 0.000 | 0.066 | 0.002 | 205 | 3.14 |
| 7.8 | 0.007 | 0.169 | 0.016 | 0.006 | 0.077 | 0.000 | 0.049 | 0.001 | 156 | 2.49 |
| 8.0 | 0.002 | 0.064 | 0.007 | 0.002 | 0.025 | 0.000 | 0.019 | 0.000 | 85.6 | 1.41 |
| 8.2 | 0.000 | 0.010 | 0.001 | 0.000 | 0.003 | 0.000 | 0.003 | 0.000 | 31.3 | 0.532 |
| 8.4 | 0.000 | 0.001 | 0.000 | 0.000 | 0.000 | 0.000 | 0.000 | 0.000 | 7.39 | 0.13 |
| 10.0 | 0.000 | 0.000 | 0.000 | 0.000 | 0.000 | 0.001 | 0.000 | 0.000 | 16.9 | 0.717 |
| 10.2 | 0.006 | 0.011 | 0.000 | 0.001 | 0.002 | 0.014 | 0.000 | 0.000 | 60.3 | 2.56 |
| 10.4 | 0.033 | 0.062 | 0.003 | 0.003 | 0.010 | 0.073 | 0.000 | 0.000 | 126 | 5.35 |
| 10.6 | 0.050 | 0.098 | 0.006 | 0.004 | 0.014 | 0.111 | 0.000 | 0.000 | 158 | 6.75 |
| 10.8 | 0.029 | 0.059 | 0.005 | 0.002 | 0.007 | 0.065 | 0.000 | 0.000 | 124 | 5.33 |
| 11.0 | 0.009 | 0.020 | 0.002 | 0.001 | 0.001 | 0.021 | 0.000 | 0.000 | 63.3 | 2.74 |
| 11.2 | 0.001 | 0.003 | 0.000 | 0.000 | 0.000 | 0.003 | 0.000 | 0.000 | 21.4 | 0.938 |
| 17.8 | 0.006 | 0.000 | 0.000 | 0.000 | 0.000 | 0.000 | 0.000 | 0.000 | 37.3 | 0.722 |
| 18.0 | 0.067 | 0.000 | 0.001 | 0.002 | 0.003 | 0.000 | 0.000 | 0.000 | 108 | 2.1 |
| 18.2 | 0.202 | 0.000 | 0.002 | 0.006 | 0.007 | 0.000 | 0.000 | 0.000 | 204 | 3.99 |
| 18.4 | 0.239 | 0.000 | 0.004 | 0.007 | 0.006 | 0.000 | 0.000 | 0.001 | 291 | 5.73 |
| 18.6 | 0.333 | 0.000 | 0.006 | 0.006 | 0.007 | 0.000 | 0.000 | 0.006 | 351 | 6.94 |
| 18.8 | 0.401 | 0.000 | 0.006 | 0.006 | 0.008 | 0.000 | 0.000 | 0.011 | 329 | 6.49 |
| 19.0 | 0.123 | 0.000 | 0.002 | 0.002 | 0.002 | 0.000 | 0.000 | 0.003 | 225 | 4.44 |
| 19.2 | 0.053 | 0.000 | 0.000 | 0.001 | 0.001 | 0.000 | 0.003 | 0.000 | 185 | 3.66 |
| 19.4 | 0.247 | 0.002 | 0.002 | 0.004 | 0.004 | 0.000 | 0.014 | 0.000 | 259 | 5.15 |
| 19.6 | 0.332 | 0.002 | 0.004 | 0.005 | 0.005 | 0.000 | 0.019 | 0.000 | 338 | 6.75 |
| 19.8 | 0.266 | 0.002 | 0.004 | 0.004 | 0.003 | 0.000 | 0.017 | 0.001 | 378 | 7.59 |
| 20.0 | 0.367 | 0.004 | 0.004 | 0.004 | 0.003 | 0.000 | 0.028 | 0.008 | 416 | 8.38 |
| 20.2 | 0.419 | 0.005 | 0.004 | 0.003 | 0.003 | 0.000 | 0.034 | 0.012 | 404 | 8.13 |
| 20.4 | 0.254 | 0.003 | 0.003 | 0.002 | 0.001 | 0.000 | 0.021 | 0.008 | 287 | 5.78 |
| 20.6 | 0.056 | 0.001 | 0.001 | 0.000 | 0.000 | 0.000 | 0.005 | 0.002 | 135 | 2.72 |
| 20.8 | 0.003 | 0.000 | 0.000 | 0.000 | 0.000 | 0.000 | 0.000 | 0.000 | 41 | 0.846 |
| 21.0 | 0.000 | 0.000 | 0.000 | 0.000 | 0.000 | 0.000 | 0.000 | 0.000 | 19.9 | 0.509 |
| 21.2 | 0.013 | 0.000 | 0.000 | 0.000 | 0.000 | 0.003 | 0.000 | 0.000 | 49.1 | 1.38 |
| 21.4 | 0.085 | 0.003 | 0.001 | 0.001 | 0.001 | 0.022 | 0.000 | 0.000 | 100 | 2.84 |
| 21.6 | 0.122 | 0.004 | 0.002 | 0.002 | 0.001 | 0.031 | 0.000 | 0.000 | 122 | 3.47 |
| 21.8 | 0.047 | 0.002 | 0.001 | 0.001 | 0.000 | 0.013 | 0.000 | 0.000 | 105 | 3.04 |
| 22.0 | 0.050 | 0.003 | 0.000 | 0.000 | 0.000 | 0.017 | 0.000 | 0.000 | 101 | 3 |
| 22.2 | 0.093 | 0.005 | 0.000 | 0.001 | 0.000 | 0.033 | 0.000 | 0.000 | 113 | 3.43 |
| 22.4 | 0.082 | 0.004 | 0.001 | 0.000 | 0.000 | 0.028 | 0.000 | 0.000 | 102 | 3.09 |
| 22.6 | 0.034 | 0.002 | 0.000 | 0.000 | 0.000 | 0.012 | 0.000 | 0.000 | 61.4 | 1.87 |
| 22.8 | 0.004 | 0.000 | 0.000 | 0.000 | 0.000 | 0.001 | 0.000 | 0.000 | 23.3 | 0.708 |

The peaks at 1.5 keV are below. A peak's place in LAK is the energy that has the same share of the electrons above it.

| Phase | Binding energy (eV) | In LAK (eV) | Height (b/eV per atom) | Made of |
| --- | --- | --- | --- | --- |
| Zn7As2O12 | 5.0 ± <0.1 | 5.0 | 1680 | Zn d 97% |
| Zn7As2O12 | 10.6 ± <0.1 | 10.6 | 158 | As s 61%, O s 25% |
| Zn7As2O12 | 18.7 ± 0.5 | 19.2 | 354 | O s 95% |
| Zn7As2O12 | 20.1 ± 0.6 | 20.7 | 422 | O s 91% |
| Zn7As2O12 | 21.6 ± 0.4 | 22.0 | 122 | O s 75%, As s 22% |

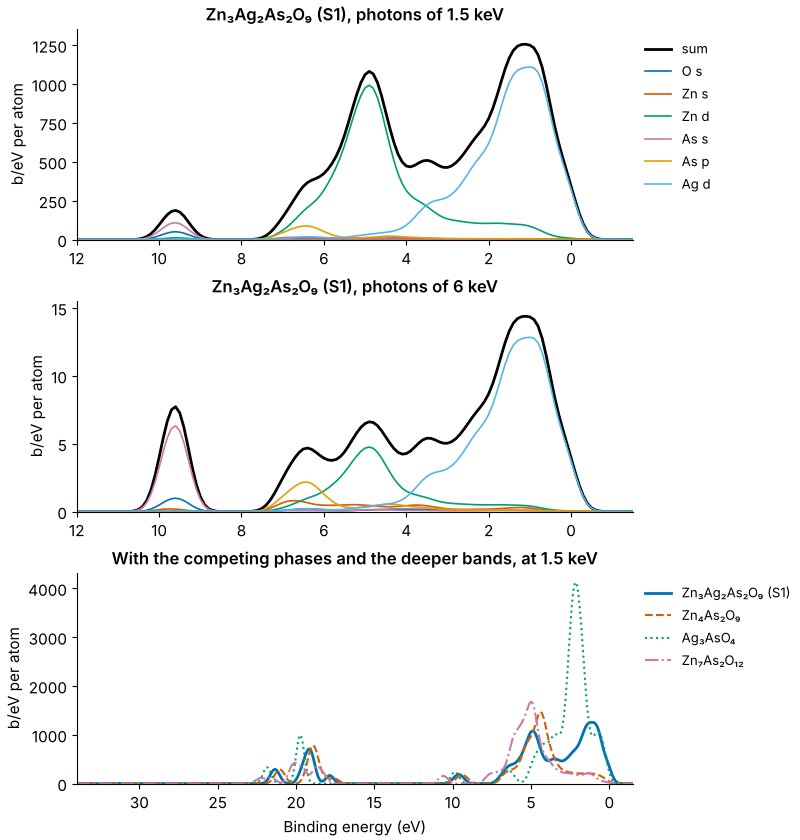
The valence photoemission of Zn3Ag2As2O9 (S1) in r²SCAN without spin–orbit coupling, by orbital at two photon energies, and beside its competing phases. Each crystal's energies are counted from its own valence top, or Fermi level if it has no gap, and lines are drawn 0.6 eV wide. The first two panels are scaled to the upper band, so a deeper peak may run off them.


Each is the whole time from the start to the converged result. Like runs can differ several times over from one machine to another.

```
```

## X-ray absorption at the K edges of Zn3Ag2As2O9, polymorph S1

At a K edge an X-ray lifts a 1s electron into the empty states that have p character at the same atom. The edge's place follows the atom's charge, and its shape the neighbours' arrangement, so it is a fingerprint of the site that needs no long-range order. An electron-loss spectrum at small angles has the same shape.

The hole pulls those states down, so it is put in. For each absorbing site a supercell is converged in r²SCAN at a cutoff of 450 eV, with the atoms held and one electron taken from that atom's 1s shell. With that density held, many more bands are found on a mesh at least as fine, and VASP sums the dipole transitions into the imaginary permittivity ε₂. It prints that multiplied by the factor CH_AMPLIFICATION, and the cross-section is σ = ωε₂V/c, with V the supercell's volume.

A transition's energy is the cost of making the hole, plus the empty level's own energy, which in a metal is counted from the Fermi level. That holds a constant of the absorber's PAW file, so only differences between crystals have meaning. The absorbing atom can have a fuller PAW file than the others, with its hole or without, so one supercell's energy and count of electrons can differ from one absorbing element to the next. The holes are made on sites that are picked to differ in the ground state's core levels and in neighbours, and each stands for the sites that are most like it in both. Quadrupole transitions, spin–orbit coupling, vibrations, multiplets and the hole's lifetime are left out.

Ordering of polymorph S1: S1, P1, 16 atoms, standing for orderings with 100% of the polymorph's weight at 300 K. Taken as metals: Ag3AsO4. Ag3AsO4 is taken as a metal, but on this k-mesh has 0.35 eV between its filled and empty levels. Its zero, and any shift between it and another phase, is unsure by about that much, which ± leaves out.

For reference, Zn4As2O9, Ag3AsO4 and Zn7As2O12 are relaxed in the same way and put through the same calculation. They made up the lowest mixture of competing phases at 0 K in the learned potential of the structure search. DFT may favour another mixture, so a sample that split could hold other phases, with other spectra.

### Zn3Ag2As2O9, polymorph S1

Within 0.02 Å its space group is P1, and its cell of 16 atoms has these vectors in Å, which fix x, y and z: a₁ = (5.6437, 0.0082, 0.0279); a₂ = (-0.7752, 5.7068, -0.0205); a₃ = (-1.5955, -1.9149, 6.2382). Each atom's number in VASP's tables for this cell (a supercell has its own), its site and its fractional coordinates are:

(This output is printed above, under “Field gradients at the nuclei of Zn3Ag2As2O9, polymorph S1”.)

(This table is printed above, under “NMR shieldings of Zn3Ag2As2O9, polymorph S1”.)

Its holes are made in a supercell of 64 atoms, in which a hole's images lie at least 8.6 Å away. The electron leaves the cell, whose charge a uniform background cancels.

With this electronic permittivity, from r²SCAN for independent particles, the images' energy is 0.545 eV.

```
  frequency dependent      REAL DIELECTRIC FUNCTION (independent particle, no local field effects) density-density
     E(ev)        X           Y           Z
  ------------------------------------------------
    0.000000    3.978163    3.983443    4.038336
```

Only the diagonal is shown and used.

A hole in O1's 1s shell, on a 3×3×2 mesh. The settings with the hole are below, and then the last cycles without it and with it.

(This output is printed above, under “Core-level photoemission of Zn3Ag2As2O9, polymorph S1”.)

The transitions use 704 bands on a 4×3×3 mesh, and are amplified 10000 times. These are VASP's rows round the strongest, with the energy in eV on its own scale and ε₂ along xx, yy and zz, cut of the off-diagonal columns, which aren't used:

```
    524.343611456211      0.312880824603      0.529846716686      0.215774125950
    524.364518074660      0.281532171296      0.500704301276      0.226092622866
    524.385424693110      0.313638523293      0.584409228469      0.255932564740
    524.406331311559      0.409313040196      0.753669839251      0.307363396703
    524.427237930009      0.556368824835      0.947679691202      0.364004300703
    524.448144548458      0.721763538589      1.089964622434      0.395527836042
    524.469051166908      0.846221125771      1.122208564498      0.391032143831
    524.489957785357      0.877927664020      1.038519531803      0.365806895963
    524.510864403807      0.832340540605      0.903174538691      0.342247162984
    524.531771022256      0.797333673320      0.803079947904      0.339261050830
    524.552677640706      0.846548579071      0.754736430669      0.362315207404
    524.573584259155      0.957309210910      0.703942153017      0.399627161234
    524.594490877605      1.044283545480      0.628679204827      0.441065175159
```

In the strongest row the mean of xx, yy and zz is 0.786, so before any further broadening σ = 524.5 eV × (0.786/10000) × 804 Å³/(ħc = 1973.3 eV Å) = 1.68 Mb, as 1 Å² is 100 Mb. The table's scale differs from the bands' by a constant, and on theirs that row is at 9.77 eV.

With the PAW file's arbitrary constant, the hole changes the energy by (-821.250) − (-690.535) = -130.714 eV, and the lowest empty level is at 3.704 eV. So on the scale with that constant, which isn't the photon's energy, the transitions begin at -127.010 eV. This site stands for O1.

A hole in O2's 1s shell, on a 3×3×2 mesh. The settings with the hole are below, and then the last cycles without it and with it.

(This output is printed above, under “Core-level photoemission of Zn3Ag2As2O9, polymorph S1”.)

The transitions use 704 bands on a 4×3×3 mesh, and are amplified 10000 times. These are VASP's rows round the strongest, with the energy in eV on its own scale and ε₂ along xx, yy and zz, cut of the off-diagonal columns, which aren't used:

```
    520.433127828052      0.316266902591      0.080802401046      1.775945006257
    520.454375808030      0.254579429982      0.070576324437      1.308767943660
    520.475623788007      0.186532785569      0.052699794254      0.859954948936
    520.496871767985      0.155720312094      0.042163288647      0.852200301813
    520.518119747962      0.168397141110      0.053409268762      1.392875382582
    520.539367727940      0.196403981793      0.089331611003      2.155063517803
    520.560615707917      0.210380235476      0.134300821843      2.556897668627
    520.581863687895      0.213849224176      0.160313838048      2.272345564552
    520.603111667873      0.246716487585      0.151213086397      1.544850119233
    520.624359647850      0.349398921061      0.119516101600      0.881361377641
    520.645607627828      0.512105410858      0.091025587819      0.584804631248
    520.666855607805      0.659236545244      0.080996768355      0.658351250482
    520.688103587783      0.708825902989      0.090313895484      0.945807855674
```

In the strongest row the mean of xx, yy and zz is 0.967, so before any further broadening σ = 520.6 eV × (0.967/10000) × 804 Å³/(ħc = 1973.3 eV Å) = 2.05 Mb, as 1 Å² is 100 Mb. The table's scale differs from the bands' by a constant, and on theirs that row is at 5.86 eV.

With the PAW file's arbitrary constant, the hole changes the energy by (-820.294) − (-690.560) = -129.734 eV, and the lowest empty level is at 3.617 eV. So on the scale with that constant, which isn't the photon's energy, the transitions begin at -126.116 eV. This site stands for O2.

A hole in O3's 1s shell, on a 3×3×2 mesh. The settings with the hole are below, and then the last cycles without it and with it.

(This output is printed above, under “Core-level photoemission of Zn3Ag2As2O9, polymorph S1”.)

The transitions use 704 bands on a 4×3×3 mesh, and are amplified 10000 times. These are VASP's rows round the strongest, with the energy in eV on its own scale and ε₂ along xx, yy and zz, cut of the off-diagonal columns, which aren't used:

```
    520.408302524840      0.457629338825      0.181700327290      1.232838329202
    520.429541282937      0.364047752694      0.141834955287      0.834644271473
    520.450780041033      0.314053165984      0.113151735281      0.651003430570
    520.472018799130      0.374179178622      0.121516046003      0.846159331958
    520.493257557227      0.525192716012      0.163178193762      1.353108503021
    520.514496315324      0.660940705226      0.207858717083      1.868437528129
    520.535735073420      0.715044260231      0.232992301345      2.094569025962
    520.556973831517      0.743155191489      0.241078032126      1.983068938712
    520.578212589614      0.817271902260      0.233410300058      1.662724812947
    520.599451347711      0.901508739617      0.199862820189      1.254771203484
    520.620690105807      0.899007490808      0.146901355661      0.861174543093
    520.641928863904      0.770064844221      0.099202021528      0.578624267168
    520.663167622001      0.576692082956      0.072656575487      0.471063326354
```

In the strongest row the mean of xx, yy and zz is 1.01, so before any further broadening σ = 520.5 eV × (1.01/10000) × 804 Å³/(ħc = 1973.3 eV Å) = 2.15 Mb, as 1 Å² is 100 Mb. The table's scale differs from the bands' by a constant, and on theirs that row is at 5.83 eV.

With the PAW file's arbitrary constant, the hole changes the energy by (-820.133) − (-690.558) = -129.575 eV, and the lowest empty level is at 3.615 eV. So on the scale with that constant, which isn't the photon's energy, the transitions begin at -125.960 eV. This site stands for O3, O5.

A hole in O6's 1s shell, on a 3×3×2 mesh. The settings with the hole are below, and then the last cycles without it and with it.

(This output is printed above, under “Core-level photoemission of Zn3Ag2As2O9, polymorph S1”.)

The transitions use 704 bands on a 4×3×3 mesh, and are amplified 10000 times. These are VASP's rows round the strongest, with the energy in eV on its own scale and ε₂ along xx, yy and zz, cut of the off-diagonal columns, which aren't used:

```
    519.914167132767      0.040517632990      1.352805389754      0.281995240970
    519.935467621833      0.036919251712      1.309374010513      0.246025310570
    519.956768110899      0.041213302564      1.499882851252      0.245093918715
    519.978068599965      0.053800450472      1.932553973826      0.300053341713
    519.999369089030      0.070102216338      2.423543529150      0.389522031452
    520.020669578096      0.088589282175      2.859597219631      0.482728206838
    520.041970067162      0.105431245081      3.076932451708      0.530593562464
    520.063270556228      0.107825631867      2.794403088779      0.478705905444
    520.084571045294      0.089179635241      2.008051391088      0.337450127592
    520.105871534360      0.063379387283      1.131774774933      0.186996083617
    520.127172023426      0.049718044498      0.548397034881      0.090942949627
    520.148472512492      0.053156439048      0.286286272361      0.048658149455
    520.169773001558      0.065571292172      0.182730585376      0.030590437892
```

In the strongest row the mean of xx, yy and zz is 1.24, so before any further broadening σ = 520.0 eV × (1.24/10000) × 804 Å³/(ħc = 1973.3 eV Å) = 2.62 Mb, as 1 Å² is 100 Mb. The table's scale differs from the bands' by a constant, and on theirs that row is at 5.34 eV.

With the PAW file's arbitrary constant, the hole changes the energy by (-819.867) − (-690.555) = -129.312 eV, and the lowest empty level is at 3.609 eV. So on the scale with that constant, which isn't the photon's energy, the transitions begin at -125.703 eV. This site stands for O4, O6.

A hole in O7's 1s shell, on a 3×3×2 mesh. The settings with the hole are below, and then the last cycles without it and with it.

(This output is printed above, under “Core-level photoemission of Zn3Ag2As2O9, polymorph S1”.)

The transitions use 704 bands on a 4×3×3 mesh, and are amplified 10000 times. These are VASP's rows round the strongest, with the energy in eV on its own scale and ε₂ along xx, yy and zz, cut of the off-diagonal columns, which aren't used:

```
    520.458046870034      0.611087775377      0.333925686506      0.079696251524
    520.479304106713      0.429640883194      0.230395942162      0.070844807537
    520.500561343393      0.562691237575      0.314658341490      0.094637855586
    520.521818580073      0.973889951924      0.565759548695      0.132872422581
    520.543075816752      1.568391709400      0.903709848290      0.166891007396
    520.564333053432      2.153590090055      1.188298719228      0.194852223717
    520.585590290112      2.451885622683      1.269263988393      0.224545770074
    520.606847526791      2.285246601052      1.098170372172      0.248673462012
    520.628104763471      1.795746870159      0.802686068520      0.244985368056
    520.649362000151      1.373722478691      0.607863633795      0.211987994402
    520.670619236830      1.282309958560      0.642820272697      0.178825686234
    520.691876473510      1.418226395234      0.820427540927      0.167789619000
    520.713133710189      1.490542872989      0.925786606138      0.174838115707
```

In the strongest row the mean of xx, yy and zz is 1.32, so before any further broadening σ = 520.6 eV × (1.32/10000) × 804 Å³/(ħc = 1973.3 eV Å) = 2.79 Mb, as 1 Å² is 100 Mb. The table's scale differs from the bands' by a constant, and on theirs that row is at 5.88 eV.

With the PAW file's arbitrary constant, the hole changes the energy by (-820.027) − (-690.555) = -129.472 eV, and the lowest empty level is at 3.605 eV. So on the scale with that constant, which isn't the photon's energy, the transitions begin at -125.868 eV. This site stands for O7, O8.

A hole in O9's 1s shell, on a 3×3×2 mesh. The settings with the hole are below, and then the last cycles without it and with it.

(This output is printed above, under “Core-level photoemission of Zn3Ag2As2O9, polymorph S1”.)

The transitions use 704 bands on a 4×3×3 mesh, and are amplified 10000 times. These are VASP's rows round the strongest, with the energy in eV on its own scale and ε₂ along xx, yy and zz, cut of the off-diagonal columns, which aren't used:

```
    519.930701666624      0.963371509426      0.761720262608      0.198386556627
    519.952064566375      0.984839767682      0.783716362712      0.200773972966
    519.973427466125      0.963293499004      0.742121610183      0.187373724162
    519.994790365876      1.050989801616      0.746410453492      0.185076369737
    520.016153265627      1.324917436605      0.873980219145      0.210214253219
    520.037516165377      1.629494173018      1.044598408881      0.242327659493
    520.058879065128      1.694555212314      1.087956642616      0.244103916221
    520.080241964879      1.409128669789      0.919252571270      0.199110624347
    520.101604864629      0.951289519312      0.627812210916      0.129041752716
    520.122967764380      0.574171987099      0.360274422111      0.067960689054
    520.144330664131      0.353183902809      0.180867820421      0.030289760649
    520.165693563881      0.220973516913      0.079431933828      0.011672300987
    520.187056463632      0.122305276037      0.029790128344      0.003877916183
```

In the strongest row the mean of xx, yy and zz is 1.01, so before any further broadening σ = 520.1 eV × (1.01/10000) × 804 Å³/(ħc = 1973.3 eV Å) = 2.14 Mb, as 1 Å² is 100 Mb. The table's scale differs from the bands' by a constant, and on theirs that row is at 5.35 eV.

With the PAW file's arbitrary constant, the hole changes the energy by (-819.455) − (-690.551) = -128.904 eV, and the lowest empty level is at 3.590 eV. So on the scale with that constant, which isn't the photon's energy, the transitions begin at -125.315 eV. This site stands for O9.

A hole in Zn1's 1s shell, on a 3×3×2 mesh. The settings with the hole are below, and then the last cycles without it and with it.

```
ENCUT = 450
LREAL = Auto
NBANDS = 254
ISMEAR = 0
SIGMA = 0.03
METAGGA = R2SCAN
ICORELEVEL = 2
CLNT = 2
CLN = 1
CLL = 0
CLZ = 1
NELECT = 488.0

       N       E                     dE             d eps       ncg     rms          rms(c)
DAV:   8    -0.690574221625E+03   -0.84822E-04   -0.92615E-04  6640   0.141E-01    0.379E-02
DAV:   9    -0.690574191773E+03    0.29852E-04   -0.75780E-05  2872   0.628E-02
   1 F= -.69057419E+03 E0= -.69057419E+03  d E =-.707022E-16
the core state eigenenergies are
  37-  1s  -9580.3688  2s  -1170.4716  2p  -1017.3844  3s   -129.5275  3p    -82.9373

       N       E                     dE             d eps       ncg     rms          rms(c)
DAV:  14    -0.789200055947E+03    0.38339E-05   -0.67557E-04  6184   0.104E-01    0.576E-02
DAV:  15    -0.789200007947E+03    0.48000E-04   -0.16807E-04  3312   0.732E-02
   1 F= -.78920001E+03 E0= -.78920001E+03  d E =-.189968E-11
```

The transitions use 704 bands on a 4×3×3 mesh, and are amplified 4e+06 times. These are VASP's rows round the strongest, with the energy in eV on its own scale and ε₂ along xx, yy and zz, cut of the off-diagonal columns, which aren't used:

```
   9535.321501624605      0.642052962543      0.421383981246      0.904267362303
   9535.345707143881      0.777589119874      0.458939465848      1.050369841472
   9535.369912663155      0.889750895590      0.535071510506      1.223207026228
   9535.394118182430      0.935710549121      0.581358153362      1.321279966065
   9535.418323701706      0.912975190240      0.556851010332      1.364110375862
   9535.442529220980      0.887126012044      0.494221636795      1.444664379757
   9535.466734740256      0.889623902634      0.447539288348      1.541330203724
   9535.490940259529      0.862074927841      0.421665413077      1.542082919602
   9535.515145778805      0.766926648495      0.390425316351      1.407777279955
   9535.539351298079      0.662508345914      0.349748036236      1.212756847498
   9535.563556817355      0.616962598390      0.312352844477      1.032368061493
   9535.587762336629      0.642833948005      0.293742579405      0.904673631667
   9535.611967855904      0.715385020119      0.311689989439      0.857856399850
```

In the strongest row the mean of xx, yy and zz is 0.959, so before any further broadening σ = 9535.5 eV × (0.959/4e+06) × 804 Å³/(ħc = 1973.3 eV Å) = 0.0932 Mb, as 1 Å² is 100 Mb. The table's scale differs from the bands' by a constant, and on theirs that row is at 10.52 eV.

With the PAW file's arbitrary constant, the hole changes the energy by (-789.200) − (-690.574) = -98.626 eV, and the lowest empty level is at 3.704 eV. So on the scale with that constant, which isn't the photon's energy, the transitions begin at -94.922 eV. This site stands for Zn1.

A hole in Zn2's 1s shell, on a 3×3×2 mesh. The settings with the hole are below, and then the last cycles without it and with it.

```
ENCUT = 450
LREAL = Auto
NBANDS = 254
ISMEAR = 0
SIGMA = 0.03
METAGGA = R2SCAN
ICORELEVEL = 2
CLNT = 2
CLN = 1
CLL = 0
CLZ = 1
NELECT = 488.0

       N       E                     dE             d eps       ncg     rms          rms(c)
DAV:   8    -0.690577845236E+03   -0.90480E-04   -0.10121E-03  6496   0.135E-01    0.417E-02
DAV:   9    -0.690577811410E+03    0.33825E-04   -0.90221E-05  2888   0.615E-02
   1 F= -.69057781E+03 E0= -.69057781E+03  d E =-.594267E-15
the core state eigenenergies are
  37-  1s  -9580.1315  2s  -1170.2158  2p  -1017.1296  3s   -129.3052  3p    -82.7170

       N       E                     dE             d eps       ncg     rms          rms(c)
DAV:  16    -0.789383556975E+03    0.10401E-03   -0.73661E-04  5752   0.948E-02    0.434E-02
DAV:  17    -0.789383508139E+03    0.48836E-04   -0.16011E-04  3520   0.125E-01
   1 F= -.78938351E+03 E0= -.78938351E+03  d E =-.126209E-17
```

The transitions use 704 bands on a 4×3×3 mesh, and are amplified 4e+06 times. These are VASP's rows round the strongest, with the energy in eV on its own scale and ε₂ along xx, yy and zz, cut of the off-diagonal columns, which aren't used:

```
   9537.771815374181      0.958798409816      0.236359019072      2.311364421984
   9537.796021032782      1.072899288371      0.233078966079      2.626369830966
   9537.820226691383      1.184918094631      0.240165452496      2.588448340672
   9537.844432349983      1.228346229313      0.272548080802      2.385910169179
   9537.868638008584      1.220832945917      0.335852414918      2.301096251464
   9537.892843667183      1.254179609645      0.414464502947      2.343926539323
   9537.917049325784      1.323223514964      0.472828556196      2.349291608083
   9537.941254984386      1.328584006299      0.487758892008      2.269989062102
   9537.965460642985      1.248126910016      0.461010531520      2.207759125225
   9537.989666301586      1.117142050182      0.403733651912      2.131305871944
   9538.013871960185      0.948837772274      0.325288327813      1.871699585788
   9538.038077618787      0.819775765439      0.253487741880      1.516049731700
   9538.062283277388      0.841830480359      0.235915487645      1.409866898687
```

In the strongest row the mean of xx, yy and zz is 1.38, so before any further broadening σ = 9537.9 eV × (1.38/4e+06) × 804 Å³/(ħc = 1973.3 eV Å) = 0.134 Mb, as 1 Å² is 100 Mb. The table's scale differs from the bands' by a constant, and on theirs that row is at 12.97 eV.

With the PAW file's arbitrary constant, the hole changes the energy by (-789.384) − (-690.578) = -98.806 eV, and the lowest empty level is at 3.746 eV. So on the scale with that constant, which isn't the photon's energy, the transitions begin at -95.059 eV. This site stands for Zn2.

A hole in Zn3's 1s shell, on a 3×3×2 mesh. The settings with the hole are below, and then the last cycles without it and with it.

```
ENCUT = 450
LREAL = Auto
NBANDS = 254
ISMEAR = 0
SIGMA = 0.03
METAGGA = R2SCAN
ICORELEVEL = 2
CLNT = 2
CLN = 1
CLL = 0
CLZ = 1
NELECT = 488.0

       N       E                     dE             d eps       ncg     rms          rms(c)
DAV:   8    -0.690576186828E+03   -0.66219E-04   -0.81872E-04  6840   0.179E-01    0.359E-02
DAV:   9    -0.690576168446E+03    0.18382E-04   -0.59586E-05  2896   0.661E-02
   1 F= -.69057617E+03 E0= -.69057617E+03  d E =-.405655E-16
the core state eigenenergies are
  37-  1s  -9580.2611  2s  -1170.3286  2p  -1017.2435  3s   -129.4291  3p    -82.8412

       N       E                     dE             d eps       ncg     rms          rms(c)
DAV:  16    -0.789218394152E+03    0.78279E-04   -0.54359E-04  5728   0.121E-01    0.509E-02
DAV:  17    -0.789218370974E+03    0.23177E-04   -0.31112E-04  4392   0.123E-01
   1 F= -.78921837E+03 E0= -.78921837E+03  d E =-.133700E-11
```

The transitions use 704 bands on a 4×3×3 mesh, and are amplified 4e+06 times. These are VASP's rows round the strongest, with the energy in eV on its own scale and ε₂ along xx, yy and zz, cut of the off-diagonal columns, which aren't used:

```
   9538.834278119177      0.720934299230      0.676245452319      0.954479628818
   9538.858484319306      0.813493068178      0.788777240959      0.893861922392
   9538.882690519435      0.910966217092      0.826701185574      0.968363885816
   9538.906896719562      1.056469436150      0.785014800764      1.218642908436
   9538.931102919691      1.365045555876      0.782582656670      1.725284018170
   9538.955309119820      1.724038269560      0.868914929707      2.359328117367
   9538.979515319948      1.796454360731      0.913919225717      2.674583918688
   9539.003721520075      1.466388686875      0.805168841167      2.357400081604
   9539.027927720204      1.009501428959      0.633874156022      1.684704820290
   9539.052133920333      0.713628986453      0.547774826591      1.176144865371
   9539.076340120462      0.611144213732      0.548659946029      1.026486691443
   9539.100546320591      0.624792938151      0.548244385820      1.146881087370
   9539.124752520718      0.699476578443      0.517292738176      1.396096747266
```

In the strongest row the mean of xx, yy and zz is 1.79, so before any further broadening σ = 9539.0 eV × (1.79/4e+06) × 804 Å³/(ħc = 1973.3 eV Å) = 0.174 Mb, as 1 Å² is 100 Mb. The table's scale differs from the bands' by a constant, and on theirs that row is at 14.03 eV.

With the PAW file's arbitrary constant, the hole changes the energy by (-789.218) − (-690.576) = -98.642 eV, and the lowest empty level is at 3.693 eV. So on the scale with that constant, which isn't the photon's energy, the transitions begin at -94.949 eV. This site stands for Zn3.

A hole in As1's 1s shell, on a 3×3×2 mesh. The settings with the hole are below, and then the last cycles without it and with it.

```
ENCUT = 450
LREAL = Auto
NBANDS = 254
ISMEAR = 0
SIGMA = 0.03
METAGGA = R2SCAN
ICORELEVEL = 2
CLNT = 3
CLN = 1
CLL = 0
CLZ = 1
NELECT = 488.0

       N       E                     dE             d eps       ncg     rms          rms(c)
DAV:   8    -0.690580387746E+03   -0.15597E-04   -0.71015E-04  5608   0.144E-01    0.505E-02
DAV:   9    -0.690580371071E+03    0.16675E-04   -0.32232E-04  4344   0.504E-02
   1 F= -.69058037E+03 E0= -.69058037E+03  d E =-.177750E-14
the core state eigenenergies are
  49-  1s -11782.9106  2s  -1503.3628  2p  -1321.6654  3s   -193.7626  3p   -136.3598
       3d    -41.3268

       N       E                     dE             d eps       ncg     rms          rms(c)
DAV:  13    -0.374280658303E+03    0.31222E-04   -0.16210E-03  7040   0.132E-01    0.592E-02
DAV:  14    -0.374280659270E+03   -0.96719E-06   -0.28694E-04  4104   0.109E-01
   1 F= -.37428066E+03 E0= -.37428066E+03  d E =-.139687E-15
```

The transitions use 704 bands on a 4×3×3 mesh, and are amplified 5e+06 times. These are VASP's rows round the strongest, with the energy in eV on its own scale and ε₂ along xx, yy and zz, cut of the off-diagonal columns, which aren't used:

```
  11724.844954522494      0.965374232747      3.007629297956      3.250907561653
  11724.869320606187      1.350904434802      4.063865528792      3.261072247162
  11724.893686689880      1.707031847387      5.320899186283      3.386986746872
  11724.918052773572      1.872213079247      6.799479749852      3.360614605030
  11724.942418857265      1.858351464608      8.699183872380      3.306000564787
  11724.966784940956      1.794708072043     10.335695700426      3.420561600508
  11724.991151024649      1.814227603720     10.597993312355      3.568929575605
  11725.015517108341      1.946891666100      9.548633797881      3.345247435194
  11725.039883192034      2.142491066370      8.549197189852      2.744394691267
  11725.064249275725      2.422141617629      8.511294131067      2.265498227919
  11725.088615359418      2.984217103670      8.816586603171      2.118764272522
  11725.112981443111      3.851922108942      8.389100323587      2.017449523393
  11725.137347526803      4.535463115353      7.134703302789      1.816573394962
```

In the strongest row the mean of xx, yy and zz is 5.33, so before any further broadening σ = 11725.0 eV × (5.33/5e+06) × 804 Å³/(ħc = 1973.3 eV Å) = 0.509 Mb, as 1 Å² is 100 Mb. The table's scale differs from the bands' by a constant, and on theirs that row is at 6.90 eV.

With the PAW file's arbitrary constant, the hole changes the energy by (-374.281) − (-690.580) = 316.300 eV, and the lowest empty level is at 3.485 eV. So on the scale with that constant, which isn't the photon's energy, the transitions begin at 319.785 eV. This site stands for As1.

A hole in As2's 1s shell, on a 3×3×2 mesh. The settings with the hole are below, and then the last cycles without it and with it.

```
ENCUT = 450
LREAL = Auto
NBANDS = 254
ISMEAR = 0
SIGMA = 0.03
METAGGA = R2SCAN
ICORELEVEL = 2
CLNT = 3
CLN = 1
CLL = 0
CLZ = 1
NELECT = 488.0

       N       E                     dE             d eps       ncg     rms          rms(c)
DAV:   8    -0.690578558511E+03   -0.15925E-04   -0.70500E-04  5584   0.143E-01    0.502E-02
DAV:   9    -0.690578542497E+03    0.16015E-04   -0.31813E-04  4320   0.500E-02
   1 F= -.69057854E+03 E0= -.69057854E+03  d E =-.161335E-14
the core state eigenenergies are
  49-  1s -11783.0803  2s  -1503.5272  2p  -1321.8303  3s   -193.9276  3p   -136.5246
       3d    -41.4902

       N       E                     dE             d eps       ncg     rms          rms(c)
DAV:  14    -0.374107494508E+03   -0.78104E-04   -0.18614E-03  6912   0.246E-01    0.551E-02
DAV:  15    -0.374107500688E+03   -0.61795E-05   -0.47829E-04  4784   0.773E-02
   1 F= -.37410750E+03 E0= -.37410750E+03  d E =-.290694E-21
```

The transitions use 704 bands on a 4×3×3 mesh, and are amplified 5e+06 times. These are VASP's rows round the strongest, with the energy in eV on its own scale and ε₂ along xx, yy and zz, cut of the off-diagonal columns, which aren't used:

```
  11724.870948397232      2.160678234053     10.599368207570      5.071170369640
  11724.895318545199      2.182956267292     10.462853449564      4.605724993119
  11724.919688693168      2.447051419349      9.347205102851      4.661700436651
  11724.944058841134      2.724952211158      8.046372194532      5.578991526581
  11724.968428989101      2.746950770079      6.950903557158      7.145866950277
  11724.992799137068      2.527884323854      6.026833965846      9.050366166366
  11725.017169285036      2.273120997065      5.119671355423     10.718373610966
  11725.041539433003      2.093143896127      4.046299230854     11.107586650121
  11725.065909580970      1.943520822817      3.139008692078      9.816712838656
  11725.090279728938      1.849789879752      2.992714974607      7.922161220668
  11725.114649876905      1.868532004795      3.418115185688      6.720635099327
  11725.139020024872      1.845296177254      3.552473592281      6.241375800048
  11725.163390172838      1.651327974935      3.054939653853      5.983738523601
```

In the strongest row the mean of xx, yy and zz is 6.04, so before any further broadening σ = 11725.0 eV × (6.04/5e+06) × 804 Å³/(ħc = 1973.3 eV Å) = 0.577 Mb, as 1 Å² is 100 Mb. The table's scale differs from the bands' by a constant, and on theirs that row is at 6.93 eV.

With the PAW file's arbitrary constant, the hole changes the energy by (-374.108) − (-690.579) = 316.471 eV, and the lowest empty level is at 3.414 eV. So on the scale with that constant, which isn't the photon's energy, the transitions begin at 319.885 eV. This site stands for As2.

A hole in Ag1's 1s shell, on a 3×3×2 mesh. The settings with the hole are below, and then the last cycles without it and with it.

```
ENCUT = 450
LREAL = Auto
NBANDS = 258
ISMEAR = 0
SIGMA = 0.03
NELECT = 496.0
METAGGA = R2SCAN
ICORELEVEL = 2
CLNT = 4
CLN = 1
CLL = 0
CLZ = 1

       N       E                     dE             d eps       ncg     rms          rms(c)
DAV:   7    -0.688447958299E+03   -0.17732E-03   -0.26838E-03  7000   0.244E-01    0.745E-02
DAV:   8    -0.688447982650E+03   -0.24351E-04   -0.59615E-04  4528   0.228E-01
   1 F= -.68844798E+03 E0= -.68844798E+03  d E =-.742759E-51
the core state eigenenergies are
  57-  1s -25426.8439  2s  -3760.2557  2p  -3377.9218  3s   -693.0670  3p   -566.2345
       3d   -366.1646

       N       E                     dE             d eps       ncg     rms          rms(c)
DAV:  14    -0.678180542458E+03   -0.80112E-04   -0.15914E-03  7248   0.165E-01    0.703E-02
DAV:  15    -0.678180543276E+03   -0.81730E-06   -0.36841E-04  5048   0.757E-02
   1 F= -.67818054E+03 E0= -.67818054E+03  d E =-.107080E-15
```

The transitions use 704 bands on a 4×3×3 mesh, and are amplified 2e+07 times. These are VASP's rows round the strongest, with the energy in eV on its own scale and ε₂ along xx, yy and zz, cut of the off-diagonal columns, which aren't used:

```
  25332.040770845008      0.257101426317      0.321811752007      0.353199083328
  25332.066329953457      0.233193320309      0.292109087176      0.289711768053
  25332.091889061907      0.222884828942      0.279431496089      0.222339200749
  25332.117448170357      0.272199399168      0.350572038183      0.238390715984
  25332.143007278810      0.357945425096      0.461366215938      0.351053358286
  25332.168566387259      0.431040165710      0.526863428281      0.485522588353
  25332.194125495709      0.462870542526      0.502304123842      0.552366353998
  25332.219684604159      0.445312710845      0.413800307487      0.520644499191
  25332.245243712612      0.414929423143      0.329825661286      0.433981941741
  25332.270802821062      0.419824567517      0.296359504375      0.373302617605
  25332.296361929511      0.446208672139      0.292082221141      0.372007070526
  25332.321921037961      0.452129521804      0.265561965384      0.382145167429
  25332.347480146411      0.420710590587      0.215168710072      0.357713237500
```

In the strongest row the mean of xx, yy and zz is 0.506, so before any further broadening σ = 25332.2 eV × (0.506/2e+07) × 804 Å³/(ħc = 1973.3 eV Å) = 0.0261 Mb, as 1 Å² is 100 Mb. The table's scale differs from the bands' by a constant, and on theirs that row is at 10.47 eV.

With the PAW file's arbitrary constant, the hole changes the energy by (-678.181) − (-688.448) = 10.267 eV, and the lowest empty level is at 3.529 eV. So on the scale with that constant, which isn't the photon's energy, the transitions begin at 13.797 eV. This site stands for Ag1.

A hole in Ag2's 1s shell, on a 3×3×2 mesh. The settings with the hole are below, and then the last cycles without it and with it.

```
ENCUT = 450
LREAL = Auto
NBANDS = 258
ISMEAR = 0
SIGMA = 0.03
NELECT = 496.0
METAGGA = R2SCAN
ICORELEVEL = 2
CLNT = 4
CLN = 1
CLL = 0
CLZ = 1

       N       E                     dE             d eps       ncg     rms          rms(c)
DAV:   8    -0.688450953361E+03   -0.53960E-04   -0.90365E-04  6120   0.220E-01    0.472E-02
DAV:   9    -0.688450955767E+03   -0.24061E-05   -0.16550E-04  3088   0.737E-02
   1 F= -.68845096E+03 E0= -.68845096E+03  d E =-.221262E-54
the core state eigenenergies are
  57-  1s -25426.6890  2s  -3760.0920  2p  -3377.7585  3s   -692.9036  3p   -566.0711
       3d   -366.0007

       N       E                     dE             d eps       ncg     rms          rms(c)
DAV:  15    -0.678283695822E+03    0.41076E-04   -0.65569E-04  5808   0.805E-02    0.626E-02
DAV:  16    -0.678283665359E+03    0.30463E-04   -0.13123E-04  2912   0.574E-02
   1 F= -.67828367E+03 E0= -.67828367E+03  d E =-.305620E-14
```

The transitions use 704 bands on a 4×3×3 mesh, and are amplified 2e+07 times. These are VASP's rows round the strongest, with the energy in eV on its own scale and ε₂ along xx, yy and zz, cut of the off-diagonal columns, which aren't used:

```
  25334.189712308893      0.367811328565      0.109984692191      0.392359384117
  25334.215270667046      0.435798783911      0.118724715571      0.562859834452
  25334.240829025202      0.502646920463      0.125016279747      0.742591354585
  25334.266387383355      0.537325815514      0.125470314200      0.860353165849
  25334.291945741512      0.596815003482      0.116342679567      0.906776004993
  25334.317504099665      0.718686582418      0.101073318780      0.922635462478
  25334.343062457821      0.771747681133      0.087398527490      0.911076900947
  25334.368620815974      0.659768884229      0.079838329666      0.862239304097
  25334.394179174127      0.497902157936      0.081867372295      0.839096549170
  25334.419737532284      0.408005940993      0.092360516718      0.827357028983
  25334.445295890437      0.411429731538      0.110694748953      0.769277634757
  25334.470854248593      0.488940738253      0.133331666050      0.746710037356
  25334.496412606746      0.569694676520      0.144602056409      0.804361649660
```

In the strongest row the mean of xx, yy and zz is 0.59, so before any further broadening σ = 25334.3 eV × (0.59/2e+07) × 804 Å³/(ħc = 1973.3 eV Å) = 0.0305 Mb, as 1 Å² is 100 Mb. The table's scale differs from the bands' by a constant, and on theirs that row is at 12.62 eV.

With the PAW file's arbitrary constant, the hole changes the energy by (-678.284) − (-688.451) = 10.167 eV, and the lowest empty level is at 3.534 eV. So on the scale with that constant, which isn't the photon's energy, the transitions begin at 13.701 eV. This site stands for Ag2.

### Zn4As2O9, a competing phase

Within 0.02 Å its space group is P21/c, and its cell of 120 atoms has these vectors in Å, which fix x, y and z: a₁ = (0.0000, -8.1218, 0.0000); a₂ = (-9.7115, 0.0000, 0.0036); a₃ = (-0.4340, 0.0000, -17.9238). Each atom's number in VASP's tables for this cell (a supercell has its own), its site and its fractional coordinates are:

(This output is printed above, under “Field gradients at the nuclei of Zn3Ag2As2O9, polymorph S1”.)

(This table is printed above, under “NMR shieldings of Zn3Ag2As2O9, polymorph S1”.)

Its holes are made in a supercell of 120 atoms, in which a hole's images lie at least 8.1 Å away. The electron leaves the cell, whose charge a uniform background cancels.

With this electronic permittivity, from r²SCAN for independent particles, the images' energy is 0.399 eV.

(This output is printed above, under “Core-level photoemission of Zn3Ag2As2O9, polymorph S1”.)

A hole in O2's 1s shell, on a 2×2×1 mesh. The settings with the hole are below, and then the last cycles without it and with it.

(This output is printed above, under “Core-level photoemission of Zn3Ag2As2O9, polymorph S1”.)

The transitions use 1260 bands on a 3×3×2 mesh, and are amplified 10000 times. These are VASP's rows round the strongest, with the energy in eV on its own scale and ε₂ along xx, yy and zz, cut of the off-diagonal columns, which aren't used:

```
    518.593224949302      0.869772083384      0.024083048563      0.273899441894
    518.614673868023      0.620973416988      0.016894876801      0.195074938508
    518.636122786745      0.396095069543      0.009626082536      0.121112094439
    518.657571705467      0.487739365230      0.008487719621      0.138717058180
    518.679020624189      1.080439531779      0.016193261817      0.299040560966
    518.700469542911      2.024490973434      0.029796974378      0.558557588498
    518.721918461632      2.688583113607      0.039517782904      0.741566025900
    518.743367380354      2.484407638554      0.036525158790      0.685237435304
    518.764816299076      1.594665628877      0.023453429792      0.439835229512
    518.786265217798      0.710856657336      0.010459202726      0.196067024805
    518.807714136519      0.220054689248      0.003239187630      0.060695151024
    518.829163055241      0.047302341381      0.000696606490      0.013046833729
    518.850611973963      0.007059883941      0.000104019284      0.001947229512
```

In the strongest row the mean of xx, yy and zz is 1.16, so before any further broadening σ = 518.7 eV × (1.16/10000) × 1414 Å³/(ħc = 1973.3 eV Å) = 4.3 Mb, as 1 Å² is 100 Mb. The table's scale differs from the bands' by a constant, and on theirs that row is at 4.02 eV.

With the PAW file's arbitrary constant, the hole changes the energy by (-1263.659) − (-1135.615) = -128.044 eV, and the lowest empty level is at 3.410 eV. So on the scale with that constant, which isn't the photon's energy, the transitions begin at -124.634 eV. This site stands for O2.

A hole in O12's 1s shell, on a 2×2×1 mesh. The settings with the hole are below, and then the last cycles without it and with it.

(This output is printed above, under “Core-level photoemission of Zn3Ag2As2O9, polymorph S1”.)

The transitions use 1260 bands on a 3×3×2 mesh, and are amplified 10000 times. These are VASP's rows round the strongest, with the energy in eV on its own scale and ε₂ along xx, yy and zz, cut of the off-diagonal columns, which aren't used:

```
    518.682747530216      0.023312703445      0.553796648656      0.333771215796
    518.704156480719      0.012914757665      0.295055114068      0.179382331781
    518.725565431222      0.014236045589      0.278416919690      0.174931228195
    518.746974381724      0.036276382994      0.662106486606      0.422476309461
    518.768383332227      0.082007408511      1.484986992245      0.949058099715
    518.789792282729      0.131848655549      2.383421624162      1.523525231500
    518.811201233232      0.147994458810      2.671964800856      1.708098441491
    518.832610183735      0.115815312023      2.088486973261      1.335192248033
    518.854019134237      0.063177878070      1.137939068083      0.727545091421
    518.875428084740      0.024020996164      0.432155913943      0.276317875960
    518.896837035243      0.006364703318      0.114374910232      0.073135026789
    518.918245985745      0.001175042532      0.021091876001      0.013488287169
    518.939654936248      0.000151407849      0.002713249805      0.001745123124
```

In the strongest row the mean of xx, yy and zz is 1.51, so before any further broadening σ = 518.8 eV × (1.51/10000) × 1414 Å³/(ħc = 1973.3 eV Å) = 5.61 Mb, as 1 Å² is 100 Mb. The table's scale differs from the bands' by a constant, and on theirs that row is at 4.11 eV.

With the PAW file's arbitrary constant, the hole changes the energy by (-1264.112) − (-1135.618) = -128.495 eV, and the lowest empty level is at 3.453 eV. So on the scale with that constant, which isn't the photon's energy, the transitions begin at -125.041 eV. This site stands for O1, O3, O4, O5, O6, O7, O8, O9, O10, O11, O12, O13, O17.

A hole in O15's 1s shell, on a 2×2×1 mesh. The settings with the hole are below, and then the last cycles without it and with it.

(This output is printed above, under “Core-level photoemission of Zn3Ag2As2O9, polymorph S1”.)

The transitions use 1260 bands on a 3×3×2 mesh, and are amplified 10000 times. These are VASP's rows round the strongest, with the energy in eV on its own scale and ε₂ along xx, yy and zz, cut of the off-diagonal columns, which aren't used:

```
    521.156894016396      0.165315903175      0.263009808025      0.141132694565
    521.177895948335      0.146907179125      0.229253332164      0.136615664230
    521.198897880274      0.172040526600      0.255490861811      0.163052271810
    521.219899812213      0.236175272708      0.404622009099      0.201967608526
    521.240901744152      0.327246381591      0.680621883694      0.236280853585
    521.261903676091      0.410431419107      0.955475486988      0.252949425801
    521.282905608030      0.450887540412      1.046314684120      0.246720130701
    521.303907539969      0.454149099311      0.898012891359      0.228487429249
    521.324909471909      0.448865730118      0.629433069757      0.210431581601
    521.345911403848      0.436726315499      0.391342304638      0.187204764629
    521.366913335787      0.398186240128      0.254580333730      0.152562005400
    521.387915267726      0.340957969596      0.228656418096      0.122266415502
    521.408917199665      0.306035340053      0.289453909776      0.117688131962
```

In the strongest row the mean of xx, yy and zz is 0.581, so before any further broadening σ = 521.3 eV × (0.581/10000) × 1414 Å³/(ħc = 1973.3 eV Å) = 2.17 Mb, as 1 Å² is 100 Mb. The table's scale differs from the bands' by a constant, and on theirs that row is at 6.58 eV.

With the PAW file's arbitrary constant, the hole changes the energy by (-1265.262) − (-1135.600) = -129.662 eV, and the lowest empty level is at 3.553 eV. So on the scale with that constant, which isn't the photon's energy, the transitions begin at -126.110 eV. This site stands for O14, O15.

A hole in O18's 1s shell, on a 2×2×1 mesh. The settings with the hole are below, and then the last cycles without it and with it.

(This output is printed above, under “Core-level photoemission of Zn3Ag2As2O9, polymorph S1”.)

The transitions use 1260 bands on a 3×3×2 mesh, and are amplified 10000 times. These are VASP's rows round the strongest, with the energy in eV on its own scale and ε₂ along xx, yy and zz, cut of the off-diagonal columns, which aren't used:

```
    518.616298943398      0.411616633710      0.022615091142      0.007340646231
    518.637707035093      0.213412469186      0.010782233047      0.003247981478
    518.659115126788      0.395824083023      0.017170125501      0.004411462694
    518.680523218483      1.141407681658      0.048339856631      0.012070905362
    518.701931310178      2.464357093002      0.104126454191      0.025958625128
    518.723339401873      3.717889726046      0.156930721656      0.039122104065
    518.744747493568      3.904324224434      0.164643498782      0.041047739468
    518.766155585263      2.853369642903      0.120212346419      0.029972632995
    518.787563676958      1.451151024633      0.061080163243      0.015230230918
    518.808971768653      0.513548200979      0.021595838859      0.005385259500
    518.830379860348      0.126451446604      0.005312748209      0.001324910022
    518.851787952043      0.021661555026      0.000909279342      0.000226775750
    518.873196043738      0.002581187125      0.000108254168      0.000027011873
```

In the strongest row the mean of xx, yy and zz is 1.37, so before any further broadening σ = 518.7 eV × (1.37/10000) × 1414 Å³/(ħc = 1973.3 eV Å) = 5.09 Mb, as 1 Å² is 100 Mb. The table's scale differs from the bands' by a constant, and on theirs that row is at 4.04 eV.

With the PAW file's arbitrary constant, the hole changes the energy by (-1264.373) − (-1135.625) = -128.747 eV, and the lowest empty level is at 3.426 eV. So on the scale with that constant, which isn't the photon's energy, the transitions begin at -125.321 eV. This site stands for O16, O18.

A hole in Zn3's 1s shell, on a 2×2×1 mesh. The settings with the hole are below, and then the last cycles without it and with it.

```
ENCUT = 450
LREAL = Auto
NBANDS = 466
ISMEAR = 0
SIGMA = 0.03
METAGGA = R2SCAN
ICORELEVEL = 2
CLNT = 2
CLN = 1
CLL = 0
CLZ = 1
NELECT = 896.0

       N       E                     dE             d eps       ncg     rms          rms(c)
DAV:   7    -0.113564001207E+04   -0.34834E-03   -0.26230E-03  5865   0.216E-01    0.754E-02
DAV:   8    -0.113564006778E+04   -0.55704E-04   -0.57913E-04  3480   0.103E-01
   1 F= -.11356401E+04 E0= -.11356401E+04  d E =-.146305E-15
the core state eigenenergies are
  73-  1s  -9581.0235  2s  -1171.0946  2p  -1018.0091  3s   -130.2019  3p    -83.6145

       N       E                     dE             d eps       ncg     rms          rms(c)
DAV:  53    -0.123329762313E+04    0.13041E-02   -0.43047E-03  5970   0.263E-01    0.152E+00
DAV:  54    -0.123329767890E+04   -0.55768E-04   -0.64894E-04  3105   0.611E-02
   1 F= -.12332977E+04 E0= -.12332977E+04  d E =-.136522E-21
```

The transitions use 1260 bands on a 3×3×2 mesh, and are amplified 4e+06 times. These are VASP's rows round the strongest, with the energy in eV on its own scale and ε₂ along xx, yy and zz, cut of the off-diagonal columns, which aren't used:

```
   9537.729995771710      0.466773623462      0.480744106327      0.157728157935
   9537.754220427150      0.467542062615      0.444410927660      0.147473807176
   9537.778445082593      0.573847577293      0.492006824430      0.163643269174
   9537.802669738034      0.763733045350      0.639368753584      0.187245365414
   9537.826894393476      0.998889820696      0.860628222724      0.212747571757
   9537.851119048917      1.161803506776      1.047438146668      0.247228630246
   9537.875343704360      1.133385610865      1.088315678176      0.286264808754
   9537.899568359800      0.970271671126      0.992399454461      0.317612928665
   9537.923793015241      0.807309104240      0.855335305314      0.328612325522
   9537.948017670684      0.697521930773      0.750418868421      0.301354574442
   9537.972242326125      0.645508845491      0.693781263554      0.234581415961
   9537.996466981567      0.656282574714      0.665013823652      0.165233319201
   9538.020691637008      0.724345218240      0.631854097613      0.128035672302
```

In the strongest row the mean of xx, yy and zz is 0.836, so before any further broadening σ = 9537.9 eV × (0.836/4e+06) × 1414 Å³/(ħc = 1973.3 eV Å) = 0.143 Mb, as 1 Å² is 100 Mb. The table's scale differs from the bands' by a constant, and on theirs that row is at 12.93 eV.

With the PAW file's arbitrary constant, the hole changes the energy by (-1233.298) − (-1135.640) = -97.658 eV, and the lowest empty level is at 3.476 eV. So on the scale with that constant, which isn't the photon's energy, the transitions begin at -94.181 eV. This site stands for Zn1, Zn2, Zn3, Zn4, Zn6, Zn7, Zn8.

A hole in Zn5's 1s shell, on a 2×2×1 mesh. The settings with the hole are below, and then the last cycles without it and with it.

```
ENCUT = 450
LREAL = Auto
NBANDS = 466
ISMEAR = 0
SIGMA = 0.03
METAGGA = R2SCAN
ICORELEVEL = 2
CLNT = 2
CLN = 1
CLL = 0
CLZ = 1
NELECT = 896.0

       N       E                     dE             d eps       ncg     rms          rms(c)
DAV:   7    -0.113564057613E+04   -0.30702E-03   -0.19145E-03  5145   0.164E-01    0.650E-02
DAV:   8    -0.113564067111E+04   -0.94971E-04   -0.40414E-04  2910   0.931E-02
   1 F= -.11356407E+04 E0= -.11356407E+04  d E =-.132315E-13
the core state eigenenergies are
  73-  1s  -9580.7309  2s  -1170.8484  2p  -1017.7597  3s   -129.9153  3p    -83.3258

       N       E                     dE             d eps       ncg     rms          rms(c)
DAV:  23    -0.123369676670E+04   -0.36135E-03   -0.49446E-05  2145   0.261E-02    0.200E+00
DAV:  24    -0.123369669232E+04    0.74379E-04   -0.16366E-05  2100   0.230E-02
   1 F= -.12336967E+04 E0= -.12336967E+04  d E =-.229661E-11
```

The transitions use 1260 bands on a 3×3×2 mesh, and are amplified 4e+06 times. These are VASP's rows round the strongest, with the energy in eV on its own scale and ε₂ along xx, yy and zz, cut of the off-diagonal columns, which aren't used:

```
   9532.367715033624      0.741830296020      0.187432026794      0.209904293135
   9532.391941916787      0.860830481118      0.143020767580      0.264621006654
   9532.416168799948      1.015903642033      0.100882637120      0.295647419568
   9532.440395683110      1.139802663895      0.077453052198      0.258362904167
   9532.464622566273      1.248653273425      0.073638384012      0.186389188712
   9532.488849449435      1.400112922435      0.084057382495      0.141607502341
   9532.513076332596      1.501487605742      0.101720263915      0.137981012642
   9532.537303215759      1.405945486862      0.115683099916      0.145924047050
   9532.561530098921      1.112644852809      0.112941475094      0.136810829461
   9532.585756982082      0.754350764374      0.095746643681      0.109668308019
   9532.609983865244      0.473559049337      0.084741634942      0.086237238220
   9532.634210748407      0.319767203318      0.088152597872      0.086439081766
   9532.658437631570      0.256266524423      0.090564060150      0.112292074697
```

In the strongest row the mean of xx, yy and zz is 0.58, so before any further broadening σ = 9532.5 eV × (0.58/4e+06) × 1414 Å³/(ħc = 1973.3 eV Å) = 0.0991 Mb, as 1 Å² is 100 Mb. The table's scale differs from the bands' by a constant, and on theirs that row is at 7.57 eV.

With the PAW file's arbitrary constant, the hole changes the energy by (-1233.697) − (-1135.641) = -98.056 eV, and the lowest empty level is at 3.545 eV. So on the scale with that constant, which isn't the photon's energy, the transitions begin at -94.511 eV. This site stands for Zn5.

A hole in As1's 1s shell, on a 2×2×1 mesh. The settings with the hole are below, and then the last cycles without it and with it.

```
ENCUT = 450
LREAL = Auto
NBANDS = 466
ISMEAR = 0
SIGMA = 0.03
METAGGA = R2SCAN
ICORELEVEL = 2
CLNT = 3
CLN = 1
CLL = 0
CLZ = 1
NELECT = 896.0

       N       E                     dE             d eps       ncg     rms          rms(c)
DAV:   7    -0.113564321768E+04   -0.36294E-03   -0.31632E-03  5295   0.168E-01    0.856E-02
DAV:   8    -0.113564330083E+04   -0.83146E-04   -0.40751E-04  2895   0.104E-01
   1 F= -.11356433E+04 E0= -.11356433E+04  d E =-.644583E-14
the core state eigenenergies are
 105-  1s -11783.5777  2s  -1504.0210  2p  -1322.3241  3s   -194.4285  3p   -137.0254
       3d    -41.9901

       N       E                     dE             d eps       ncg     rms          rms(c)
DAV:  19    -0.818365005421E+03   -0.65644E-04   -0.35251E-03  5460   0.176E-01    0.437E-01
DAV:  20    -0.818365120107E+03   -0.11469E-03   -0.36497E-04  2790   0.771E-02
   1 F= -.81836512E+03 E0= -.81836512E+03  d E =-.755036E-23
```

The transitions use 1260 bands on a 3×3×2 mesh, and are amplified 5e+06 times. These are VASP's rows round the strongest, with the energy in eV on its own scale and ε₂ along xx, yy and zz, cut of the off-diagonal columns, which aren't used:

```
  11723.434524313805      0.657826441877      2.606088722904      0.083376960788
  11723.458906100714      0.413564773213      2.125957942000      0.069617788817
  11723.483287887620      0.521680632536      1.635012695073      0.073552784299
  11723.507669674529      1.288985676495      2.409768601141      0.133332372231
  11723.532051461438      2.703375252604      4.971674411236      0.247446452104
  11723.556433248345      4.244281569329      8.202665516085      0.372052616601
  11723.580815035253      5.155302247425      9.829296746647      0.457030214969
  11723.605196822160      5.107384953655      8.697169800194      0.481387873983
  11723.629578609069      4.470246312044      6.067671870092      0.477845515321
  11723.653960395975      4.012715132040      4.030823290105      0.515795598889
  11723.678342182884      4.282225482769      3.810565977806      0.646526484263
  11723.702723969791      4.835347259932      5.193216858843      0.832047579805
  11723.727105756700      4.658398289812      6.537610451515      0.929372384074
```

In the strongest row the mean of xx, yy and zz is 5.15, so before any further broadening σ = 11723.6 eV × (5.15/5e+06) × 1414 Å³/(ħc = 1973.3 eV Å) = 0.865 Mb, as 1 Å² is 100 Mb. The table's scale differs from the bands' by a constant, and on theirs that row is at 5.49 eV.

With the PAW file's arbitrary constant, the hole changes the energy by (-818.365) − (-1135.643) = 317.278 eV, and the lowest empty level is at 2.949 eV. So on the scale with that constant, which isn't the photon's energy, the transitions begin at 320.227 eV. This site stands for As1, As4.

A hole in As2's 1s shell, on a 2×2×1 mesh. The settings with the hole are below, and then the last cycles without it and with it.

```
ENCUT = 450
LREAL = Auto
NBANDS = 466
ISMEAR = 0
SIGMA = 0.03
METAGGA = R2SCAN
ICORELEVEL = 2
CLNT = 3
CLN = 1
CLL = 0
CLZ = 1
NELECT = 896.0

       N       E                     dE             d eps       ncg     rms          rms(c)
DAV:   7    -0.113564200823E+04   -0.37310E-03   -0.33563E-03  5295   0.173E-01    0.873E-02
DAV:   8    -0.113564208228E+04   -0.74054E-04   -0.43711E-04  2940   0.105E-01
   1 F= -.11356421E+04 E0= -.11356421E+04  d E =-.503407E-13
the core state eigenenergies are
 105-  1s -11783.7696  2s  -1504.2181  2p  -1322.5209  3s   -194.6235  3p   -137.2206
       3d    -42.1867

       N       E                     dE             d eps       ncg     rms          rms(c)
DAV:  18    -0.818193864812E+03   -0.28333E-04   -0.15077E-03  4575   0.155E-01    0.681E-02
DAV:  19    -0.818193874016E+03   -0.92046E-05   -0.19734E-04  2355   0.121E-01
   1 F= -.81819387E+03 E0= -.81819387E+03  d E =-.127573E-27
```

The transitions use 1260 bands on a 3×3×2 mesh, and are amplified 5e+06 times. These are VASP's rows round the strongest, with the energy in eV on its own scale and ε₂ along xx, yy and zz, cut of the off-diagonal columns, which aren't used:

```
  11723.164771352587      1.067452398405      0.011966412263      0.082176246445
  11723.189156138425      2.656294081439      0.013811286063      0.197307551446
  11723.213540924266      5.446371107952      0.027922169453      0.377023178845
  11723.237925710104      9.686766653232      0.064599802678      0.610315465433
  11723.262310495942     15.646739727526      0.133950171739      0.923134313809
  11723.286695281782     21.024047443005      0.203610423023      1.210400814809
  11723.311080067620     21.157364652825      0.209390475677      1.218832226494
  11723.335464853461     15.340511629026      0.150141949616      0.919398681560
  11723.359849639299      8.296242598329      0.095144141441      0.582695856268
  11723.384234425137      3.951448574057      0.083726786405      0.404776013963
  11723.408619210977      2.380872059494      0.100554853509      0.354779062242
  11723.433003996815      2.007581581396      0.125915002411      0.349701628189
  11723.457388782654      1.702494183112      0.145438677640      0.362838325914
```

In the strongest row the mean of xx, yy and zz is 7.53, so before any further broadening σ = 11723.3 eV × (7.53/5e+06) × 1414 Å³/(ħc = 1973.3 eV Å) = 1.26 Mb, as 1 Å² is 100 Mb. The table's scale differs from the bands' by a constant, and on theirs that row is at 5.22 eV.

With the PAW file's arbitrary constant, the hole changes the energy by (-818.194) − (-1135.642) = 317.448 eV, and the lowest empty level is at 2.806 eV. So on the scale with that constant, which isn't the photon's energy, the transitions begin at 320.254 eV. This site stands for As2, As3.

### Ag3AsO4, a competing phase

Within 0.02 Å its space group is P-43n, and its cell of 16 atoms has these vectors in Å, which fix x, y and z: a₁ = (6.1057, 0.0000, 0.0000); a₂ = (0.0000, 6.1057, 0.0000); a₃ = (0.0000, 0.0000, 6.1057). Each atom's number in VASP's tables for this cell (a supercell has its own), its site and its fractional coordinates are:

(This output is printed above, under “Field gradients at the nuclei of Zn3Ag2As2O9, polymorph S1”.)

(This table is printed above, under “Field gradients at the nuclei of Zn3Ag2As2O9, polymorph S1”.)

Its holes are made in a supercell of 32 atoms, in which a hole's images lie at least 8.6 Å away. It is taken as a metal, so the electron stays in the cell.

A hole in O1's 1s shell, on a 5×5×5 mesh. The settings with the hole are below, and then the last cycles without it and with it.

(This output is printed above, under “Core-level photoemission of Zn3Ag2As2O9, polymorph S1”.)

The transitions use 420 bands on a 6×6×6 mesh, and are amplified 10000 times. These are VASP's rows round the strongest, with the energy in eV on its own scale and ε₂ along xx, yy and zz, cut of the off-diagonal columns, which aren't used:

```
    523.033585927127      1.577809621332      1.577809621332      1.577809621332
    523.055151026369      1.616523932202      1.616523932202      1.616523932202
    523.076716125611      1.817264350413      1.817264350413      1.817264350413
    523.098281224854      2.100474726335      2.100474726335      2.100474726335
    523.119846324096      2.410315564637      2.410315564637      2.410315564637
    523.141411423338      2.690561837931      2.690561837931      2.690561837931
    523.162976522580      2.813255468643      2.813255468643      2.813255468643
    523.184541621822      2.699863535234      2.699863535234      2.699863535234
    523.206106721065      2.426920807212      2.426920807212      2.426920807212
    523.227671820307      2.100188530922      2.100188530922      2.100188530922
    523.249236919549      1.777279512589      1.777279512589      1.777279512589
    523.270802018791      1.530352647881      1.530352647881      1.530352647881
    523.292367118034      1.391775071240      1.391775071240      1.391775071240
```

In the strongest row the mean of xx, yy and zz is 2.81, so before any further broadening σ = 523.2 eV × (2.81/10000) × 455 Å³/(ħc = 1973.3 eV Å) = 3.4 Mb, as 1 Å² is 100 Mb. The table's scale differs from the bands' by a constant, and on theirs that row is at 8.46 eV.

With the PAW file's arbitrary constant, the hole changes the energy by (-560.665) − (-434.675) = -125.990 eV, and the lowest empty level is at 5.557 eV, with the Fermi level at 5.558. So on the scale with that constant, which isn't the photon's energy, the transitions begin at -125.992 eV. This site stands for O1.

A hole in As1's 1s shell, on a 5×5×5 mesh. The settings with the hole are below, and then the last cycles without it and with it.

```
ENCUT = 450
LREAL = Auto
NBANDS = 139
ISMEAR = 0
SIGMA = 0.1
METAGGA = R2SCAN
ICORELEVEL = 2
CLNT = 2
CLN = 1
CLL = 0
CLZ = 1
NELECT = 249.0

       N       E                     dE             d eps       ncg     rms          rms(c)
DAV:   5    -0.434690405389E+03    0.44178E-04   -0.11743E-03  3552   0.106E-01    0.503E-02
DAV:   6    -0.434690429904E+03   -0.24515E-04   -0.14287E-04  2586   0.319E-02
   1 F= -.43469043E+03 E0= -.43468919E+03  d E =-.248301E-02
the core state eigenenergies are
  17-  1s -11781.5721  2s  -1502.0356  2p  -1320.3372  3s   -192.4423  3p   -135.0402
       3d    -40.0109

       N       E                     dE             d eps       ncg     rms          rms(c)
DAV:  10    -0.115054077697E+03   -0.39057E-04   -0.27224E-04  3333   0.597E-02    0.367E-02
DAV:  11    -0.115054066239E+03    0.11458E-04   -0.39223E-05  2181   0.223E-02
   1 F= -.11505407E+03 E0= -.11505077E+03  d E =-.659970E-02
```

The transitions use 420 bands on a 6×6×6 mesh, and are amplified 5e+06 times. These are VASP's rows round the strongest, with the energy in eV on its own scale and ε₂ along xx, yy and zz, cut of the off-diagonal columns, which aren't used:

```
  11727.074951255794      3.715695471503      3.715695471503      3.715695471503
  11727.099358397300      4.436782846655      4.436782846655      4.436782846655
  11727.123765538803      5.614298264604      5.614298264604      5.614298264604
  11727.148172680309      6.937868936112      6.937868936112      6.937868936112
  11727.172579821812      8.655661692776      8.655661692776      8.655661692776
  11727.196986963318     11.332607093536     11.332607093536     11.332607093536
  11727.221394104823     13.777943419496     13.777943419496     13.777943419496
  11727.245801246327     13.692864072396     13.692864072396     13.692864072396
  11727.270208387832     10.721492802923     10.721492802923     10.721492802923
  11727.294615529336      6.832707273338      6.832707273338      6.832707273338
  11727.319022670841      4.039316257099      4.039316257099      4.039316257099
  11727.343429812345      2.747751250548      2.747751250548      2.747751250548
  11727.367836953850      2.229471604914      2.229471604914      2.229471604914
```

In the strongest row the mean of xx, yy and zz is 13.8, so before any further broadening σ = 11727.2 eV × (13.8/5e+06) × 455 Å³/(ħc = 1973.3 eV Å) = 0.746 Mb, as 1 Å² is 100 Mb. The table's scale differs from the bands' by a constant, and on theirs that row is at 9.13 eV.

With the PAW file's arbitrary constant, the hole changes the energy by (-115.051) − (-434.689) = 319.638 eV, and the lowest empty level is at 5.418 eV, with the Fermi level at 5.428. So on the scale with that constant, which isn't the photon's energy, the transitions begin at 319.628 eV. This site stands for As1.

A hole in Ag1's 1s shell, on a 5×5×5 mesh. The settings with the hole are below, and then the last cycles without it and with it.

```
ENCUT = 450
LREAL = Auto
NBANDS = 143
ISMEAR = 0
SIGMA = 0.1
NELECT = 257.0
METAGGA = R2SCAN
ICORELEVEL = 2
CLNT = 3
CLN = 1
CLL = 0
CLZ = 1

       N       E                     dE             d eps       ncg     rms          rms(c)
DAV:   7    -0.432562324094E+03    0.42082E-04   -0.20389E-03  8920   0.221E-01    0.467E-02
DAV:   8    -0.432562319128E+03    0.49653E-05   -0.13921E-04  4880   0.759E-02
   1 F= -.43256232E+03 E0= -.43256108E+03  d E =-.247200E-02
the core state eigenenergies are
  21-  1s -25425.7117  2s  -3759.1318  2p  -3376.7974  3s   -691.9436  3p   -565.1112
       3d   -365.0417

       N       E                     dE             d eps       ncg     rms          rms(c)
DAV:  13    -0.418708987958E+03    0.10838E-03   -0.44479E-04  8960   0.944E-02    0.188E-02
DAV:  14    -0.418708994590E+03   -0.66320E-05   -0.73133E-05  4365   0.314E-02
   1 F= -.41870899E+03 E0= -.41870595E+03  d E =-.609351E-02
```

The transitions use 420 bands on a 6×6×6 mesh, and are amplified 2e+07 times. These are VASP's rows round the strongest, with the energy in eV on its own scale and ε₂ along xx, yy and zz, cut of the off-diagonal columns, which aren't used:

```
  25336.982310632280      0.580405809033      0.832850601692      0.832850601692
  25337.007893185008      0.537150428585      0.963879212878      0.963879212878
  25337.033475737735      0.569390921262      1.151304611596      1.151304611596
  25337.059058290462      0.644676086199      1.331727616253      1.331727616253
  25337.084640843190      0.694336466543      1.540050185937      1.540050185937
  25337.110223395917      0.638081083438      1.755899599705      1.755899599705
  25337.135805948641      0.495752207170      1.865510289638      1.865510289638
  25337.161388501368      0.385596393875      1.758195512757      1.758195512757
  25337.186971054096      0.365413157403      1.421999998412      1.421999998412
  25337.212553606823      0.403955788559      1.045517123087      1.045517123087
  25337.238136159551      0.457570292961      0.867298791325      0.867298791325
  25337.263718712278      0.492174764289      0.911944444463      0.911944444463
  25337.289301265006      0.478296829244      0.992342872757      0.992342872757
```

In the strongest row the mean of xx, yy and zz is 1.41, so before any further broadening σ = 25337.1 eV × (1.41/2e+07) × 455 Å³/(ħc = 1973.3 eV Å) = 0.0412 Mb, as 1 Å² is 100 Mb. The table's scale differs from the bands' by a constant, and on theirs that row is at 15.42 eV.

With the PAW file's arbitrary constant, the hole changes the energy by (-418.706) − (-432.561) = 13.855 eV, and the lowest empty level is at 5.486 eV, with the Fermi level at 5.487. So on the scale with that constant, which isn't the photon's energy, the transitions begin at 13.854 eV. This site stands for Ag1.

### Zn7As2O12, a competing phase

Within 0.02 Å its space group is Imma, and its cell of 42 atoms has these vectors in Å, which fix x, y and z: a₁ = (-5.8254, 0.0000, 0.0000); a₂ = (0.0000, 0.0000, -8.4488); a₃ = (2.9127, -9.0456, -4.2244). Each atom's number in VASP's tables for this cell (a supercell has its own), its site and its fractional coordinates are:

(This output is printed above, under “Field gradients at the nuclei of Zn3Ag2As2O9, polymorph S1”.)

(This table is printed above, under “NMR shieldings of Zn3Ag2As2O9, polymorph S1”.)

Its holes are made in a supercell of 84 atoms, in which a hole's images lie at least 10.3 Å away. The electron leaves the cell, whose charge a uniform background cancels.

With this electronic permittivity, from r²SCAN for independent particles, the images' energy is 0.541 eV.

(This output is printed above, under “Core-level photoemission of Zn3Ag2As2O9, polymorph S1”.)

A hole in O1's 1s shell, on a 2×3×3 mesh. The settings with the hole are below, and then the last cycles without it and with it.

(This output is printed above, under “Core-level photoemission of Zn3Ag2As2O9, polymorph S1”.)

The transitions use 832 bands on a 3×3×3 mesh, and are amplified 10000 times. These are VASP's rows round the strongest, with the energy in eV on its own scale and ε₂ along xx, yy and zz, cut of the off-diagonal columns, which aren't used:

```
    520.368980279814      0.460790248026      0.651771427395      0.019484407109
    520.389909003093      0.610207611799      0.855166635111      0.033237939448
    520.410837726372      0.744542976935      0.997530403882      0.047885614902
    520.431766449651      1.000898129869      1.232134949117      0.062263042647
    520.452695172930      1.400750165475      1.604159229975      0.074980639244
    520.473623896209      1.732917926743      1.919635465915      0.081532333663
    520.494552619488      1.801786191807      2.012829780958      0.079168488927
    520.515481342766      1.653302008491      1.945205730029      0.074621978625
    520.536410066045      1.429873179145      1.805210497489      0.078587589563
    520.557338789324      1.170195972091      1.541591322311      0.090974669202
    520.578267512603      0.864294395357      1.122515213697      0.098457185608
    520.599196235882      0.555810799563      0.665400831196      0.088301116496
    520.620124959161      0.306399332760      0.316341590591      0.061860003425
```

In the strongest row the mean of xx, yy and zz is 1.3, so before any further broadening σ = 520.5 eV × (1.3/10000) × 890 Å³/(ħc = 1973.3 eV Å) = 3.05 Mb, as 1 Å² is 100 Mb. The table's scale differs from the bands' by a constant, and on theirs that row is at 5.79 eV.

With the PAW file's arbitrary constant, the hole changes the energy by (-916.083) − (-786.186) = -129.897 eV, and the lowest empty level is at 4.170 eV. So on the scale with that constant, which isn't the photon's energy, the transitions begin at -125.727 eV. This site stands for O1, O3.

A hole in O2's 1s shell, on a 2×3×3 mesh. The settings with the hole are below, and then the last cycles without it and with it.

(This output is printed above, under “Core-level photoemission of Zn3Ag2As2O9, polymorph S1”.)

The transitions use 832 bands on a 3×3×3 mesh, and are amplified 10000 times. These are VASP's rows round the strongest, with the energy in eV on its own scale and ε₂ along xx, yy and zz, cut of the off-diagonal columns, which aren't used:

```
    519.209561219152      1.877831564019      0.002530666341      0.925630038842
    519.230748197007      1.309083591076      0.001852603647      0.639528358676
    519.251935174861      1.338688678815      0.002135385189      0.630413270203
    519.273122152715      2.242650633793      0.003342913397      1.034519873588
    519.294309130569      3.737952345019      0.004495283760      1.721670081841
    519.315496108423      5.051007301085      0.004528546992      2.331206151766
    519.336683086277      5.381131601136      0.003405507319      2.488257955609
    519.357870064132      4.558111267330      0.001953914854      2.110751919856
    519.379057041986      3.153492555104      0.000869719287      1.462427026839
    519.400244019840      1.836456513610      0.000299668280      0.853108938217
    519.421430997694      0.898918252033      0.000078333366      0.418285832027
    519.442617975548      0.353921522842      0.000015132588      0.164893208873
    519.463804953402      0.105977061248      0.000002113101      0.049412098347
```

In the strongest row the mean of xx, yy and zz is 2.62, so before any further broadening σ = 519.3 eV × (2.62/10000) × 890 Å³/(ħc = 1973.3 eV Å) = 6.15 Mb, as 1 Å² is 100 Mb. The table's scale differs from the bands' by a constant, and on theirs that row is at 4.63 eV.

With the PAW file's arbitrary constant, the hole changes the energy by (-915.134) − (-786.201) = -128.933 eV, and the lowest empty level is at 3.973 eV. So on the scale with that constant, which isn't the photon's energy, the transitions begin at -124.961 eV. This site stands for O2.

A hole in O4's 1s shell, on a 2×3×3 mesh. The settings with the hole are below, and then the last cycles without it and with it.

(This output is printed above, under “Core-level photoemission of Zn3Ag2As2O9, polymorph S1”.)

The transitions use 832 bands on a 3×3×3 mesh, and are amplified 10000 times. These are VASP's rows round the strongest, with the energy in eV on its own scale and ε₂ along xx, yy and zz, cut of the off-diagonal columns, which aren't used:

```
    522.889524388824      0.656531542737      0.674114710615      0.649907622876
    522.910209533990      0.758662191146      0.870151258778      0.754952620400
    522.930894679157      0.837096482583      0.927710816193      0.835253598329
    522.951579824324      0.957854153894      0.924689375614      0.871859499909
    522.972264969490      1.195583656052      1.005277639560      0.876046069496
    522.992950114657      1.454333319601      1.193659440218      0.867281965972
    523.013635259823      1.530207117449      1.383400981673      0.880478898287
    523.034320404990      1.379425185339      1.447807972156      0.932984627179
    523.055005550156      1.171765058790      1.346598575282      0.980908011019
    523.075690695323      1.058971730815      1.163053147877      0.976429787852
    523.096375840490      1.029266072747      1.013080527643      0.932284234968
    523.117060985656      0.990125445212      0.927272234642      0.877269603728
    523.137746130823      0.885452753481      0.860858089321      0.801176960189
```

In the strongest row the mean of xx, yy and zz is 1.26, so before any further broadening σ = 523.0 eV × (1.26/10000) × 890 Å³/(ħc = 1973.3 eV Å) = 2.98 Mb, as 1 Å² is 100 Mb. The table's scale differs from the bands' by a constant, and on theirs that row is at 8.31 eV.

With the PAW file's arbitrary constant, the hole changes the energy by (-916.968) − (-786.179) = -130.789 eV, and the lowest empty level is at 4.222 eV. So on the scale with that constant, which isn't the photon's energy, the transitions begin at -126.566 eV. This site stands for O4.

A hole in O5's 1s shell, on a 2×3×3 mesh. The settings with the hole are below, and then the last cycles without it and with it.

(This output is printed above, under “Core-level photoemission of Zn3Ag2As2O9, polymorph S1”.)

The transitions use 832 bands on a 3×3×3 mesh, and are amplified 10000 times. These are VASP's rows round the strongest, with the energy in eV on its own scale and ε₂ along xx, yy and zz, cut of the off-diagonal columns, which aren't used:

```
    519.181570235424      0.001861263539      2.173767781533      1.147448423061
    519.202786771073      0.000909602207      1.660552547024      0.878755281156
    519.224003306723      0.000486680635      1.333505960107      0.687742488506
    519.245219842372      0.000585338946      1.722005518680      0.851263225442
    519.266436378021      0.000942861857      2.926207818356      1.428075325050
    519.287652913670      0.001217465380      4.369758868096      2.135813289902
    519.308869449319      0.001176705681      5.131861659021      2.516343761718
    519.330085984969      0.000866694167      4.715131191142      2.317565474332
    519.351302520618      0.000507407162      3.452582526600      1.699773388510
    519.372519056267      0.000250062832      2.059657850601      1.015420081239
    519.393735591916      0.000107809460      1.006357922274      0.496847881668
    519.414952127566      0.000039743880      0.393193365654      0.194381808128
    519.436168663215      0.000011708493      0.117871411695      0.058331671795
```

In the strongest row the mean of xx, yy and zz is 2.55, so before any further broadening σ = 519.3 eV × (2.55/10000) × 890 Å³/(ħc = 1973.3 eV Å) = 5.97 Mb, as 1 Å² is 100 Mb. The table's scale differs from the bands' by a constant, and on theirs that row is at 4.60 eV.

With the PAW file's arbitrary constant, the hole changes the energy by (-915.091) − (-786.198) = -128.893 eV, and the lowest empty level is at 3.971 eV. So on the scale with that constant, which isn't the photon's energy, the transitions begin at -124.922 eV. This site stands for O5.

A hole in Zn1's 1s shell, on a 2×3×3 mesh. The settings with the hole are below, and then the last cycles without it and with it.

```
ENCUT = 450
LREAL = Auto
NBANDS = 345
ISMEAR = 0
SIGMA = 0.03
METAGGA = R2SCAN
ICORELEVEL = 2
CLNT = 2
CLN = 1
CLL = 0
CLZ = 1
NELECT = 664.0

       N       E                     dE             d eps       ncg     rms          rms(c)
DAV:   8    -0.786216079960E+03   -0.15799E-03   -0.62478E-04  6800   0.213E-01    0.280E-02
DAV:   9    -0.786216156654E+03   -0.76694E-04   -0.36230E-04  5952   0.927E-02
   1 F= -.78621616E+03 E0= -.78621616E+03  d E =-.794041E-19
the core state eigenenergies are
  49-  1s  -9580.4731  2s  -1170.5799  2p  -1017.4927  3s   -129.6192  3p    -83.0275

       N       E                     dE             d eps       ncg     rms          rms(c)
DAV:  11    -0.884770528051E+03   -0.77095E-03   -0.11137E-02  7456   0.350E-01    0.327E-01
DAV:  12    -0.884770573685E+03   -0.45634E-04   -0.35725E-04  5624   0.134E-01
   1 F= -.88477057E+03 E0= -.88477057E+03  d E =-.305803E-11
```

The transitions use 832 bands on a 3×3×3 mesh, and are amplified 4e+06 times. These are VASP's rows round the strongest, with the energy in eV on its own scale and ε₂ along xx, yy and zz, cut of the off-diagonal columns, which aren't used:

```
   9532.617176569345      0.000395166926      0.112809644796      0.257241260291
   9532.641362136756      0.001085741066      0.248547793893      0.374747629777
   9532.665547704166      0.002656777859      0.446162763132      0.539621685420
   9532.689733271576      0.005308973305      0.688553330001      0.864585893226
   9532.713918838987      0.008487147133      0.922558097073      1.387416897367
   9532.738104406397      0.011106647485      1.058639667251      1.936485688777
   9532.762289973807      0.011956199668      1.031229575044      2.217692368923
   9532.786475541217      0.010278688440      0.845781017851      2.066432704336
   9532.810661108628      0.006909519274      0.584393599597      1.587909140353
   9532.834846676036      0.003690961411      0.350237884900      1.025816219002
   9532.859032243447      0.001646978680      0.188236918010      0.558266595364
   9532.883217810857      0.000970739581      0.111694390323      0.299841130227
   9532.907403378267      0.002188423392      0.144919982773      0.296807277842
```

In the strongest row the mean of xx, yy and zz is 1.09, so before any further broadening σ = 9532.8 eV × (1.09/4e+06) × 890 Å³/(ħc = 1973.3 eV Å) = 0.117 Mb, as 1 Å² is 100 Mb. The table's scale differs from the bands' by a constant, and on theirs that row is at 7.82 eV.

With the PAW file's arbitrary constant, the hole changes the energy by (-884.771) − (-786.216) = -98.554 eV, and the lowest empty level is at 4.179 eV. So on the scale with that constant, which isn't the photon's energy, the transitions begin at -94.375 eV. This site stands for Zn1.

A hole in Zn2's 1s shell, on a 2×3×3 mesh. The settings with the hole are below, and then the last cycles without it and with it.

```
ENCUT = 450
LREAL = Auto
NBANDS = 345
ISMEAR = 0
SIGMA = 0.03
METAGGA = R2SCAN
ICORELEVEL = 2
CLNT = 2
CLN = 1
CLL = 0
CLZ = 1
NELECT = 664.0

       N       E                     dE             d eps       ncg     rms          rms(c)
DAV:   8    -0.786223092702E+03   -0.10457E-03   -0.29870E-04  4264   0.122E-01    0.270E-02
DAV:   9    -0.786223149378E+03   -0.56676E-04   -0.14514E-04  3160   0.985E-02
   1 F= -.78622315E+03 E0= -.78622315E+03  d E =-.859159E-12
the core state eigenenergies are
  49-  1s  -9579.8012  2s  -1169.8714  2p  -1016.7856  3s   -129.0071  3p    -82.4231

       N       E                     dE             d eps       ncg     rms          rms(c)
DAV:  17    -0.885304266618E+03   -0.11993E-03   -0.15052E-03  5640   0.115E-01    0.747E-02
DAV:  18    -0.885304261617E+03    0.50011E-05   -0.78252E-05  2976   0.624E-02
   1 F= -.88530426E+03 E0= -.88530426E+03  d E =-.109048E-15
```

The transitions use 832 bands on a 3×3×3 mesh, and are amplified 4e+06 times. These are VASP's rows round the strongest, with the energy in eV on its own scale and ε₂ along xx, yy and zz, cut of the off-diagonal columns, which aren't used:

```
   9537.927943180111      1.429162095479      0.971115784173      1.476677539493
   9537.952119411308      1.624213817760      0.832594326733      1.249985522584
   9537.976295642502      1.842119378263      0.724057945352      1.034921508068
   9538.000471873698      1.903828290598      0.764149896490      1.022843155868
   9538.024648104894      1.710998254316      1.074760927389      1.200751133728
   9538.048824336089      1.443854029579      1.531318377345      1.342835226350
   9538.073000567285      1.280871461844      1.751059558661      1.295373579243
   9538.097176798481      1.239186995585      1.574156033534      1.105810504233
   9538.121353029675      1.223115774327      1.263567968244      0.865508950113
   9538.145529260872      1.151942667946      1.114125122774      0.677026983478
   9538.169705492066      1.147417239028      1.158237867386      0.659305305222
   9538.193881723262      1.385207618907      1.217501235245      0.812288813418
   9538.218057954458      1.750274529321      1.154624871459      0.994937559804
```

In the strongest row the mean of xx, yy and zz is 1.44, so before any further broadening σ = 9538.1 eV × (1.44/4e+06) × 890 Å³/(ħc = 1973.3 eV Å) = 0.155 Mb, as 1 Å² is 100 Mb. The table's scale differs from the bands' by a constant, and on theirs that row is at 13.13 eV.

With the PAW file's arbitrary constant, the hole changes the energy by (-885.304) − (-786.223) = -99.081 eV, and the lowest empty level is at 4.265 eV. So on the scale with that constant, which isn't the photon's energy, the transitions begin at -94.816 eV. This site stands for Zn2.

A hole in Zn3's 1s shell, on a 2×3×3 mesh. The settings with the hole are below, and then the last cycles without it and with it.

```
ENCUT = 450
LREAL = Auto
NBANDS = 345
ISMEAR = 0
SIGMA = 0.03
METAGGA = R2SCAN
ICORELEVEL = 2
CLNT = 2
CLN = 1
CLL = 0
CLZ = 1
NELECT = 664.0

       N       E                     dE             d eps       ncg     rms          rms(c)
DAV:   8    -0.786221225087E+03   -0.14241E-03   -0.32847E-04  5728   0.140E-01    0.294E-02
DAV:   9    -0.786221269689E+03   -0.44602E-04   -0.16436E-04  4080   0.990E-02
   1 F= -.78622127E+03 E0= -.78622127E+03  d E =-.436988E-11
the core state eigenenergies are
  49-  1s  -9580.1367  2s  -1170.1989  2p  -1017.1136  3s   -129.3413  3p    -82.7573

       N       E                     dE             d eps       ncg     rms          rms(c)
DAV:  19    -0.884917825887E+03   -0.82936E-05   -0.16708E-03 10536   0.475E-01    0.988E-02
DAV:  20    -0.884917860846E+03   -0.34959E-04   -0.74012E-04  6416   0.118E-01
   1 F= -.88491786E+03 E0= -.88491786E+03  d E =-.702384E-13
```

The transitions use 832 bands on a 3×3×3 mesh, and are amplified 4e+06 times. These are VASP's rows round the strongest, with the energy in eV on its own scale and ε₂ along xx, yy and zz, cut of the off-diagonal columns, which aren't used:

```
   9537.707091294264      0.770711827209      1.617164311013      2.205096360757
   9537.731278348010      0.732753744366      1.569642886855      1.861105142540
   9537.755465401757      0.651655028513      1.500468119717      1.451399138192
   9537.779652455501      0.613430040582      1.606351402117      1.196069600639
   9537.803839509248      0.730630728792      1.952740921657      1.178336822853
   9537.828026562995      0.976981931420      2.295094516879      1.349819002029
   9537.852213616741      1.140174072594      2.206521076651      1.610099764858
   9537.876400670488      1.106209469735      1.728498995268      1.797418922494
   9537.900587724234      0.994763669073      1.306015042607      1.828613233844
   9537.924774777979      0.911742248393      1.162696287102      1.860270730312
   9537.948961831726      0.836081425042      1.230877264831      2.103763620438
   9537.973148885472      0.743614938754      1.350331604659      2.464729945154
   9537.997335939219      0.649968941087      1.349033818446      2.630028944415
```

In the strongest row the mean of xx, yy and zz is 1.65, so before any further broadening σ = 9537.9 eV × (1.65/4e+06) × 890 Å³/(ħc = 1973.3 eV Å) = 0.178 Mb, as 1 Å² is 100 Mb. The table's scale differs from the bands' by a constant, and on theirs that row is at 12.91 eV.

With the PAW file's arbitrary constant, the hole changes the energy by (-884.918) − (-786.221) = -98.697 eV, and the lowest empty level is at 4.196 eV. So on the scale with that constant, which isn't the photon's energy, the transitions begin at -94.500 eV. This site stands for Zn3.

A hole in Zn4's 1s shell, on a 2×3×3 mesh. The settings with the hole are below, and then the last cycles without it and with it.

```
ENCUT = 450
LREAL = Auto
NBANDS = 345
ISMEAR = 0
SIGMA = 0.03
METAGGA = R2SCAN
ICORELEVEL = 2
CLNT = 2
CLN = 1
CLL = 0
CLZ = 1
NELECT = 664.0

       N       E                     dE             d eps       ncg     rms          rms(c)
DAV:   8    -0.786223254708E+03   -0.12565E-03   -0.32286E-04  4576   0.162E-01    0.233E-02
DAV:   9    -0.786223338029E+03   -0.83321E-04   -0.23254E-04  3903   0.107E-01
   1 F= -.78622334E+03 E0= -.78622334E+03  d E =-.454462E-23
the core state eigenenergies are
  49-  1s  -9579.7477  2s  -1169.8157  2p  -1016.7301  3s   -128.9527  3p    -82.3687

       N       E                     dE             d eps       ncg     rms          rms(c)
DAV:  17    -0.885378926628E+03   -0.10545E-03   -0.13546E-03  7136   0.170E-01    0.402E-02
DAV:  18    -0.885378923453E+03    0.31752E-05   -0.93755E-05  3176   0.118E-01
   1 F= -.88537892E+03 E0= -.88537892E+03  d E =-.309948E-15
```

The transitions use 832 bands on a 3×3×3 mesh, and are amplified 4e+06 times. These are VASP's rows round the strongest, with the energy in eV on its own scale and ε₂ along xx, yy and zz, cut of the off-diagonal columns, which aren't used:

```
   9537.824322646782      0.518551805770      0.696794617252      0.496909001068
   9537.848505366528      0.613931376843      0.486592154028      0.343017813826
   9537.872688086274      0.818257913073      0.482825198642      0.460218775478
   9537.896870806020      1.182879447982      0.811754766047      0.679520928854
   9537.921053525766      1.634075184158      1.353043372194      0.792498931158
   9537.945236245512      2.029604446875      1.850038213365      0.725942461872
   9537.969418965258      2.096872643382      2.047826443212      0.576624091250
   9537.993601685004      1.636343021933      1.793599106268      0.473353236513
   9538.017784404750      0.912211171477      1.228772534776      0.473353236059
   9538.041967124496      0.404328064140      0.703684876906      0.532631661910
   9538.066149844240      0.330908012683      0.409609874315      0.559237586991
   9538.090332563987      0.717674884330      0.314753587405      0.567370598552
   9538.114515283733      1.549096579187      0.344834697167      0.680584584011
```

In the strongest row the mean of xx, yy and zz is 1.57, so before any further broadening σ = 9538.0 eV × (1.57/4e+06) × 890 Å³/(ħc = 1973.3 eV Å) = 0.169 Mb, as 1 Å² is 100 Mb. The table's scale differs from the bands' by a constant, and on theirs that row is at 13.02 eV.

With the PAW file's arbitrary constant, the hole changes the energy by (-885.379) − (-786.223) = -99.156 eV, and the lowest empty level is at 4.266 eV. So on the scale with that constant, which isn't the photon's energy, the transitions begin at -94.890 eV. This site stands for Zn4.

A hole in As1's 1s shell, on a 2×3×3 mesh. The settings with the hole are below, and then the last cycles without it and with it.

```
ENCUT = 450
LREAL = Auto
NBANDS = 345
ISMEAR = 0
SIGMA = 0.03
METAGGA = R2SCAN
ICORELEVEL = 2
CLNT = 3
CLN = 1
CLL = 0
CLZ = 1
NELECT = 664.0

       N       E                     dE             d eps       ncg     rms          rms(c)
DAV:   8    -0.786222283910E+03   -0.27213E-03   -0.12476E-03  7864   0.176E-01    0.449E-02
DAV:   9    -0.786222208713E+03    0.75197E-04   -0.42745E-04  4968   0.716E-02
   1 F= -.78622221E+03 E0= -.78622221E+03  d E =-.288025E-16
the core state eigenenergies are
  77-  1s -11783.5105  2s  -1503.9562  2p  -1322.2596  3s   -194.3463  3p   -136.9429
       3d    -41.9077

       N       E                     dE             d eps       ncg     rms          rms(c)
DAV:  16    -0.469312275719E+03    0.23571E-04   -0.11787E-03  6928   0.196E-01    0.491E-02
DAV:  17    -0.469312312051E+03   -0.36332E-04   -0.47337E-04  4472   0.945E-02
   1 F= -.46931231E+03 E0= -.46931231E+03  d E =-.252256E-26
```

The transitions use 832 bands on a 3×3×3 mesh, and are amplified 5e+06 times. These are VASP's rows round the strongest, with the energy in eV on its own scale and ε₂ along xx, yy and zz, cut of the off-diagonal columns, which aren't used:

```
  11723.877945165539      0.112984700857      0.042880525639      4.830279906122
  11723.902297298482      0.047346300592      0.095179582917      6.136931639301
  11723.926649431427      0.028223556892      0.249351738508      8.873651434660
  11723.951001564370      0.031962750368      0.529684494300     12.728215380594
  11723.975353697315      0.033562561307      0.775034492342     17.372681653790
  11723.999705830258      0.028115455888      0.751620251541     22.467180519177
  11724.024057963201      0.023113938452      0.498212788429     24.779810295518
  11724.048410096146      0.027290651301      0.250638863206     20.709360599080
  11724.072762229089      0.052411706843      0.127129687044     13.155492318777
  11724.097114362032      0.104309625189      0.099173420892      7.939188711377
  11724.121466494977      0.162606986275      0.093515437646      5.810861434396
  11724.145818627920      0.193002708129      0.067556362597      4.179734918764
  11724.170170760864      0.177211321282      0.045619631088      2.293089131381
```

In the strongest row the mean of xx, yy and zz is 8.43, so before any further broadening σ = 11724.0 eV × (8.43/5e+06) × 890 Å³/(ħc = 1973.3 eV Å) = 0.892 Mb, as 1 Å² is 100 Mb. The table's scale differs from the bands' by a constant, and on theirs that row is at 5.93 eV.

With the PAW file's arbitrary constant, the hole changes the energy by (-469.312) − (-786.222) = 316.910 eV, and the lowest empty level is at 3.538 eV. So on the scale with that constant, which isn't the photon's energy, the transitions begin at 320.448 eV. This site stands for As1.

A hole in As2's 1s shell, on a 2×3×3 mesh. The settings with the hole are below, and then the last cycles without it and with it.

```
ENCUT = 450
LREAL = Auto
NBANDS = 345
ISMEAR = 0
SIGMA = 0.03
METAGGA = R2SCAN
ICORELEVEL = 2
CLNT = 3
CLN = 1
CLL = 0
CLZ = 1
NELECT = 664.0

       N       E                     dE             d eps       ncg     rms          rms(c)
DAV:   8    -0.786214226879E+03   -0.27679E-03   -0.13990E-03  9976   0.179E-01    0.479E-02
DAV:   9    -0.786214145205E+03    0.81673E-04   -0.47243E-04  6496   0.740E-02
   1 F= -.78621415E+03 E0= -.78621415E+03  d E =-.643803E-15
the core state eigenenergies are
  77-  1s -11783.8702  2s  -1504.1503  2p  -1322.4788  3s   -194.1478  3p   -136.7280
       3d    -41.6333

       N       E                     dE             d eps       ncg     rms          rms(c)
DAV:  11    -0.469068951475E+03   -0.11118E-03   -0.11248E-03  7408   0.102E-01    0.479E-01
DAV:  12    -0.469068896043E+03    0.55433E-04   -0.12317E-04  3968   0.590E-02
   1 F= -.46906890E+03 E0= -.46906890E+03  d E =-.198519E-16
```

The transitions use 832 bands on a 3×3×3 mesh, and are amplified 5e+06 times. These are VASP's rows round the strongest, with the energy in eV on its own scale and ε₂ along xx, yy and zz, cut of the off-diagonal columns, which aren't used:

```
  11725.930231392931      1.744811494164     14.423696538492      5.650700136782
  11725.954551532688      1.830683485894     11.674736823389      5.450457568808
  11725.978871672447      3.284175769439      6.573065487511      4.069027558009
  11726.003191812206      7.369831787831      2.619567919548      2.398963050333
  11726.027511951965     14.045858700473      0.993280600069      1.660674252065
  11726.051832091724     19.841706938458      0.710174685023      2.148197372319
  11726.076152231481     20.876618274487      0.753445433900      3.183699638883
  11726.100472371239     17.309507068111      0.784598173882      3.928602108932
  11726.124792510998     12.444376068552      0.867751138770      4.116763582963
  11726.149112650757      8.736327674529      0.986952535427      3.961448558795
  11726.173432790516      6.192705252610      0.968639292591      3.801571435069
  11726.197752930273      4.249386048030      0.774756078427      3.887601253365
  11726.222073070032      2.896427985763      0.512213440915      3.965364029127
```

In the strongest row the mean of xx, yy and zz is 8.27, so before any further broadening σ = 11726.1 eV × (8.27/5e+06) × 890 Å³/(ħc = 1973.3 eV Å) = 0.875 Mb, as 1 Å² is 100 Mb. The table's scale differs from the bands' by a constant, and on theirs that row is at 7.99 eV.

With the PAW file's arbitrary constant, the hole changes the energy by (-469.069) − (-786.214) = 317.145 eV, and the lowest empty level is at 3.542 eV. So on the scale with that constant, which isn't the photon's energy, the transitions begin at 320.687 eV. This site stands for As2.

### The spectra

Each is the mean over directions and sites, broadened by a Gaussian of 0.7 eV and a Lorentzian of 0.4 eV. Energies are counted from where the reference's curve first reaches half its greatest height. Two crystals' maxima need not be the same features. So the reference's whole curve is moved, in steps of 0.01 eV up to 4 either way, and scaled, until it fits the other best by least squares, leaving out the last 4 eV. The misfit is the root mean square of what is left, as a share of the curve's own, and the shift is given only where that is under 15%. Transitions are kept up to 20 eV above the lowest empty level, or until bands run out, so an edge with weak low states ends soon after its main peak. A charged cell's images would raise a tightly bound final state by their energy and lower a free one by as much, so they aren't corrected for. The error bar is the largest of the difference between two crystals' image energies, the fit's own uncertainty, taken as half the range of shifts whose misfit is within a tenth of the best, and the spectra's step of 0.05 eV. In S1 these sites' edges stand in for their element's other sites: O1, O2, O3, O6, O7 and O9 (of 9 sites).

#### O

The curves' zero, the half height of Zn4As2O9's, lies at -124.74 eV on the scale with the file's constant. The cross-sections are in Mb per atom.

| Energy (eV) | Zn3Ag2As2O9 (S1) | Zn4As2O9 | Ag3AsO4 | Zn7As2O12 |
| --- | --- | --- | --- | --- |
| -5.25 | 0.00177 | 0.00174 | 0.00286 | 0.00147 |
| -5.00 | 0.00241 | 0.00223 | 0.00355 | 0.00187 |
| -4.75 | 0.00323 | 0.00295 | 0.00464 | 0.00233 |
| -4.50 | 0.00405 | 0.0037 | 0.00619 | 0.00286 |
| -4.25 | 0.00495 | 0.00438 | 0.00818 | 0.00338 |
| -4.00 | 0.00591 | 0.00529 | 0.0101 | 0.00399 |
| -3.75 | 0.00703 | 0.00622 | 0.0121 | 0.00473 |
| -3.50 | 0.00834 | 0.00732 | 0.0144 | 0.0057 |
| -3.25 | 0.00989 | 0.00861 | 0.0172 | 0.00687 |
| -3.00 | 0.0118 | 0.0102 | 0.0211 | 0.00824 |
| -2.75 | 0.0142 | 0.0123 | 0.0273 | 0.0099 |
| -2.50 | 0.0174 | 0.0149 | 0.0377 | 0.0119 |
| -2.25 | 0.0217 | 0.0183 | 0.0557 | 0.0146 |
| -2.00 | 0.0277 | 0.0228 | 0.0831 | 0.0181 |
| -1.75 | 0.0369 | 0.0287 | 0.121 | 0.023 |
| -1.50 | 0.0524 | 0.0375 | 0.171 | 0.0302 |
| -1.25 | 0.0805 | 0.0518 | 0.23 | 0.0412 |
| -1.00 | 0.131 | 0.0782 | 0.3 | 0.0597 |
| -0.75 | 0.211 | 0.131 | 0.383 | 0.0941 |
| -0.50 | 0.318 | 0.234 | 0.48 | 0.158 |
| -0.25 | 0.433 | 0.406 | 0.577 | 0.272 |
| +0.00 | 0.536 | 0.615 | 0.652 | 0.442 |
| +0.25 | 0.633 | 0.761 | 0.705 | 0.622 |
| +0.50 | 0.738 | 0.789 | 0.781 | 0.714 |
| +0.75 | 0.837 | 0.775 | 0.949 | 0.685 |
| +1.00 | 0.9 | 0.781 | 1.22 | 0.611 |
| +1.25 | 0.906 | 0.77 | 1.49 | 0.56 |
| +1.50 | 0.869 | 0.732 | 1.61 | 0.537 |
| +1.75 | 0.823 | 0.702 | 1.51 | 0.547 |
| +2.00 | 0.793 | 0.691 | 1.25 | 0.6 |
| +2.25 | 0.783 | 0.698 | 0.98 | 0.68 |
| +2.50 | 0.796 | 0.738 | 0.781 | 0.754 |
| +2.75 | 0.829 | 0.82 | 0.672 | 0.803 |
| +3.00 | 0.87 | 0.934 | 0.625 | 0.84 |
| +3.25 | 0.903 | 1.06 | 0.626 | 0.886 |
| +3.50 | 0.93 | 1.17 | 0.684 | 0.952 |
| +3.75 | 0.961 | 1.22 | 0.79 | 1.02 |
| +4.00 | 0.997 | 1.21 | 0.893 | 1.06 |
| +4.25 | 1.02 | 1.15 | 0.942 | 1.04 |
| +4.50 | 1.03 | 1.1 | 0.922 | 0.992 |
| +4.75 | 1.03 | 1.06 | 0.855 | 0.943 |
| +5.00 | 1.03 | 1.02 | 0.777 | 0.922 |
| +5.25 | 0.998 | 0.973 | 0.728 | 0.935 |
| +5.50 | 0.941 | 0.914 | 0.722 | 0.965 |
| +5.75 | 0.856 | 0.844 | 0.73 | 0.984 |
| +6.00 | 0.765 | 0.775 | 0.699 | 0.983 |
| +6.25 | 0.692 | 0.721 | 0.625 | 0.976 |
| +6.50 | 0.644 | 0.682 | 0.546 | 0.97 |
| +6.75 | 0.61 | 0.647 | 0.483 | 0.961 |
| +7.00 | 0.579 | 0.608 | 0.434 | 0.942 |
| +7.25 | 0.545 | 0.564 | 0.406 | 0.92 |
| +7.50 | 0.515 | 0.521 | 0.4 | 0.912 |
| +7.75 | 0.493 | 0.482 | 0.406 | 0.924 |
| +8.00 | 0.48 | 0.447 | 0.424 | 0.935 |
| +8.25 | 0.472 | 0.418 | 0.469 | 0.917 |
| +8.50 | 0.464 | 0.399 | 0.551 | 0.873 |
| +8.75 | 0.452 | 0.395 | 0.639 | 0.818 |
| +9.00 | 0.441 | 0.402 | 0.677 | 0.757 |
| +9.25 | 0.444 | 0.414 | 0.634 | 0.696 |
| +9.50 | 0.462 | 0.426 | 0.535 | 0.639 |
| +9.75 | 0.474 | 0.434 | 0.432 | 0.584 |
| +10.00 | 0.467 | 0.44 | 0.349 | 0.532 |
| +10.25 | 0.451 | 0.447 | 0.29 | 0.486 |
| +10.50 | 0.438 | 0.458 | 0.252 | 0.445 |
| +10.75 | 0.433 | 0.47 | 0.224 | 0.407 |
| +11.00 | 0.435 | 0.483 | 0.205 | 0.371 |
| +11.25 | 0.443 | 0.49 | 0.202 | 0.341 |
| +11.50 | 0.447 | 0.486 | 0.224 | 0.318 |
| +11.75 | 0.447 | 0.479 | 0.27 | 0.303 |
| +12.00 | 0.442 | 0.475 | 0.333 | 0.3 |
| +12.25 | 0.434 | 0.471 | 0.405 | 0.306 |
| +12.50 | 0.424 | 0.466 | 0.465 | 0.316 |
| +12.75 | 0.414 | 0.458 | 0.48 | 0.322 |
| +13.00 | 0.404 | 0.448 | 0.442 | 0.326 |
| +13.25 | 0.391 | 0.44 | 0.376 | 0.33 |
| +13.50 | 0.379 | 0.436 | 0.318 | 0.335 |
| +13.75 | 0.376 | 0.434 | 0.296 | 0.339 |
| +14.00 | 0.386 | 0.429 | 0.305 | 0.337 |
| +14.25 | 0.401 | 0.416 | 0.311 | 0.327 |
| +14.50 | 0.41 | 0.399 | 0.297 | 0.313 |
| +14.75 | 0.408 | 0.386 | 0.278 | 0.296 |
| +15.00 | 0.402 | 0.377 | 0.272 | 0.279 |
| +15.25 | 0.396 | 0.368 | 0.277 | 0.262 |
| +15.50 | 0.393 | 0.362 | 0.282 | 0.251 |
| +15.75 | 0.39 | 0.362 | 0.282 | 0.249 |
| +16.00 | 0.384 | 0.364 | 0.279 | 0.255 |
| +16.25 | 0.378 | 0.365 | 0.275 | 0.265 |
| +16.50 | 0.372 | 0.365 | 0.275 | 0.277 |
| +16.75 |  | 0.362 | 0.284 | 0.287 |
| +17.00 |  | 0.359 | 0.302 | 0.288 |
| +17.25 |  | 0.361 | 0.315 |  |
| +17.50 |  | 0.364 | 0.314 |  |

#### Zn

The curves' zero, the half height of Zn4As2O9's, lies at -90.83 eV on the scale with the file's constant. The cross-sections are in Mb per atom.

| Energy (eV) | Zn3Ag2As2O9 (S1) | Zn4As2O9 | Zn7As2O12 |
| --- | --- | --- | --- |
| -7.25 | 0 | 0 | 0 |
| -7.00 | 0 | 0 | 0 |
| -6.75 | 0 | 0 | 0 |
| -6.50 | 0 | 0 | 0 |
| -6.25 | 0 | 0 | 0 |
| -6.00 | 0.0000805 | 0.0000825 | 0 |
| -5.75 | 0.000103 | 0.000114 | 0 |
| -5.50 | 0.000131 | 0.000149 | 0 |
| -5.25 | 0.000166 | 0.000189 | 0.000112 |
| -5.00 | 0.000212 | 0.000246 | 0.000145 |
| -4.75 | 0.000278 | 0.000303 | 0.000185 |
| -4.50 | 0.000363 | 0.000365 | 0.000236 |
| -4.25 | 0.000483 | 0.000448 | 0.0003 |
| -4.00 | 0.000671 | 0.000558 | 0.000383 |
| -3.75 | 0.000948 | 0.000713 | 0.000504 |
| -3.50 | 0.00131 | 0.00095 | 0.000686 |
| -3.25 | 0.00177 | 0.00129 | 0.000948 |
| -3.00 | 0.00233 | 0.00172 | 0.00129 |
| -2.75 | 0.003 | 0.00216 | 0.00171 |
| -2.50 | 0.00384 | 0.00266 | 0.0022 |
| -2.25 | 0.0049 | 0.0035 | 0.00287 |
| -2.00 | 0.00616 | 0.005 | 0.00387 |
| -1.75 | 0.00759 | 0.00722 | 0.00534 |
| -1.50 | 0.00925 | 0.01 | 0.00722 |
| -1.25 | 0.0112 | 0.0134 | 0.00912 |
| -1.00 | 0.0134 | 0.0175 | 0.0104 |
| -0.75 | 0.0158 | 0.022 | 0.0113 |
| -0.50 | 0.0184 | 0.0269 | 0.0134 |
| -0.25 | 0.0215 | 0.0321 | 0.0176 |
| +0.00 | 0.025 | 0.0376 | 0.0229 |
| +0.25 | 0.0292 | 0.0426 | 0.0274 |
| +0.50 | 0.0347 | 0.0469 | 0.0312 |
| +0.75 | 0.0415 | 0.0496 | 0.0354 |
| +1.00 | 0.0479 | 0.0494 | 0.0397 |
| +1.25 | 0.0513 | 0.0475 | 0.0436 |
| +1.50 | 0.0521 | 0.0467 | 0.0468 |
| +1.75 | 0.0523 | 0.0466 | 0.0497 |
| +2.00 | 0.053 | 0.046 | 0.0525 |
| +2.25 | 0.0543 | 0.0454 | 0.0548 |
| +2.50 | 0.0556 | 0.0456 | 0.0561 |
| +2.75 | 0.0555 | 0.0463 | 0.0566 |
| +3.00 | 0.0542 | 0.0471 | 0.057 |
| +3.25 | 0.0541 | 0.0482 | 0.0585 |
| +3.50 | 0.0559 | 0.0495 | 0.0621 |
| +3.75 | 0.0583 | 0.0507 | 0.068 |
| +4.00 | 0.0606 | 0.0514 | 0.0753 |
| +4.25 | 0.0635 | 0.0524 | 0.0823 |
| +4.50 | 0.0673 | 0.0549 | 0.0877 |
| +4.75 | 0.0699 | 0.059 | 0.0904 |
| +5.00 | 0.0689 | 0.0634 | 0.0893 |
| +5.25 | 0.0649 | 0.0668 | 0.0836 |
| +5.50 | 0.0608 | 0.0691 | 0.0757 |
| +5.75 | 0.0581 | 0.0715 | 0.0685 |
| +6.00 | 0.0566 | 0.0739 | 0.0628 |
| +6.25 | 0.055 | 0.0739 | 0.0585 |
| +6.50 | 0.052 | 0.0704 | 0.0552 |
| +6.75 | 0.0483 | 0.0666 | 0.0528 |
| +7.00 | 0.0462 | 0.0649 | 0.051 |
| +7.25 | 0.0461 | 0.0651 | 0.0491 |
| +7.50 | 0.0468 | 0.0655 | 0.0471 |
| +7.75 | 0.0474 | 0.0646 | 0.0458 |
| +8.00 | 0.0472 | 0.0618 | 0.0457 |
| +8.25 | 0.0458 | 0.0586 | 0.0466 |
| +8.50 | 0.044 | 0.0554 | 0.048 |
| +8.75 | 0.0426 | 0.0515 | 0.049 |
| +9.00 | 0.0417 | 0.0475 | 0.0496 |
| +9.25 | 0.041 | 0.0446 | 0.0501 |
| +9.50 | 0.0401 | 0.0421 | 0.0505 |
| +9.75 | 0.0392 | 0.0393 | 0.0502 |
| +10.00 | 0.0385 | 0.0361 | 0.0489 |
| +10.25 | 0.0379 | 0.0332 | 0.0466 |
| +10.50 | 0.0376 | 0.031 | 0.0436 |
| +10.75 | 0.0377 | 0.0302 | 0.0404 |
| +11.00 | 0.038 | 0.0303 | 0.037 |
| +11.25 | 0.0378 | 0.0305 | 0.0336 |
| +11.50 | 0.037 | 0.0305 | 0.0302 |
| +11.75 | 0.0361 | 0.03 | 0.0271 |
| +12.00 | 0.0354 | 0.0294 | 0.0247 |
| +12.25 | 0.0355 | 0.0289 | 0.0229 |
| +12.50 | 0.0362 | 0.0287 | 0.0217 |
| +12.75 | 0.0369 | 0.0286 | 0.0211 |
| +13.00 | 0.037 | 0.0284 | 0.0207 |
| +13.25 | 0.0363 | 0.0282 | 0.0205 |
| +13.50 | 0.0351 | 0.0282 | 0.0206 |
| +13.75 | 0.0336 | 0.0285 | 0.0213 |
| +14.00 | 0.0322 | 0.0293 | 0.0224 |
| +14.25 | 0.031 | 0.0298 | 0.0233 |
| +14.50 | 0.0303 | 0.0294 | 0.0234 |
| +14.75 |  | 0.0285 | 0.0228 |
| +15.00 |  | 0.0274 |  |

#### As

The curves' zero, the half height of Zn4As2O9's, lies at 322.39 eV on the scale with the file's constant. The cross-sections are in Mb per atom.

| Energy (eV) | Zn3Ag2As2O9 (S1) | Zn4As2O9 | Ag3AsO4 | Zn7As2O12 |
| --- | --- | --- | --- | --- |
| -5.75 | 0 | 0 | 0 | 0 |
| -5.50 | 0 | 0 | 0.000297 | 0 |
| -5.25 | 0.000299 | 0.000464 | 0.000489 | 0.000167 |
| -5.00 | 0.00054 | 0.000683 | 0.000727 | 0.000293 |
| -4.75 | 0.000775 | 0.000918 | 0.000927 | 0.00043 |
| -4.50 | 0.00096 | 0.0011 | 0.00108 | 0.00052 |
| -4.25 | 0.00113 | 0.00126 | 0.00126 | 0.000595 |
| -4.00 | 0.0013 | 0.00143 | 0.00148 | 0.00067 |
| -3.75 | 0.00149 | 0.00162 | 0.00175 | 0.000751 |
| -3.50 | 0.00171 | 0.00185 | 0.00209 | 0.000904 |
| -3.25 | 0.00196 | 0.00214 | 0.00253 | 0.00116 |
| -3.00 | 0.00229 | 0.00252 | 0.00306 | 0.00142 |
| -2.75 | 0.00278 | 0.00306 | 0.0037 | 0.00167 |
| -2.50 | 0.00353 | 0.00389 | 0.00452 | 0.00198 |
| -2.25 | 0.00458 | 0.00505 | 0.0058 | 0.00235 |
| -2.00 | 0.00569 | 0.00624 | 0.00793 | 0.00281 |
| -1.75 | 0.00662 | 0.0072 | 0.0111 | 0.00339 |
| -1.50 | 0.00771 | 0.00833 | 0.0153 | 0.00417 |
| -1.25 | 0.00968 | 0.0105 | 0.02 | 0.00528 |
| -1.00 | 0.0132 | 0.0148 | 0.0256 | 0.007 |
| -0.75 | 0.0192 | 0.0235 | 0.0352 | 0.00998 |
| -0.50 | 0.0304 | 0.0423 | 0.0532 | 0.0159 |
| -0.25 | 0.0526 | 0.0818 | 0.0842 | 0.0288 |
| +0.00 | 0.0944 | 0.147 | 0.13 | 0.0547 |
| +0.25 | 0.158 | 0.219 | 0.185 | 0.0943 |
| +0.50 | 0.228 | 0.264 | 0.23 | 0.135 |
| +0.75 | 0.27 | 0.27 | 0.243 | 0.157 |
| +1.00 | 0.263 | 0.241 | 0.216 | 0.151 |
| +1.25 | 0.213 | 0.186 | 0.164 | 0.12 |
| +1.50 | 0.153 | 0.127 | 0.117 | 0.0859 |
| +1.75 | 0.105 | 0.0834 | 0.0881 | 0.0691 |
| +2.00 | 0.0739 | 0.0585 | 0.0695 | 0.0802 |
| +2.25 | 0.0559 | 0.0461 | 0.0536 | 0.116 |
| +2.50 | 0.045 | 0.0397 | 0.0402 | 0.154 |
| +2.75 | 0.0379 | 0.0355 | 0.0301 | 0.163 |
| +3.00 | 0.0333 | 0.0316 | 0.024 | 0.142 |
| +3.25 | 0.0305 | 0.0279 | 0.0211 | 0.117 |
| +3.50 | 0.0284 | 0.0245 | 0.0194 | 0.102 |
| +3.75 | 0.0263 | 0.0219 | 0.0182 | 0.091 |
| +4.00 | 0.0241 | 0.0202 | 0.0173 | 0.0802 |
| +4.25 | 0.0224 | 0.0191 | 0.0165 | 0.0719 |
| +4.50 | 0.0213 | 0.0185 | 0.0162 | 0.0684 |
| +4.75 | 0.0207 | 0.0182 | 0.0171 | 0.0668 |
| +5.00 | 0.0204 | 0.0183 | 0.0191 | 0.0637 |
| +5.25 | 0.0201 | 0.0186 | 0.0206 | 0.0587 |
| +5.50 | 0.0196 | 0.0184 | 0.0211 | 0.0535 |
| +5.75 | 0.0188 | 0.0176 | 0.0223 | 0.0492 |
| +6.00 | 0.0179 | 0.0166 | 0.0257 | 0.0455 |
| +6.25 | 0.0171 | 0.0158 | 0.0306 | 0.0413 |
| +6.50 | 0.0166 | 0.0156 | 0.0349 | 0.0366 |
| +6.75 | 0.0167 | 0.0159 | 0.0373 | 0.0323 |
| +7.00 | 0.0171 | 0.0164 | 0.039 | 0.0294 |
| +7.25 | 0.0176 | 0.0172 | 0.0409 | 0.0282 |
| +7.50 | 0.0178 | 0.0186 | 0.0409 | 0.0283 |
| +7.75 | 0.018 | 0.0204 | 0.0378 | 0.0285 |
| +8.00 | 0.019 | 0.0218 | 0.0333 | 0.0281 |
| +8.25 | 0.0211 | 0.0226 | 0.029 | 0.027 |
| +8.50 | 0.0237 | 0.0231 | 0.0248 | 0.0256 |
| +8.75 | 0.0258 | 0.0235 | 0.0209 | 0.0241 |
| +9.00 | 0.0274 | 0.024 | 0.0187 | 0.023 |
| +9.25 | 0.0295 | 0.0247 | 0.019 | 0.0224 |
| +9.50 | 0.0327 | 0.0259 | 0.0217 | 0.0223 |
| +9.75 | 0.0363 | 0.0281 | 0.0258 | 0.0222 |
| +10.00 | 0.0395 | 0.0307 | 0.0291 | 0.0222 |
| +10.25 | 0.0412 | 0.0328 | 0.0305 | 0.0228 |
| +10.50 | 0.0418 | 0.0343 | 0.0318 | 0.0238 |
| +10.75 | 0.042 | 0.0358 | 0.0349 | 0.0248 |
| +11.00 | 0.0419 | 0.0377 | 0.0388 | 0.0256 |
| +11.25 | 0.0407 | 0.0401 | 0.0403 | 0.0262 |
| +11.50 | 0.0384 | 0.0423 | 0.0371 | 0.0266 |
| +11.75 | 0.0358 | 0.044 | 0.0308 | 0.0266 |
| +12.00 | 0.0342 | 0.0453 | 0.0251 | 0.0262 |
| +12.25 | 0.0346 | 0.0463 | 0.0226 | 0.0251 |
| +12.50 | 0.0367 | 0.0475 | 0.0236 | 0.0231 |
| +12.75 | 0.0396 | 0.0483 | 0.0273 | 0.0214 |
| +13.00 | 0.0422 | 0.0478 | 0.0321 | 0.0206 |
| +13.25 | 0.0434 | 0.0459 | 0.0368 | 0.0204 |
| +13.50 | 0.0431 | 0.0431 | 0.0409 | 0.0205 |
| +13.75 | 0.0423 | 0.0402 | 0.0444 | 0.0203 |
| +14.00 | 0.042 | 0.0378 | 0.047 | 0.02 |
| +14.25 | 0.0425 | 0.0367 | 0.0492 | 0.0199 |
| +14.50 | 0.0425 | 0.0371 | 0.0513 | 0.0205 |
| +14.75 | 0.0416 | 0.0381 | 0.0527 | 0.0212 |
| +15.00 | 0.0404 | 0.0385 | 0.0512 | 0.0215 |
| +15.25 | 0.0392 | 0.0377 | 0.0459 | 0.0215 |
| +15.50 | 0.0378 | 0.0364 | 0.0389 | 0.0222 |
| +15.75 | 0.036 | 0.0353 | 0.0337 | 0.0232 |
| +16.00 | 0.0345 | 0.0342 | 0.0318 | 0.0235 |
| +16.25 | 0.0332 | 0.033 |  | 0.0228 |
| +16.50 |  | 0.0319 |  | 0.0219 |
| +16.75 |  |  |  | 0.0215 |

#### Ag

The curves' zero, the half height of Ag3AsO4's, lies at 20.94 eV on the scale with the file's constant. The cross-sections are in Mb per atom.

| Energy (eV) | Zn3Ag2As2O9 (S1) | Ag3AsO4 |
| --- | --- | --- |
| -10.25 | 0 | 0.0000269 |
| -10.00 | 0 | 0.0000356 |
| -9.75 | 0.0000189 | 0.0000443 |
| -9.50 | 0.000024 | 0.0000523 |
| -9.25 | 0.0000307 | 0.0000614 |
| -9.00 | 0.0000384 | 0.0000729 |
| -8.75 | 0.0000477 | 0.0000871 |
| -8.50 | 0.0000594 | 0.000105 |
| -8.25 | 0.0000736 | 0.000129 |
| -8.00 | 0.0000924 | 0.000166 |
| -7.75 | 0.000121 | 0.000217 |
| -7.50 | 0.000167 | 0.000287 |
| -7.25 | 0.000246 | 0.000381 |
| -7.00 | 0.000383 | 0.000523 |
| -6.75 | 0.000576 | 0.000768 |
| -6.50 | 0.00077 | 0.00116 |
| -6.25 | 0.000901 | 0.00168 |
| -6.00 | 0.00102 | 0.00228 |
| -5.75 | 0.00124 | 0.00298 |
| -5.50 | 0.00157 | 0.00387 |
| -5.25 | 0.00194 | 0.00508 |
| -5.00 | 0.00242 | 0.00649 |
| -4.75 | 0.00308 | 0.00772 |
| -4.50 | 0.004 | 0.00851 |
| -4.25 | 0.00506 | 0.00868 |
| -4.00 | 0.00597 | 0.00803 |
| -3.75 | 0.00656 | 0.00688 |
| -3.50 | 0.00701 | 0.00593 |
| -3.25 | 0.00747 | 0.00543 |
| -3.00 | 0.00795 | 0.00504 |
| -2.75 | 0.00847 | 0.00456 |
| -2.50 | 0.00911 | 0.0043 |
| -2.25 | 0.01 | 0.00463 |
| -2.00 | 0.0111 | 0.00549 |
| -1.75 | 0.0118 | 0.00651 |
| -1.50 | 0.0123 | 0.0074 |
| -1.25 | 0.0129 | 0.00803 |
| -1.00 | 0.0138 | 0.00841 |
| -0.75 | 0.0146 | 0.00858 |
| -0.50 | 0.0153 | 0.00871 |
| -0.25 | 0.0157 | 0.00926 |
| +0.00 | 0.0158 | 0.0109 |
| +0.25 | 0.0156 | 0.0135 |
| +0.50 | 0.0153 | 0.0157 |
| +0.75 | 0.015 | 0.0165 |
| +1.00 | 0.0148 | 0.016 |
| +1.25 | 0.0149 | 0.0156 |
| +1.50 | 0.0153 | 0.0161 |
| +1.75 | 0.0156 | 0.017 |
| +2.00 | 0.0152 | 0.0179 |
| +2.25 | 0.0141 | 0.0192 |
| +2.50 | 0.0126 | 0.0208 |
| +2.75 | 0.0112 | 0.0216 |
| +3.00 | 0.0103 | 0.0202 |
| +3.25 | 0.0101 | 0.0172 |
| +3.50 | 0.01 | 0.0139 |
| +3.75 | 0.00984 | 0.0114 |
| +4.00 | 0.0095 | 0.00992 |
| +4.25 | 0.00923 | 0.00921 |
| +4.50 | 0.00923 | 0.00893 |
| +4.75 | 0.00948 | 0.00862 |
| +5.00 | 0.00984 | 0.00801 |
| +5.25 | 0.0101 | 0.00737 |
| +5.50 | 0.0103 | 0.00737 |
| +5.75 | 0.0103 | 0.00811 |
| +6.00 | 0.0101 | 0.00898 |
| +6.25 | 0.00979 | 0.00972 |
| +6.50 | 0.00946 | 0.0104 |
| +6.75 | 0.00927 | 0.0106 |
| +7.00 | 0.00926 | 0.00974 |
| +7.25 | 0.00938 | 0.00842 |
| +7.50 | 0.00952 | 0.0075 |
| +7.75 | 0.00963 | 0.00747 |
| +8.00 | 0.00976 | 0.00828 |
| +8.25 | 0.00981 | 0.00922 |
| +8.50 | 0.0096 | 0.00953 |
| +8.75 | 0.00923 | 0.00925 |
| +9.00 | 0.00898 | 0.00898 |
| +9.25 | 0.00904 | 0.00899 |
| +9.50 | 0.0093 | 0.00906 |
| +9.75 | 0.00946 | 0.00903 |
| +10.00 | 0.00945 | 0.009 |
| +10.25 | 0.00939 | 0.00892 |
| +10.50 | 0.0093 | 0.00865 |
| +10.75 | 0.00908 | 0.00841 |
| +11.00 | 0.00875 | 0.00849 |
| +11.25 | 0.0084 | 0.00882 |
| +11.50 | 0.00812 | 0.00904 |
| +11.75 |  | 0.00902 |

| Element | Phase | Fitted shift (eV) | The fit's uncertainty (eV) | Difference of image energies (eV) |
| --- | --- | --- | --- | --- |
| O | Zn3Ag2As2O9 (S1) | +0.07 | 0.20 | 0.15 |
| As | Zn3Ag2As2O9 (S1) | +0.17 | 0.02 | 0.15 |
| As | Ag3AsO4 | +0.01 | 0.07 | 0.40 |

| Element | Phase | Reference | Up to five most prominent maxima, in eV (height in Mb) | Misfit to the reference (%) | Shift that aligns them (eV) |
| --- | --- | --- | --- | --- | --- |
| O | Zn3Ag2As2O9 (S1) | Zn4As2O9 | +1.1 (0.91), +4.7 (1.03), +9.8 (0.474), +14.5 (0.41) | 11.7 | +0.07 ± 0.20 |
| O | Zn4As2O9 | Zn4As2O9 | +0.4 (0.791), +3.8 (1.22), +11.3 (0.49) | the reference |  |
| O | Ag3AsO4 | Zn4As2O9 | +1.5 (1.61), +4.3 (0.943), +9.0 (0.677), +12.7 (0.482) | 36.7 | shapes differ |
| O | Zn7As2O12 | Zn4As2O9 | +0.5 (0.716), +4.0 (1.06), +5.8 (0.986), +13.8 (0.339) | 27.6 | shapes differ |
| Zn | Zn3Ag2As2O9 (S1) | Zn4As2O9 | +4.8 (0.07) | 20.2 | shapes differ |
| Zn | Zn4As2O9 | Zn4As2O9 | +0.8 (0.0499), +6.1 (0.0744) | the reference |  |
| Zn | Zn7As2O12 | Zn4As2O9 | +4.8 (0.0906), +9.5 (0.0505) | 26.5 | shapes differ |
| As | Zn3Ag2As2O9 (S1) | Zn4As2O9 | +0.8 (0.274), +13.3 (0.0434) | 6.4 | +0.17 ± 0.15 |
| As | Zn4As2O9 | Zn4As2O9 | +0.6 (0.272), +12.8 (0.0483) | the reference |  |
| As | Ag3AsO4 | Zn4As2O9 | +0.7 (0.244), +7.4 (0.0413), +11.2 (0.0404), +14.8 (0.0527) | 14.9 | +0.01 ± 0.40 |
| As | Zn7As2O12 | Zn4As2O9 | +0.8 (0.158), +2.7 (0.164) | 61.6 | shapes differ |
| Ag | Zn3Ag2As2O9 (S1) | Ag3AsO4 | -0.1 (0.0158), +1.7 (0.0156), +5.6 (0.0103), +8.2 (0.00981), +9.8 (0.00948) | 26.5 | shapes differ |
| Ag | Ag3AsO4 | Ag3AsO4 | -4.3 (0.00871), +0.7 (0.0165), +2.7 (0.0216), +6.7 (0.0106), +8.5 (0.00953) | the reference |  |

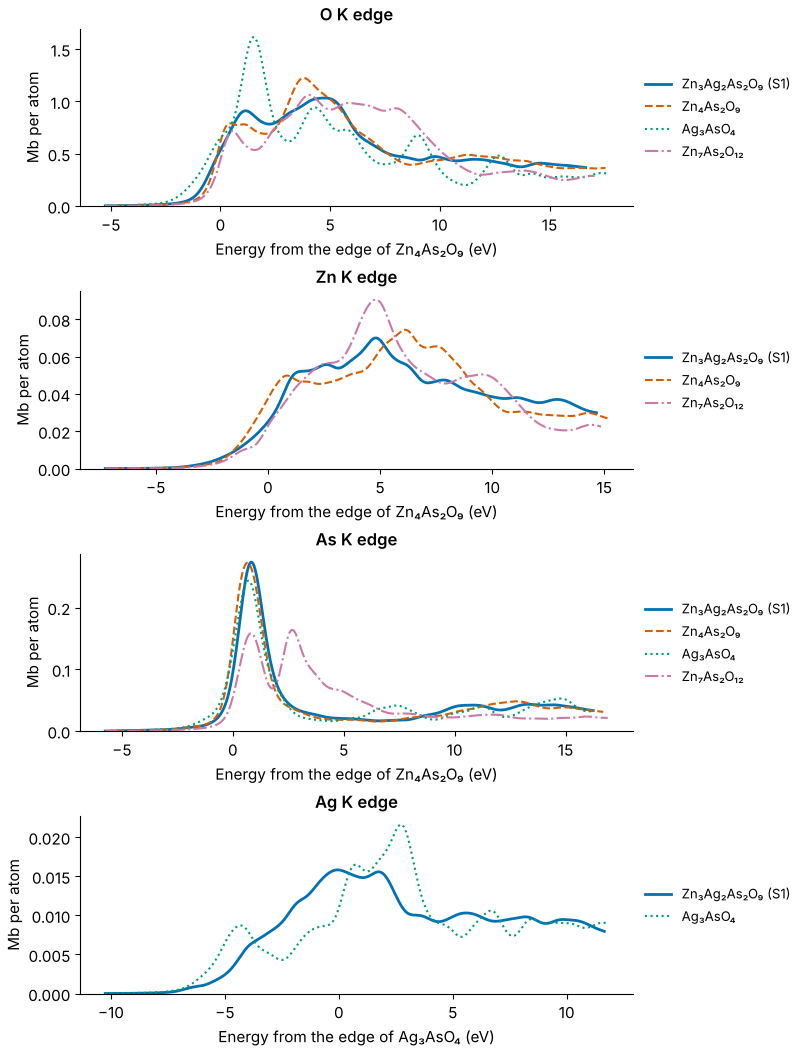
The K edges of a powder of Zn3Ag2As2O9 (S1) and of its competing phases, with a whole core hole, in r²SCAN. Lines are broadened by a Gaussian of 0.7 eV and a Lorentzian of 0.4 eV. The hole's lifetime isn't included, and would blur a heavy element's edge much more.

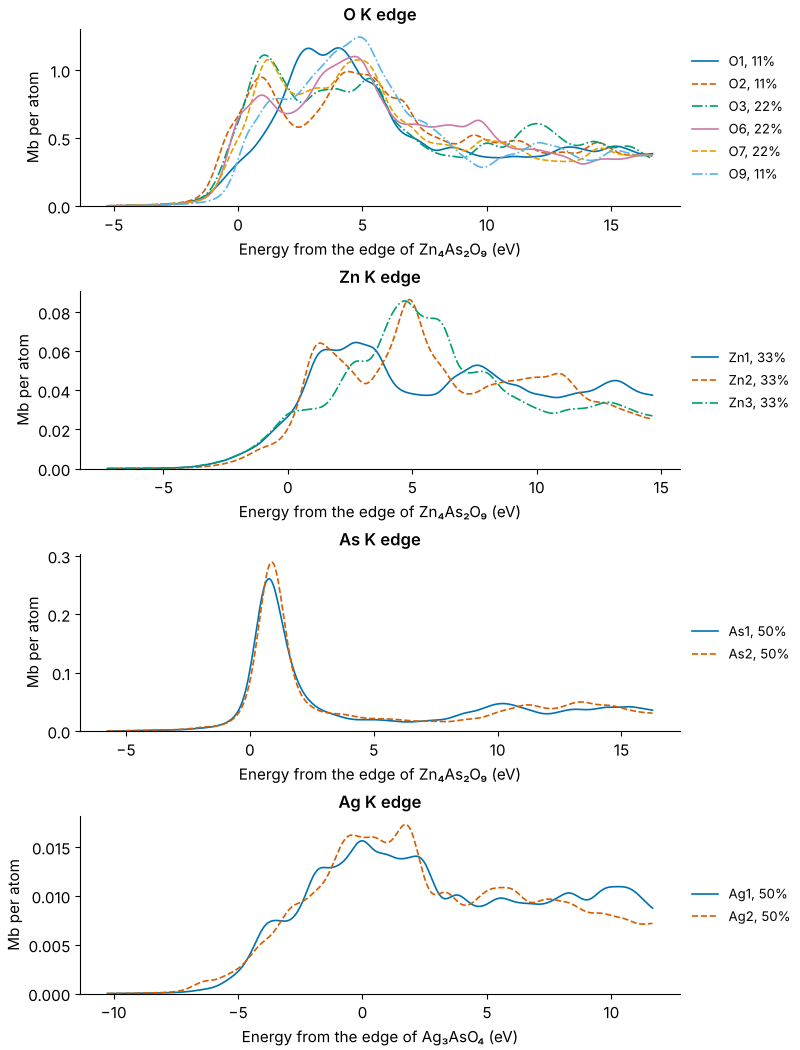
The K edges of single sites of Zn3Ag2As2O9 (S1), each with the share of the element's atoms that it stands for.


Each is the whole time from the start to the converged result. Like runs can differ several times over from one machine to another.

```
```

## Surface energies, cleavage and equilibrium shape of Zn₃Ag₂As₂O₉, polymorph S1

### Set-up

The slabs are cut from polymorph S1, as DFT relaxed it. Miller indices refer to the conventional P1 cell with a = 5.644, b = 5.759 and c = 6.718 Å, α = 104.7°, β = 103.5° and γ = 97.7°.

A face's energy γ is what it costs to make a unit of its area, found from a slab with two faces: γ = (E_slab − N e_crystal)/2A, where the slab has N atoms and A is the area of one side. It sets which faces a crystal shows, where it cleaves, and how much small particles or thin films pay for their surface.

The many faces and cuts are ranked first in PET-MAD, an open machine-learned potential trained on r²SCAN, with the D3 dispersion correction added. The faces tried are the lattice's densest planes and those whose planes of atoms lie furthest apart. Each is cut between every two planes of atoms, through a plane whose atoms can be shared between the two sides, and along the path that breaks the weakest bonds, which needn't be flat. Every slab has the crystal's own composition. The lowest cuts are relaxed with their middle held, first in their own symmetry and then after a random shake of 0.1 Å.

### The ranking in PET-MAD

| Face | Spacing of lattice planes (Å) | Widest empty space between planes of atoms (Å) | Faces of its kind, with their opposites |
| --- | --- | --- | --- |
| (001) | 6.24 | 0.83 | 2 |
| (010) | 5.45 | 0.97 | 2 |
| (100) | 5.37 | 1.08 | 2 |
| (0 1 −1) | 4.88 | 0.74 | 2 |
| (1 0 −1) | 4.78 | 0.86 | 2 |
| (1 −1 0) | 4.29 | 0.94 | 2 |
| (1 1 −1) | 3.68 | 0.58 | 2 |
| (011) | 3.61 | 0.77 | 2 |
| (101) | 3.60 | 0.65 | 2 |
| (1 −1 1) | 3.55 | 0.64 | 2 |
| (111) | 2.65 | 0.97 | 2 |
| (0 2 −1) | 2.82 | 0.90 | 2 |

For the cuts that were relaxed the program returned the following, with energies in J/m². Each relaxation has at most 90 steps, and a shake is kept only if it gains over 0.02 J/m² and 4%. A result is rejected if an atom moves over 3 Å, atoms come too close, the slab swells by 2.4 Å or its surface energy falls below −0.03 J/m², which may also drop a real reconstruction. Broken bonds are counted for one surface cell, whose area is given. A bond's cutoff is put in the widest gap among that pair's distances in the crystal, between 1.15 and 1.4 times the shortest, which gives 2.91 Å for Ag–O, 2.13 Å for As–O and 2.42 Å for Zn–O.

| Face | Atoms | Area (Å²) | Like sides | Broken bonds | Largest move (Å) | As cut | Relaxed | Shaken |
| --- | --- | --- | --- | --- | --- | --- | --- | --- |
| (1 −1 0) | 64 | 46.9 | no | 3 Ag–O, 3 Zn–O | 0.62 | 1.081 | 0.802 | 0.801 |
| (1 0 −1) | 96 | 84.1 | no | 6 Ag–O, 6 Zn–O | 0.92 | 1.206 | 0.810 | 0.810 |
| (1 0 −1) | 48 | 42.0 | no | 3 Ag–O, 3 Zn–O | 0.92 | 1.206 | 0.810 | 0.810 |
| (011) | 64 | 55.7 | no | 3 Ag–O, 5 Zn–O | 0.81 | 1.337 | 0.853 | 0.853 |
| (0 2 −1) | 80 | 71.2 | no | 4 Ag–O, 7 Zn–O | 1.68 | 1.660 | 0.902 | 0.902 |
| (101) | 64 | 55.8 | no | 4 Zn–O, 7 Ag–O | 1.55 | 1.595 | 0.919 | 0.919 |
| (010) | 48 | 36.9 | no | 3 Zn–O, 2 Ag–O | 1.05 | 1.450 | 0.981 | 0.981 |
| (011) | 128 | 111.3 | no | 7 Ag–O, 10 Zn–O | 2.01 | 1.542 | 0.985 | 0.985 |
| (111) | 80 | 75.7 | no | 7 Zn–O, 5 Ag–O | 1.83 | 1.723 | 0.990 | 0.990 |
| (010) | 48 | 36.9 | no | 2 Ag–O, 3 Zn–O | 1.26 | 1.486 | 0.993 | 0.992 |
| (0 2 −1) | 80 | 71.2 | no | 7 Zn–O, 5 Ag–O | 2.01 | 1.712 | 0.993 | 0.993 |
| (1 −1 1) | 64 | 56.6 | no | 5 Ag–O, 5 Zn–O | 0.86 | 1.528 | 0.995 | 0.995 |
| (011) | 128 | 111.3 | no | 7 Ag–O, 10 Zn–O | 1.71 | 1.545 | 1.006 | 1.006 |
| (1 0 −1) | 48 | 42.0 | no | 2 Ag–O, 4 Zn–O | 1.24 | 1.489 | 1.023 | 1.023 |
| (001) | 48 | 32.2 | no | 5 Zn–O | 1.23 | 1.753 | 1.038 | 1.038 |
| (1 1 −1) | 128 | 109.3 | no | 5 Ag–O, 1 As–O, 11 Zn–O | 1.90 | 1.698 | 1.039 | 1.039 |
| (1 1 −1) | 64 | 54.7 | no | 3 Ag–O, 6 Zn–O | 1.92 | 1.686 | 1.042 | 1.042 |
| (100) | 96 | 74.8 | no | 7 Ag–O, 4 Zn–O | 0.96 | 1.487 | 1.046 | 1.046 |
| (100) | 48 | 37.4 | no | 2 Zn–O, 4 Ag–O | 1.21 | 1.511 | 1.046 | 1.046 |
| (1 −1 0) | 128 | 93.7 | no | 7 Ag–O, 6 Zn–O, 1 As–O | 1.86 | 1.592 | 1.047 | 1.047 |
| (100) | 96 | 74.8 | no | 7 Ag–O, 4 Zn–O | 0.96 | 1.468 | 1.054 | 1.054 |
| (100) | 96 | 74.8 | no | 5 Zn–O, 7 Ag–O | 1.10 | 1.561 | 1.076 | 1.076 |
| (001) | 48 | 32.2 | no | 4 Zn–O, 1 Ag–O | 0.85 | 1.506 | 1.080 | 1.080 |
| (010) | 48 | 36.9 | no | 2 Zn–O, 1 As–O, 1 Ag–O | 1.22 | 1.698 | 1.084 | 1.084 |
| (111) | 80 | 75.7 | no | 5 Zn–O, 1 As–O, 5 Ag–O | 2.18 | 1.870 | 1.085 | 1.085 |
| (111) | 80 | 75.7 | no | 6 Ag–O, 7 Zn–O | 2.66 | 1.753 | 1.089 | 1.089 |
| (0 2 −1) | 80 | 71.2 | no | 2 As–O, 3 Zn–O, 2 Ag–O | 2.20 | 1.743 | 1.090 | 1.090 |
| (0 2 −1) | 80 | 71.2 | no | 3 Ag–O, 5 Zn–O, 1 As–O | 1.15 | 1.582 | 1.107 | 1.107 |
| (1 1 −1) | 128 | 109.3 | no | 10 Zn–O, 1 As–O, 6 Ag–O | 2.08 | 1.718 | 1.110 | 1.110 |
| (0 1 −1) | 48 | 41.2 | no | 2 Ag–O, 5 Zn–O | 1.28 | 1.744 | 1.119 | 1.119 |
| (1 1 −1) | 64 | 54.7 | no | 4 Zn–O, 1 As–O, 3 Ag–O | 0.85 | 1.643 | 1.120 | 1.120 |
| (101) | 128 | 111.5 | no | 7 Ag–O, 2 As–O, 10 Zn–O | 2.63 | 2.084 | 1.252 | 1.129 |
| (010) | 96 | 73.7 | no | 3 Ag–O, 6 Zn–O, 1 As–O | 2.28 | 1.819 | 1.131 | 1.131 |
| (0 2 −1) | 160 | 142.4 | no | 5 Ag–O, 8 Zn–O, 3 As–O | 1.18 | 1.651 | 1.142 | 1.141 |
| (011) | 64 | 55.7 | no | 5 Zn–O, 4 Ag–O | 2.04 | 1.755 | 1.166 | 1.166 |
| (0 2 −1) | 160 | 142.4 | no | 5 Ag–O, 8 Zn–O, 3 As–O | 1.43 | 1.663 | 1.184 | 1.184 |
| (1 0 −1) | 48 | 42.0 | no | 4 Ag–O, 2 Zn–O, 1 As–O | 1.02 | 1.631 | 1.192 | 1.192 |
| (1 −1 0) | 128 | 93.7 | no | 5 Ag–O, 1 As–O, 7 Zn–O | 1.55 | 1.661 | 1.204 | 1.204 |
| (1 −1 0) | 64 | 46.9 | no | 3 Ag–O, 3 Zn–O | 1.11 | 1.560 | 1.214 | 1.214 |
| (001) | 48 | 32.2 | no | 2 Zn–O, 4 Ag–O | 1.01 | 1.527 | 1.231 | 1.231 |
| (010) | 96 | 73.7 | no | 3 Ag–O, 6 Zn–O, 1 As–O | 1.01 | 1.825 | 1.245 | 1.245 |
| (1 −1 1) | 128 | 113.2 | no | 2 As–O, 8 Zn–O, 8 Ag–O | 1.42 | 1.883 | 1.253 | 1.253 |
| (1 −1 1) | 64 | 56.6 | no | 1 As–O, 4 Zn–O, 4 Ag–O | 1.42 | 1.883 | 1.253 | 1.253 |
| (1 −1 1) | 128 | 113.2 | no | 8 Ag–O, 1 As–O, 11 Zn–O | 2.48 | 1.995 | 1.262 | rejected |
| (100) | 48 | 37.4 | no | 3 Ag–O, 2 Zn–O | 0.51 | 1.581 | 1.266 | 1.266 |
| (0 1 −1) | 48 | 41.2 | no | 1 As–O, 2 Zn–O, 3 Ag–O | 2.67 | 1.882 | 1.273 | 1.228 |
| (0 1 −1) | 96 | 82.3 | no | 2 As–O, 4 Zn–O, 6 Ag–O | 2.66 | 1.882 | 1.275 | rejected |
| (111) | 80 | 75.7 | no | 2 As–O, 5 Zn–O, 3 Ag–O | 2.38 | 2.069 | 1.291 | 1.291 |
| (001) | 48 | 32.2 | no | 1 As–O, 3 Ag–O, 1 Zn–O | 1.56 | 1.851 | 1.325 | 1.325 |
| (101) | 64 | 55.8 | no | 3 Ag–O, 1 As–O, 5 Zn–O | 0.95 | 1.943 | 1.333 | 1.333 |
| (101) | 128 | 111.5 | no | 7 Ag–O, 2 As–O, 10 Zn–O | 2.21 | 2.073 | 1.333 | 1.333 |
| (111) | 160 | 151.5 | no | 9 Ag–O, 11 Zn–O, 3 As–O | 1.18 | 2.147 | 1.362 | 1.362 |
| (0 1 −1) | 48 | 41.2 | no | 4 Zn–O, 3 Ag–O | 1.68 | 1.840 | 1.387 | 1.387 |

A face's best cut is its lowest, though a tie within 5% goes to one with like sides, and then to the one with fewest atoms.

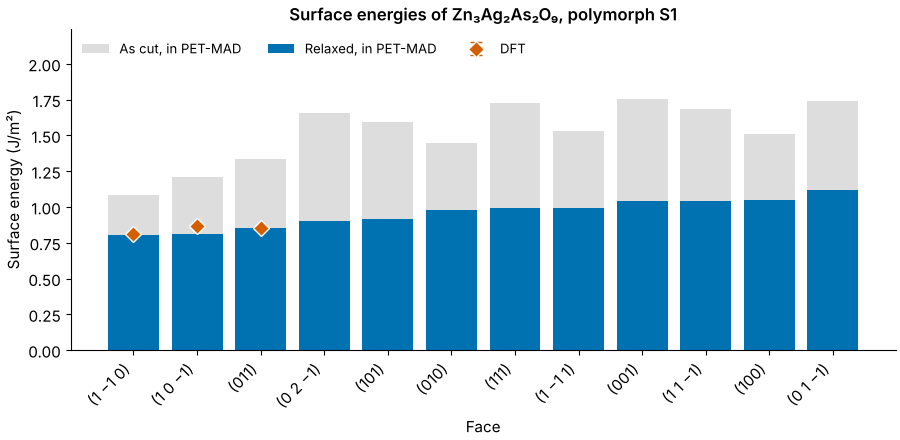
The energy of each face's best cut, before and after relaxing in PET-MAD, and in DFT for the faces that were run there, with their numerical errors where those are larger than the markers.

### The equilibrium shape

By Wulff's construction, the shape of least surface energy for its volume has each face at a distance from the centre in proportion to its γ. A face whose plane lies outside the others' doesn't appear. Where a slab's sides differ, both get their mean energy.

| Face | γ (J/m²) | Share of the area |
| --- | --- | --- |
| (1 −1 0) | 0.802 | 16% |
| (1 0 −1) | 0.810 | 22% |
| (011) | 0.853 | 15% |
| (0 2 −1) | 0.902 | 14% |
| (101) | 0.919 | 12% |
| (010) | 0.981 | 1% |
| (111) | 0.990 | 3% |
| (1 −1 1) | 0.995 | 4% |
| (001) | 1.038 | 6% |
| (1 1 −1) | 1.042 | 4% |
| (100) | 1.046 | 2% |
| (0 1 −1) | 1.119 | 1% |

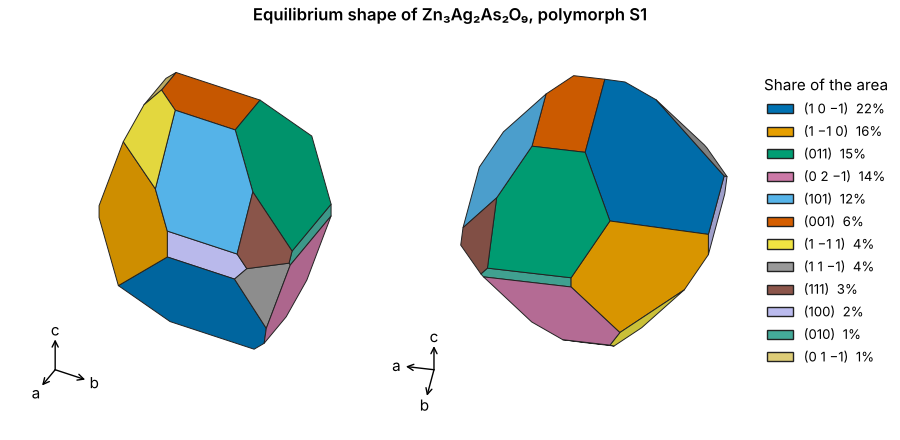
The equilibrium shape by Wulff's construction from PET-MAD's surface energies, seen from two directions. Faces that symmetry makes equal share a colour with their opposites, and the arrows are the cell's edges.

The mean over the area is Σ share × γ = 0.887 J/m², and the faces' spread about it is 10% of that. With the distances in units of γ, the shape has an area of 13.01 and a volume of 3.846, so its shape factor A/V^(2/3) is 5.30, against (36π)^(1/3) = 4.84 for a sphere. The crystal has 12.56 Å³ an atom, so a particle whose volume is that of a cube of side L has a surface energy per atom of 55.34 meV/Å² × 5.30 × 12.56 Å³/L, which is 74 meV for 5 nm, 18 meV for 20 nm and 4 meV for 100 nm.

### Slabs in DFT

The faces (1 −1 0), (011) and (1 0 −1) are calculated in r²SCAN+rVV10, in VASP with a 600 eV cutoff. Each run starts from PET-MAD's slab. After each DFT point, the next geometry is the least of PET-MAD's energy with its slope corrected to DFT's forces, within 0.2 Å.

#### The (1 −1 0) face

The slab has 64 atoms in 4 repeats of the crystal, and as cut is 16.3 Å thick between its outermost atoms, with 14.4 Å of vacuum. Its surface cell is 6.718 by 7.508 Å at 68.3°, with an area of 46.85 Å², and its k-mesh is 4×4×1. The cut breaks 3 Ag–O bonds and 3 Zn–O bonds in each surface cell. For speed the projectors are applied in real space, here and in the crystal's run. Its two sides differ, so a dipole correction is applied, and the energy is the mean of the two. The 24 atoms nearest the middle are held.

The crystal itself is calculated first, in a cell with the same surface vectors and a 4×4×6 mesh, so that errors of the mesh cancel. VASP printed:

```
  FREE ENERGIE OF THE ION-ELECTRON SYSTEM (eV)
  ---------------------------------------------------
  free  energy   TOTEN  =      -163.93567583 eV

  energy  without entropy=     -163.93567583  energy(sigma->0) =     -163.93567583

 POSITION                                       TOTAL-FORCE (eV/Angst)
 -----------------------------------------------------------------------------------
      5.24277      1.08484      3.82018        -0.000621     -0.000139     -0.000651
      2.17158      3.01406      0.52002         0.007271     -0.009495      0.005837
      2.89234      3.03435      3.59492         0.007818      0.006010      0.010403
      6.99948      3.28050      2.92531         0.008377     -0.007114     -0.005123
      6.55945      1.25760      0.71800        -0.011259      0.007206     -0.002333
      4.74644      3.18199      1.49876        -0.003079      0.004062      0.004382
      2.90521     -0.99446      3.14968        -0.003657      0.006172      0.006273
      5.83152     -1.56445      2.35077         0.008668      0.001207     -0.000099
      3.63930      0.65037      0.85528        -0.002109     -0.002293      0.000903
      4.53940     -0.03361      2.45702        -0.003115      0.000805     -0.007181
      6.85640      3.27291      0.93945        -0.007360      0.002890      0.005903
      4.96693      2.94979      3.54137        -0.009072      0.004594     -0.001388
      8.35869      4.16373      3.48489        -0.001170     -0.013452     -0.007622
      3.69263      2.32884      0.47052        -0.000267     -0.000185      0.000807
      4.07062      5.49463      1.41157         0.003311     -0.007752     -0.010393
      0.87219      0.91259      2.86322         0.006263      0.007485      0.000283
 -----------------------------------------------------------------------------------
    total drift:                               -0.027217     -0.012332     -0.002197
```

Its 16 atoms have −163.9357 eV, or −10.24598 eV each, and its largest force is 0.016 eV/Å. Those leftover forces are taken off the slab's, and the work that they do is added back to its energy, so that only the face moves the atoms.

The slab's point 1:

```
       N       E                     dE             d eps       ncg     rms          rms(c)
DAV:   1    -0.651094694361E+03   -0.65109E+03   -0.14296E+01 12752   0.278E+01    0.379E+00
DAV:   2    -0.651032817212E+03    0.61877E-01   -0.15913E+00 13504   0.131E+01    0.267E+00
DAV:   3    -0.650958535370E+03    0.74282E-01   -0.35601E-01 13024   0.110E+01    0.127E+00
DAV:   4    -0.650969339566E+03   -0.10804E-01   -0.16161E-01 14056   0.288E+00    0.845E-01
DAV:   5    -0.650964550864E+03    0.47887E-02   -0.19959E-02 13280   0.210E+00    0.496E-01
DAV:   6    -0.650959865742E+03    0.46851E-02   -0.12546E-02 12200   0.262E+00    0.113E-01
DAV:   7    -0.650960456185E+03   -0.59044E-03   -0.92820E-03 13656   0.655E-01    0.101E-01
DAV:   8    -0.650960490669E+03   -0.34484E-04   -0.12803E-03 11680   0.270E-01    0.736E-02
DAV:   9    -0.650960416492E+03    0.74177E-04   -0.21661E-04 11424   0.416E-01    0.398E-02
DAV:  10    -0.650960388547E+03    0.27945E-04   -0.10944E-04  8600   0.395E-01    0.205E-02
DAV:  11    -0.650960435518E+03   -0.46971E-04   -0.41378E-04 11704   0.123E-01    0.223E-02
DAV:  12    -0.650960491494E+03   -0.55977E-04   -0.26567E-04 10288   0.185E-01    0.166E-02
DAV:  13    -0.650960521403E+03   -0.29909E-04   -0.25683E-05  6272   0.247E-01    0.103E-02
DAV:  14    -0.650960571705E+03   -0.50302E-04   -0.18533E-05  6040   0.120E-01    0.645E-03
DAV:  15    -0.650960639343E+03   -0.67638E-04   -0.40408E-05  6744   0.529E-02    0.600E-03
DAV:  16    -0.650960655236E+03   -0.15893E-04   -0.45632E-05  6920   0.727E-02
   1 F= -.65096066E+03 E0= -.65095976E+03  d E =-.179610E-02

  FREE ENERGIE OF THE ION-ELECTRON SYSTEM (eV)
  ---------------------------------------------------
  free  energy   TOTEN  =      -650.96065524 eV

  energy  without entropy=     -650.95885913  energy(sigma->0) =     -650.95975718

 dipolmoment           0.000000      0.000000      0.583828 electrons x Angstroem

 POSITION                                       TOTAL-FORCE (eV/Angst)
 -----------------------------------------------------------------------------------
      8.50031      5.33574      7.06721        -0.030162     -0.057095      0.022835
      7.01369      3.09854      7.78753         0.007337      0.006315     -0.042871
      5.44620      6.08616      8.01588         0.019078      0.013528     -0.065971
      3.03828      3.07898      8.24502        -0.024319     -0.029752     -0.056631
      5.22283      1.02835      8.64450        -0.001982      0.032242     -0.139646
      3.56839      6.48792      9.87614         0.059009      0.012509     -0.088796
      8.04891      4.74793      9.73442        -0.005637     -0.005557     -0.145059
      5.13503      4.18773     10.02133        -0.013139      0.055451     -0.086709
      6.21455      6.72655     10.62371        -0.062703     -0.045331     -0.144632
      7.30517      1.98098     11.47626         0.035667      0.028653     -0.164195
      8.44392      6.84030     12.08506        -0.012755     -0.046455     -0.193684
      4.36682      2.55834     12.28960        -0.089525     -0.007963     -0.442175
      4.35396      6.58716     12.73484         0.023245      0.027393     -0.149058
      6.70438      4.63764     12.96010         0.086992      0.110222     -0.193598
      2.31639      3.14513     13.95064        -0.000155      0.025554     -0.269619
      6.70427      1.38866     14.14861         0.010285      0.003526     -0.399871
      3.78411      0.78144     14.28589        -0.047621      0.076328     -0.288478
      4.89126      3.31306     14.92937        -0.058050     -0.056578     -0.354612
      8.75475      5.54116     15.78138         0.038486      0.071896     -0.289708
      7.14430      3.41157     16.35592        -0.064496     -0.076039     -0.329284
      5.82843      6.11114     16.58029         0.005681      0.000861     -0.429284
      3.03716      3.16542     17.02554        -0.005450     -0.011202     -0.196017
      5.38758      1.21591     17.25079         0.020596      0.036103     -0.305431
      3.77801      6.69793     18.24133        -0.032764      0.091836     -0.257188
      8.16588      4.94147     18.43930         0.046936     -0.144315     -0.368739
      5.24115      4.33379     18.56641        -0.014260      0.003639     -0.109194
      6.36822      6.86458     19.19996        -0.027692     -0.042228     -0.112847
      7.35943      2.17210     20.07951         0.006994      0.009182     -0.084526
      8.59203      6.97235     20.62696        -0.008724     -0.009420     -0.110582
      4.28491      2.88792     20.94836        -0.001697     -0.003136     -0.109885
      4.51162      6.72560     21.12963        -0.005041      0.007570     -0.099543
      6.88203      4.76101     21.55179        -0.067733      0.066350     -0.089217
      2.47955      3.46633     22.92791         0.005842     -0.025782     -0.017061
      6.96681      1.42448     22.72988        -0.044085      0.003627     -0.040249
      3.79867      0.93675     22.83506        -0.014458      0.048568     -0.000934
      5.13017      3.40497     23.53313         0.039168     -0.069809      0.028074
      7.23106      6.65095      7.60986         0.024692      0.042878      0.024573
      5.10524      2.91846      8.50165        -0.035911     -0.026829      0.041874
      8.29812      6.75338     10.11044        -0.010193     -0.034463      0.207685
      6.00711      3.48968     11.64012         0.007012     -0.014379      0.149668
      6.42855      6.50259     12.68130        -0.070711      0.097841      0.409892
      7.00122      3.40397     14.37006         0.027119     -0.017945      0.489149
      4.68422      0.09745     15.88763         0.007033     -0.049106      0.372745
      5.11175      3.08086     16.97199        -0.011200     -0.017841      0.364813
      8.45462      6.93804     18.65065        -0.007498      0.009034      0.166299
      5.99786      3.66681     20.25122         0.024580     -0.029205      0.144850
      6.64824      6.68221     21.31930        -0.027522     -0.035027      0.102179
      7.15438      3.35389     22.85295         0.022081      0.004623      0.015842
      1.64853      4.07251      8.19700         0.032846      0.037324      0.076933
      5.08954      5.86762      9.67629         0.017415      0.009036      0.132508
      0.32416      0.74200     12.62481         0.124742     -0.093490      0.430639
      3.83745      2.45991     13.90113        -0.026185     -0.017950      0.613334
      1.78577      4.29480     16.91550         0.047971      0.055087      0.661087
      5.29906      6.01271     18.19182         0.090857      0.045798      0.503541
      0.46798      0.86931     21.17388         0.025212      0.026546      0.133464
      3.91723      2.59196     22.63086         0.012262      0.005626      0.097322
      0.98421      0.97260      7.99430        -0.031774     -0.026814      0.001502
      2.75281      2.10841     10.46318        -0.008448     -0.007327      0.079104
      2.31127      4.45351     11.98471        -0.008056     -0.007912      0.127557
      4.21544      5.62569     14.84218        -0.005188     -0.007500      0.237314
      1.01701      1.04366     16.29383         0.006937     -0.020436      0.242121
      2.84366      2.16436     19.12550        -0.012716     -0.009229      0.118736
      2.45037      4.55260     20.63366        -0.000635     -0.010910      0.091920
      4.48034      5.44501     22.90173         0.012411     -0.008119      0.087733
 -----------------------------------------------------------------------------------
    total drift:                                0.005774      0.045865     -0.051156
```

The slab's point 2, which is its lowest:

```
       N       E                     dE             d eps       ncg     rms          rms(c)
DAV:   1    -0.636793105625E+03   -0.63679E+03   -0.62672E+02 10804   0.106E+02    0.925E+00
DAV:   2    -0.649616111586E+03   -0.12823E+02   -0.12815E+02 10672   0.410E+01    0.174E+00
DAV:   3    -0.651030198345E+03   -0.14141E+01   -0.13961E+01 14816   0.116E+01    0.259E+00
DAV:   4    -0.651057709536E+03   -0.27511E-01   -0.66671E-01 13840   0.345E+00    0.214E+00
DAV:   5    -0.651025090990E+03    0.32619E-01   -0.33886E-02 14072   0.120E+00    0.177E+00
DAV:   6    -0.650999194471E+03    0.25897E-01   -0.37940E-01 13088   0.367E+00    0.586E-01
DAV:   7    -0.651011723875E+03   -0.12529E-01   -0.10022E-01 13688   0.119E+00    0.742E-01
DAV:   8    -0.650997544475E+03    0.14179E-01   -0.15914E-02 13536   0.822E-01    0.462E-01
DAV:   9    -0.650991545375E+03    0.59991E-02   -0.23274E-02 13992   0.817E-01    0.168E-01
DAV:  10    -0.650991839010E+03   -0.29363E-03   -0.47743E-03 12616   0.280E-01    0.113E-01
DAV:  11    -0.650991677165E+03    0.16184E-03   -0.12070E-03 11656   0.165E-01    0.567E-02
DAV:  12    -0.650991719237E+03   -0.42072E-04   -0.28057E-04 10920   0.937E-02    0.322E-02
DAV:  13    -0.650991739099E+03   -0.19862E-04   -0.65343E-05  7776   0.716E-02    0.115E-02
DAV:  14    -0.650991778973E+03   -0.39874E-04   -0.74701E-05  8184   0.489E-02    0.825E-03
DAV:  15    -0.650991793275E+03   -0.14302E-04   -0.28159E-05  6424   0.346E-02
   1 F= -.65099179E+03 E0= -.65099175E+03  d E =-.804736E-04

  FREE ENERGIE OF THE ION-ELECTRON SYSTEM (eV)
  ---------------------------------------------------
  free  energy   TOTEN  =      -650.99179328 eV

  energy  without entropy=     -650.99171280  energy(sigma->0) =     -650.99175304

 dipolmoment           0.000000      0.000000      0.552340 electrons x Angstroem

 POSITION                                       TOTAL-FORCE (eV/Angst)
 -----------------------------------------------------------------------------------
      8.50365      5.28448      7.05338         0.004807     -0.007407      0.000880
      6.99853      3.07498      7.78584         0.005686     -0.004403     -0.003159
      5.45352      6.07202      7.98887         0.005900     -0.002618      0.005525
      3.01985      3.01598      8.23954         0.006329      0.003979      0.007318
      5.24362      0.99347      8.60665        -0.009519      0.003045     -0.004873
      3.58085      6.49899      9.84307         0.021893     -0.012060      0.001931
      8.06435      4.72562      9.72202        -0.007648     -0.008599     -0.011449
      5.13277      4.18280     10.00579        -0.000537     -0.003854     -0.007085
      6.22075      6.71349     10.60063        -0.005606     -0.007795     -0.002375
      7.29580      1.97451     11.46156         0.006141      0.006513     -0.001006
      8.44598      6.84005     12.06672         0.007763     -0.011973     -0.006133
      4.36682      2.55834     12.28960        -0.066777     -0.016557     -0.420501
      4.35396      6.58716     12.73484         0.034737      0.038422     -0.171167
      6.70438      4.63764     12.96010         0.074784      0.130077     -0.176493
      2.31639      3.14513     13.95064        -0.015785     -0.020078     -0.233619
      6.70427      1.38866     14.14861        -0.002199     -0.016551     -0.456982
      3.78411      0.78144     14.28589        -0.049553      0.082656     -0.330824
      4.89126      3.31306     14.92937        -0.071092     -0.068298     -0.401536
      8.75475      5.54116     15.78138         0.037915      0.086686     -0.336458
      7.14430      3.41157     16.35592        -0.074804     -0.086027     -0.377753
      5.82843      6.11114     16.58029         0.006435      0.007288     -0.475297
      3.03716      3.16542     17.02554        -0.022642     -0.043540     -0.146089
      5.38758      1.21591     17.25079         0.037267     -0.005436     -0.282834
      3.77801      6.69793     18.24133        -0.068629      0.093609     -0.260922
      8.16588      4.94147     18.43930         0.061423     -0.128116     -0.356035
      5.24748      4.33224     18.56292        -0.007309      0.002417     -0.018694
      6.36357      6.86880     19.19721        -0.011881      0.003950     -0.019378
      7.34910      2.16982     20.08022         0.007315      0.002769     -0.012001
      5.79469      0.01344     20.63434         0.008600     -0.002123     -0.017463
      4.28156      2.90139     20.96568        -0.005782     -0.000529      0.000354
      4.48853      6.70772     21.13247         0.000528      0.014350     -0.007466
      6.86041      4.77452     21.56404        -0.012876     -0.003267     -0.010107
      2.48207      3.48683     22.95067         0.014658     -0.014938      0.003588
      6.96406      1.43321     22.73596        -0.009186     -0.001414     -0.024971
      3.77195      0.95280     22.84579        -0.003487     -0.002679     -0.005517
      5.13986      3.39650     23.55984        -0.006853     -0.005037     -0.002210
      7.24558      6.61407      7.58815        -0.006898     -0.013940      0.000721
      5.08604      2.88130      8.51167        -0.012687     -0.004147      0.006857
      8.30774      6.72780     10.10108        -0.003226      0.002916      0.022284
      6.00449      3.49190     11.64242         0.000649      0.002037      0.002468
      6.42855      6.50259     12.68130        -0.075563      0.112176      0.297018
      7.00122      3.40397     14.37006         0.008613     -0.015623      0.550974
      4.68422      0.09745     15.88763         0.016899     -0.058522      0.441897
      5.11175      3.08086     16.97199        -0.030065     -0.030718      0.405068
      8.44915      6.94216     18.66439        -0.009181      0.006861      0.036567
      5.99202      3.66854     20.26724        -0.004702      0.012246      0.011049
      6.62400      6.69148     21.33387        -0.020693     -0.016111      0.002897
      7.16050      3.36385     22.86211        -0.002980      0.016462     -0.002994
      1.64441      4.03081      8.19213        -0.020907     -0.011525     -0.014635
      5.09543      5.86215      9.65147        -0.009274      0.016191      0.021748
      0.32416      0.74200     12.62481         0.062517     -0.030059      0.230183
      3.83745      2.45991     13.90113         0.018828     -0.034767      0.685826
      1.78577      4.29480     16.91550         0.087424      0.052984      0.767463
      5.29906      6.01271     18.19182         0.048586      0.023960      0.495675
      0.45996      0.87050     21.18257         0.005795     -0.019939      0.032986
      3.91769      2.60741     22.65206         0.018899      0.016644      0.015255
      0.94840      0.92346      7.91292         0.011125      0.001460     -0.024740
      2.74758      2.12079     10.51360         0.006377     -0.014168      0.003700
      2.31367      4.47812     12.03421         0.003485      0.005994      0.003728
      4.21544      5.62569     14.84218        -0.008669     -0.007433      0.269787
      1.01701      1.04366     16.29383         0.003600     -0.026676      0.278324
      2.83754      2.18755     19.17612         0.011278     -0.010595      0.003437
      2.43965      4.57922     20.67740         0.015514      0.008618      0.000440
      4.50191      5.47042     22.97080        -0.004762      0.013210      0.016821
 -----------------------------------------------------------------------------------
    total drift:                               -0.005105      0.058569     -0.069086
```

For each point the relaxation's driver returned the following. Its force is the largest on a free atom, after the crystal's are taken off.

| Point | Energy (eV) | Work added back (eV) | Largest force (eV/Å) | Surface energy (J/m²) | Expected further fall (J/m²) | Electronic cycles |
| --- | --- | --- | --- | --- | --- | --- |
| 1 | −650.9598 | 0.0024 | 0.205 | 0.8182 | 0.0052 | 16 |
| 2 | −650.9918 | 0.0001 | 0.042 | 0.8123 | 0.0003 | 15 |

At the lowest point, γ = (E_slab + W − N e_crystal)/2A = (−650.9918 + (0.0001) − 64 × (−10.24598))/(2 × 46.85) = 0.05070 eV/Å², or 0.812 J/m². PET-MAD gave 0.802. The largest force on a held atom is 0.77 eV/Å. The relaxation ends here, since a further step is expected to gain under 0.004 J/m².

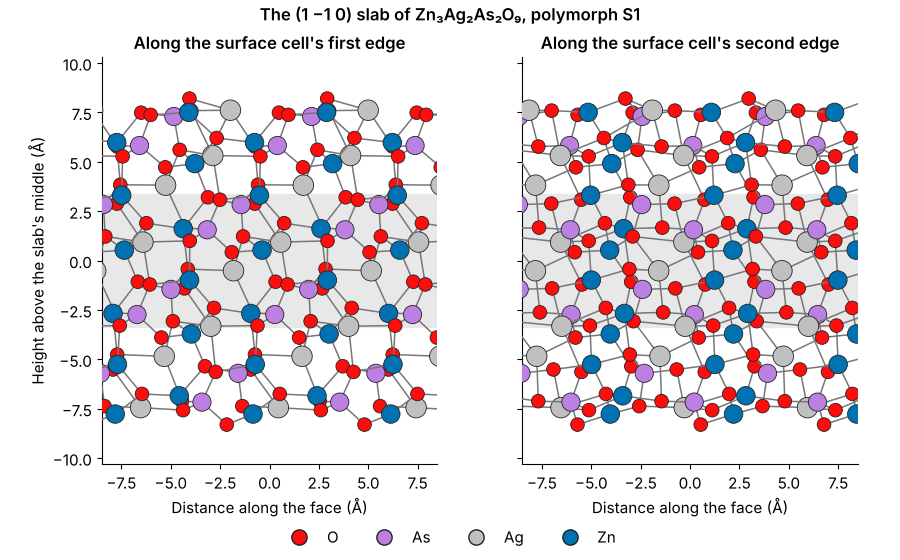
The (1 −1 0) slab at its lowest point in DFT, seen edge on from two directions, with vacuum above and below. The grey band spans the atoms that were held where the crystal has them.

The crystal has a gap of 1.26 eV, but this slab has only 0.11 eV, from −0.218 to −0.108 eV. The vacuum levels of its two sides differ by 2.13 eV, so it is polar, and charge can cross it by an amount that depends on the thickness. PET-MAD has no long-range field and can't test that, so this γ is rough and has no error bar.

Once relaxed it has O and Ag outermost on top and O and Zn below. The atom that moved most is Ag 64, by 0.55 Å. The atoms are numbered in the order of VASP's output. In the table x and y lie in the face and z is the height above the slab's middle, all in Å. The move is from the atom's place in the crystal, and a positive outward move is away from the middle. Neighbours are counted out to the bonds' cutoffs.

| Atom | x | y | z | Move | Outward | Neighbours in the crystal, as cut and relaxed |
| --- | --- | --- | --- | --- | --- | --- |
| O 1 | 8.504 | 5.284 | −8.302 | 0.220 | +0.147 | 3, 2, 2 |
| O 2 | 6.999 | 3.075 | −7.570 | 0.206 | −0.011 | 4, 3, 3 |
| O 3 | 5.454 | 6.072 | −7.367 | 0.248 | +0.010 | 4, 3, 3 |
| O 4 | 3.020 | 3.016 | −7.116 | 0.242 | +0.205 | 3, 3, 3 |
| O 5 | 5.244 | 0.993 | −6.749 | 0.111 | +0.063 | 4, 4, 4 |
| O 6 | 3.581 | 6.499 | −5.512 | 0.202 | −0.183 | 3, 3, 3 |
| O 7 | 8.064 | 4.726 | −5.633 | 0.166 | +0.136 | 3, 3, 3 |
| O 8 | 5.133 | 4.183 | −5.350 | 0.039 | −0.011 | 3, 3, 3 |
| O 9 | 6.221 | 6.713 | −4.755 | 0.045 | +0.038 | 4, 4, 4 |
| O 10 | 7.296 | 1.975 | −3.894 | 0.032 | +0.029 | 3, 3, 3 |
| O 11 | 8.446 | 6.840 | −3.289 | 0.017 | −0.001 | 4, 4, 4 |
| O 12 | 4.367 | 2.558 | −3.066 | held |  | 4, 4, 4 |
| O 13 | 4.354 | 6.587 | −2.621 | held |  | 3, 3, 3 |
| O 14 | 6.704 | 4.638 | −2.395 | held |  | 4, 4, 4 |
| O 15 | 2.316 | 3.145 | −1.405 | held |  | 3, 3, 3 |
| O 16 | 6.704 | 1.389 | −1.207 | held |  | 3, 3, 3 |
| O 17 | 3.784 | 0.781 | −1.069 | held |  | 3, 3, 3 |
| O 18 | 4.891 | 3.313 | −0.426 | held |  | 4, 4, 4 |
| O 19 | 8.755 | 5.541 | 0.426 | held |  | 3, 3, 3 |
| O 20 | 7.144 | 3.412 | 1.001 | held |  | 4, 4, 4 |
| O 21 | 5.828 | 6.111 | 1.225 | held |  | 4, 4, 4 |
| O 22 | 3.037 | 3.165 | 1.670 | held |  | 3, 3, 3 |
| O 23 | 5.388 | 1.216 | 1.895 | held |  | 4, 4, 4 |
| O 24 | 3.778 | 6.698 | 2.886 | held |  | 3, 3, 3 |
| O 25 | 8.166 | 4.941 | 3.084 | held |  | 3, 3, 3 |
| O 26 | 5.247 | 4.332 | 3.208 | 0.014 | −0.014 | 3, 3, 3 |
| O 27 | 6.364 | 6.869 | 3.842 | 0.025 | −0.023 | 4, 4, 4 |
| O 28 | 7.349 | 2.170 | 4.725 | 0.102 | +0.008 | 3, 3, 3 |
| O 29 | 8.573 | 6.988 | 5.279 | 0.042 | −0.012 | 4, 4, 4 |
| O 30 | 4.282 | 2.901 | 5.610 | 0.327 | +0.095 | 4, 4, 4 |
| O 31 | 4.489 | 6.708 | 5.777 | 0.184 | −0.184 | 3, 3, 3 |
| O 32 | 6.860 | 4.775 | 6.209 | 0.026 | +0.023 | 4, 4, 5 |
| O 33 | 2.482 | 3.487 | 7.595 | 0.469 | +0.419 | 3, 3, 4 |
| O 34 | 6.964 | 1.433 | 7.381 | 0.144 | +0.006 | 3, 2, 2 |
| O 35 | 3.772 | 0.953 | 7.490 | 0.163 | −0.021 | 3, 2, 2 |
| O 36 | 5.140 | 3.397 | 8.204 | 0.124 | +0.049 | 4, 3, 3 |
| Zn 37 | 7.246 | 6.614 | −7.767 | 0.438 | −0.282 | 4, 3, 3 |
| Zn 38 | 5.086 | 2.881 | −6.844 | 0.183 | −0.121 | 5, 4, 4 |
| Zn 39 | 8.308 | 6.728 | −5.254 | 0.101 | −0.022 | 5, 5, 5 |
| Zn 40 | 6.004 | 3.492 | −3.713 | 0.053 | −0.045 | 4, 4, 4 |
| Zn 41 | 6.429 | 6.503 | −2.674 | held |  | 5, 5, 5 |
| Zn 42 | 7.001 | 3.404 | −0.985 | held |  | 5, 5, 5 |
| Zn 43 | 4.684 | 0.097 | 0.532 | held |  | 4, 4, 4 |
| Zn 44 | 5.112 | 3.081 | 1.617 | held |  | 5, 5, 5 |
| Zn 45 | 8.449 | 6.942 | 3.309 | 0.020 | +0.004 | 5, 5, 5 |
| Zn 46 | 5.992 | 3.669 | 4.912 | 0.179 | +0.089 | 4, 4, 4 |
| Zn 47 | 6.624 | 6.691 | 5.978 | 0.105 | +0.071 | 5, 5, 5 |
| Zn 48 | 7.160 | 3.364 | 7.507 | 0.194 | −0.089 | 5, 4, 4 |
| As 49 | 8.362 | 4.031 | −7.163 | 0.195 | +0.142 | 4, 4, 4 |
| As 50 | 5.095 | 5.862 | −5.704 | 0.074 | −0.041 | 4, 4, 4 |
| As 51 | 0.324 | 0.742 | −2.731 | held |  | 4, 4, 4 |
| As 52 | 3.837 | 2.460 | −1.454 | held |  | 4, 4, 4 |
| As 53 | 1.786 | 4.295 | 1.560 | held |  | 4, 4, 4 |
| As 54 | 5.299 | 6.013 | 2.836 | held |  | 4, 4, 4 |
| As 55 | 0.460 | 0.871 | 5.827 | 0.025 | −0.024 | 4, 4, 4 |
| As 56 | 3.918 | 2.607 | 7.297 | 0.182 | +0.170 | 4, 4, 4 |
| Ag 57 | 0.948 | 0.923 | −7.442 | 0.215 | −0.200 | 5, 4, 4 |
| Ag 58 | 2.748 | 2.121 | −4.842 | 0.061 | +0.038 | 4, 4, 4 |
| Ag 59 | 2.314 | 4.478 | −3.321 | 0.039 | −0.031 | 5, 5, 5 |
| Ag 60 | 4.215 | 5.626 | −0.513 | held |  | 4, 4, 4 |
| Ag 61 | 1.017 | 1.044 | 0.938 | held |  | 5, 5, 5 |
| Ag 62 | 2.838 | 2.188 | 3.821 | 0.077 | +0.043 | 4, 4, 4 |
| Ag 63 | 2.440 | 4.579 | 5.322 | 0.102 | +0.093 | 5, 5, 5 |
| Ag 64 | 4.502 | 5.470 | 7.615 | 0.554 | −0.453 | 4, 2, 4 |

These are the cut slab's bonds that have an atom within 2 Å of the outermost ones, with the same pairs of atoms after relaxing.

| Bond | Count | Mean and range as cut (Å) | Relaxed (Å) |
| --- | --- | --- | --- |
| Ag–O | 9 | 2.454 (2.32 to 2.80) | 2.399 (2.22 to 2.52) |
| As–O | 10 | 1.698 (1.67 to 1.72) | 1.706 (1.67 to 1.75) |
| Zn–O | 15 | 2.004 (1.90 to 2.18) | 1.970 (1.86 to 2.14) |

No surface stress is taken from this slab, since a held atom is under more than 0.5 eV/Å or has lost a neighbour.

#### The (011) face

The slab has 64 atoms in 4 repeats of the crystal, and as cut is 13.7 Å thick between its outermost atoms, with 14.4 Å of vacuum. Its surface cell is 5.644 by 9.896 Å at 85.4°, with an area of 55.67 Å², and its k-mesh is 4×3×1. The cut breaks 3 Ag–O bonds and 5 Zn–O bonds in each surface cell. For speed the projectors are applied in real space, here and in the crystal's run. Its two sides differ, so a dipole correction is applied, and the energy is the mean of the two. The 23 atoms nearest the middle are held.

The crystal itself is calculated first, in a cell with the same surface vectors and a 4×3×6 mesh, so that errors of the mesh cancel. VASP printed:

```
  FREE ENERGIE OF THE ION-ELECTRON SYSTEM (eV)
  ---------------------------------------------------
  free  energy   TOTEN  =      -163.93486234 eV

  energy  without entropy=     -163.93486234  energy(sigma->0) =     -163.93486234

 POSITION                                       TOTAL-FORCE (eV/Angst)
 -----------------------------------------------------------------------------------
      2.35106      6.95549      2.20939        -0.000009      0.002816     -0.001943
      5.03281     10.48325      0.52821         0.009995     -0.003846      0.007790
      0.77928     12.78601      3.22453         0.004262     -0.013082     -0.003202
     -0.07033      5.29366      1.92138        -0.000137      0.000631      0.010524
      0.34766      2.95530      0.47846        -0.002307      0.009909     -0.008801
      5.07431      7.85849      1.37964         0.003531      0.001702     -0.007849
      3.64736      9.82929      2.75542         0.002679      0.000252     -0.008425
      3.46978      3.61180      1.46899        -0.002345     -0.005223      0.003272
      0.73453      9.86253      2.90686         0.003060      0.002972     -0.000203
      2.15693      8.55032      3.22067        -0.001191     -0.001051      0.002730
      4.10169      6.39831      2.68153         0.006455      0.004963     -0.002398
      1.07277      6.73749      0.81286        -0.002714      0.002702     -0.003081
      5.14626      3.63969      1.77129         0.001010     -0.002380      0.010275
      5.05572      9.48842      1.86813        -0.018050     -0.000276     -0.006278
      2.99662     12.15057      2.97141        -0.000825      0.006039      0.009974
      1.94731      1.16210      0.38668        -0.003412     -0.006128     -0.002385
 -----------------------------------------------------------------------------------
    total drift:                               -0.015301     -0.007445      0.000289
```

Its 16 atoms have −163.9349 eV, or −10.24593 eV each, and its largest force is 0.019 eV/Å. Those leftover forces are taken off the slab's, and the work that they do is added back to its energy, so that only the face moves the atoms.

The slab's point 1:

```
       N       E                     dE             d eps       ncg     rms          rms(c)
DAV:   1    -0.649792192888E+03   -0.64979E+03   -0.40214E-05  3984   0.777E-02    0.103E-01
DAV:   2    -0.649792307480E+03   -0.11459E-03   -0.17757E-03  5560   0.364E-01    0.122E-01
DAV:   3    -0.649792160448E+03    0.14703E-03   -0.79770E-04  4496   0.223E-01    0.503E-02
DAV:   4    -0.649792280762E+03   -0.12031E-03   -0.23404E-04  6920   0.300E-01    0.219E-02
DAV:   5    -0.649792293134E+03   -0.12372E-04   -0.31515E-05  4440   0.804E-02
   1 F= -.64979229E+03 E0= -.64979018E+03  d E =-.421935E-02

  FREE ENERGIE OF THE ION-ELECTRON SYSTEM (eV)
  ---------------------------------------------------
  free  energy   TOTEN  =      -649.79229313 eV

  energy  without entropy=     -649.78807378  energy(sigma->0) =     -649.79018346

 dipolmoment           0.000000      0.000000     -0.478598 electrons x Angstroem

 POSITION                                       TOTAL-FORCE (eV/Angst)
 -----------------------------------------------------------------------------------
      0.42807      3.12690      7.22726        -0.098346      0.065436      0.007404
      4.01155      0.79478      7.32203         0.106341     -0.032004      0.054411
      4.99840      8.01102      8.08227         0.000491      0.012092      0.019223
      3.47540      3.62035      8.36613         0.011249     -0.006230     -0.007595
      5.45719      5.33051      8.74600        -0.011557     -0.008205     -0.018101
      2.36304      7.13923      9.08083         0.028630      0.007512      0.031009
      2.82916      0.04756      9.68553        -0.002184     -0.019388      0.056417
      5.49591      0.08356      9.64593         0.025179     -0.020814      0.022916
      5.65180      3.02080     10.04622         0.015606     -0.036390      0.106230
      5.20832      7.34274     10.90434        -0.005196      0.049878      0.100040
      3.39596      5.08779     11.00250        -0.010462     -0.012112      0.107629
      3.50694      2.41510     11.80418         0.229985      0.179343      0.362946
      2.70280      8.03216     11.89352        -0.051752     -0.016125      0.337652
      4.80647      9.71403     12.34592         0.100560     -0.019190      0.294910
      0.78370      1.51211     12.63392        -0.144962     -0.015109      0.132214
      2.07999      4.38591     13.17995        -0.183693     -0.136622      0.420587
      4.81094      4.41915     13.33139         0.114239      0.050082      0.218343
      4.85569      7.34263     13.64906         0.055814     -0.158412      0.368204
      3.65709      1.93229     14.51420        -0.032870      0.079986      0.345159
      2.69846      9.46023     14.56396        -0.099976     -0.088151      0.393901
      2.73997      6.83547     15.41539        -0.121354      0.092863      0.228911
      1.13543      2.58878     15.50473         0.077943     -0.011698      0.171217
      3.23910      4.27064     15.95713        -0.014585     -0.060442      0.105600
      5.66050      5.93248     16.24514         0.043589      0.037605      0.289725
      1.33690      8.82759     16.84302        -0.042467     -0.019650      0.119438
      4.06732      8.82095     16.93008         0.044436     -0.003656      0.106188
      3.28438      1.88937     17.26571         0.020435     -0.034776      0.132261
      2.88393      6.32926     18.11373         0.005267     -0.009645      0.086654
      1.06727      3.95671     18.09002        -0.033364      0.012920      0.101226
      1.26192      1.39648     19.12387        -0.021152      0.019700      0.034814
      6.07147      7.17437     19.22103         0.030101     -0.006810      0.052319
      2.57406      8.66560     19.59319         0.008880     -0.097650      0.063253
      4.16582      0.45984     19.76385        -0.019228      0.011386      0.099845
      5.77851      3.39097     20.59479         0.021508      0.021409      0.007390
      2.88484      3.45050     20.15677        -0.016237      0.032587      0.006425
      2.55513      6.21020     20.88565        -0.048151      0.024851      0.045958
      0.83324      6.84159      8.17290         0.027806     -0.000940     -0.073065
      3.98457      6.34781      9.52968        -0.008604      0.011860     -0.087090
      2.12420      8.73693     10.09776        -0.048927     -0.028872     -0.108511
      5.17508      1.35174     11.16623        -0.015517      0.048499     -0.129348
      2.53432      0.95493     13.10607         0.077329     -0.038056     -0.466834
      0.58956      3.10694     13.64521        -0.000759     -0.011876     -0.350918
      4.38221      5.71448     14.84860         0.001710      0.122715     -0.423372
      1.76734      5.37529     16.71728         0.012302      0.032939     -0.231954
      5.48967      7.49982     17.28099        -0.007753      0.020928     -0.091104
      2.79622      0.21118     18.43358        -0.009337      0.020130     -0.087257
      0.92698      9.52376     19.62329         0.002489      0.037112     -0.107735
      4.31168      2.23645     20.18952         0.009899     -0.018801     -0.028907
      5.13410      3.60804      8.50756         0.002728     -0.008546     -0.157922
      4.91820      9.62637      8.61343        -0.039246      0.065687     -0.031184
      4.37928      8.06005     12.19582        -0.092369      0.121292     -0.702955
      3.48835      4.04504     12.29266        -0.178979     -0.106897     -0.279995
      2.81191      2.61667     15.80704         0.031573     -0.081013     -0.487294
      2.72137      8.46541     15.90387         0.156616     -0.081246     -0.346171
      2.14290      6.98292     19.48989         0.029143      0.032055     -0.084190
      1.39737      3.07674     19.47742         0.021534     -0.039606      0.028641
      2.16346      1.90822      7.16962         0.025545     -0.024470      0.014135
      2.18140      2.38753      9.86842         0.003963      0.013310     -0.132865
      1.04503      5.44353     10.90027         0.002498     -0.033748     -0.065485
      1.42925      6.70719     13.39594         0.015081      0.072406     -0.179133
      5.25675      0.13908     14.42243        -0.041207     -0.022617     -0.294231
      5.52966      1.32044     16.97699         0.002241      0.012226     -0.047151
      4.48992      4.49894     17.98015         0.031401      0.018285     -0.041084
      4.71740      5.57194     20.53066         0.006124     -0.017325     -0.011747
 -----------------------------------------------------------------------------------
    total drift:                               -0.064751     -0.044595     -0.022052
```

The slab's point 2, which is its lowest:

```
       N       E                     dE             d eps       ncg     rms          rms(c)
DAV:   1    -0.641623826283E+03   -0.64162E+03   -0.39560E+02  6812   0.774E+01    0.640E+00
DAV:   2    -0.649139710526E+03   -0.75159E+01   -0.74768E+01  7816   0.316E+01    0.161E+00
DAV:   3    -0.649858224862E+03   -0.71851E+00   -0.71590E+00  9920   0.940E+00    0.197E+00
DAV:   4    -0.649859159711E+03   -0.93485E-03   -0.33944E-01  9640   0.242E+00    0.165E+00
DAV:   5    -0.649835757623E+03    0.23402E-01   -0.29542E-02 10056   0.120E+00    0.130E+00
DAV:   6    -0.649823502807E+03    0.12255E-01   -0.22194E-01  9296   0.286E+00    0.588E-01
DAV:   7    -0.649836119833E+03   -0.12617E-01   -0.76187E-02  9704   0.118E+00    0.700E-01
DAV:   8    -0.649828638385E+03    0.74814E-02   -0.10301E-02  8864   0.695E-01    0.551E-01
DAV:   9    -0.649820138301E+03    0.85001E-02   -0.23720E-02  9776   0.609E-01    0.204E-01
DAV:  10    -0.649820019379E+03    0.11892E-03   -0.53619E-03  8936   0.288E-01    0.111E-01
DAV:  11    -0.649819864557E+03    0.15482E-03   -0.79529E-04  8128   0.126E-01    0.649E-02
DAV:  12    -0.649819869880E+03   -0.53236E-05   -0.65683E-04  7320   0.133E-01    0.308E-02
DAV:  13    -0.649819967897E+03   -0.98016E-04   -0.28237E-04  7528   0.699E-02    0.250E-02
DAV:  14    -0.649820014728E+03   -0.46832E-04   -0.23807E-05  4456   0.432E-02    0.184E-02
DAV:  15    -0.649820062168E+03   -0.47439E-04   -0.30477E-05  4480   0.523E-02    0.648E-03
DAV:  16    -0.649820102451E+03   -0.40284E-04   -0.49764E-05  5064   0.286E-02    0.768E-03
DAV:  17    -0.649820137421E+03   -0.34969E-04   -0.12041E-05  4120   0.255E-02    0.612E-03
DAV:  18    -0.649820177672E+03   -0.40252E-04   -0.75338E-06  4024   0.268E-02    0.397E-03
DAV:  19    -0.649820236141E+03   -0.58469E-04   -0.15050E-05  4144   0.217E-02    0.416E-03
DAV:  20    -0.649820256270E+03   -0.20129E-04   -0.15644E-05  4312   0.276E-02    0.334E-03
DAV:  21    -0.649820264287E+03   -0.80178E-05   -0.86988E-06  4072   0.205E-02
   1 F= -.64982026E+03 E0= -.64981847E+03  d E =-.358483E-02

  FREE ENERGIE OF THE ION-ELECTRON SYSTEM (eV)
  ---------------------------------------------------
  free  energy   TOTEN  =      -649.82026429 eV

  energy  without entropy=     -649.81667946  energy(sigma->0) =     -649.81847187

 dipolmoment           0.000000      0.000000     -0.451401 electrons x Angstroem

 POSITION                                       TOTAL-FORCE (eV/Angst)
 -----------------------------------------------------------------------------------
      0.44029      3.13107      7.17409        -0.010080      0.008573      0.012927
      4.06274      0.80895      7.34502         0.011955     -0.014474      0.035200
      5.01315      8.01248      8.09281         0.013137     -0.006065      0.006284
      3.48864      3.63608      8.31490         0.009996     -0.006289      0.002284
      5.47053      5.33051      8.69972        -0.000146      0.010398      0.021628
      2.37284      7.11984      9.07109         0.002128      0.003298      0.012388
      2.83178      0.04187      9.68676        -0.001994      0.002472      0.003857
      5.50601      0.07304      9.66579         0.007472     -0.001833      0.020238
      5.66295      3.01901     10.00111         0.010412     -0.010622      0.002854
      5.21467      7.33771     10.91270        -0.008433      0.010265      0.004238
      3.40429      5.09225     11.00510         0.012825     -0.007783      0.016481
      3.50694      2.41510     11.80418         0.242291      0.193372      0.253598
      2.70280      8.03216     11.89352        -0.055810     -0.034035      0.305403
      4.80647      9.71403     12.34592         0.087674     -0.027616      0.320473
      0.78370      1.51211     12.63392        -0.178840      0.014257      0.105195
      2.07999      4.38591     13.17995        -0.176734     -0.132715      0.412357
      4.81094      4.41915     13.33139         0.120035      0.038608      0.243179
      4.85569      7.34263     13.64906         0.055748     -0.179146      0.433952
      3.65709      1.93229     14.51420        -0.037518      0.078216      0.386674
      2.69846      9.46023     14.56396        -0.122134     -0.099090      0.442566
      2.73997      6.83547     15.41539        -0.128466      0.114639      0.277008
      1.13543      2.58878     15.50473         0.083333      0.007073      0.209401
      3.23910      4.27064     15.95713        -0.044077     -0.061281      0.115289
      5.66050      5.93248     16.24514         0.072146      0.018480      0.256271
      1.34280      8.82719     16.85909        -0.001836      0.000245      0.003670
      4.06347      8.82074     16.93990         0.003246      0.002627      0.010462
      3.28179      1.89580     17.27476         0.005607     -0.016880      0.008256
      2.88383      6.31514     18.12832        -0.004124      0.001710      0.001587
      1.06352      3.98178     18.13262         0.002750     -0.005803      0.012372
      1.25307      1.40724     19.13500         0.007943      0.002663     -0.009635
      6.06436      7.17872     19.21433         0.003109     -0.001684      0.010892
      2.56810      8.66442     19.59051        -0.004014      0.007378      0.018887
      4.15469      0.45874     19.78349         0.000589     -0.009526      0.011798
      5.77617      3.39098     20.62571         0.005302      0.006065      0.025146
      2.88460      3.45008     20.18704        -0.009232     -0.005067     -0.000517
      2.52950      6.22340     20.89847         0.005903     -0.007963      0.007856
      0.85419      6.83946      8.13216         0.012074      0.004066     -0.015276
      4.00834      6.34524      9.50931         0.011067      0.000280     -0.018085
      2.12713      8.71693     10.08312         0.004774      0.019543     -0.010310
      5.18816      1.37943     11.14619        -0.012776      0.021500     -0.036850
      2.53432      0.95493     13.10607         0.100531     -0.052350     -0.549900
      0.58956      3.10694     13.64521        -0.002213      0.000868     -0.388104
      4.38221      5.71448     14.84860         0.010825      0.124180     -0.473709
      1.76734      5.37529     16.71728         0.025659      0.021949     -0.160508
      5.48861      7.50529     17.26838         0.003987     -0.000945     -0.009978
      2.79184      0.22033     18.43859         0.002654      0.010242     -0.011719
      0.91660      9.52682     19.58476         0.001170      0.000704     -0.006051
      4.31386      2.23411     20.20813         0.001655     -0.005505     -0.018952
      5.14786      3.60719      8.45466         0.011681      0.000332     -0.008480
      4.93261      9.62829      8.62796        -0.036533      0.009332     -0.034221
      4.37928      8.06005     12.19582        -0.083576      0.150565     -0.719970
      3.48835      4.04504     12.29266        -0.198070     -0.086477     -0.290302
      2.81191      2.61667     15.80704         0.080782     -0.094705     -0.379686
      2.72137      8.46541     15.90387         0.162725     -0.046704     -0.222973
      2.13342      6.98528     19.49171        -0.001903     -0.009229     -0.002627
      1.39576      3.08308     19.50839        -0.002858      0.020312      0.016847
      2.18340      1.89130      7.12891         0.007097      0.007994     -0.019836
      2.21472      2.41222      9.80625        -0.013021     -0.003749      0.006604
      1.06135      5.43489     10.85987        -0.005906     -0.014483     -0.025437
      1.42925      6.70719     13.39594        -0.001860      0.049570     -0.258429
      5.25675      0.13908     14.42243        -0.046514     -0.032717     -0.361733
      5.52722      1.32475     16.96553        -0.002396      0.011972      0.000490
      4.50046      4.51186     17.97473         0.003214     -0.004442     -0.011581
      4.69666      5.56605     20.53315        -0.012431      0.005428      0.010258
 -----------------------------------------------------------------------------------
    total drift:                               -0.054297      0.003638      0.077733
```

For each point the relaxation's driver returned the following. Its force is the largest on a free atom, after the crystal's are taken off.

| Point | Energy (eV) | Work added back (eV) | Largest force (eV/Å) | Surface energy (J/m²) | Expected further fall (J/m²) | Electronic cycles |
| --- | --- | --- | --- | --- | --- | --- |
| 1 | −649.7902 | −0.0050 | 0.168 | 0.8554 | 0.0041 | 5 |
| 2 | −649.8185 | −0.0070 | 0.040 | 0.8510 | 0.0002 | 21 |

At the lowest point, γ = (E_slab + W − N e_crystal)/2A = (−649.8185 + (−0.0070) − 64 × (−10.24593))/(2 × 55.67) = 0.05312 eV/Å², or 0.851 J/m². PET-MAD gave 0.853. The largest force on a held atom is 0.74 eV/Å. The relaxation ends here, since a further step is expected to gain under 0.004 J/m².

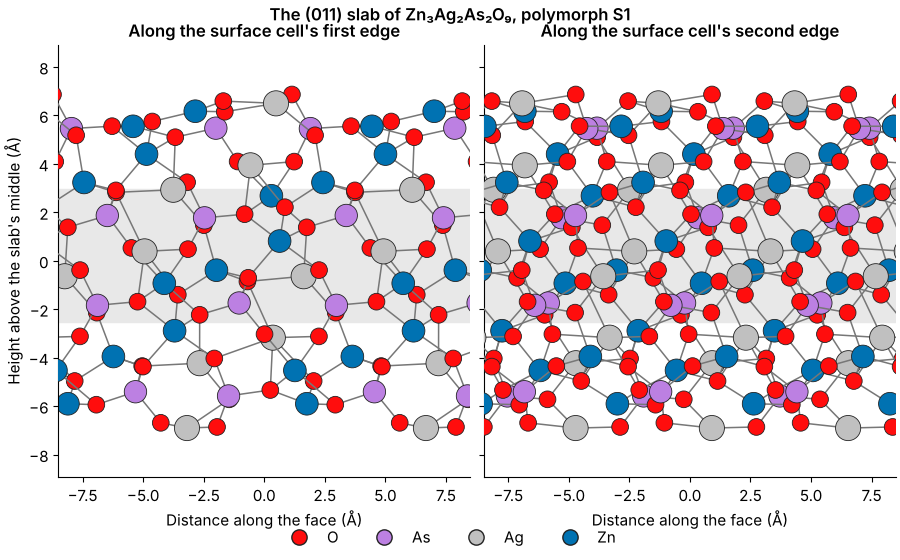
The (011) slab at its lowest point in DFT, seen edge on from two directions, with vacuum above and below. The grey band spans the atoms that were held where the crystal has them.

The crystal has a gap of 1.26 eV, but this slab has only 0.03 eV, from −0.416 to −0.389 eV. The vacuum levels of its two sides differ by 1.46 eV, so it is polar, and charge can cross it by an amount that depends on the thickness. PET-MAD has no long-range field and can't test that, so this γ is rough and has no error bar.

Once relaxed it has O and Ag outermost on top and Ag and O below. The atom that moved most is Zn 47, by 0.80 Å. The atoms are numbered in the order of VASP's output. In the table x and y lie in the face and z is the height above the slab's middle, all in Å. The move is from the atom's place in the crystal, and a positive outward move is away from the middle. Neighbours are counted out to the bonds' cutoffs.

| Atom | x | y | z | Move | Outward | Neighbours in the crystal, as cut and relaxed |
| --- | --- | --- | --- | --- | --- | --- |
| O 1 | 0.440 | 3.131 | −6.862 | 0.231 | +0.118 | 3, 2, 2 |
| O 2 | 4.063 | 0.809 | −6.691 | 0.254 | −0.003 | 3, 2, 2 |
| O 3 | 5.013 | 8.012 | −5.943 | 0.194 | +0.100 | 4, 3, 3 |
| O 4 | 3.489 | 3.636 | −5.721 | 0.045 | −0.033 | 3, 2, 3 |
| O 5 | 5.471 | 5.331 | −5.336 | 0.115 | +0.035 | 4, 4, 4 |
| O 6 | 2.373 | 7.120 | −4.965 | 0.173 | −0.048 | 4, 4, 4 |
| O 7 | 3.632 | 9.906 | −4.349 | 0.141 | −0.118 | 4, 4, 3 |
| O 8 | 6.306 | 9.937 | −4.370 | 0.117 | +0.054 | 3, 3, 3 |
| O 9 | 5.663 | 3.019 | −4.035 | 0.111 | +0.037 | 3, 3, 4 |
| O 10 | 5.215 | 7.338 | −3.123 | 0.040 | −0.010 | 3, 3, 3 |
| O 11 | 3.404 | 5.092 | −3.031 | 0.096 | −0.052 | 3, 3, 3 |
| O 12 | 3.507 | 2.415 | −2.232 | held |  | 4, 4, 4 |
| O 13 | 2.703 | 8.032 | −2.142 | held |  | 3, 3, 3 |
| O 14 | 4.806 | 9.714 | −1.690 | held |  | 4, 4, 4 |
| O 15 | 0.784 | 1.512 | −1.402 | held |  | 4, 4, 4 |
| O 16 | 2.080 | 4.386 | −0.856 | held |  | 4, 4, 4 |
| O 17 | 4.811 | 4.419 | −0.704 | held |  | 3, 3, 3 |
| O 18 | 4.856 | 7.343 | −0.387 | held |  | 3, 3, 3 |
| O 19 | 3.657 | 1.932 | 0.478 | held |  | 3, 3, 3 |
| O 20 | 2.698 | 9.460 | 0.528 | held |  | 3, 3, 3 |
| O 21 | 2.740 | 6.835 | 1.380 | held |  | 4, 4, 4 |
| O 22 | 1.135 | 2.589 | 1.469 | held |  | 3, 3, 3 |
| O 23 | 3.239 | 4.271 | 1.921 | held |  | 4, 4, 4 |
| O 24 | 5.660 | 5.932 | 2.209 | held |  | 4, 4, 4 |
| O 25 | 1.343 | 8.827 | 2.823 | 0.077 | +0.068 | 4, 4, 4 |
| O 26 | 4.063 | 8.821 | 2.904 | 0.027 | −0.003 | 3, 3, 3 |
| O 27 | 3.282 | 1.896 | 3.239 | 0.016 | +0.014 | 3, 3, 3 |
| O 28 | 2.884 | 6.315 | 4.093 | 0.038 | +0.003 | 3, 3, 3 |
| O 29 | 1.064 | 3.982 | 4.097 | 0.087 | −0.043 | 3, 3, 3 |
| O 30 | 1.253 | 1.407 | 5.099 | 0.136 | +0.108 | 4, 4, 4 |
| O 31 | 6.064 | 7.179 | 5.179 | 0.203 | +0.098 | 3, 3, 3 |
| O 32 | 2.568 | 8.664 | 5.555 | 0.102 | +0.022 | 4, 3, 3 |
| O 33 | 4.155 | 0.459 | 5.748 | 0.100 | −0.073 | 4, 3, 3 |
| O 34 | 5.776 | 3.391 | 6.590 | 0.447 | +0.223 | 4, 4, 3 |
| O 35 | 2.885 | 3.450 | 6.151 | 0.551 | −0.367 | 3, 2, 3 |
| O 36 | 2.530 | 6.223 | 6.863 | 0.100 | +0.027 | 3, 2, 2 |
| Zn 37 | 0.854 | 6.839 | −5.904 | 0.561 | −0.506 | 5, 3, 3 |
| Zn 38 | 4.008 | 6.345 | −4.526 | 0.108 | −0.014 | 5, 5, 5 |
| Zn 39 | 2.127 | 8.717 | −3.953 | 0.176 | −0.049 | 4, 4, 4 |
| Zn 40 | 5.188 | 1.379 | −2.890 | 0.131 | +0.091 | 5, 5, 5 |
| Zn 41 | 2.534 | 0.955 | −0.930 | held |  | 5, 5, 5 |
| Zn 42 | 0.590 | 3.107 | −0.391 | held |  | 4, 4, 4 |
| Zn 43 | 4.382 | 5.714 | 0.813 | held |  | 5, 5, 5 |
| Zn 44 | 1.767 | 5.375 | 2.682 | held |  | 5, 5, 5 |
| Zn 45 | 5.489 | 7.505 | 3.233 | 0.034 | +0.012 | 4, 4, 4 |
| Zn 46 | 2.792 | 0.220 | 4.403 | 0.060 | −0.021 | 5, 5, 5 |
| Zn 47 | 0.917 | 9.527 | 5.549 | 0.795 | −0.744 | 5, 3, 3 |
| Zn 48 | 4.314 | 2.234 | 6.172 | 0.793 | −0.660 | 4, 3, 3 |
| As 49 | 5.148 | 3.607 | −5.581 | 0.134 | +0.130 | 4, 4, 4 |
| As 50 | 4.933 | 9.628 | −5.408 | 0.194 | +0.053 | 4, 4, 4 |
| As 51 | 4.379 | 8.060 | −1.840 | held |  | 4, 4, 4 |
| As 52 | 3.488 | 4.045 | −1.743 | held |  | 4, 4, 4 |
| As 53 | 2.812 | 2.617 | 1.771 | held |  | 4, 4, 4 |
| As 54 | 2.721 | 8.465 | 1.868 | held |  | 4, 4, 4 |
| As 55 | 2.133 | 6.985 | 5.456 | 0.126 | +0.073 | 4, 4, 4 |
| As 56 | 1.396 | 3.083 | 5.473 | 0.249 | −0.007 | 4, 4, 4 |
| Ag 57 | 2.183 | 1.891 | −6.907 | 0.770 | +0.071 | 5, 3, 3 |
| Ag 58 | 2.215 | 2.412 | −4.229 | 0.129 | −0.022 | 4, 4, 4 |
| Ag 59 | 1.061 | 5.435 | −3.176 | 0.196 | −0.049 | 5, 5, 6 |
| Ag 60 | 1.429 | 6.707 | −0.640 | held |  | 4, 4, 4 |
| Ag 61 | 5.257 | 0.139 | 0.387 | held |  | 5, 5, 5 |
| Ag 62 | 5.527 | 1.325 | 2.930 | 0.077 | −0.042 | 4, 4, 4 |
| Ag 63 | 4.500 | 4.512 | 3.939 | 0.076 | −0.059 | 5, 5, 4 |
| Ag 64 | 4.697 | 5.566 | 6.497 | 0.152 | −0.085 | 4, 3, 4 |

These are the cut slab's bonds that have an atom within 2 Å of the outermost ones, with the same pairs of atoms after relaxing.

| Bond | Count | Mean and range as cut (Å) | Relaxed (Å) |
| --- | --- | --- | --- |
| Ag–O | 11 | 2.477 (2.32 to 2.80) | 2.551 (2.14 to 3.22) |
| As–O | 16 | 1.699 (1.67 to 1.72) | 1.703 (1.65 to 1.77) |
| Zn–O | 17 | 2.010 (1.90 to 2.18) | 1.959 (1.80 to 2.41) |

No surface stress is taken from this slab, since a held atom is under more than 0.5 eV/Å or has lost a neighbour.

#### The (1 0 −1) face

The slab has 48 atoms in 3 repeats of the crystal, and as cut is 14.4 Å thick between its outermost atoms, with 14.4 Å of vacuum. Its surface cell is 5.759 by 7.700 Å at 108.6°, with an area of 42.03 Å², and its k-mesh is 4×3×1. The cut breaks 3 Ag–O bonds and 3 Zn–O bonds in each surface cell. For speed the projectors are applied in real space, here and in the crystal's run. Its two sides differ, so a dipole correction is applied, and the energy is the mean of the two. The 19 atoms nearest the middle are held.

The crystal itself is calculated first, in a cell with the same surface vectors and a 4×3×5 mesh, so that errors of the mesh cancel. VASP printed:

```
  FREE ENERGIE OF THE ION-ELECTRON SYSTEM (eV)
  ---------------------------------------------------
  free  energy   TOTEN  =      -163.93499732 eV

  energy  without entropy=     -163.93499732  energy(sigma->0) =     -163.93499732

 POSITION                                       TOTAL-FORCE (eV/Angst)
 -----------------------------------------------------------------------------------
     -1.10658      7.46012      3.22117         0.002659     -0.000630      0.003057
      0.94139      3.03154      2.73266         0.000795      0.012986      0.006200
      4.21435      4.52647      3.98108        -0.010637      0.006857      0.001110
     -2.24020      6.82300      0.57225         0.005562      0.007134     -0.003214
      0.76386      7.15924      0.42868         0.003261     -0.012180      0.005903
     -0.54484      4.93363      1.39505        -0.002209     -0.002811      0.005289
      2.02049      4.21081      0.55265        -0.006849     -0.004589      0.006777
      3.92951      1.84491      3.02169        -0.001391      0.005688     -0.003702
      1.77727      5.70460      2.83116         0.002727      0.001433      0.005411
      0.77746      7.29669      3.38722         0.006584     -0.001445     -0.002593
     -1.47132      8.96449      4.31747        -0.006627      0.001229      0.008040
      3.77990      5.92381      2.50708         0.010100     -0.010371      0.004024
      3.91721      2.90605      4.35458         0.002565      0.002258     -0.006485
      1.01495      4.47422      1.89670        -0.017816     -0.007957     -0.027587
      4.02423      2.89720      0.89601         0.012837      0.003202     -0.000245
      1.57342      1.49306      1.06840        -0.001560     -0.000805     -0.001984
 -----------------------------------------------------------------------------------
    total drift:                               -0.018157     -0.010919     -0.034553
```

Its 16 atoms have −163.9350 eV, or −10.24594 eV each, and its largest force is 0.034 eV/Å. Those leftover forces are taken off the slab's, and the work that they do is added back to its energy, so that only the face moves the atoms.

The slab's point 1:

```
       N       E                     dE             d eps       ncg     rms          rms(c)
DAV:   1    -0.487222417019E+03   -0.48722E+03   -0.12641E-04  3152   0.120E-01    0.158E-01
DAV:   2    -0.487223203359E+03   -0.78634E-03   -0.43752E-03  4840   0.584E-01    0.383E-01
DAV:   3    -0.487222111375E+03    0.10920E-02   -0.14335E-03  5200   0.365E-01    0.173E-01
DAV:   4    -0.487222179021E+03   -0.67646E-04   -0.24889E-03  6984   0.283E-01    0.169E-01
DAV:   5    -0.487222084257E+03    0.94763E-04   -0.10644E-03  5744   0.179E-01    0.834E-02
DAV:   6    -0.487222119860E+03   -0.35602E-04   -0.23722E-04  6072   0.125E-01    0.101E-01
DAV:   7    -0.487222076630E+03    0.43230E-04   -0.28109E-04  3376   0.150E-01    0.338E-02
DAV:   8    -0.487222136849E+03   -0.60219E-04   -0.25095E-04  2944   0.190E-01    0.742E-02
DAV:   9    -0.487222063935E+03    0.72915E-04   -0.13914E-04  3184   0.975E-02    0.904E-03
DAV:  10    -0.487222099469E+03   -0.35534E-04   -0.30392E-05  3168   0.332E-02    0.124E-02
DAV:  11    -0.487222103638E+03   -0.41694E-05   -0.81102E-06  3048   0.236E-02
   1 F= -.48722210E+03 E0= -.48721713E+03  d E =-.994234E-02

  FREE ENERGIE OF THE ION-ELECTRON SYSTEM (eV)
  ---------------------------------------------------
  free  energy   TOTEN  =      -487.22210364 eV

  energy  without entropy=     -487.21216130  energy(sigma->0) =     -487.21713247

 dipolmoment           0.000000      0.000000      0.963698 electrons x Angstroem

 POSITION                                       TOTAL-FORCE (eV/Angst)
 -----------------------------------------------------------------------------------
      1.68327      3.74847      7.27468        -0.045845      0.246753      0.000131
     -0.55431      5.20508      7.97076        -0.025251      0.012052     -0.005337
      0.88138      3.69047      9.91413        -0.010705     -0.022852     -0.045136
      1.88853      6.07641      8.91938        -0.007764     -0.004663     -0.029682
      3.99938      1.90347      9.65149        -0.039403     -0.011677     -0.022950
      1.40734      0.30410      9.73596         0.017678     -0.067703      0.052239
      4.07422      4.56582     10.62463         0.019496     -0.013637     -0.013468
      2.46872      2.76131     11.85929         0.361783     -0.369593      0.119208
      1.26889      7.11043     11.98326         0.152209     -0.026570     -0.881278
     -0.53533      2.42507     12.00286        -0.289841      0.122794     -0.101442
      1.16003      0.53570     12.82566        -0.150961      0.005870     -0.637492
      0.18978      5.93115     14.16327         0.065707      0.159701     -0.561370
      3.48213      1.30667     14.26177        -0.083566     -0.221904     -0.549572
      3.17791      4.74453     14.45230        -0.136974     -0.083888     -0.505048
      0.59829      3.06219     14.65178        -0.069710      0.079298     -0.340827
      0.15998      0.12855     15.41168        -0.224234      0.122406     -0.382995
      1.71712      5.66093     16.64255        -0.123229      0.012746      0.132196
      2.97376      2.71250     16.76652         0.104805     -0.032955     -0.719176
     -1.28693      5.32469     16.78612        -0.054528      0.015117     -0.620213
      0.50106      3.40989     17.76004        -0.029225      0.047868     -0.030416
      2.22519      1.54711     19.07140        -0.023479     -0.032662      0.064142
      2.86220      4.24002     19.03501        -0.013926      0.004120     -0.005499
      5.15632      0.21104     19.12062         0.045387      0.004736     -0.081640
     -0.01365      5.81348     19.48687        -0.014457     -0.005581     -0.071144
     -0.56532      2.66709     20.42768         0.021567     -0.023532     -0.069738
      3.75956      0.52394     21.53114        -0.004247      0.034091      0.009520
      0.63803      0.45812     21.57895         0.011274      0.033529      0.002652
     -1.90550      5.94698      9.23680        -0.028868      0.044244      0.040241
      3.33165      0.05819     10.06339         0.065577     -0.012472      0.073938
      1.00501      1.69316     11.03451        -0.019451      0.016718      0.118878
     -0.27446      1.52588     13.93769        -0.038405     -0.084116      0.869601
      2.48232      2.89877     14.81783         0.046958      0.000850      0.785010
      0.23355      4.56657     15.74808        -0.195658     -0.018224      0.956363
     -0.86154      4.13055     19.29305        -0.016539      0.007361      0.001436
      1.76415      5.86797     18.83171         0.010378      0.030644      0.079581
      2.18572      0.01378     20.68931         0.008926     -0.072796      0.071259
      0.95377      4.63513      8.54138         0.096592     -0.011268     -0.100178
      3.91786      2.93247     11.02667         0.035997     -0.031633      0.091483
      2.71982      0.07629     13.32731         0.095137     -0.002626      1.349657
      3.16561      5.80567     15.78519         0.498636      0.055481      0.342861
      2.08834      2.96266     18.19752         0.008316      0.033529     -0.051674
      5.10358      1.02188     20.69244        -0.017974     -0.009604      0.034184
      3.89440      3.30140      7.79185         0.029860     -0.063491     -0.050260
      1.42545      1.73470      8.11899         0.000565     -0.084631     -0.125690
      3.27262      5.79681     12.32662        -0.052953      0.071998      0.574791
      0.82181      4.39268     12.49901        -0.031767      0.162845      0.200370
      4.85198      1.46234     17.22410         0.072545     -0.002109      0.046754
     -0.73761      7.24551     17.72461        -0.020436     -0.014563     -0.014271
 -----------------------------------------------------------------------------------
    total drift:                               -0.010828      0.070226      0.000003
```

The slab's point 2, which is its lowest:

```
       N       E                     dE             d eps       ncg     rms          rms(c)
DAV:   1    -0.487254054453E+03   -0.48725E+03   -0.68029E-05  2960   0.145E-01    0.296E-01
DAV:   2    -0.487270352863E+03   -0.16298E-01   -0.14702E-01  6688   0.196E+00    0.198E+00
DAV:   3    -0.487249664260E+03    0.20689E-01   -0.12975E-01  6360   0.166E+00    0.191E-01
DAV:   4    -0.487252298123E+03   -0.26339E-02   -0.15499E-03  5240   0.199E-01    0.120E-01
DAV:   5    -0.487252201313E+03    0.96809E-04   -0.56556E-04  4712   0.174E-01    0.504E-02
DAV:   6    -0.487252303543E+03   -0.10223E-03   -0.24304E-04  5696   0.129E-01    0.662E-02
DAV:   7    -0.487252301373E+03    0.21700E-05   -0.38162E-05  3328   0.746E-02
   1 F= -.48725230E+03 E0= -.48724731E+03  d E =-.999187E-02

  FREE ENERGIE OF THE ION-ELECTRON SYSTEM (eV)
  ---------------------------------------------------
  free  energy   TOTEN  =      -487.25230137 eV

  energy  without entropy=     -487.24230950  energy(sigma->0) =     -487.24730544

 dipolmoment           0.000000      0.000000      0.945138 electrons x Angstroem

 POSITION                                       TOTAL-FORCE (eV/Angst)
 -----------------------------------------------------------------------------------
      1.72250      3.80692      7.22965        -0.008185      0.043770      0.013523
     -0.54937      5.20286      7.97084         0.008256     -0.011141      0.011074
      0.89705      3.64009      9.85240         0.004879     -0.010493      0.004289
      1.89572      6.07406      8.93202         0.003826     -0.006697      0.009019
      3.98890      1.90462      9.65014        -0.004362      0.018821      0.008831
      1.41848      0.31592      9.72328        -0.000615      0.006079      0.010659
      4.09975      4.56487     10.62943        -0.008481      0.000475      0.010023
      2.46872      2.76131     11.85929         0.362247     -0.292327      0.128572
      1.26889      7.11043     11.98326         0.173050     -0.047526     -0.817312
     -0.53533      2.42507     12.00286        -0.230721      0.094948     -0.096298
      1.16003      0.53570     12.82566        -0.143772     -0.000335     -0.642922
      0.18978      5.93115     14.16327         0.063976      0.160704     -0.570942
      3.48213      1.30667     14.26177        -0.084427     -0.229213     -0.556856
      3.17791      4.74453     14.45230        -0.131154     -0.087198     -0.510495
      0.59829      3.06219     14.65178        -0.067451      0.062837     -0.371548
      0.15998      0.12855     15.41168        -0.213075      0.123456     -0.376882
      1.71712      5.66093     16.64255        -0.089899      0.041852      0.118387
      2.97376      2.71250     16.76652         0.154030     -0.062453     -0.713494
     -1.28693      5.32469     16.78612        -0.058063      0.028531     -0.601275
      0.50026      3.42967     17.73475         0.004936      0.001426     -0.003519
      2.20436      1.54869     19.07051        -0.006651     -0.011296     -0.011610
      2.85161      4.23745     19.03494         0.000710      0.002367     -0.000789
      5.17118      0.19341     19.11707        -0.002695     -0.006782     -0.027404
     -0.02234      5.81648     19.48194        -0.003998     -0.002044     -0.033139
     -0.50315      2.65949     20.35645         0.004461      0.023294     -0.010001
      3.75183      0.59274     21.51842        -0.002292      0.017267     -0.029620
      0.63543      0.45700     21.58331        -0.023210      0.006442     -0.030648
     -1.89500      5.95488      9.24633         0.006715     -0.008189     -0.017175
      3.33888      0.05614     10.07015        -0.000467     -0.000029     -0.011786
      1.00689      1.69271     11.03399        -0.007405     -0.005342      0.003196
     -0.27446      1.52588     13.93769        -0.036331     -0.084150      0.876428
      2.48232      2.89877     14.81783         0.046006     -0.002228      0.782680
      0.23355      4.56657     15.74808        -0.172062     -0.022971      0.957956
     -0.88011      4.13935     19.26445        -0.017617     -0.007119      0.034656
      1.75807      5.86727     18.83902        -0.000043     -0.000761      0.017722
     -0.26621      7.28835     20.71100        -0.000482      0.005098      0.059355
      0.97237      4.63618      8.51487        -0.004169     -0.001080     -0.082995
      3.91913      2.93233     11.02770        -0.000478     -0.006084     -0.029575
      2.71982      0.07629     13.32731         0.088406      0.009622      1.373052
      3.16561      5.80567     15.78519         0.434065      0.082719      0.356979
      2.07900      2.96279     18.19077        -0.034477      0.012723     -0.029892
      5.11652      1.02834     20.67731         0.045597     -0.007991      0.056216
      3.92297      3.26779      7.76831         0.003849      0.002893     -0.002335
      1.45431      1.73249      8.05088         0.004248     -0.025284     -0.001688
      3.27262      5.79681     12.32662        -0.049970      0.058365      0.546751
      0.82181      4.39268     12.49901        -0.026135      0.134609      0.194961
      4.87288      1.47433     17.24587         0.019902      0.005140     -0.006061
     -0.73671      7.24922     17.71665        -0.000471     -0.004705      0.011930
 -----------------------------------------------------------------------------------
    total drift:                               -0.023793      0.113376      0.093099
```

For each point the relaxation's driver returned the following. Its force is the largest on a free atom, after the crystal's are taken off.

| Point | Energy (eV) | Work added back (eV) | Largest force (eV/Å) | Surface energy (J/m²) | Expected further fall (J/m²) | Electronic cycles |
| --- | --- | --- | --- | --- | --- | --- |
| 1 | −487.2171 | 0.0046 | 0.249 | 0.8754 | 0.0048 | 11 |
| 2 | −487.2473 | 0.0057 | 0.075 | 0.8698 | 0.0007 | 7 |

At the lowest point, γ = (E_slab + W − N e_crystal)/2A = (−487.2473 + (0.0057) − 48 × (−10.24594))/(2 × 42.03) = 0.05429 eV/Å², or 0.870 J/m². PET-MAD gave 0.810. The largest force on a held atom is 1.38 eV/Å. The relaxation ends here, since a further step is expected to gain under 0.004 J/m².

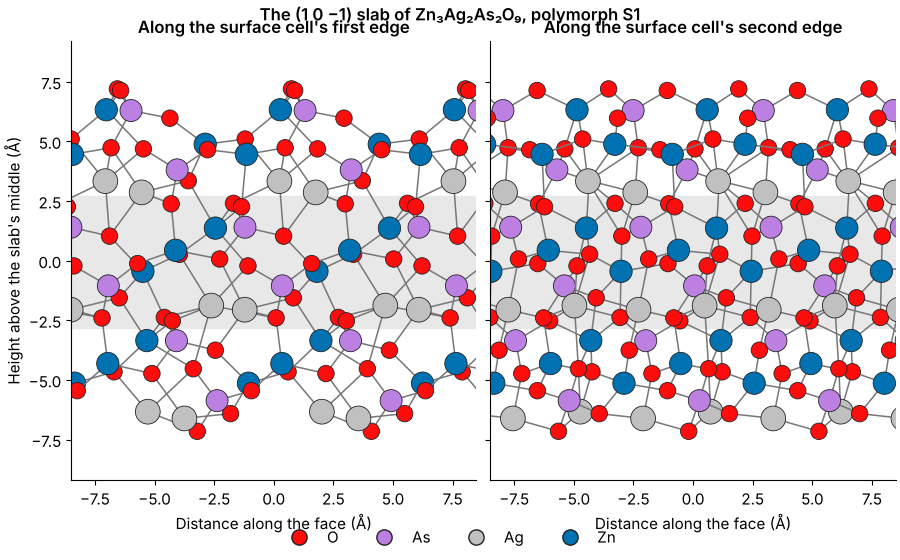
The (1 0 −1) slab at its lowest point in DFT, seen edge on from two directions, with vacuum above and below. The grey band spans the atoms that were held where the crystal has them.

The crystal has a gap of 1.26 eV, but this slab has none. The vacuum levels of its two sides differ by 4.06 eV, so it is polar, and charge can cross it by an amount that depends on the thickness. PET-MAD has no long-range field and can't test that, so this γ is rough and has no error bar.

To test the mesh, the first point is run again on 6×4×1, with the crystal on 6×4×7. The crystal's energy and then the slab's:

```
  FREE ENERGIE OF THE ION-ELECTRON SYSTEM (eV)
  ---------------------------------------------------
  free  energy   TOTEN  =      -163.93535182 eV

  energy  without entropy=     -163.93535182  energy(sigma->0) =     -163.93535182

  FREE ENERGIE OF THE ION-ELECTRON SYSTEM (eV)
  ---------------------------------------------------
  free  energy   TOTEN  =      -487.22688411 eV

  energy  without entropy=     -487.21773518  energy(sigma->0) =     -487.22230964
```

With 0.0044 eV of work added back, they give 0.8745 J/m² against 0.8754, a change of −0.0009.

Once relaxed it has O outermost on top and O and Ag below. The atom that moved most is Ag 48, by 0.92 Å. The atoms are numbered in the order of VASP's output. In the table x and y lie in the face and z is the height above the slab's middle, all in Å. The move is from the atom's place in the crystal, and a positive outward move is away from the middle. Neighbours are counted out to the bonds' cutoffs.

| Atom | x | y | z | Move | Outward | Neighbours in the crystal, as cut and relaxed |
| --- | --- | --- | --- | --- | --- | --- |
| O 1 | 1.722 | 3.807 | −7.155 | 0.503 | −0.030 | 4, 3, 3 |
| O 2 | −0.549 | 5.203 | −6.414 | 0.279 | +0.072 | 4, 3, 3 |
| O 3 | 0.897 | 3.640 | −4.532 | 0.772 | −0.472 | 3, 3, 4 |
| O 4 | 1.896 | 6.074 | −5.453 | 0.670 | +0.546 | 3, 3, 3 |
| O 5 | 3.989 | 1.905 | −4.735 | 0.086 | +0.019 | 3, 3, 3 |
| O 6 | 1.418 | 0.316 | −4.661 | 0.222 | +0.145 | 4, 4, 4 |
| O 7 | 4.100 | 4.565 | −3.755 | 0.121 | −0.001 | 3, 3, 3 |
| O 8 | 2.469 | 2.761 | −2.525 | held |  | 3, 3, 3 |
| O 9 | 1.269 | 7.110 | −2.401 | held |  | 4, 4, 4 |
| O 10 | −0.535 | 2.425 | −2.382 | held |  | 4, 4, 4 |
| O 11 | 1.160 | 0.536 | −1.559 | held |  | 4, 4, 4 |
| O 12 | 0.190 | 5.931 | −0.221 | held |  | 3, 3, 3 |
| O 13 | 3.482 | 1.307 | −0.123 | held |  | 3, 3, 3 |
| O 14 | 3.178 | 4.745 | 0.068 | held |  | 3, 3, 3 |
| O 15 | 0.598 | 3.062 | 0.267 | held |  | 4, 4, 4 |
| O 16 | 0.160 | 0.129 | 1.027 | held |  | 3, 3, 4 |
| O 17 | 1.717 | 5.661 | 2.258 | held |  | 3, 3, 3 |
| O 18 | 2.974 | 2.712 | 2.382 | held |  | 4, 4, 3 |
| O 19 | −1.287 | 5.325 | 2.401 | held |  | 4, 4, 3 |
| O 20 | 0.500 | 3.430 | 3.350 | 0.156 | +0.126 | 4, 4, 4 |
| O 21 | 2.204 | 1.549 | 4.686 | 0.334 | +0.124 | 3, 3, 3 |
| O 22 | 2.852 | 4.237 | 4.650 | 0.125 | −0.010 | 3, 3, 3 |
| O 23 | 5.171 | 0.193 | 4.732 | 0.347 | −0.118 | 3, 3, 4 |
| O 24 | −0.022 | 5.816 | 5.097 | 0.201 | +0.047 | 4, 4, 4 |
| O 25 | −0.503 | 2.659 | 5.972 | 0.412 | +0.162 | 3, 2, 2 |
| O 26 | 3.752 | 0.593 | 7.134 | 0.753 | +0.093 | 3, 2, 2 |
| O 27 | 0.635 | 0.457 | 7.199 | 0.518 | +0.014 | 4, 2, 2 |
| Zn 28 | −1.895 | 5.955 | −5.138 | 0.129 | −0.092 | 5, 4, 4 |
| Zn 29 | 0.882 | 7.354 | −4.315 | 0.125 | −0.036 | 4, 4, 4 |
| Zn 30 | 1.007 | 1.693 | −3.351 | 0.077 | −0.069 | 5, 5, 5 |
| Zn 31 | −0.274 | 1.526 | −0.447 | held |  | 5, 5, 5 |
| Zn 32 | 2.482 | 2.899 | 0.433 | held |  | 4, 4, 4 |
| Zn 33 | 0.234 | 4.567 | 1.363 | held |  | 5, 5, 5 |
| Zn 34 | −0.880 | 4.139 | 4.880 | 0.631 | +0.544 | 5, 5, 4 |
| Zn 35 | 1.758 | 5.867 | 4.454 | 0.766 | −0.762 | 4, 3, 4 |
| Zn 36 | 2.190 | −0.009 | 6.326 | 0.357 | +0.180 | 5, 4, 4 |
| As 37 | 0.972 | 4.636 | −5.870 | 0.170 | +0.029 | 4, 4, 4 |
| As 38 | 3.919 | 2.932 | −3.357 | 0.037 | −0.026 | 4, 4, 4 |
| As 39 | 2.720 | 0.076 | −1.057 | held |  | 4, 4, 4 |
| As 40 | 3.166 | 5.806 | 1.400 | held |  | 4, 4, 4 |
| As 41 | 2.079 | 2.963 | 3.806 | 0.137 | +0.080 | 4, 4, 4 |
| As 42 | 5.117 | 1.028 | 6.293 | 0.465 | +0.109 | 4, 4, 4 |
| Ag 43 | 3.923 | 3.268 | −6.616 | 0.445 | −0.225 | 4, 3, 3 |
| Ag 44 | 1.454 | 1.732 | −6.334 | 0.429 | −0.335 | 5, 3, 3 |
| Ag 45 | 3.273 | 5.797 | −2.058 | held |  | 4, 4, 4 |
| Ag 46 | 0.822 | 4.393 | −1.886 | held |  | 5, 5, 6 |
| Ag 47 | 4.873 | 1.474 | 2.861 | 0.187 | +0.136 | 4, 4, 4 |
| Ag 48 | −0.737 | 7.249 | 3.332 | 0.917 | +0.434 | 5, 5, 5 |

These are the cut slab's bonds that have an atom within 2 Å of the outermost ones, with the same pairs of atoms after relaxing.

| Bond | Count | Mean and range as cut (Å) | Relaxed (Å) |
| --- | --- | --- | --- |
| Ag–O | 6 | 2.483 (2.35 to 2.80) | 2.351 (2.19 to 2.68) |
| As–O | 8 | 1.699 (1.67 to 1.72) | 1.702 (1.66 to 1.77) |
| Zn–O | 8 | 2.022 (1.90 to 2.09) | 1.970 (1.84 to 2.26) |

No surface stress is taken from this slab, since a held atom is under more than 0.5 eV/Å or has lost a neighbour.

### What the slabs give

| Face | DFT (J/m²) | PET-MAD (J/m²) | Ratio | 2γ in DFT (meV/Å²) |
| --- | --- | --- | --- | --- |
| (1 −1 0) | 0.812 | 0.802 | 1.01 | 101.4 |
| (011) | 0.851 | 0.853 | 1.00 | 106.2 |
| (1 0 −1) | 0.870 | 0.810 | 1.07 | 108.6 |

The least work that parts the crystal along (1 −1 0) is that of making two faces, 2γ = 1.625 J/m². A real crack takes more.

### Result

Of the 3 faces calculated in r²SCAN+rVV10, the lowest is (1 −1 0) at roughly 0.81 J/m², with O and Ag outermost on top and O and Zn below. Its cut breaks 3 Ag–O bonds and 3 Zn–O bonds in each surface cell. Making two such faces takes 2γ = 1.62 J/m², or 101 meV/Å². Next come (011) at roughly 0.85 and (1 0 −1) at roughly 0.87 J/m². PET-MAD gives 0.80, 0.85 and 0.81 for these. In PET-MAD the 12 faces run from 0.80 to 1.12 J/m².

By PET-MAD's energies the equilibrium crystal has the most area on (1 0 −1) (22% of its area), (1 −1 0) (16%) and (011) (15%), with a mean of 0.89 J/m².

### Limits

The faces are clean, in vacuum and at 0 K, and have the crystal's own composition. A rearrangement that one shake missed, a reconstruction in a larger cell, another termination or adsorbed molecules could lower them. The two sides of (1 −1 0) differ, so its energy is their mean. The two sides of (011) differ, so its energy is their mean. The two sides of (1 0 −1) differ, so its energy is their mean. The (1 −1 0) slab is polar and has lost the crystal's gap, so its γ may change with the thickness, and a real face would probably reconstruct or take up ions. The (011) slab is polar and has lost the crystal's gap, so its γ may change with the thickness, and a real face would probably reconstruct or take up ions. The (1 0 −1) slab is polar and has lost the crystal's gap, so its γ may change with the thickness, and a real face would probably reconstruct or take up ions.

## Adsorption of small molecules on Zn₃Ag₂As₂O₉, polymorph S1

### Set-up

The slabs are cut from polymorph S1, as DFT relaxed it. Its indices are those of the surface energies.

The adsorption energy is E = E_both − E_slab − E_molecule, which is negative where the molecule binds. It bears on how the crystal takes to air, and on its use as a sensor or a catalyst.

The face is (1 0 −1), on its best cut. It is the upper side of the (1 0 −1) slab, whose other side differs and isn't searched. It is in a slab of 96 atoms whose surface cell is 11.52 by 7.70 Å at 108.6°, with one molecule in it. The sites are searched in PET-MAD, an open machine-learned potential trained on r²SCAN, with the D3 dispersion correction added. In each try the molecule is turned at random, lowered at a random place until it touches, and relaxed together with 28 of the slab's atoms. Those over 4 Å under the top are held. Water is also started split, as OH and H. A molecule counts as split if its own bonds have changed. After each try the molecule is taken away and the face relaxed again. If that lies over 0.05 eV under the clean face, the molecule has also set off a change of the face, and E_slab is the changed face's energy. A try doesn't count if it gains over 6 eV, if it only swaps an H with the slab, or if the molecule or a piece of it ends over 4.5 Å from the slab.

### The search

PET-MAD returned −551.3920 eV for the clean slab, and the following for the molecules alone.

| Molecule | Energy (eV) | Bonds (Å) |
| --- | --- | --- |
| H₂O | −15.3019 | O–H 0.96, O–H 0.96 |
| CO₂ | −24.7570 | C–O 1.16, C–O 1.16 |
| CO | −16.0395 | O–C 1.13 |
| NH₃ | −20.7768 | N–H 1.01, N–H 1.01, N–H 1.01 |

#### H₂O

The contacts are the shortest distance from each of the molecule's elements to the slab, and name the molecule's atom first. The height is its mean above the face's outermost atom.

| Started | Ended | Energy (eV) | E_slab (eV) | Adsorption energy (eV) | Its bonds (Å) | Closest contacts (Å) | Height (Å) | Face's largest move (Å) | Counts |
| --- | --- | --- | --- | --- | --- | --- | --- | --- | --- |
| whole | whole | −567.7176 | −551.3920 | −1.024 | O–H 0.96, O–H 1.00 | H–O 1.63, O–Zn 2.06 | 0.21 | 0.74 | yes |
| split | whole | −567.5766 | −551.3920 | −0.883 | O–H 0.96, O–H 0.99 | H–O 1.73, O–Zn 2.09 | −0.19 | 1.08 | yes |
| whole | whole | −567.5263 | −551.3920 | −0.832 | O–H 0.96, O–H 0.98 | H–O 1.91, O–Zn 2.14 | 0.53 | 0.66 | yes |
| whole | whole | −567.4945 | −551.3920 | −0.801 | O–H 0.96, O–H 0.98 | H–O 1.95, O–Zn 2.15 | 0.60 | 0.68 | yes |
| whole | whole | −567.4931 | −551.3920 | −0.799 | O–H 0.96, O–H 0.98 | H–O 1.94, O–Zn 2.15 | 0.61 | 0.70 | yes |
| split | split | −567.4308 | −551.3920 | −0.737 | O–H 0.97 | H–O 0.96, O–As 1.79 | −0.13 | 2.19 | yes |
| whole | whole | −567.4214 | −551.3920 | −0.727 | O–H 0.96, O–H 0.99 | H–O 1.76, O–Zn 2.18 | −0.31 | 0.73 | yes |
| whole | whole | −567.4204 | −551.3920 | −0.726 | O–H 0.96, O–H 0.98 | H–O 1.77, O–Zn 2.18 | −0.31 | 0.75 | yes |
| split | whole | −567.3362 | −551.3920 | −0.642 | O–H 0.96, O–H 0.97 | H–O 2.19, O–Zn 2.21 | 1.39 | 0.39 | yes |
| whole | whole | −567.3328 | −551.3920 | −0.639 | O–H 0.96, O–H 0.97 | O–Zn 2.21, H–O 2.23 | 1.39 | 0.37 | yes |
| split | whole | −567.2803 | −551.3920 | −0.586 | O–H 0.96, O–H 0.97 | H–O 2.01, O–O 2.95 | 0.13 | 0.38 | yes |
| whole | whole | −567.2801 | −551.3920 | −0.586 | O–H 0.96, O–H 0.97 | H–O 2.06, O–O 2.82 | −0.09 | 0.37 | yes |
| split | split | −567.2238 | −551.3920 | −0.530 | O–H 0.96 | H–O 0.97, O–Zn 1.94 | −0.12 | 1.40 | yes |
| whole | whole | −567.1423 | −551.3920 | −0.448 | O–H 0.96, O–H 0.97 | H–O 1.96, O–O 2.91 | 1.32 | 0.14 | yes |
| whole | whole | −567.1195 | −551.3920 | −0.426 | O–H 0.96, O–H 0.97 | H–O 2.01, O–O 2.95 | 2.20 | 0.12 | yes |
| whole | whole | −567.0670 | −551.3920 | −0.373 | O–H 0.96, O–H 0.97 | H–O 1.90, O–O 2.85 | 2.23 | 0.18 | yes |
| whole | whole | −567.0421 | −551.3920 | −0.348 | O–H 0.96, O–H 0.97 | H–O 2.11, O–O 3.00 | 1.99 | 0.15 | yes |
| whole | whole | −567.0419 | −551.3920 | −0.348 | O–H 0.96, O–H 0.96 | H–O 2.70, O–O 3.28 | 1.79 | 0.13 | yes |
| whole | whole | −566.9949 | −551.3920 | −0.301 | O–H 0.96, O–H 0.97 | H–O 1.95, O–O 2.91 | 2.30 | 0.11 | yes |
| split | split | −566.7626 | −551.3920 | −0.069 | O–H 0.96 | H–O 0.98, O–Zn 1.81 | 0.80 | 1.29 | yes |
| split | split | −566.6735 | −551.3920 | 0.020 | O–H 0.96 | H–O 0.96, O–Zn 1.97 | 0.36 | 0.91 | yes |
| split | split | −566.6515 | −551.3920 | 0.042 | O–H 0.96 | H–O 0.97, O–Zn 1.95 | 0.39 | 0.93 | yes |
| split | split | −566.3677 | −551.3920 | 0.326 | O–H 0.96 | H–O 0.97, O–As 1.78 | −0.30 | 1.01 | yes |
| split | split | −565.6727 | −551.3920 | 1.021 | O–H 0.97 | H–O 0.97, O–O 1.45 | 1.01 | 0.92 | yes |
| split | split | −565.4097 | −551.3920 | 1.284 | O–H 1.00 | H–O 0.98, O–O 1.47 | 0.05 | 1.11 | yes |
| split | split | −565.0825 | −551.3920 | 1.611 | O–H 0.97 | H–O 0.97, O–O 1.46 | 0.66 | 0.98 | yes |
| split | split | −563.9323 | −551.3920 | 2.762 | O–H 0.97 | H–O 0.98, O–O 1.45 | −0.48 | 0.78 | yes, though still falling |
| split | split | −563.2427 | −551.3920 | 3.451 | O–H 0.99 | O–O 1.42, H–As 1.50 | 0.56 | 1.67 | yes |

#### CO₂

| Started | Ended | Energy (eV) | E_slab (eV) | Adsorption energy (eV) | Its bonds (Å) | Closest contacts (Å) | Height (Å) | Face's largest move (Å) | Counts |
| --- | --- | --- | --- | --- | --- | --- | --- | --- | --- |
| whole | whole | −576.6500 | −551.3920 | −0.501 | C–O 1.16, C–O 1.16 | O–O 2.72, C–O 3.14 | 1.12 | 0.11 | yes |
| whole | whole | −576.6157 | −551.3920 | −0.467 | C–O 1.15, C–O 1.17 | O–Zn 2.70, C–O 2.86 | 0.43 | 0.46 | yes |
| whole | whole | −576.6029 | −551.3920 | −0.454 | C–O 1.16, C–O 1.16 | C–O 2.75, O–O 2.80 | 1.53 | 0.21 | yes |
| whole | whole | −576.5761 | −551.3920 | −0.427 | C–O 1.16, C–O 1.16 | O–Zn 2.58, C–O 2.87 | 1.66 | 0.18 | yes |
| whole | whole | −576.5742 | −551.3920 | −0.425 | C–O 1.16, C–O 1.16 | O–Zn 2.60, C–O 2.97 | 1.66 | 0.22 | yes |
| whole | whole | −576.5713 | −551.3920 | −0.422 | C–O 1.16, C–O 1.16 | O–Zn 2.64, C–O 2.98 | 2.21 | 0.16 | yes |
| whole | whole | −576.5555 | −551.3920 | −0.406 | C–O 1.15, C–O 1.16 | O–Zn 2.65, C–O 2.84 | 1.09 | 0.23 | yes |
| whole | whole | −576.5322 | −551.3920 | −0.383 | C–O 1.15, C–O 1.16 | O–Zn 2.72, C–O 2.89 | 1.37 | 0.23 | yes |
| whole | whole | −576.5195 | −551.3920 | −0.370 | C–O 1.16, C–O 1.16 | C–O 2.92, O–O 2.97 | 1.17 | 0.13 | yes |
| whole | whole | −576.5145 | −551.3920 | −0.365 | C–O 1.16, C–O 1.16 | C–O 2.94, O–O 3.15 | 2.57 | 0.10 | yes |
| whole | whole | −576.5126 | −551.3920 | −0.364 | C–O 1.16, C–O 1.16 | C–O 2.76, O–O 2.98 | 1.80 | 0.15 | yes |
| whole | whole | −576.4675 | −551.3920 | −0.318 | C–O 1.16, C–O 1.16 | C–O 2.88, O–O 3.05 | 2.51 | 0.14 | yes |
| whole | whole | −576.4584 | −551.3920 | −0.309 | C–O 1.16, C–O 1.16 | C–O 2.93, O–O 3.15 | 2.52 | 0.13 | yes |
| whole | whole | −576.4047 | −551.3920 | −0.256 | C–O 1.16, C–O 1.16 | C–O 2.91, O–O 3.07 | 2.15 | 0.14 | yes |

#### CO

| Started | Ended | Energy (eV) | E_slab (eV) | Adsorption energy (eV) | Its bonds (Å) | Closest contacts (Å) | Height (Å) | Face's largest move (Å) | Counts |
| --- | --- | --- | --- | --- | --- | --- | --- | --- | --- |
| whole | whole | −567.9202 | −551.3920 | −0.489 | O–C 1.12 | C–Zn 2.21, O–O 3.07 | 0.67 | 0.80 | yes |
| whole | whole | −567.9197 | −551.3920 | −0.488 | O–C 1.12 | C–Zn 2.21, O–O 3.07 | 0.67 | 0.80 | yes |
| whole | whole | −567.8474 | −551.3920 | −0.416 | O–C 1.12 | C–Zn 2.66, O–O 3.27 | 0.81 | 0.24 | yes |
| whole | whole | −567.8469 | −551.3920 | −0.415 | O–C 1.12 | C–Zn 2.54, O–O 3.30 | 0.84 | 0.29 | yes |
| whole | whole | −567.7708 | −551.3920 | −0.339 | O–C 1.12 | C–Zn 2.35, O–Zn 3.37 | 1.85 | 0.32 | yes |
| whole | whole | −567.7394 | −551.3920 | −0.308 | O–C 1.12 | C–O 2.86, O–O 3.36 | 1.41 | 0.19 | yes |
| whole | whole | −567.7372 | −551.3920 | −0.306 | O–C 1.12 | C–O 3.10, O–O 3.45 | 1.08 | 0.20 | yes |
| whole | whole | −567.6502 | −551.3920 | −0.219 | O–C 1.12 | O–O 3.17, C–O 3.27 | 1.34 | 0.17 | yes |
| whole | whole | −567.6433 | −551.3920 | −0.212 | O–C 1.12 | C–O 3.13, O–O 3.26 | 1.82 | 0.21 | yes |
| whole | whole | −567.6398 | −551.3920 | −0.208 | O–C 1.12 | C–O 3.15, O–O 3.26 | 2.30 | 0.16 | yes |
| whole | whole | −567.6382 | −551.3920 | −0.207 | O–C 1.12 | C–O 3.25, O–O 3.29 | 2.33 | 0.16 | yes |
| whole | whole | −567.6372 | −551.3920 | −0.206 | O–C 1.13 | C–O 3.11, O–O 3.29 | 2.71 | 0.05 | yes |
| whole | whole | −567.6339 | −551.3920 | −0.202 | O–C 1.12 | C–O 3.15, O–O 3.40 | 2.38 | 0.15 | yes |
| whole | whole | −567.5954 | −551.3920 | −0.164 | O–C 1.13 | C–O 2.96, O–O 3.16 | 1.71 | 0.05 | yes |

#### NH₃

| Started | Ended | Energy (eV) | E_slab (eV) | Adsorption energy (eV) | Its bonds (Å) | Closest contacts (Å) | Height (Å) | Face's largest move (Å) | Counts |
| --- | --- | --- | --- | --- | --- | --- | --- | --- | --- |
| whole | whole | −573.5509 | −551.3920 | −1.382 | N–H 1.01, N–H 1.01, N–H 1.02 | N–Zn 2.05, H–O 2.25 | 0.27 | 0.87 | yes |
| whole | whole | −573.5126 | −551.3920 | −1.344 | N–H 1.01, N–H 1.01, N–H 1.02 | N–Zn 2.06, H–O 2.35 | 0.20 | 1.01 | yes, though still falling |
| whole | whole | −573.5110 | −551.3920 | −1.342 | N–H 1.01, N–H 1.01, N–H 1.03 | H–O 1.86, N–Zn 2.07 | 0.44 | 0.80 | yes |
| whole | whole | −573.3705 | −551.3920 | −1.202 | N–H 1.01, N–H 1.01, N–H 1.02 | H–O 2.08, N–Zn 2.10 | 0.95 | 0.71 | yes |
| whole | whole | −573.3094 | −551.3920 | −1.141 | N–H 1.01, N–H 1.01, N–H 1.01 | N–Zn 2.11, H–Zn 2.63 | 1.01 | 0.65 | yes |
| whole | whole | −573.3029 | −551.3920 | −1.134 | N–H 1.01, N–H 1.01, N–H 1.02 | N–Zn 2.12, H–O 2.32 | 1.01 | 0.67 | yes, though still falling |
| whole | whole | −572.7113 | −551.3920 | −0.542 | N–H 1.00, N–H 1.01, N–H 1.01 | H–O 2.44, N–O 3.28 | 0.48 | 0.17 | yes |
| whole | whole | −572.6251 | −551.3920 | −0.456 | N–H 1.01, N–H 1.01, N–H 1.01 | H–O 2.16, N–O 3.13 | 2.45 | 0.12 | yes |
| whole | whole | −572.6064 | −551.3920 | −0.438 | N–H 1.01, N–H 1.01, N–H 1.01 | H–O 2.86, N–O 3.14 | 1.94 | 0.24 | yes |
| whole | whole | −572.5940 | −551.3920 | −0.425 | N–H 1.01, N–H 1.01, N–H 1.01 | H–O 2.47, N–O 3.03 | 2.46 | 0.23 | yes |
| whole | whole | −572.5765 | −551.3920 | −0.408 | N–H 1.01, N–H 1.01, N–H 1.01 | H–O 2.48, N–O 3.32 | 2.99 | 0.06 | yes |
| whole | whole | −572.5734 | −551.3920 | −0.405 | N–H 1.01, N–H 1.01, N–H 1.01 | H–O 2.26, N–O 3.18 | 2.54 | 0.12 | yes |
| whole | whole | −572.5676 | −551.3920 | −0.399 | N–H 1.01, N–H 1.01, N–H 1.01 | H–O 2.15, N–O 3.10 | 2.45 | 0.13 | yes |
| whole | whole | −572.5459 | −551.3920 | −0.377 | N–H 1.01, N–H 1.01, N–H 1.01 | H–O 2.41, N–O 3.22 | 1.95 | 0.18 | yes |

For the most strongly bound try, NH₃, E = −573.5509 − (−551.3920) − (−20.7768) = −1.382 eV.

### The check in DFT

These lowest tries are run as they are in r²SCAN+rVV10, with a dipole correction, a 600 eV cutoff and a 2×3×1 mesh. Forces remain, since DFT relaxes nothing here and the held atoms never moved. For the clean slab VASP printed:

```
       N       E                     dE             d eps       ncg     rms          rms(c)
DAV:   1    -0.977923976416E+03   -0.97792E+03   -0.70310E+00  8760   0.966E+01    0.312E+00
DAV:   2    -0.975358172270E+03    0.25658E+01   -0.44341E-01  7752   0.577E+01    0.131E+00
DAV:   3    -0.974743346626E+03    0.61483E+00   -0.57820E+00  8720   0.453E+01    0.699E+00
DAV:   4    -0.974971096242E+03   -0.22775E+00   -0.12982E+01  8128   0.284E+01    0.127E+00
DAV:   5    -0.974659960805E+03    0.31114E+00   -0.43203E-01  8504   0.159E+01    0.164E+00
DAV:   6    -0.974801896373E+03   -0.14194E+00   -0.41163E-01  8240   0.840E+00    0.163E+00
DAV:   7    -0.974620179761E+03    0.18172E+00   -0.60456E-01  8368   0.100E+01    0.108E+00
DAV:   8    -0.974618933465E+03    0.12463E-02   -0.68285E-02  7592   0.116E+00    0.105E+00
DAV:   9    -0.974609570750E+03    0.93627E-02   -0.47388E-03  7312   0.777E-01    0.968E-01
DAV:  10    -0.974575822218E+03    0.33749E-01   -0.96963E-02  7592   0.212E+00    0.847E-01
DAV:  11    -0.974535896233E+03    0.39926E-01   -0.22385E-02  7600   0.319E+00    0.108E+00
DAV:  12    -0.974521885382E+03    0.14011E-01   -0.37093E-02  7704   0.106E+00    0.740E-01
DAV:  13    -0.974502432767E+03    0.19453E-01   -0.39942E-03  6328   0.160E+00    0.694E-01
DAV:  14    -0.974472362778E+03    0.30070E-01   -0.30874E-02  4648   0.275E+00    0.578E-01
DAV:  15    -0.974499186726E+03   -0.26824E-01   -0.48062E-01  7040   0.419E+00    0.307E+00
DAV:  16    -0.974452433519E+03    0.46753E-01   -0.54007E-01  7456   0.295E+00    0.469E-01
DAV:  17    -0.974459615576E+03   -0.71821E-02   -0.15232E-02  7112   0.613E-01    0.505E-01
DAV:  18    -0.974463984616E+03   -0.43690E-02   -0.48512E-03  6288   0.670E-01    0.523E-01
DAV:  19    -0.974465346190E+03   -0.13616E-02   -0.96646E-04  5512   0.181E-01    0.563E-01
DAV:  20    -0.974459291592E+03    0.60546E-02   -0.38291E-03  3624   0.790E-01    0.493E-01
DAV:  21    -0.974460759139E+03   -0.14675E-02   -0.19396E-03  4256   0.363E-01    0.529E-01
DAV:  22    -0.974458491703E+03    0.22674E-02   -0.18696E-03  3376   0.335E-01    0.469E-01
DAV:  23    -0.974456507530E+03    0.19842E-02   -0.11243E-03  3816   0.300E-01    0.308E-01
DAV:  24    -0.974456296032E+03    0.21150E-03   -0.75249E-04  4792   0.108E-01    0.233E-01
DAV:  25    -0.974456402094E+03   -0.10606E-03   -0.28191E-04  3688   0.661E-02    0.228E-01
DAV:  26    -0.974456527611E+03   -0.12552E-03   -0.31292E-05  3056   0.546E-02    0.247E-01
DAV:  27    -0.974456347284E+03    0.18033E-03   -0.77522E-05  2944   0.573E-02    0.215E-01
DAV:  28    -0.974456281564E+03    0.65720E-04   -0.17395E-04  2856   0.983E-02
   1 F= -.97445628E+03 E0= -.97444784E+03  d E =-.168844E-01

  FREE ENERGIE OF THE ION-ELECTRON SYSTEM (eV)
  ---------------------------------------------------
  free  energy   TOTEN  =      -974.45628156 eV

  energy  without entropy=     -974.43939713  energy(sigma->0) =     -974.44783935

 dipolmoment           0.000000      0.000000      1.927507 electrons x Angstroem
```

With H₂O:

```
       N       E                     dE             d eps       ncg     rms          rms(c)
DAV:   1    -0.133420635238E+04   -0.13342E+04   -0.18919E+02  8130   0.371E+02    0.121E+02
DAV:   2    -0.224337916422E+05   -0.21100E+05   -0.16046E+05  8175   0.145E+03    0.526E+02
DAV:   3    -0.986650183625E+03    0.21447E+05   -0.35404E+04  7740   0.121E+03    0.224E+02
DAV:   4     0.119655806273E+04    0.21832E+04   -0.34229E+04  8265   0.752E+02    0.122E+02
DAV:   5    -0.850636412241E+03   -0.20472E+04   -0.21277E+04  8190   0.578E+02    0.640E+01
DAV:   6    -0.106326799847E+04   -0.21263E+03   -0.31399E+03  8100   0.360E+02    0.668E+01
DAV:   7    -0.107031364269E+04   -0.70456E+01   -0.53351E+02  7965   0.114E+02    0.442E+01
DAV:   8    -0.104978818379E+04    0.20525E+02   -0.10103E+02  7530   0.896E+01    0.361E+01
DAV:   9    -0.103358644572E+04    0.16202E+02   -0.49380E+01  8400   0.416E+01    0.288E+01
DAV:  10    -0.102166235067E+04    0.11924E+02   -0.19345E+01  8475   0.351E+01    0.253E+01
DAV:  11    -0.101792830693E+04    0.37340E+01   -0.21424E+01  8520   0.188E+01    0.226E+01
DAV:  12    -0.101446663567E+04    0.34617E+01   -0.18264E+01  8370   0.281E+01    0.215E+01
DAV:  13    -0.101328990971E+04    0.11767E+01   -0.36837E+00  8520   0.126E+01    0.205E+01
DAV:  14    -0.101251320058E+04    0.77671E+00   -0.31617E+00  8535   0.983E+00    0.204E+01
DAV:  15    -0.101146031266E+04    0.10529E+01   -0.47704E+00  8220   0.122E+01    0.201E+01
DAV:  16    -0.101011751679E+04    0.13428E+01   -0.88656E-01  8460   0.980E+00    0.193E+01
DAV:  17    -0.100897633374E+04    0.11412E+01   -0.16203E+00  8325   0.764E+00    0.190E+01
DAV:  18    -0.100723452317E+04    0.17418E+01   -0.36960E+00  7920   0.127E+01    0.181E+01
DAV:  19    -0.100499805386E+04    0.22365E+01   -0.22007E+00  8190   0.770E+00    0.158E+01
DAV:  20    -0.100233245652E+04    0.26656E+01   -0.24650E+00  8115   0.134E+01    0.149E+01
DAV:  21    -0.100051662881E+04    0.18158E+01   -0.23261E+00  8310   0.121E+01    0.127E+01
DAV:  22    -0.999602978463E+03    0.91365E+00   -0.16574E+00  8265   0.426E+00    0.114E+01
DAV:  23    -0.997343224778E+03    0.22598E+01   -0.87713E-01  7935   0.868E+00    0.104E+01
DAV:  24    -0.995931852555E+03    0.14114E+01   -0.15510E+00  8235   0.735E+00    0.872E+00
DAV:  25    -0.995861603046E+03    0.70250E-01   -0.10180E+00  8580   0.397E+00    0.892E+00
DAV:  26    -0.995315527989E+03    0.54608E+00   -0.17515E+00  8310   0.376E+00    0.807E+00
DAV:  27    -0.993920788476E+03    0.13947E+01   -0.16788E-01  8010   0.547E+00    0.749E+00
DAV:  28    -0.991710529889E+03    0.22103E+01   -0.47680E+00  7830   0.135E+01    0.656E+00
DAV:  29    -0.991721488722E+03   -0.10959E-01   -0.10169E+00  7215   0.243E+00    0.572E+00
DAV:  30    -0.991828520002E+03   -0.10703E+00   -0.57487E-02  8205   0.246E+00    0.612E+00
DAV:  31    -0.991837896951E+03   -0.93769E-02   -0.22336E-02  8040   0.531E-01    0.614E+00
DAV:  32    -0.991849961293E+03   -0.12064E-01   -0.12753E-02  6585   0.209E+00    0.609E+00
DAV:  33    -0.991614756742E+03    0.23520E+00   -0.96888E-01  8145   0.117E+01    0.617E+00
DAV:  34    -0.991343503417E+03    0.27125E+00   -0.14232E+00  8220   0.441E+00    0.512E+00
DAV:  35    -0.991160127826E+03    0.18338E+00   -0.20946E-01  8145   0.335E+00    0.457E+00
DAV:  36    -0.991031100094E+03    0.12903E+00   -0.86288E-02  8235   0.302E+00    0.428E+00
DAV:  37    -0.990913596997E+03    0.11750E+00   -0.14590E-01  8670   0.375E+00    0.372E+00
DAV:  38    -0.990854482409E+03    0.59115E-01   -0.96370E-02  8400   0.168E+00    0.338E+00
DAV:  39    -0.990848861309E+03    0.56211E-02   -0.23073E-02  8205   0.682E-01    0.329E+00
DAV:  40    -0.990845122272E+03    0.37390E-02   -0.23341E-03  7005   0.350E-01    0.326E+00
DAV:  41    -0.990824677819E+03    0.20444E-01   -0.73019E-03  6435   0.135E+00    0.309E+00
DAV:  42    -0.990813549464E+03    0.11128E-01   -0.48551E-01  7785   0.453E+00    0.448E+00
DAV:  43    -0.990743754505E+03    0.69795E-01   -0.29576E-01  7380   0.225E+00    0.266E+00
DAV:  44    -0.990687007842E+03    0.56747E-01   -0.73389E-02  8085   0.257E+00    0.280E+00
DAV:  45    -0.990674395903E+03    0.12612E-01   -0.45444E-02  8130   0.690E-01    0.243E+00
DAV:  46    -0.990673526814E+03    0.86909E-03   -0.48965E-03  7500   0.286E-01    0.230E+00
DAV:  47    -0.990601396634E+03    0.72130E-01   -0.35980E-01  7410   0.558E+00    0.256E+00
DAV:  48    -0.990708256587E+03   -0.10686E+00   -0.59435E-01  8535   0.312E+00    0.603E+00
DAV:  49    -0.990644955381E+03    0.63301E-01   -0.47004E-02  7695   0.102E+00    0.579E+00
DAV:  50    -0.990603850342E+03    0.41105E-01   -0.14093E-02  7245   0.591E-01    0.480E+00
DAV:  51    -0.990558458336E+03    0.45392E-01   -0.33539E-01  7140   0.108E+00    0.110E+00
DAV:  52    -0.990568811103E+03   -0.10353E-01   -0.23306E-02  7275   0.143E+00    0.899E-01
DAV:  53    -0.990568524014E+03    0.28709E-03   -0.10778E-02  8100   0.798E-01    0.890E-01
DAV:  54    -0.990566520941E+03    0.20031E-02   -0.87248E-03  7845   0.652E-01    0.787E-01
DAV:  55    -0.990566064875E+03    0.45607E-03   -0.10773E-02  8220   0.627E-01    0.639E-01
DAV:  56    -0.990567904862E+03   -0.18400E-02   -0.67501E-03  7530   0.481E-01    0.599E-01
DAV:  57    -0.990567760678E+03    0.14418E-03   -0.30423E-03  7545   0.354E-01    0.520E-01
DAV:  58    -0.990568918544E+03   -0.11579E-02   -0.16609E-03  4635   0.403E-01    0.461E-01
DAV:  59    -0.990571079407E+03   -0.21609E-02   -0.47714E-03  7275   0.725E-01    0.340E-01
DAV:  60    -0.990571830815E+03   -0.75141E-03   -0.45112E-03  7905   0.276E-01    0.317E-01
DAV:  61    -0.990571892518E+03   -0.61703E-04   -0.17436E-04  3735   0.110E-01
   1 F= -.99057189E+03 E0= -.99056537E+03  d E =-.130381E-01

  FREE ENERGIE OF THE ION-ELECTRON SYSTEM (eV)
  ---------------------------------------------------
  free  energy   TOTEN  =      -990.57189252 eV

  energy  without entropy=     -990.55885444  energy(sigma->0) =     -990.56537348

 dipolmoment           0.000000      0.000000      1.719951 electrons x Angstroem

 POSITION                                       TOTAL-FORCE (eV/Angst)
 -----------------------------------------------------------------------------------
      8.65561      4.57924     22.11230        -0.052565      0.000821      0.102661
      9.39823      5.98417     21.95271         0.004816     -0.125617      0.064432
      1.68327      3.74847      7.48281        -0.033140      0.238371      0.021119
     -0.55431      5.20508      8.17889        -0.017158      0.014169     -0.007868
      0.88138      3.69047     10.12226        -0.011635     -0.014745     -0.043907
      1.88853      6.07641      9.12751        -0.009395     -0.008281     -0.030482
      3.99938      1.90347      9.85962        -0.046819      0.008169     -0.044695
      1.40734      0.30410      9.94409         0.012582     -0.068254      0.032579
      4.07422      4.56582     10.83276         0.020300     -0.004761     -0.012857
      2.46872      2.76131     12.06742         0.378557     -0.369383      0.106150
      1.26889      7.11043     12.19139         0.159615     -0.024740     -0.916915
     -0.53533      2.42507     12.21099        -0.310269      0.127838     -0.126585
      1.16003      0.53570     13.03379        -0.149911      0.000023     -0.665368
      0.18978      5.93115     14.37140         0.066975      0.179160     -0.590353
      3.48213      1.30667     14.46990        -0.070890     -0.245666     -0.579271
      3.17791      4.74453     14.66043        -0.119758     -0.050325     -0.512451
      0.59829      3.06219     14.85991        -0.051828      0.039628     -0.511899
      0.15998      0.12855     15.61981        -0.290052      0.114550     -0.412105
      1.71712      5.66093     16.85068        -0.068530      0.085739      0.196776
      2.97376      2.71250     16.97465         0.423984     -0.139230     -0.925488
     -1.28693      5.32469     16.99425        -0.231456      0.071639     -0.677574
      0.49116      3.39337     17.89874        -0.065816      0.075531     -0.032779
      2.19230      1.52814     19.24462        -0.033997     -0.067330     -0.008296
      2.83243      4.19887     19.25371         0.011054      0.058834     -0.018464
      5.05926      0.20803     19.35979         0.004057     -0.011023     -0.174303
     -0.01198      5.84510     19.84698        -0.014420      0.037074     -0.178332
     -0.40367      2.61564     20.60601         0.006357     -0.034706     -0.067600
      3.72118      0.87827     21.76675        -0.022555      0.052374      0.008661
      0.57284      0.28328     21.74837        -0.061504      0.135409     -0.111116
      7.44250      3.74847      7.48281        -0.032373      0.239756      0.023911
      5.20492      5.20508      8.17889        -0.017287      0.014276     -0.007406
      6.64061      3.69047     10.12226        -0.011469     -0.014935     -0.038491
      7.64777      6.07641      9.12751        -0.008842     -0.006662     -0.027777
      9.75861      1.90347      9.85962        -0.051463      0.006846     -0.045162
      7.16657      0.30410      9.94409         0.014491     -0.067821      0.039160
      9.83346      4.56582     10.83276         0.014394     -0.005397     -0.013203
      8.22795      2.76131     12.06742         0.368456     -0.370035      0.112399
      7.02812      7.11043     12.19139         0.145985     -0.030520     -0.896939
      5.22390      2.42507     12.21099        -0.294034      0.129123     -0.113470
      6.91926      0.53570     13.03379        -0.149271     -0.000230     -0.647765
      5.94902      5.93115     14.37140         0.067777      0.162520     -0.557859
      9.24137      1.30667     14.46990        -0.107399     -0.245441     -0.569775
      8.93714      4.74453     14.66043        -0.190194     -0.079337     -0.489843
      6.35752      3.06219     14.85991        -0.067299      0.071164     -0.401829
      5.91921      0.12855     15.61981        -0.205364      0.136743     -0.388217
      7.47635      5.66093     16.85068        -0.212434      0.024587      0.090972
      8.73299      2.71250     16.97465         0.085742      0.008193     -0.736161
      4.47230      5.32469     16.99425        -0.047846      0.029273     -0.571932
      6.26105      3.40969     17.93329        -0.062469      0.031389     -0.124446
      7.99739      1.54224     19.27557        -0.023577     -0.055010      0.012574
      8.54274      4.23822     19.28545         0.018472     -0.017876     -0.030439
     10.85366      0.18922     19.33579         0.018099     -0.003201     -0.129693
      5.72577      5.79565     19.71514        -0.073805      0.009066     -0.126328
      5.43639      2.69365     20.55172        -0.012069      0.004135     -0.080927
      9.45968      0.61691     21.75089         0.081595      0.077565     -0.074164
      6.34499      0.38148     21.78042        -0.083038      0.063058     -0.040441
      9.49760      4.98835     21.89605         0.051441      0.021569     -0.117410
     -1.90550      5.94698      9.44493        -0.029550      0.039577      0.029633
      3.33165      0.05819     10.27152         0.069726      0.005786      0.084699
      1.00501      1.69316     11.24264        -0.022284      0.031886      0.137245
     -0.27446      1.52588     14.14582        -0.011779     -0.048776      0.937560
      2.48232      2.89877     15.02596         0.001761     -0.006565      0.856873
      0.23355      4.56657     15.95621        -0.208439     -0.160270      1.170185
     -1.10781      4.32163     20.17029        -0.132248     -0.008602      0.109329
      1.71084      5.81465     19.06318         0.050297      0.013461      0.082913
      2.24975      0.19432     20.87666        -0.086398     -0.022233      0.150892
      3.85374      5.94698      9.44493        -0.030770      0.039271      0.029165
      9.09088      0.05819     10.27152         0.070099      0.007247      0.076754
      6.76424      1.69316     11.24264        -0.022871      0.032141      0.126166
      5.48477      1.52588     14.14582        -0.049614     -0.066948      0.899248
      8.24156      2.89877     15.02596         0.051132     -0.000992      0.822164
      5.99278      4.56657     15.95621        -0.222482     -0.090366      0.960261
      4.86304      4.12371     19.44939        -0.045815     -0.024050      0.068785
      7.45886      5.85828     18.96059         0.020633     -0.004262      0.141828
      5.45648      7.29746     20.87867        -0.007216     -0.023937      0.079513
      0.95377      4.63513      8.74951         0.110045     -0.014672     -0.124869
      3.91786      2.93247     11.23480         0.009386     -0.061532      0.093533
      2.71982      0.07629     13.53544         0.114753     -0.041887      1.417843
      3.16561      5.80567     15.99332         0.394889      0.010552      0.394005
      2.03899      2.95369     18.36835        -0.070649      0.039723      0.053564
      5.11984      1.08352     20.88599         0.123098     -0.030445      0.254311
      6.71300      4.63513      8.74951         0.110751     -0.014702     -0.131243
      9.67709      2.93247     11.23480         0.033171     -0.059483      0.095087
      8.47905      0.07629     13.53544         0.130303     -0.010345      1.391908
      8.92484      5.80567     15.99332         0.828886      0.134880      0.305885
      7.84287      2.95953     18.39875        -0.049339      0.046807      0.074836
     10.82500      1.00058     20.87980         0.070871     -0.072370      0.215022
      3.89440      3.30140      7.99998         0.048848     -0.134173     -0.133790
      1.42545      1.73470      8.32712         0.028027     -0.068394     -0.144333
      3.27262      5.79681     12.53475        -0.057817      0.066755      0.582287
      0.82181      4.39268     12.70714        -0.038799      0.157810      0.227665
      4.85198      1.46234     17.43223         0.061461     -0.023214      0.084212
     -0.73529      7.17836     17.96947        -0.029978     -0.030383      0.041136
      9.65363      3.30140      7.99998         0.049807     -0.134643     -0.134909
      7.18468      1.73470      8.32712         0.028141     -0.068754     -0.146718
      9.03186      5.79681     12.53475        -0.048139      0.072202      0.581252
      6.58105      4.39268     12.70714        -0.037124      0.158598      0.207552
     10.61121      1.46234     17.43223         0.173866      0.160516      0.064959
      4.99932      7.26182     17.91760        -0.021463     -0.003279      0.034583
 -----------------------------------------------------------------------------------
    total drift:                                0.128036     -0.057024     -0.626517
```

For H₂O alone:

```
  FREE ENERGIE OF THE ION-ELECTRON SYSTEM (eV)
  ---------------------------------------------------
  free  energy   TOTEN  =       -15.06444121 eV

  energy  without entropy=      -15.06444121  energy(sigma->0) =      -15.06444121
```

So E = −990.5654 − (−974.4478) − (−15.0644) = −1.053 eV, against PET-MAD's −1.024. The largest force on the molecule's atoms is 0.14 eV/Å.

With H₂O, split:

```
       N       E                     dE             d eps       ncg     rms          rms(c)
DAV:   1    -0.991458910313E+03   -0.99146E+03   -0.29518E+01  7624   0.367E+01    0.865E+00
DAV:   2    -0.994535308108E+03   -0.30764E+01   -0.81273E+01  8184   0.114E+02    0.722E+00
DAV:   3    -0.992407685967E+03    0.21276E+01   -0.31794E+00  8120   0.369E+01    0.535E+00
DAV:   4    -0.990572197290E+03    0.18355E+01   -0.12148E+00  8656   0.406E+01    0.267E+00
DAV:   5    -0.990460636614E+03    0.11156E+00   -0.33082E+00  8208   0.174E+01    0.153E+00
DAV:   6    -0.990561248113E+03   -0.10061E+00   -0.14157E+00  7920   0.514E+00    0.140E+00
DAV:   7    -0.990494520379E+03    0.66728E-01   -0.68197E-02  8248   0.429E+00    0.106E+00
DAV:   8    -0.990613737608E+03   -0.11922E+00   -0.17755E+00  8088   0.158E+01    0.490E+00
DAV:   9    -0.990441105931E+03    0.17263E+00   -0.37581E-01  8176   0.393E+00    0.283E+00
DAV:  10    -0.990443496224E+03   -0.23903E-02   -0.60909E-02  7600   0.173E+00    0.259E+00
DAV:  11    -0.990425612205E+03    0.17884E-01   -0.40398E-01  7576   0.436E+00    0.500E-01
DAV:  12    -0.990426071626E+03   -0.45942E-03   -0.55103E-02  7552   0.332E+00    0.746E-01
DAV:  13    -0.990429250892E+03   -0.31793E-02   -0.10784E-01  7536   0.281E+00    0.377E-01
DAV:  14    -0.990430331753E+03   -0.10809E-02   -0.92243E-03  6848   0.494E-01    0.378E-01
DAV:  15    -0.990427586576E+03    0.27452E-02   -0.25532E-03  4768   0.665E-01    0.391E-01
DAV:  16    -0.990424348400E+03    0.32382E-02   -0.40779E-03  4968   0.799E-01    0.380E-01
DAV:  17    -0.990423807217E+03    0.54118E-03   -0.32916E-03  5280   0.623E-01    0.194E-01
DAV:  18    -0.990423821953E+03   -0.14736E-04   -0.52439E-03  6160   0.526E-01    0.101E-01
DAV:  19    -0.990423902352E+03   -0.80399E-04   -0.42689E-04  4048   0.168E-01
   1 F= -.99042390E+03 E0= -.99041740E+03  d E =-.129992E-01

  FREE ENERGIE OF THE ION-ELECTRON SYSTEM (eV)
  ---------------------------------------------------
  free  energy   TOTEN  =      -990.42390235 eV

  energy  without entropy=     -990.41090319  energy(sigma->0) =     -990.41740277

 dipolmoment           0.000000      0.000000      1.616891 electrons x Angstroem

 POSITION                                       TOTAL-FORCE (eV/Angst)
 -----------------------------------------------------------------------------------
      7.03453      1.76971     21.49221         0.089033      0.159417      0.025457
      3.75299      4.70655     21.71110         0.015218     -0.044610      0.040352
      1.68327      3.74847      7.48281        -0.044831      0.229832     -0.000965
     -0.55431      5.20508      8.17889        -0.013779      0.002516     -0.027741
      0.88138      3.69047     10.12226        -0.009298     -0.012071     -0.087929
      1.88853      6.07641      9.12751        -0.011955     -0.020343     -0.052591
      3.99938      1.90347      9.85962        -0.041973     -0.008527     -0.068950
      1.40734      0.30410      9.94409         0.013569     -0.062968     -0.006192
      4.07422      4.56582     10.83276         0.020041     -0.010636     -0.050004
      2.46872      2.76131     12.06742         0.384629     -0.369292      0.078855
      1.26889      7.11043     12.19139         0.180263     -0.013842     -0.970105
     -0.53533      2.42507     12.21099        -0.311808      0.134113     -0.157460
      1.16003      0.53570     13.03379        -0.129949      0.026556     -0.715266
      0.18978      5.93115     14.37140         0.074739      0.217629     -0.689972
      3.48213      1.30667     14.46990        -0.052334     -0.222177     -0.564647
      3.17791      4.74453     14.66043         0.019896     -0.138240     -0.609166
      0.59829      3.06219     14.85991        -0.016642      0.072256     -0.367289
      0.15998      0.12855     15.61981        -0.357298      0.164903     -0.439191
      1.71712      5.66093     16.85068         0.021283     -0.258555     -0.531856
      2.97376      2.71250     16.97465        -0.132779     -0.061349     -0.635286
     -1.28693      5.32469     16.99425        -0.085143      0.046040     -0.605591
      0.42659      3.38080     18.01629        -0.024848      0.035041     -0.146396
      2.14674      1.48486     19.23141        -0.017033     -0.005464     -0.073880
      2.80429      4.18341     19.21322         0.021716      0.010982     -0.038884
      5.08007      0.25598     19.47634         0.089135     -0.024720     -0.259121
      0.12370      5.75205     20.03208        -0.063715     -0.056871     -0.112177
     10.53150      2.64050     20.71468        -0.053790     -0.019112     -0.092032
      3.70944      0.61729     21.77254         0.047494      0.042493     -0.037654
      0.43558      0.52148     21.78200        -0.066458      0.047159     -0.007218
      7.44250      3.74847      7.48281        -0.043606      0.231370     -0.000732
      5.20492      5.20508      8.17889        -0.015620      0.003677     -0.027266
      6.64061      3.69047     10.12226        -0.011113     -0.012850     -0.085998
      7.64777      6.07641      9.12751        -0.012263     -0.019196     -0.050792
      9.75861      1.90347      9.85962        -0.043580     -0.012171     -0.071732
      7.16657      0.30410      9.94409         0.011734     -0.064043      0.002274
      9.83346      4.56582     10.83276         0.018481     -0.012029     -0.056296
      8.22795      2.76131     12.06742         0.375514     -0.377876      0.073308
      7.02812      7.11043     12.19139         0.145608     -0.024980     -0.947448
      5.22390      2.42507     12.21099        -0.307123      0.129843     -0.149899
      6.91926      0.53570     13.03379        -0.173391      0.005564     -0.675002
      5.94902      5.93115     14.37140         0.046876      0.160609     -0.582446
      9.24137      1.30667     14.46990        -0.140618     -0.239373     -0.591127
      8.93714      4.74453     14.66043        -0.241498     -0.175844     -0.655976
      6.35752      3.06219     14.85991        -0.095674      0.023599     -0.438782
      5.91921      0.12855     15.61981        -0.092133      0.236966     -0.325617
      7.47635      5.66093     16.85068        -0.274725      0.009007     -0.028045
      8.73299      2.71250     16.97465         0.021871     -0.125880     -0.714854
      4.47230      5.32469     16.99425         0.112680      0.160145     -0.377803
      6.24355      3.41464     17.87701        -0.061997      0.008157     -0.097477
      7.81089      1.64744     19.33761         0.009633     -0.130593      0.011739
      8.60452      4.28956     19.21632        -0.003106     -0.041742     -0.025782
     10.83311      0.24974     19.33380        -0.004356      0.000047     -0.134487
      5.74407      5.78128     19.56504        -0.023432      0.130789     -0.160609
      4.94503      2.90383     20.60614         0.022711      0.081539     -0.067650
      9.24858      0.34250     21.68121        -0.113709      0.013853     -0.079814
      3.56627      5.62224     21.47423         0.122478      0.082347     -0.051426
      6.45354      1.03693     21.75071        -0.079453     -0.153054     -0.009120
     -1.90550      5.94698      9.44493        -0.032941      0.041326      0.057695
      3.33165      0.05819     10.27152         0.067435     -0.012062      0.124854
      1.00501      1.69316     11.24264        -0.022745      0.010785      0.178113
     -0.27446      1.52588     14.14582        -0.013523     -0.170830      1.026462
      2.48232      2.89877     15.02596         0.006957      0.024320      0.752713
      0.23355      4.56657     15.95621        -0.316370      0.009150      1.009935
     -0.83765      4.15823     19.57414         0.043287      0.070686      0.059486
      2.02117      5.70494     20.27121        -0.029632     -0.009228      0.059834
      2.01174      0.12704     20.87113         0.023816     -0.029565      0.102354
      3.85374      5.94698      9.44493        -0.033092      0.042391      0.052765
      9.09088      0.05819     10.27152         0.070151     -0.010648      0.119603
      6.76424      1.69316     11.24264        -0.017873      0.021639      0.162609
      5.48477      1.52588     14.14582        -0.030444     -0.068929      0.888255
      8.24156      2.89877     15.02596         0.089440      0.047417      0.769572
      5.99278      4.56657     15.95621        -0.103445      0.027874      0.846112
      4.80149      4.19698     19.15292        -0.129164     -0.123118      0.058142
      7.52268      5.90919     18.95034         0.069275      0.038009      0.087385
      5.19443      6.71953     21.15576        -0.091327      0.016777      0.200319
      0.95377      4.63513      8.74951         0.113063      0.009511     -0.074917
      3.91786      2.93247     11.23480         0.013549     -0.035170      0.165770
      2.71982      0.07629     13.53544         0.046572     -0.115663      1.460697
      3.16561      5.80567     15.99332        -0.346789      0.023829      0.668223
      2.02414      2.92833     18.37956        -0.046991     -0.023058      0.177129
      4.92416      1.26623     20.84543        -0.002547      0.051440      0.199003
      6.71300      4.63513      8.74951         0.115113      0.009641     -0.076761
      9.67709      2.93247     11.23480         0.023512     -0.029301      0.176769
      8.47905      0.07629     13.53544         0.159992     -0.016266      1.450453
      8.92484      5.80567     15.99332         1.430069      0.473651      0.828996
      7.83932      3.00735     18.38294         0.040403      0.093128      0.032366
     10.59507      0.97883     20.90163         0.153028     -0.042315      0.190581
      3.89440      3.30140      7.99998         0.034355     -0.063087     -0.026989
      1.42545      1.73470      8.32712        -0.005564     -0.085800     -0.094940
      3.27262      5.79681     12.53475        -0.060115      0.067207      0.627404
      0.82181      4.39268     12.70714        -0.040967      0.179963      0.271827
      4.85198      1.46234     17.43223         0.121247     -0.191303      0.059955
      0.12391      7.01454     17.89438         0.009779      0.088655      0.102359
      9.65363      3.30140      7.99998         0.034299     -0.063736     -0.026533
      7.18468      1.73470      8.32712        -0.004403     -0.085379     -0.097512
      9.03186      5.79681     12.53475        -0.047326      0.068027      0.653681
      6.58105      4.39268     12.70714        -0.028691      0.171841      0.254080
     10.61121      1.46234     17.43223         0.068361     -0.094325     -0.058341
      4.91835      7.29344     18.02286        -0.023328     -0.065525      0.102247
 -----------------------------------------------------------------------------------
    total drift:                                0.072560      0.055147      0.328378
```

So E = −990.4174 − (−974.4478) − (−15.0644) = −0.905 eV, against PET-MAD's −0.737. The largest force on the molecule's atoms is 0.18 eV/Å.

With CO₂:

```
       N       E                     dE             d eps       ncg     rms          rms(c)
DAV:   1     0.303169330700E+05    0.30317E+05   -0.30675E+05  7245   0.486E+03
DAV:   2     0.926467496288E+04   -0.21052E+05   -0.19833E+05  5280   0.146E+03
DAV:   3     0.135576560404E+04   -0.79089E+04   -0.73254E+04  5490   0.638E+02
DAV:   4    -0.105929748171E+04   -0.24151E+04   -0.23092E+04  8610   0.404E+02
DAV:   5    -0.135863683738E+04   -0.29934E+03   -0.28629E+03  8760   0.169E+02
DAV:   6    -0.137995041722E+04   -0.21314E+02   -0.20258E+02  8925   0.434E+01    0.695E+01
DAV:   7    -0.107070614860E+04    0.30924E+03   -0.10189E+02  7830   0.532E+01    0.577E+01
DAV:   8    -0.103760324524E+04    0.33103E+02   -0.32322E+01  8730   0.286E+01    0.449E+01
DAV:   9    -0.998455674513E+03    0.39148E+02   -0.10624E+02  8460   0.703E+01    0.245E+01
DAV:  10    -0.999992583868E+03   -0.15369E+01   -0.39514E+01  8730   0.262E+01    0.204E+01
DAV:  11    -0.100002730352E+04   -0.34720E-01   -0.72664E+00  7305   0.266E+01    0.152E+01
DAV:  12    -0.100470451796E+04   -0.46772E+01   -0.35116E+01  8385   0.302E+01    0.184E+01
DAV:  13    -0.100540681012E+04   -0.70229E+00   -0.53970E+00  8040   0.856E+00    0.195E+01
DAV:  14    -0.100634747228E+04   -0.94066E+00   -0.47102E-01  8970   0.341E+00    0.203E+01
DAV:  15    -0.100410078016E+04    0.22467E+01   -0.16236E+00  8340   0.692E+00    0.163E+01
DAV:  16    -0.100353814364E+04    0.56264E+00   -0.32504E+00  8700   0.789E+00    0.145E+01
DAV:  17    -0.100271765004E+04    0.82049E+00   -0.71906E+00  8520   0.116E+01    0.133E+01
DAV:  18    -0.100297339916E+04   -0.25575E+00   -0.72272E-01  7740   0.305E+00    0.134E+01
DAV:  19    -0.100293542543E+04    0.37974E-01   -0.44267E-02  8460   0.139E+00    0.136E+01
DAV:  20    -0.100268883838E+04    0.24659E+00   -0.37846E-02  7905   0.196E+00    0.128E+01
DAV:  21    -0.100164996543E+04    0.10389E+01   -0.89266E+00  7950   0.213E+01    0.904E+00
DAV:  22    -0.100147075208E+04    0.17921E+00   -0.15070E+00  8595   0.149E+01    0.788E+00
DAV:  23    -0.100144134521E+04    0.29407E-01   -0.11651E+00  8715   0.513E+00    0.688E+00
DAV:  24    -0.100120896542E+04    0.23238E+00   -0.16479E-01  8355   0.578E+00    0.627E+00
DAV:  25    -0.100055789990E+04    0.65107E+00   -0.80278E-01  7770   0.174E+01    0.415E+00
DAV:  26    -0.100060091893E+04   -0.43019E-01   -0.97370E-01  8580   0.521E+00    0.341E+00
DAV:  27    -0.100064966746E+04   -0.48749E-01   -0.10224E-01  7995   0.329E+00    0.359E+00
DAV:  28    -0.100063014280E+04    0.19525E-01   -0.16032E-02  8115   0.150E+00    0.352E+00
DAV:  29    -0.100043338177E+04    0.19676E+00   -0.95280E-02  7920   0.107E+01    0.311E+00
DAV:  30    -0.100034275637E+04    0.90625E-01   -0.14225E+00  8250   0.143E+01    0.288E+00
DAV:  31    -0.100034091770E+04    0.18387E-02   -0.37946E-01  8280   0.281E+00    0.296E+00
DAV:  32    -0.100035166563E+04   -0.10748E-01   -0.31528E-02  8460   0.115E+00    0.300E+00
DAV:  33    -0.100036750103E+04   -0.15835E-01   -0.68912E-03  8160   0.579E-01    0.305E+00
DAV:  34    -0.100033601717E+04    0.31484E-01   -0.75688E-03  7860   0.125E+00    0.295E+00
DAV:  35    -0.100023479943E+04    0.10122E+00   -0.32217E-02  8160   0.437E+00    0.274E+00
DAV:  36    -0.100019837865E+04    0.36421E-01   -0.51215E-02  8595   0.137E+00    0.264E+00
DAV:  37    -0.100020121059E+04   -0.28319E-02   -0.12036E-02  7320   0.425E-01    0.259E+00
DAV:  38    -0.100020179709E+04   -0.58650E-03   -0.16041E-04  3510   0.308E-01    0.258E+00
DAV:  39    -0.100017762788E+04    0.24169E-01   -0.48874E-03  7290   0.160E+00    0.274E+00
DAV:  40    -0.100016478456E+04    0.12843E-01   -0.51318E-03  6300   0.833E-01    0.250E+00
DAV:  41    -0.100006723283E+04    0.97552E-01   -0.45858E-02  8085   0.406E+00    0.244E+00
DAV:  42    -0.100006906566E+04   -0.18328E-02   -0.35471E-02  7275   0.477E-01    0.236E+00
DAV:  43    -0.100006477835E+04    0.42873E-02   -0.95940E-02  8250   0.149E+00    0.323E+00
DAV:  44    -0.100005925358E+04    0.55248E-02   -0.11638E-02  6300   0.306E-01    0.322E+00
DAV:  45    -0.100005498939E+04    0.42642E-02   -0.17241E-03  5220   0.235E-01    0.304E+00
DAV:  46    -0.100005769107E+04   -0.27017E-02   -0.84628E-04  4230   0.148E-01    0.315E+00
DAV:  47    -0.100005444687E+04    0.32442E-02   -0.57060E-03  5025   0.487E-01    0.277E+00
DAV:  48    -0.100005098761E+04    0.34593E-02   -0.40111E-02  4860   0.894E-01    0.213E+00
DAV:  49    -0.100005552894E+04   -0.45413E-02   -0.98280E-03  7230   0.510E-01    0.237E+00
DAV:  50    -0.100005545893E+04    0.70011E-04   -0.12714E-03  6285   0.105E-01    0.238E+00
DAV:  51    -0.100005612849E+04   -0.66956E-03   -0.23471E-04  3480   0.164E-01    0.245E+00
DAV:  52    -0.100005959021E+04   -0.34617E-02   -0.10777E-02  7680   0.127E+00    0.222E+00
DAV:  53    -0.100006127115E+04   -0.16809E-02   -0.40700E-03  7635   0.410E-01    0.224E+00
DAV:  54    -0.100006152968E+04   -0.25853E-03   -0.66509E-04  6015   0.100E-01    0.226E+00
DAV:  55    -0.100006110830E+04    0.42138E-03   -0.30548E-05  3255   0.621E-02    0.226E+00
DAV:  56    -0.100006078982E+04    0.31848E-03   -0.38488E-04  3075   0.165E-01    0.233E+00
DAV:  57    -0.100006585521E+04   -0.50654E-02   -0.13504E-01  7695   0.708E+00    0.187E+00
DAV:  58    -0.100007104919E+04   -0.51940E-02   -0.60663E-02  8640   0.120E+00    0.185E+00
DAV:  59    -0.100005821302E+04    0.12836E-01   -0.11883E-02  8265   0.102E+00    0.165E+00
DAV:  60    -0.100005837458E+04   -0.16156E-03   -0.44671E-03  6690   0.251E-01    0.163E+00
DAV:  61    -0.100005972037E+04   -0.13458E-02   -0.14648E-04  3675   0.166E-01    0.166E+00
DAV:  62    -0.100019069995E+04   -0.13098E+00   -0.12678E+00  8310   0.491E+00    0.540E+00
DAV:  63    -0.100008230163E+04    0.10840E+00   -0.98061E-02  8145   0.182E+00    0.403E+00
DAV:  64    -0.100011359403E+04   -0.31292E-01   -0.20691E-02  8040   0.702E-01    0.423E+00
DAV:  65    -0.100011289914E+04    0.69489E-03   -0.33510E-03  7875   0.368E-01    0.424E+00
DAV:  66    -0.100011502764E+04   -0.21285E-02   -0.36277E-04  4500   0.107E-01    0.426E+00
DAV:  67    -0.100005391291E+04    0.61115E-01   -0.12765E-01  6840   0.165E+00    0.324E+00
DAV:  68    -0.100003173410E+04    0.22179E-01   -0.21807E-01  6705   0.240E+00    0.131E+00
DAV:  69    -0.100011241864E+04   -0.80685E-01   -0.35756E-01  8130   0.291E+00    0.497E+00
DAV:  70    -0.100009879451E+04    0.13624E-01   -0.32723E-02  7650   0.712E-01    0.498E+00
DAV:  71    -0.100009550226E+04    0.32923E-02   -0.49556E-03  7425   0.569E-01    0.460E+00
DAV:  72    -0.100004196873E+04    0.53534E-01   -0.70204E-01  7785   0.334E+00    0.134E+00
DAV:  73    -0.100006622518E+04   -0.24256E-01   -0.34444E-02  7350   0.621E-01    0.135E+00
DAV:  74    -0.100006997410E+04   -0.37489E-02   -0.17248E-03  7680   0.430E-01    0.134E+00
DAV:  75    -0.100008398150E+04   -0.14007E-01   -0.16742E-02  8415   0.184E+00    0.134E+00
DAV:  76    -0.100010829601E+04   -0.24315E-01   -0.18324E-02  8400   0.158E+00    0.160E+00
DAV:  77    -0.100011180378E+04   -0.35078E-02   -0.17502E-02  8205   0.121E+00    0.176E+00
DAV:  78    -0.100011570618E+04   -0.39024E-02   -0.61217E-03  7725   0.517E-01    0.173E+00
DAV:  79    -0.100011000301E+04    0.57032E-02   -0.13714E-03  6675   0.315E-01    0.165E+00
DAV:  80    -0.100011617014E+04   -0.61671E-02   -0.17934E-03  5475   0.378E-01    0.177E+00
DAV:  81    -0.100011417104E+04    0.19991E-02   -0.76828E-03  7725   0.877E-01    0.188E+00
DAV:  82    -0.100008766485E+04    0.26506E-01   -0.60770E-02  8280   0.303E+00    0.155E+00
DAV:  83    -0.100008706092E+04    0.60393E-03   -0.38785E-02  8250   0.612E-01    0.152E+00
DAV:  84    -0.100009321118E+04   -0.61503E-02   -0.33517E-03  7155   0.761E-01    0.151E+00
DAV:  85    -0.100010685502E+04   -0.13644E-01   -0.50393E-03  6810   0.101E+00    0.141E+00
DAV:  86    -0.100012251987E+04   -0.15665E-01   -0.37301E-02  8115   0.178E+00    0.125E+00
DAV:  87    -0.100013031396E+04   -0.77941E-02   -0.33489E-02  8400   0.199E+00    0.134E+00
DAV:  88    -0.100014240984E+04   -0.12096E-01   -0.19502E-02  8145   0.877E-01    0.129E+00
DAV:  89    -0.100014900951E+04   -0.65997E-02   -0.45427E-03  7695   0.502E-01    0.130E+00
DAV:  90    -0.100015543681E+04   -0.64273E-02   -0.14775E-03  6525   0.385E-01    0.137E+00
DAV:  91    -0.100016562594E+04   -0.10189E-01   -0.37923E-03  6930   0.958E-01    0.147E+00
DAV:  92    -0.100017629822E+04   -0.10672E-01   -0.39553E-02  7830   0.309E+00    0.156E+00
DAV:  93    -0.100014568466E+04    0.30614E-01   -0.66310E-02  8055   0.260E+00    0.147E+00
DAV:  94    -0.100014528917E+04    0.39549E-03   -0.45256E-03  7680   0.284E-01    0.148E+00
DAV:  95    -0.100014641847E+04   -0.11293E-02   -0.55041E-04  5580   0.187E-01    0.149E+00
DAV:  96    -0.100015402000E+04   -0.76015E-02   -0.13783E-03  5610   0.525E-01    0.150E+00
DAV:  97    -0.100017541457E+04   -0.21395E-01   -0.32630E-02  7515   0.232E+00    0.172E+00
DAV:  98    -0.100018946495E+04   -0.14050E-01   -0.20856E-02  8205   0.770E-01    0.186E+00
DAV:  99    -0.100019633890E+04   -0.68740E-02   -0.22443E-03  7425   0.755E-01    0.186E+00
DAV: 100    -0.100019444843E+04    0.18905E-02   -0.57165E-03  7800   0.821E-01    0.178E+00
DAV: 101    -0.100016470516E+04    0.29743E-01   -0.13024E-02  7800   0.134E+00    0.170E+00
DAV: 102    -0.100004847641E+04    0.11623E+00   -0.89716E-02  8355   0.944E+00    0.147E+00
DAV: 103    -0.100004686815E+04    0.16083E-02   -0.86778E-02  8400   0.136E+00    0.140E+00
DAV: 104    -0.100003619464E+04    0.10674E-01   -0.12750E-02  7800   0.133E+00    0.127E+00
DAV: 105    -0.100001919065E+04    0.17004E-01   -0.68187E-03  7590   0.155E+00    0.115E+00
DAV: 106    -0.100002260038E+04   -0.34097E-02   -0.62576E-03  7635   0.440E-01    0.114E+00
DAV: 107    -0.100001727941E+04    0.53210E-02   -0.10458E-01  8055   0.223E+00    0.152E+00
DAV: 108    -0.100001598943E+04    0.12900E-02   -0.19708E-02  7605   0.916E-01    0.122E+00
DAV: 109    -0.100002238919E+04   -0.63998E-02   -0.30346E-02  6495   0.203E+00    0.774E-01
DAV: 110    -0.100003378578E+04   -0.11397E-01   -0.14856E-02  6960   0.126E+00    0.833E-01
DAV: 111    -0.100002142074E+04    0.12365E-01   -0.95923E-03  7515   0.145E+00    0.996E-01
DAV: 112    -0.100001103762E+04    0.10383E-01   -0.34595E-02  7530   0.250E+00    0.169E+00
DAV: 113    -0.100000736105E+04    0.36766E-02   -0.14122E-02  7470   0.727E-01    0.118E+00
DAV: 114    -0.100003732153E+04   -0.29960E-01   -0.20645E-01  7230   0.244E+00    0.297E+00
DAV: 115    -0.100003181193E+04    0.55096E-02   -0.81793E-03  7380   0.343E-01    0.301E+00
DAV: 116    -0.100003053148E+04    0.12805E-02   -0.84926E-03  6885   0.492E-01    0.261E+00
DAV: 117    -0.100013547457E+04   -0.10494E+00   -0.26354E-01  7260   0.306E+00    0.395E+00
DAV: 118    -0.100008640381E+04    0.49071E-01   -0.15635E-02  7755   0.963E-01    0.381E+00
DAV: 119    -0.100006930352E+04    0.17100E-01   -0.91568E-03  6150   0.506E-01    0.386E+00
DAV: 120    -0.100006772249E+04    0.15810E-02   -0.17600E-03  6735   0.126E-01    0.392E+00
DAV: 121    -0.100005810149E+04    0.96210E-02   -0.38691E-03  3675   0.352E-01    0.410E+00
DAV: 122    -0.100002707947E+04    0.31022E-01   -0.38228E-02  5280   0.901E-01    0.288E+00
DAV: 123    -0.100002017408E+04    0.69054E-02   -0.20747E-02  7680   0.460E-01    0.200E+00
DAV: 124    -0.100002969821E+04   -0.95241E-02   -0.68148E-03  6480   0.338E-01    0.248E+00
DAV: 125    -0.100002789096E+04    0.18072E-02   -0.21068E-04  3780   0.856E-02    0.249E+00
DAV: 126    -0.100002312634E+04    0.47646E-02   -0.20402E-03  3525   0.422E-01    0.242E+00
DAV: 127    -0.100001409329E+04    0.90330E-02   -0.20808E-02  6615   0.152E+00    0.250E+00
DAV: 128    -0.100001065453E+04    0.34388E-02   -0.91461E-03  7215   0.512E-01    0.186E+00
DAV: 129    -0.100000582412E+04    0.48304E-02   -0.49421E-03  7170   0.960E-01    0.144E+00
DAV: 130    -0.100000480460E+04    0.10195E-02   -0.23084E-02  8040   0.134E+00    0.884E-01
DAV: 131    -0.100000358530E+04    0.12193E-02   -0.60139E-03  7740   0.416E-01    0.583E-01
DAV: 132    -0.100000440188E+04   -0.81659E-03   -0.26403E-03  5790   0.412E-01    0.498E-01
DAV: 133    -0.100000458065E+04   -0.17877E-03   -0.94329E-04  6240   0.123E-01    0.489E-01
DAV: 134    -0.100000497887E+04   -0.39822E-03   -0.85526E-05  3405   0.118E-01    0.526E-01
DAV: 135    -0.100000480748E+04    0.17138E-03   -0.53827E-05  3345   0.531E-02    0.526E-01
DAV: 136    -0.100000369237E+04    0.11151E-02   -0.35189E-04  3060   0.192E-01    0.469E-01
DAV: 137    -0.100001387886E+04   -0.10186E-01   -0.63700E-02  4605   0.135E+00    0.165E+00
DAV: 138    -0.100001015335E+04    0.37255E-02   -0.38569E-03  6540   0.208E-01    0.154E+00
DAV: 139    -0.100000006658E+04    0.10087E-01   -0.48850E-02  5145   0.107E+00    0.261E-01
DAV: 140    -0.100000375863E+04   -0.36921E-02   -0.41274E-03  6150   0.372E-01    0.370E-01
DAV: 141    -0.100000305380E+04    0.70483E-03   -0.21776E-03  5715   0.389E-01    0.283E-01
DAV: 142    -0.100000339655E+04   -0.34275E-03   -0.17937E-03  3765   0.216E-01    0.475E-01
DAV: 143    -0.100000427380E+04   -0.87725E-03   -0.41384E-03  5985   0.555E-01    0.507E-01
DAV: 144    -0.100000422123E+04    0.52574E-04   -0.36910E-04  4560   0.108E-01
   1 F= -.10000042E+04 E0= -.99999563E+03  d E =-.171814E-01

  FREE ENERGIE OF THE ION-ELECTRON SYSTEM (eV)
  ---------------------------------------------------
  free  energy   TOTEN  =     -1000.00422123 eV

  energy  without entropy=     -999.98703983  energy(sigma->0) =     -999.99563053

 dipolmoment           0.000000      0.000000      1.878604 electrons x Angstroem

 POSITION                                       TOTAL-FORCE (eV/Angst)
 -----------------------------------------------------------------------------------
      8.25724      5.21949     22.92883        -0.077319      0.067928      0.801996
      1.68327      3.74847      7.48281        -0.048279      0.234769      0.029561
     -0.55431      5.20508      8.17889        -0.015929      0.002538     -0.002902
      0.88138      3.69047     10.12226        -0.010861     -0.015515     -0.053696
      1.88853      6.07641      9.12751        -0.011195     -0.016808     -0.026807
      3.99938      1.90347      9.85962        -0.043873     -0.002631     -0.028454
      1.40734      0.30410      9.94409         0.015599     -0.065187      0.028860
      4.07422      4.56582     10.83276         0.014032     -0.015460     -0.017486
      2.46872      2.76131     12.06742         0.368923     -0.368785      0.108960
      1.26889      7.11043     12.19139         0.149295     -0.025776     -0.894716
     -0.53533      2.42507     12.21099        -0.294634      0.127326     -0.114620
      1.16003      0.53570     13.03379        -0.143250      0.005114     -0.649908
      0.18978      5.93115     14.37140         0.071342      0.162186     -0.574833
      3.48213      1.30667     14.46990        -0.081792     -0.221630     -0.548145
      3.17791      4.74453     14.66043        -0.136592     -0.082321     -0.501077
      0.59829      3.06219     14.85991        -0.060018      0.085279     -0.340866
      0.15998      0.12855     15.61981        -0.199980      0.174486     -0.402680
      1.71712      5.66093     16.85068        -0.113656      0.026033      0.146997
      2.97376      2.71250     16.97465         0.091128     -0.006140     -0.737600
     -1.28693      5.32469     16.99425        -0.001243      0.008106     -0.655015
      0.49503      3.42396     17.97570        -0.020091      0.037525     -0.103133
      2.20848      1.55800     19.27692        -0.005506      0.008050      0.038207
      2.85666      4.24503     19.24362         0.033502      0.070591     -0.012336
      5.14598      0.22881     19.34231         0.033724      0.000490     -0.180218
     -0.00491      5.83218     19.71986        -0.025130     -0.031905     -0.058648
     -0.57533      2.69125     20.63604         0.015532     -0.004069     -0.046579
      3.72345      0.62449     21.73758         0.038351      0.049054     -0.036159
      0.61717      0.48412     21.81172        -0.004710      0.088953     -0.103083
      7.44250      3.74847      7.48281        -0.049030      0.235354      0.030071
      5.20492      5.20508      8.17889        -0.016323      0.002168     -0.003175
      6.64061      3.69047     10.12226        -0.012191     -0.015868     -0.055295
      7.64777      6.07641      9.12751        -0.011705     -0.017035     -0.028553
      9.75861      1.90347      9.85962        -0.042454     -0.003232     -0.028929
      7.16657      0.30410      9.94409         0.014286     -0.065647      0.028411
      9.83346      4.56582     10.83276         0.016792     -0.016133     -0.019026
      8.22795      2.76131     12.06742         0.369538     -0.370936      0.104958
      7.02812      7.11043     12.19139         0.148307     -0.024849     -0.901626
      5.22390      2.42507     12.21099        -0.299203      0.125785     -0.115791
      6.91926      0.53570     13.03379        -0.156394      0.005597     -0.649534
      5.94902      5.93115     14.37140         0.050564      0.168123     -0.587887
      9.24137      1.30667     14.46990        -0.088007     -0.229021     -0.560012
      8.93714      4.74453     14.66043        -0.104851     -0.107229     -0.561099
      6.35752      3.06219     14.85991        -0.079896      0.063108     -0.356963
      5.91921      0.12855     15.61981        -0.210326      0.130886     -0.359526
      7.47635      5.66093     16.85068        -0.083215      0.030677      0.086228
      8.73299      2.71250     16.97465         0.127407     -0.158876     -0.966156
      4.47230      5.32469     16.99425        -0.022316      0.079335     -0.547183
      6.25188      3.41596     17.96616        -0.051160      0.030940     -0.106206
      7.97750      1.55533     19.27662        -0.045576     -0.152726     -0.026308
      8.63319      4.23826     19.20193        -0.000688      0.012974     -0.047675
     10.89964      0.22613     19.36059         0.050020      0.028040     -0.197151
      5.74633      5.83120     19.71557        -0.149796      0.114110     -0.187789
      5.24334      2.70003     20.62170        -0.004129      0.005833     -0.078845
      9.49037      0.57157     21.76276         0.017458      0.055391     -0.073678
      6.36870      0.47075     21.79268         0.005177      0.027265     -0.046727
      8.15729      5.34554     24.07344         0.007175      0.068933     -0.053758
      8.35605      5.05799     21.78432         0.057064     -0.091737     -0.705934
     -1.90550      5.94698      9.44493        -0.029472      0.049772      0.041403
      3.33165      0.05819     10.27152         0.060559     -0.012691      0.082742
      1.00501      1.69316     11.24264        -0.020618      0.015696      0.118703
     -0.27446      1.52588     14.14582        -0.040929     -0.093292      0.883678
      2.48232      2.89877     15.02596         0.041555      0.002216      0.755857
      0.23355      4.56657     15.95621        -0.229706     -0.008753      0.969223
     -0.86887      4.16040     19.49870        -0.041522     -0.024182      0.088180
      1.76435      5.88273     19.04496         0.002295      0.007422      0.111518
      2.16736      0.05087     20.89310        -0.070066     -0.049020      0.122730
      3.85374      5.94698      9.44493        -0.030550      0.050252      0.039781
      9.09088      0.05819     10.27152         0.061138     -0.013289      0.086817
      6.76424      1.69316     11.24264        -0.019134      0.016737      0.120188
      5.48477      1.52588     14.14582        -0.031641     -0.074129      0.871402
      8.24156      2.89877     15.02596         0.052590      0.019955      0.774502
      5.99278      4.56657     15.95621        -0.120290      0.017363      0.983499
      4.89380      4.15520     19.48230        -0.039052     -0.037194      0.063987
      7.54514      5.85747     19.14039         0.065343     -0.025790      0.125923
      7.92149      0.05812     20.88479         0.048010     -0.036862      0.156559
      0.95377      4.63513      8.74951         0.116788      0.010692     -0.100212
      3.91786      2.93247     11.23480         0.022390     -0.033744      0.107459
      2.71982      0.07629     13.53544         0.110210     -0.048598      1.360117
      3.16561      5.80567     15.99332         0.490109      0.082204      0.327101
      2.08361      2.97351     18.39925        -0.039330     -0.045991      0.083509
      5.08924      1.06048     20.89825         0.017066     -0.054437      0.226826
      6.71300      4.63513      8.74951         0.115917      0.009852     -0.098627
      9.67709      2.93247     11.23480         0.016932     -0.032502      0.112284
      8.47905      0.07629     13.53544         0.129660     -0.051402      1.372439
      8.92484      5.80567     15.99332         0.299950      0.024978      0.480709
      7.83941      2.96619     18.39149        -0.000531      0.063396      0.097782
     10.84319      1.05114     20.91542         0.069045     -0.067000      0.270436
      3.89440      3.30140      7.99998         0.027938     -0.057335     -0.027433
      1.42545      1.73470      8.32712        -0.001953     -0.082628     -0.101391
      3.27262      5.79681     12.53475        -0.054504      0.075037      0.540044
      0.82181      4.39268     12.70714        -0.036604      0.167061      0.174655
      4.85198      1.46234     17.43223         0.112353     -0.021545      0.042875
     -0.73275      7.24957     17.92587        -0.030476      0.007726     -0.046217
      9.65363      3.30140      7.99998         0.030545     -0.054740     -0.026704
      7.18468      1.73470      8.32712        -0.008857     -0.083527     -0.099992
      9.03186      5.79681     12.53475        -0.056334      0.069339      0.551239
      6.58105      4.39268     12.70714        -0.035233      0.167589      0.181260
     10.61121      1.46234     17.43223         0.071625     -0.051695      0.076174
      5.05840      7.24754     17.91018         0.000884     -0.020375      0.048507
 -----------------------------------------------------------------------------------
    total drift:                                0.094762      0.063765     -0.909780
```

For CO₂ alone:

```
  FREE ENERGIE OF THE ION-ELECTRON SYSTEM (eV)
  ---------------------------------------------------
  free  energy   TOTEN  =       -25.19075556 eV

  energy  without entropy=      -25.19075556  energy(sigma->0) =      -25.19075556
```

So E = −999.9956 − (−974.4478) − (−25.1908) = −0.357 eV, against PET-MAD's −0.501. The largest force on the molecule's atoms is 0.81 eV/Å.

### Result

| Molecule | PET-MAD (eV) | DFT at that geometry, where checked (eV) | Closest contacts (Å) |
| --- | --- | --- | --- |
| NH₃ | −1.38 |  | N–Zn 2.05, H–O 2.25 |
| H₂O | −1.02 | −1.05 | H–O 1.63, O–Zn 2.06 |
| H₂O, split | −0.74 | −0.91 | H–O 0.96, O–As 1.79 |
| CO₂ | −0.50 | −0.36 | O–O 2.72, C–O 3.14 |
| CO | −0.49 |  | C–Zn 2.21, O–O 3.07 |

DFT differs from PET-MAD by −0.03, −0.17 and +0.14 eV. The largest in size, 0.17 eV, is taken as PET-MAD's error bar for the molecules that were checked.

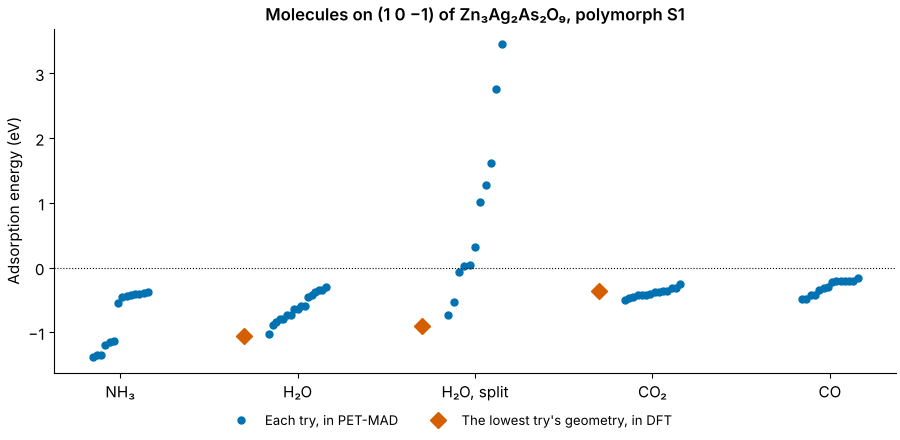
The adsorption energy at the end of each try that counts. Below zero the molecule is bound.

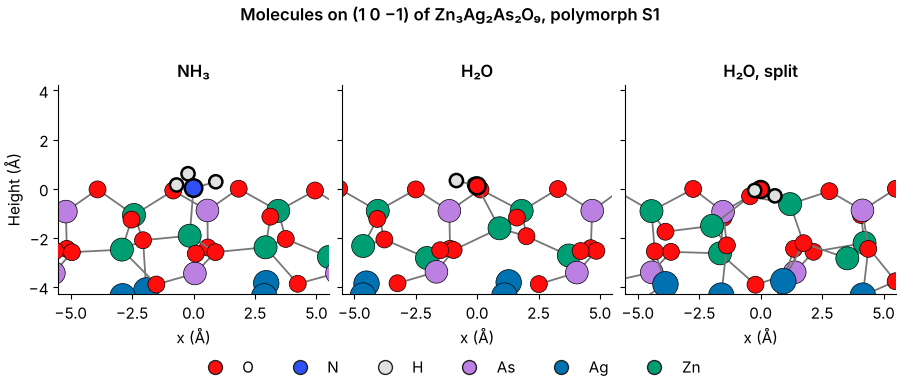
The geometries of the most strongly bound molecules in PET-MAD, seen along y, with a slice of the slab 7.2 Å deep. The molecule's atoms have heavy outlines and are drawn in front, and heights are from the face's outermost atom, which can lie outside the slice.

### Limits

These are static energies at 0 K for one molecule in each cell, with no zero-point energy or entropy. No barrier to splitting was calculated, and a search from random starts can miss the lowest site. Molecules with a spin, such as O₂, were left out, as PET-MAD has none. CO₂ was only started straight, and its lowest try stayed nearly so. Bent and bonded to the face, it might bind far more strongly. Under H₂O, split, an atom of the face moves 2.2 Å.
